# Simulated properties of Ce3Tl2Zn2O9, polymorph S1 (part 1 of 3)

The nominal charges in Ce3Tl2Zn2O9 are Ce +4, Tl +1, Zn +2 and O -2. A structure search gave the polymorphs and their orderings their names. “The learned potential” is the interatomic potential of that search. PET-MAD and PET-OMat are open learned potentials, and are named wherever they're used. Our DFT code, like VASP, is a plane-wave DFT code. These logs supplement a report on the compound, whose other calculations supply the inputs that aren't derived here.

S1, an ordered state, as relaxed in r²SCAN+rVV10 with no U, in fractional coordinates:
P1; a 7.734, b 7.794, c 16.420, α 83.1, β 80.8, γ 89.9
Ce 0.150 0.385 0.494
Ce 0.150 0.892 0.488
Ce 0.460 0.677 0.327
Ce 0.844 0.605 0.663
Ce 0.327 0.600 0.660
Ce 0.457 0.184 0.322
Ce 0.642 0.891 0.493
Ce 0.643 0.385 0.499
Ce 0.949 0.190 0.328
Ce 0.341 0.100 0.659
Ce 0.842 0.081 0.660
Ce 0.942 0.669 0.333
Tl 0.063 0.284 0.837
Tl 0.497 0.233 0.025
Tl 0.761 0.580 0.884
Tl 0.499 0.731 0.066
Tl 0.224 0.570 0.936
Tl 0.767 0.479 0.156
Tl 0.040 0.207 0.065
Tl 0.810 0.971 0.951
Zn 0.278 0.989 0.184
Zn 0.727 0.950 0.192
Zn 0.093 0.826 0.791
Zn 0.543 0.862 0.797
Zn 0.073 0.781 0.112
Zn 0.232 0.446 0.192
Zn 0.503 0.291 0.805
Zn 0.294 0.966 0.937
O 0.468 0.784 0.913
O 0.313 0.342 0.737
O 0.281 0.979 0.064
O 0.211 0.195 0.232
O 0.884 0.929 0.091
O 0.476 0.944 0.239
O 0.110 0.806 0.229
O 0.351 0.821 0.737
O 0.183 0.163 0.403
O 0.182 0.658 0.403
O 0.121 0.617 0.573
O 0.363 0.871 0.572
O 0.060 0.608 0.745
O 0.368 0.365 0.575
O 0.429 0.914 0.405
O 0.923 0.915 0.403
O 0.610 0.619 0.589
O 0.085 0.860 0.908
O 0.682 0.461 0.771
O 0.781 0.820 0.745
O 0.750 0.165 0.244
O 0.730 0.712 0.254
O 0.443 0.464 0.245
O 0.989 0.452 0.255
O 0.215 0.586 0.088
O 0.576 0.102 0.740
O 0.665 0.654 0.420
O 0.670 0.164 0.410
O 0.873 0.870 0.573
O 0.865 0.358 0.594
O 0.617 0.112 0.576
O 0.122 0.118 0.570
O 0.919 0.401 0.422
O 0.430 0.406 0.410
O 0.064 0.064 0.736
O 0.368 0.204 0.910
Ce has 7 or 8 O at 2.14–2.58 Å; Tl has 2 to 4 O at 2.31–2.79 Å (uncounted ones from 2.84); Zn has 4 O at 1.89–2.21 Å.
By those neighbours, the Ce polyhedra share corners and edges with one another and form sheets; the Tl polyhedra share corners and edges with one another and form isolated groups; the Zn polyhedra share corners and edges with one another and form sheets. All the bonds between cations and anions together form a three-dimensional network.

A calculation below may use another cell or other axes, or relax the structure again.

## Charges and bonding of Ce3Tl2Zn2O9 in polymorph S1

Values are for ordering S1 (P1) alone. It stands for 100% of this polymorph's weight at 300 K, which includes any orderings that have no DFT of their own.

Bader's analysis divides space at the surfaces across which the electron density has no gradient, so that each nucleus has a basin. The basins were found in the density of all electrons, rebuilt from the projector-augmented waves, with the weights of Yu and Trinkle in critic2. The smooth valence density was then added up in them, since a grid can't resolve the cusps at the nuclei.

The cell has 64 atoms, and these vectors in Å, which fix the axes x, y and z and all fractional coordinates: a₁ = (7.7338, 0.0000, 0.0000); a₂ = (0.0108, 7.7938, 0.0000); a₃ = (2.6232, 1.9792, 16.0880). The density is that of r²SCAN+rVV10 in VASP at 600 eV, on a 2×2×1 mesh of k-points, and is tabulated on a grid of 144×144×288 points.

```
       N       E                     dE             d eps       ncg     rms          rms(c)
DAV:   1    -0.127819187921E+04   -0.12782E+04   -0.15386E+02  5205   0.158E+02    0.660E+01
DAV:   2    -0.125582529487E+04    0.22367E+02   -0.39307E+02  5385   0.739E+01    0.336E+01
DAV:   3    -0.124481286449E+04    0.11012E+02   -0.45022E+01  5370   0.258E+01    0.523E+01
DAV:   4    -0.124760632595E+04   -0.27935E+01   -0.69902E+00  5460   0.952E+00    0.486E+01
DAV:   5    -0.124740420289E+04    0.20212E+00   -0.70989E-01  5925   0.320E+00    0.518E+01
DAV:   6    -0.124180708590E+04    0.55971E+01   -0.16902E+00  5745   0.506E+00    0.481E+01
DAV:   7    -0.124934416911E+04   -0.75371E+01   -0.13172E+02  5685   0.244E+01    0.130E+02
DAV:   8    -0.123866896161E+04    0.10675E+02   -0.86053E+01  5100   0.298E+01    0.102E+02
DAV:   9    -0.122897062249E+04    0.96983E+01   -0.38753E+01  5850   0.242E+01    0.474E+01
DAV:  10    -0.122999068007E+04   -0.10201E+01   -0.20797E+01  5655   0.107E+01    0.347E+01
DAV:  11    -0.122900095382E+04    0.98973E+00   -0.51858E+00  5880   0.845E+00    0.289E+01
DAV:  12    -0.122872854330E+04    0.27241E+00   -0.17451E+00  4950   0.669E+00    0.281E+01
DAV:  13    -0.122857550762E+04    0.15304E+00   -0.14557E+00  5565   0.498E+00    0.185E+01
DAV:  14    -0.122859109482E+04   -0.15587E-01   -0.35437E-01  5400   0.217E+00    0.183E+01
DAV:  15    -0.122882144637E+04   -0.23035E+00   -0.21680E-01  5295   0.263E+00    0.150E+01
DAV:  16    -0.122952638185E+04   -0.70494E+00   -0.84250E-01  5655   0.656E+00    0.738E+00
DAV:  17    -0.122985545688E+04   -0.32908E+00   -0.54444E-01  5850   0.283E+00    0.993E+00
DAV:  18    -0.122996839926E+04   -0.11294E+00   -0.70874E-02  5955   0.135E+00    0.963E+00
DAV:  19    -0.122957018977E+04    0.39821E+00   -0.11646E-01  5445   0.285E+00    0.876E+00
DAV:  20    -0.122978643506E+04   -0.21625E+00   -0.26544E-01  5340   0.186E+00    0.779E+00
DAV:  21    -0.122995520557E+04   -0.16877E+00   -0.46209E-02  5145   0.985E-01    0.800E+00
DAV:  22    -0.122996278160E+04   -0.75760E-02   -0.15878E-02  5565   0.491E-01    0.833E+00
DAV:  23    -0.122998578802E+04   -0.23006E-01   -0.34654E-03  5415   0.378E-01    0.834E+00
DAV:  24    -0.122991968734E+04    0.66101E-01   -0.40691E-03  5130   0.302E-01    0.796E+00
DAV:  25    -0.122995401531E+04   -0.34328E-01   -0.18116E-02  5760   0.858E-01    0.713E+00
DAV:  26    -0.122994567297E+04    0.83423E-02   -0.51952E-03  5325   0.399E-01    0.705E+00
DAV:  27    -0.122992619555E+04    0.19477E-01   -0.15217E-03  5205   0.329E-01    0.702E+00
DAV:  28    -0.122992131210E+04    0.48834E-02   -0.54853E-04  5580   0.115E-01    0.691E+00
DAV:  29    -0.122989676853E+04    0.24544E-01   -0.34341E-04  4155   0.121E-01    0.675E+00
DAV:  30    -0.122979266461E+04    0.10410E+00   -0.38792E-03  5385   0.443E-01    0.630E+00
DAV:  31    -0.122977262768E+04    0.20037E-01   -0.15206E-03  5625   0.110E-01    0.616E+00
DAV:  32    -0.122977052171E+04    0.21060E-02   -0.17927E-04  4380   0.760E-02    0.612E+00
DAV:  33    -0.122976746083E+04    0.30609E-02   -0.42288E-05  2970   0.440E-02    0.609E+00
DAV:  34    -0.122974473881E+04    0.22722E-01   -0.52703E-04  4305   0.146E-01    0.601E+00
DAV:  35    -0.122971825552E+04    0.26483E-01   -0.57252E-04  5100   0.906E-02    0.594E+00
DAV:  36    -0.122972872111E+04   -0.10466E-01   -0.10777E-04  3615   0.634E-02    0.594E+00
DAV:  37    -0.122970489460E+04    0.23827E-01   -0.83223E-05  3090   0.768E-02    0.590E+00
DAV:  38    -0.122962169631E+04    0.83198E-01   -0.22871E-03  5340   0.219E-01    0.577E+00
DAV:  39    -0.122966139363E+04   -0.39697E-01   -0.61701E-04  4575   0.152E-01    0.580E+00
DAV:  40    -0.122965418729E+04    0.72063E-02   -0.76483E-05  3345   0.530E-02    0.580E+00
DAV:  41    -0.122963536132E+04    0.18826E-01   -0.73884E-05  2925   0.804E-02    0.581E+00
DAV:  42    -0.122960458099E+04    0.30780E-01   -0.70998E-04  4890   0.101E-01    0.578E+00
DAV:  43    -0.122953525183E+04    0.69329E-01   -0.13221E-03  4635   0.214E-01    0.572E+00
DAV:  44    -0.122948387511E+04    0.51377E-01   -0.22608E-03  5550   0.178E-01    0.568E+00
DAV:  45    -0.122942258045E+04    0.61295E-01   -0.11325E-03  4815   0.197E-01    0.562E+00
DAV:  46    -0.122939667138E+04    0.25909E-01   -0.14801E-03  5580   0.108E-01    0.562E+00
DAV:  47    -0.122892248922E+04    0.47418E+00   -0.63141E-02  5145   0.163E+00    0.493E+00
DAV:  48    -0.122890965536E+04    0.12834E-01   -0.41660E-02  5370   0.406E-01    0.594E+00
DAV:  49    -0.122891832190E+04   -0.86665E-02   -0.30879E-03  5745   0.170E-01    0.596E+00
DAV:  50    -0.122892429220E+04   -0.59703E-02   -0.36117E-04  4500   0.690E-02    0.593E+00
DAV:  51    -0.122894702614E+04   -0.22734E-01   -0.17562E-04  3060   0.829E-02    0.593E+00
DAV:  52    -0.122829587178E+04    0.65115E+00   -0.31144E-01  5115   0.548E+00    0.110E+01
DAV:  53    -0.122834630380E+04   -0.50432E-01   -0.26882E-01  5730   0.208E+00    0.891E+00
DAV:  54    -0.122818676929E+04    0.15953E+00   -0.99577E-02  5460   0.282E+00    0.102E+01
DAV:  55    -0.122816241646E+04    0.24353E-01   -0.99188E-02  5880   0.219E+00    0.685E+00
DAV:  56    -0.122814513955E+04    0.17277E-01   -0.32028E-02  5565   0.979E-01    0.640E+00
DAV:  57    -0.122813132607E+04    0.13813E-01   -0.23976E-02  4860   0.926E-01    0.538E+00
DAV:  58    -0.122814310532E+04   -0.11779E-01   -0.23598E-02  5160   0.134E+00    0.220E+00
DAV:  59    -0.122814204901E+04    0.10563E-02   -0.11367E-02  5280   0.677E-01    0.276E+00
DAV:  60    -0.122813274397E+04    0.93050E-02   -0.25627E-03  5235   0.616E-01    0.302E+00
DAV:  61    -0.122812566473E+04    0.70792E-02   -0.10702E-02  5715   0.675E-01    0.246E+00
DAV:  62    -0.122812807667E+04   -0.24119E-02   -0.27605E-03  4260   0.297E-01    0.259E+00
DAV:  63    -0.122812484301E+04    0.32337E-02   -0.15658E-03  4935   0.319E-01    0.300E+00
DAV:  64    -0.122812527335E+04   -0.43034E-03   -0.73000E-04  4590   0.224E-01    0.291E+00
DAV:  65    -0.122812380199E+04    0.14714E-02   -0.84805E-04  5130   0.199E-01    0.352E+00
DAV:  66    -0.122812407362E+04   -0.27163E-03   -0.35491E-04  4590   0.135E-01    0.344E+00
DAV:  67    -0.122812386347E+04    0.21015E-03   -0.88917E-05  3105   0.692E-02    0.376E+00
DAV:  68    -0.122812434794E+04   -0.48447E-03   -0.19621E-04  3750   0.686E-02    0.399E+00
DAV:  69    -0.122812416421E+04    0.18373E-03   -0.74100E-05  3210   0.442E-02    0.388E+00
DAV:  70    -0.122812415861E+04    0.56004E-05   -0.17879E-05  2580   0.179E-02
   1 F= -.12281242E+04 E0= -.12281242E+04  d E =-.680428E-79
```

This is critic2's table, with the atoms in order of atomic number. Volumes are in bohr³, each of 0.14818 Å³. The last column has the valence electrons in each basin, and the columns cp, ncp and mult, which label the sites, aren't used. Nor are Pop and Lap, the sums of the whole density and its Laplacian, which the cusps spoil.

```
* Integrated atomic properties
# Integrable properties 1 to 4
# Id   cp   ncp   Name  Z   mult     Volume            Pop             Lap          electrons
  1    1    1      O    8   --   8.96415945E+01  9.24705272E+00  2.31136538E+00  7.23174547E+00
  2    2    2      O    8   --   8.80070018E+01  9.21966052E+00 -2.49113142E-01  7.19869425E+00
  3    3    3      O    8   --   8.12161642E+01  9.23862106E+00 -1.00042596E+00  7.25041575E+00
  4    4    4      O    8   --   9.09319806E+01  9.26411427E+00  3.50212696E-01  7.25771744E+00
  5    5    5      O    8   --   9.34965054E+01  9.20444989E+00 -5.08659511E-01  7.21006942E+00
  6    6    6      O    8   --   8.90639884E+01  9.24207047E+00 -7.89787699E-01  7.25034841E+00
  7    7    7      O    8   --   9.75547209E+01  9.30489797E+00  1.96650883E-01  7.24216944E+00
  8    8    8      O    8   --   9.10375671E+01  9.24432765E+00  2.37725453E-01  7.25205929E+00
  9    9    9      O    8   --   8.55543265E+01  9.18660830E+00  2.60520627E-01  7.19410795E+00
  10   10   10     O    8   --   8.97303746E+01  9.22755872E+00 -4.18642149E-01  7.21947356E+00
  11   11   11     O    8   --   8.63618567E+01  9.21827193E+00 -3.83487878E-01  7.21226964E+00
  12   12   12     O    8   --   8.40636979E+01  9.16931525E+00 -5.34390216E-03  7.18516942E+00
  13   13   13     O    8   --   8.95997395E+01  9.18221893E+00  2.85686173E-01  7.20727504E+00
  14   14   14     O    8   --   8.26793469E+01  9.16906785E+00 -4.32347566E-01  7.18393547E+00
  15   15   15     O    8   --   8.45401780E+01  9.17531650E+00  1.16146977E-01  7.18670908E+00
  16   16   16     O    8   --   9.13267809E+01  9.26769532E+00  7.95293901E-02  7.22576749E+00
  17   17   17     O    8   --   9.18934617E+01  9.24053209E+00  7.82846993E-02  7.22218291E+00
  18   18   18     O    8   --   9.37472091E+01  9.20867742E+00 -1.52870515E+00  7.21499756E+00
  19   19   19     O    8   --   1.07384333E+02  9.22638067E+00 -1.09606696E-01  7.21237446E+00
  20   20   20     O    8   --   8.77935815E+01  9.19904747E+00 -1.33730057E-02  7.21429412E+00
  21   21   21     O    8   --   9.88766387E+01  9.24446769E+00  1.77395498E-01  7.22277774E+00
  22   22   22     O    8   --   8.64263831E+01  9.20232171E+00  4.34551956E-01  7.19893442E+00
  23   23   23     O    8   --   9.80017740E+01  9.21232750E+00  2.04957132E-01  7.22247701E+00
  24   24   24     O    8   --   8.51778738E+01  9.18474667E+00 -8.61844206E-02  7.19668537E+00
  25   25   25     O    8   --   9.25793392E+01  9.20446064E+00 -1.74934078E+00  7.21332687E+00
  26   26   26     O    8   --   9.02189504E+01  9.25835007E+00  5.71037677E-02  7.23901677E+00
  27   27   27     O    8   --   8.45937615E+01  9.22398412E+00 -9.67128185E-02  7.20457024E+00
  28   28   28     O    8   --   8.49932552E+01  9.17922182E+00  1.22785056E-02  7.18848648E+00
  29   29   29     O    8   --   8.55688892E+01  9.22245199E+00  4.83501742E-01  7.20976547E+00
  30   30   30     O    8   --   9.52443662E+01  9.21223656E+00 -2.02994220E-01  7.22459443E+00
  31   31   31     O    8   --   8.32207575E+01  9.23955351E+00  5.96190987E-01  7.18655444E+00
  32   32   32     O    8   --   8.43755747E+01  9.18869336E+00 -2.65956467E-02  7.18658055E+00
  33   33   33     O    8   --   8.50256272E+01  9.19375264E+00 -1.73533248E-01  7.20803725E+00
  34   34   34     O    8   --   8.45089785E+01  9.18857643E+00 -2.27533798E-01  7.18338212E+00
  35   35   35     O    8   --   9.35578338E+01  9.23955968E+00  9.59533187E-01  7.21184263E+00
  36   36   36     O    8   --   9.30707652E+01  9.24858637E+00  2.28520905E+00  7.22396661E+00
  37   37   37     Zn   30  --   6.93638666E+01  2.89105343E+01  1.21236396E+00  1.07549645E+01
  38   38   38     Zn   30  --   7.74500495E+01  2.81324481E+01  6.29862684E-01  1.07394605E+01
  39   39   39     Zn   30  --   6.96803842E+01  2.97031957E+01  1.49548555E+00  1.07352759E+01
  40   40   40     Zn   30  --   7.30449028E+01  2.89790642E+01  3.44818437E-01  1.07449979E+01
  41   41   41     Zn   30  --   7.47979683E+01  2.75686379E+01 -1.19270230E-01  1.07634506E+01
  42   42   42     Zn   30  --   7.47455243E+01  2.81354463E+01 -1.90530088E-01  1.07404586E+01
  43   43   43     Zn   30  --   7.76544162E+01  2.86417548E+01  3.38052746E-01  1.07357045E+01
  44   44   44     Zn   30  --   7.33147468E+01  2.91865947E+01 -6.66769435E-01  1.07740918E+01
  45   45   45     Ce   58  --   1.02433685E+02  5.38929177E+01  4.38189857E-01  9.61697824E+00
  46   46   46     Ce   58  --   1.02670366E+02  5.36742410E+01 -4.37134708E-02  9.61531707E+00
  47   47   47     Ce   58  --   1.06989040E+02  5.37423804E+01 -1.26778520E-01  9.63027937E+00
  48   48   48     Ce   58  --   1.05520134E+02  5.42072741E+01  4.20300664E-02  9.63354045E+00
  49   49   49     Ce   58  --   1.07239276E+02  5.50530187E+01  3.19165017E-01  9.63175754E+00
  50   50   50     Ce   58  --   1.06586488E+02  5.36980557E+01  1.20698263E-01  9.60877178E+00
  51   51   51     Ce   58  --   1.02463780E+02  5.40428781E+01 -1.54896052E-01  9.61458672E+00
  52   52   52     Ce   58  --   1.02438179E+02  5.37736864E+01  6.28488173E-02  9.61694502E+00
  53   53   53     Ce   58  --   1.06643655E+02  5.37465490E+01 -1.56102718E-01  9.63462696E+00
  54   54   54     Ce   58  --   1.02699666E+02  5.45484958E+01  8.17252392E-02  9.61852163E+00
  55   55   55     Ce   58  --   1.08640927E+02  5.51416879E+01 -5.02177810E-01  9.62865072E+00
  56   56   56     Ce   58  --   1.02913520E+02  5.39679770E+01  2.30741346E-01  9.64426195E+00
  57   57   57     Tl   81  --   1.75530658E+02  8.64514551E+01 -1.17670339E+00  1.43197578E+01
  58   58   58     Tl   81  --   2.07026483E+02  7.66152696E+01 -1.11790952E+00  1.44116913E+01
  59   59   59     Tl   81  --   1.89837463E+02  7.50263258E+01  1.64138627E-01  1.43561913E+01
  60   60   60     Tl   81  --   1.71884819E+02  8.24865901E+01 -8.07482910E-01  1.43437835E+01
  61   61   61     Tl   81  --   1.78205800E+02  7.79951531E+01  1.27464174E+00  1.43280323E+01
  62   62   62     Tl   81  --   1.83731197E+02  8.02504360E+01 -7.07812530E-01  1.43240962E+01
  63   63   63     Tl   81  --   1.83144191E+02  7.78054835E+01 -2.04123980E+00  1.43547876E+01
  64   64   64     Tl   81  --   1.86236191E+02  7.85367009E+01 -6.78323782E-02  1.43862452E+01
------------------------------------------------------------------------------------------------
  Sum                            6.54395255E+03  1.84579343E+03 -3.30419025E-12  5.76000001E+02
```

critic2 took 18.3 s, reading the grids included, with 16 threads (Intel(R) Xeon(R) Processor).

The basins hold 576.000 of the cell's 576 valence electrons, and fill 969.71 of its 969.71 Å³. An atom's charge is the valence count that the calculation gives it, less the electrons N in its basin. Its radius is that of a sphere of the basin's volume.

| Site | Atoms | Fractional position | Valence | N | Charge (e) | Volume (Å³) | Radius (Å) |
| --- | --- | --- | --- | --- | --- | --- | --- |
| Ce1 | 1 | 0.150 0.385 0.494 | 12 | 9.617 | +2.383 | 15.18 | 1.54 |
| Ce2 | 1 | 0.150 0.892 0.488 | 12 | 9.615 | +2.385 | 15.21 | 1.54 |
| Ce3 | 1 | 0.460 0.677 0.327 | 12 | 9.630 | +2.370 | 15.85 | 1.56 |
| Ce4 | 1 | 0.844 0.605 0.663 | 12 | 9.633 | +2.367 | 15.64 | 1.55 |
| Ce5 | 1 | 0.327 0.600 0.659 | 12 | 9.632 | +2.368 | 15.89 | 1.56 |
| Ce6 | 1 | 0.457 0.184 0.322 | 12 | 9.609 | +2.391 | 15.79 | 1.56 |
| Ce7 | 1 | 0.642 0.891 0.493 | 12 | 9.615 | +2.385 | 15.18 | 1.54 |
| Ce8 | 1 | 0.643 0.385 0.499 | 12 | 9.617 | +2.383 | 15.18 | 1.54 |
| Ce9 | 1 | 0.949 0.190 0.328 | 12 | 9.635 | +2.365 | 15.80 | 1.56 |
| Ce10 | 1 | 0.341 0.100 0.659 | 12 | 9.618 | +2.382 | 15.22 | 1.54 |
| Ce11 | 1 | 0.842 0.081 0.660 | 12 | 9.629 | +2.371 | 16.10 | 1.57 |
| Ce12 | 1 | 0.942 0.669 0.333 | 12 | 9.644 | +2.356 | 15.25 | 1.54 |
| Tl1 | 1 | 0.063 0.284 0.837 | 15 | 14.320 | +0.680 | 26.01 | 1.84 |
| Tl2 | 1 | 0.497 0.233 0.025 | 15 | 14.412 | +0.588 | 30.68 | 1.94 |
| Tl3 | 1 | 0.761 0.580 0.884 | 15 | 14.356 | +0.644 | 28.13 | 1.89 |
| Tl4 | 1 | 0.499 0.731 0.066 | 15 | 14.344 | +0.656 | 25.47 | 1.83 |
| Tl5 | 1 | 0.224 0.570 0.936 | 15 | 14.328 | +0.672 | 26.41 | 1.85 |
| Tl6 | 1 | 0.767 0.479 0.156 | 15 | 14.324 | +0.676 | 27.23 | 1.87 |
| Tl7 | 1 | 0.040 0.207 0.065 | 15 | 14.355 | +0.645 | 27.14 | 1.86 |
| Tl8 | 1 | 0.810 0.971 0.951 | 15 | 14.386 | +0.614 | 27.60 | 1.87 |
| Zn1 | 1 | 0.278 0.989 0.184 | 12 | 10.755 | +1.245 | 10.28 | 1.35 |
| Zn2 | 1 | 0.727 0.950 0.192 | 12 | 10.739 | +1.261 | 11.48 | 1.40 |
| Zn3 | 1 | 0.093 0.826 0.791 | 12 | 10.735 | +1.265 | 10.33 | 1.35 |
| Zn4 | 1 | 0.543 0.862 0.797 | 12 | 10.745 | +1.255 | 10.82 | 1.37 |
| Zn5 | 1 | 0.073 0.781 0.112 | 12 | 10.764 | +1.236 | 11.08 | 1.38 |
| Zn6 | 1 | 0.232 0.446 0.192 | 12 | 10.741 | +1.259 | 11.08 | 1.38 |
| Zn7 | 1 | 0.503 0.291 0.805 | 12 | 10.736 | +1.264 | 11.51 | 1.40 |
| Zn8 | 1 | 0.294 0.966 0.937 | 12 | 10.774 | +1.226 | 10.86 | 1.37 |
| O1 | 1 | 0.468 0.784 0.913 | 6 | 7.232 | -1.232 | 13.28 | 1.47 |
| O2 | 1 | 0.312 0.342 0.737 | 6 | 7.199 | -1.199 | 13.04 | 1.46 |
| O3 | 1 | 0.281 0.979 0.064 | 6 | 7.250 | -1.250 | 12.03 | 1.42 |
| O4 | 1 | 0.211 0.195 0.232 | 6 | 7.258 | -1.258 | 13.47 | 1.48 |
| O5 | 1 | 0.884 0.929 0.091 | 6 | 7.210 | -1.210 | 13.85 | 1.49 |
| O6 | 1 | 0.476 0.944 0.239 | 6 | 7.250 | -1.250 | 13.20 | 1.47 |
| O7 | 1 | 0.110 0.806 0.229 | 6 | 7.242 | -1.242 | 14.46 | 1.51 |
| O8 | 1 | 0.351 0.821 0.737 | 6 | 7.252 | -1.252 | 13.49 | 1.48 |
| O9 | 1 | 0.183 0.163 0.403 | 6 | 7.194 | -1.194 | 12.68 | 1.45 |
| O10 | 1 | 0.182 0.658 0.403 | 6 | 7.220 | -1.220 | 13.30 | 1.47 |
| O11 | 1 | 0.121 0.617 0.573 | 6 | 7.212 | -1.212 | 12.80 | 1.45 |
| O12 | 1 | 0.363 0.871 0.572 | 6 | 7.185 | -1.185 | 12.46 | 1.44 |
| O13 | 1 | 0.060 0.608 0.745 | 6 | 7.207 | -1.207 | 13.28 | 1.47 |
| O14 | 1 | 0.368 0.365 0.575 | 6 | 7.184 | -1.184 | 12.25 | 1.43 |
| O15 | 1 | 0.429 0.914 0.405 | 6 | 7.187 | -1.187 | 12.53 | 1.44 |
| O16 | 1 | 0.923 0.915 0.403 | 6 | 7.226 | -1.226 | 13.53 | 1.48 |
| O17 | 1 | 0.610 0.619 0.589 | 6 | 7.222 | -1.222 | 13.62 | 1.48 |
| O18 | 1 | 0.085 0.860 0.908 | 6 | 7.215 | -1.215 | 13.89 | 1.49 |
| O19 | 1 | 0.682 0.461 0.771 | 6 | 7.212 | -1.212 | 15.91 | 1.56 |
| O20 | 1 | 0.781 0.820 0.745 | 6 | 7.214 | -1.214 | 13.01 | 1.46 |
| O21 | 1 | 0.750 0.165 0.244 | 6 | 7.223 | -1.223 | 14.65 | 1.52 |
| O22 | 1 | 0.730 0.712 0.254 | 6 | 7.199 | -1.199 | 12.81 | 1.45 |
| O23 | 1 | 0.443 0.464 0.245 | 6 | 7.223 | -1.223 | 14.52 | 1.51 |
| O24 | 1 | 0.989 0.452 0.255 | 6 | 7.197 | -1.197 | 12.62 | 1.44 |
| O25 | 1 | 0.215 0.586 0.088 | 6 | 7.213 | -1.213 | 13.72 | 1.49 |
| O26 | 1 | 0.576 0.102 0.740 | 6 | 7.239 | -1.239 | 13.37 | 1.47 |
| O27 | 1 | 0.665 0.654 0.420 | 6 | 7.205 | -1.205 | 12.54 | 1.44 |
| O28 | 1 | 0.670 0.164 0.410 | 6 | 7.189 | -1.189 | 12.59 | 1.44 |
| O29 | 1 | 0.873 0.870 0.573 | 6 | 7.210 | -1.210 | 12.68 | 1.45 |
| O30 | 1 | 0.865 0.358 0.594 | 6 | 7.225 | -1.225 | 14.11 | 1.50 |
| O31 | 1 | 0.617 0.112 0.576 | 6 | 7.187 | -1.187 | 12.33 | 1.43 |
| O32 | 1 | 0.122 0.118 0.570 | 6 | 7.187 | -1.187 | 12.50 | 1.44 |
| O33 | 1 | 0.919 0.401 0.422 | 6 | 7.208 | -1.208 | 12.60 | 1.44 |
| O34 | 1 | 0.430 0.406 0.410 | 6 | 7.183 | -1.183 | 12.52 | 1.44 |
| O35 | 1 | 0.064 0.064 0.736 | 6 | 7.212 | -1.212 | 13.86 | 1.49 |
| O36 | 1 | 0.368 0.204 0.910 | 6 | 7.224 | -1.224 | 13.79 | 1.49 |

For an error bar the charges were found again in r²SCAN with lighter settings: 500 eV, a 2×2×1 mesh, a grid of 108×108×240 points and no rVV10.

```
* Integrated atomic properties
# Integrable properties 1 to 4
# Id   cp   ncp   Name  Z   mult     Volume            Pop             Lap          electrons
  1    1    1      O    8   --   8.97444582E+01  9.19420816E+00  3.32588563E+00  7.23293666E+00
  2    2    2      O    8   --   8.80951548E+01  9.24750400E+00 -2.09301441E-01  7.19959727E+00
  3    3    3      O    8   --   8.12238075E+01  9.21337986E+00  3.82799249E+00  7.25176820E+00
  4    4    4      O    8   --   9.09418747E+01  9.26646415E+00 -2.17531054E+00  7.25706840E+00
  5    5    5      O    8   --   9.37200832E+01  9.18367159E+00  1.22379638E+00  7.21228679E+00
  6    6    6      O    8   --   8.90341906E+01  9.23987646E+00 -1.30784971E+00  7.24971256E+00
  7    7    7      O    8   --   9.76993672E+01  9.43460238E+00 -6.84260833E-01  7.24335107E+00
  8    8    8      O    8   --   9.11228736E+01  9.25954919E+00 -6.96236583E-01  7.25219673E+00
  9    9    9      O    8   --   8.55143237E+01  9.15143126E+00 -8.09204665E-02  7.19615626E+00
  10   10   10     O    8   --   8.96410808E+01  9.22485789E+00  3.85477632E-01  7.21995479E+00
  11   11   11     O    8   --   8.62579666E+01  9.17861728E+00  2.97330968E-01  7.21189219E+00
  12   12   12     O    8   --   8.40405891E+01  9.23176824E+00  1.14399060E-01  7.18596135E+00
  13   13   13     O    8   --   8.96328175E+01  9.15496016E+00 -1.96315810E+00  7.20784167E+00
  14   14   14     O    8   --   8.26689981E+01  9.16328615E+00 -2.79686112E-01  7.18533529E+00
  15   15   15     O    8   --   8.45117638E+01  9.15271813E+00 -4.99850393E-02  7.18850012E+00
  16   16   16     O    8   --   9.11740750E+01  9.20463422E+00 -5.86060299E-02  7.22578167E+00
  17   17   17     O    8   --   9.17496913E+01  9.23250221E+00 -5.11703989E-02  7.22132105E+00
  18   18   18     O    8   --   9.36658148E+01  9.29719490E+00  3.54914999E+00  7.21504956E+00
  19   19   19     O    8   --   1.07116193E+02  9.20690664E+00 -2.15987462E-02  7.21246257E+00
  20   20   20     O    8   --   8.76818954E+01  9.16675681E+00 -2.33136554E+00  7.21383914E+00
  21   21   21     O    8   --   9.88612921E+01  9.22930923E+00  1.77404596E-02  7.22431904E+00
  22   22   22     O    8   --   8.64229492E+01  9.31026484E+00 -4.27698880E-01  7.19943404E+00
  23   23   23     O    8   --   9.80565162E+01  9.30185407E+00 -5.44542569E-01  7.22416943E+00
  24   24   24     O    8   --   8.51911015E+01  9.22655074E+00 -2.47864448E+00  7.19788174E+00
  25   25   25     O    8   --   9.27866651E+01  9.21269599E+00 -6.33262970E-01  7.21569386E+00
  26   26   26     O    8   --   9.00112803E+01  9.25870867E+00  4.90860226E-01  7.23815529E+00
  27   27   27     O    8   --   8.45653318E+01  9.20048638E+00  3.69907348E-02  7.20570733E+00
  28   28   28     O    8   --   8.49266187E+01  9.14785550E+00  3.57206503E-01  7.18995415E+00
  29   29   29     O    8   --   8.54949693E+01  9.19929561E+00 -4.89868909E-01  7.21005852E+00
  30   30   30     O    8   --   9.49484030E+01  9.16971471E+00  1.35701161E-02  7.22324823E+00
  31   31   31     O    8   --   8.32155287E+01  9.19905419E+00  3.50774215E-02  7.18774678E+00
  32   32   32     O    8   --   8.43387177E+01  9.21764965E+00  7.88344498E-01  7.18730535E+00
  33   33   33     O    8   --   8.50374319E+01  9.19087781E+00  2.89025289E-01  7.20962722E+00
  34   34   34     O    8   --   8.44462957E+01  9.15075897E+00  3.55345558E-01  7.18493589E+00
  35   35   35     O    8   --   9.37442685E+01  9.25058103E+00  4.39320701E-01  7.21337346E+00
  36   36   36     O    8   --   9.34650882E+01  9.25028632E+00  4.72732081E-02  7.22643145E+00
  37   37   37     Zn   30  --   6.95474364E+01  3.35135337E+01 -4.26443484E+00  1.07582636E+01
  38   38   38     Zn   30  --   7.74251330E+01  2.73115173E+01 -3.78572695E-01  1.07392542E+01
  39   39   39     Zn   30  --   6.98343773E+01  3.39573217E+01 -6.80938326E-01  1.07372973E+01
  40   40   40     Zn   30  --   7.32798436E+01  2.76561910E+01 -3.33139084E-01  1.07472026E+01
  41   41   41     Zn   30  --   7.46959863E+01  2.87262319E+01 -1.91091152E-01  1.07630248E+01
  42   42   42     Zn   30  --   7.46777581E+01  4.05259795E+01  5.52184792E+00  1.07399829E+01
  43   43   43     Zn   30  --   7.78527831E+01  2.73156544E+01  2.54219573E-01  1.07378187E+01
  44   44   44     Zn   30  --   7.31808417E+01  2.82329501E+01  1.95704267E-01  1.07732087E+01
  45   45   45     Ce   58  --   1.02528684E+02  5.25154508E+01  1.26709211E-01  9.61514969E+00
  46   46   46     Ce   58  --   1.02765269E+02  5.36256737E+01 -2.51095658E-01  9.61348290E+00
  47   47   47     Ce   58  --   1.06911525E+02  5.39783719E+01 -4.01552744E-02  9.62660263E+00
  48   48   48     Ce   58  --   1.05919971E+02  5.46701981E+01  5.40673529E-01  9.63413661E+00
  49   49   49     Ce   58  --   1.07163673E+02  5.36828662E+01 -1.23267819E-01  9.62923608E+00
  50   50   50     Ce   58  --   1.06595138E+02  5.43434639E+01 -8.28039706E-01  9.61042225E+00
  51   51   51     Ce   58  --   1.02525888E+02  5.29486631E+01 -1.06556260E-01  9.61259574E+00
  52   52   52     Ce   58  --   1.02477640E+02  5.24156211E+01  1.46293184E-01  9.61486741E+00
  53   53   53     Ce   58  --   1.06649497E+02  5.17879020E+01 -3.71367172E-02  9.63150750E+00
  54   54   54     Ce   58  --   1.02698663E+02  5.59346877E+01 -1.29156180E+00  9.61692870E+00
  55   55   55     Ce   58  --   1.08568149E+02  5.51283323E+01  7.85049329E-01  9.62638300E+00
  56   56   56     Ce   58  --   1.03170798E+02  5.41264077E+01  3.66978238E-01  9.64354836E+00
  57   57   57     Tl   81  --   1.75304450E+02  7.88486359E+01  8.82054877E-02  1.43181087E+01
  58   58   58     Tl   81  --   2.06694437E+02  7.93271041E+01  2.00145373E+00  1.44075572E+01
  59   59   59     Tl   81  --   1.89859417E+02  7.86650197E+01  1.76903117E+00  1.43553360E+01
  60   60   60     Tl   81  --   1.72026480E+02  8.90877346E+01 -3.94369913E+00  1.43427419E+01
  61   61   61     Tl   81  --   1.78096805E+02  7.44748245E+01  4.72487534E-01  1.43261275E+01
  62   62   62     Tl   81  --   1.83539735E+02  7.66576197E+01  8.02433190E-01  1.43224066E+01
  63   63   63     Tl   81  --   1.83108727E+02  7.38712391E+01 -7.96362527E-01  1.43520872E+01
  64   64   64     Tl   81  --   1.86103972E+02  7.63661228E+01 -9.16354891E-01  1.43836749E+01
------------------------------------------------------------------------------------------------
  Sum                            6.54395255E+03  1.85161615E+03 -2.29783970E-11  5.76000009E+02
```

critic2 took 8.6 s, reading the grids included, with 16 threads (AMD EPYC).

Then they were found with those settings in the hybrid HSE06.

```
       N       E                     dE             d eps       ncg     rms          rms(c)
DAV:   1    -0.527434192178E+03   -0.52743E+03   -0.97653E+00  5490   0.401E+01    0.322E+01
DAV:   2    -0.525866257345E+03    0.15679E+01   -0.48441E+00  4725   0.854E+00    0.366E+01
DAV:   3    -0.525837932370E+03    0.28325E-01   -0.17166E+00  4950   0.541E+00    0.471E+01
DAV:   4    -0.525879155965E+03   -0.41224E-01   -0.43360E-01  5535   0.241E+00    0.493E+01
DAV:   5    -0.525825377528E+03    0.53778E-01   -0.25298E-01  5205   0.182E+00    0.373E+01
DAV:   6    -0.525841995962E+03   -0.16618E-01   -0.94586E-02  5370   0.850E-01    0.254E+01
DAV:   7    -0.525838560121E+03    0.34358E-02   -0.86500E-03  3135   0.487E-01    0.191E+01
DAV:   8    -0.525838831774E+03   -0.27165E-03   -0.32957E-03  2910   0.256E-01    0.147E+01
DAV:   9    -0.525839020308E+03   -0.18853E-03   -0.34262E-03  2130   0.206E-01    0.116E+01
DAV:  10    -0.525838903769E+03    0.11654E-03   -0.80924E-04  1740   0.157E-01    0.885E+00
DAV:  11    -0.525838896454E+03    0.73151E-05   -0.58046E-04  1740   0.140E-01    0.675E+00
DAV:  12    -0.525838894414E+03    0.20397E-05   -0.51252E-04  1740   0.118E-01    0.513E+00
DAV:  13    -0.525838892043E+03    0.23711E-05   -0.35806E-04  1740   0.124E-01    0.389E+00
DAV:  14    -0.525838903218E+03   -0.11175E-04   -0.37444E-04  1740   0.998E-02
   1 F= -.52583890E+03 E0= -.52583890E+03  d E =-.493409E-36
```

```
* Integrated atomic properties
# Integrable properties 1 to 4
# Id   cp   ncp   Name  Z   mult     Volume            Pop             Lap          electrons
  1    1    1      O    8   --   9.07983638E+01  9.22447444E+00  3.55257439E+00  7.26214182E+00
  2    2    2      O    8   --   8.89519588E+01  9.28963130E+00 -1.93169892E-01  7.24167916E+00
  3    3    3      O    8   --   8.21623099E+01  9.24021232E+00  3.85633770E+00  7.27764303E+00
  4    4    4      O    8   --   9.18943928E+01  9.30512749E+00 -2.22257130E+00  7.29514117E+00
  5    5    5      O    8   --   9.47334675E+01  9.21170855E+00  1.14261970E+00  7.23915465E+00
  6    6    6      O    8   --   8.99373119E+01  9.27800802E+00 -1.19696680E+00  7.28740863E+00
  7    7    7      O    8   --   9.86785910E+01  9.46780518E+00 -3.39957623E-01  7.27621064E+00
  8    8    8      O    8   --   9.20246577E+01  9.29729406E+00 -6.53755821E-01  7.28990636E+00
  9    9    9      O    8   --   8.62847158E+01  9.20793102E+00 -8.56238364E-02  7.25248263E+00
  10   10   10     O    8   --   9.05185088E+01  9.28100926E+00  3.57303350E-01  7.27610081E+00
  11   11   11     O    8   --   8.70183079E+01  9.23337144E+00  4.40066370E-01  7.26679442E+00
  12   12   12     O    8   --   8.48051349E+01  9.28899886E+00  3.79017726E-02  7.24328082E+00
  13   13   13     O    8   --   9.06017134E+01  9.20169002E+00 -1.96003591E+00  7.25435160E+00
  14   14   14     O    8   --   8.33961379E+01  9.21904381E+00 -1.57510553E-01  7.24127529E+00
  15   15   15     O    8   --   8.52764243E+01  9.20983658E+00 -1.02145511E-01  7.24543127E+00
  16   16   16     O    8   --   9.20925548E+01  9.26077702E+00 -1.39476647E-01  7.28192885E+00
  17   17   17     O    8   --   9.26599127E+01  9.28916875E+00  5.16008074E-02  7.27813636E+00
  18   18   18     O    8   --   9.47598239E+01  9.32555528E+00  3.67223591E+00  7.24253801E+00
  19   19   19     O    8   --   1.08269121E+02  9.24485666E+00 -6.63333376E-03  7.25016537E+00
  20   20   20     O    8   --   8.86638336E+01  9.21237970E+00 -2.09205527E+00  7.25921312E+00
  21   21   21     O    8   --   9.99366104E+01  9.27396937E+00  9.70340100E-04  7.26867316E+00
  22   22   22     O    8   --   8.72932663E+01  9.35406767E+00 -4.88837191E-01  7.24292522E+00
  23   23   23     O    8   --   9.91159276E+01  9.34669067E+00 -5.93507738E-01  7.26870550E+00
  24   24   24     O    8   --   8.60335145E+01  9.27051748E+00 -2.57873314E+00  7.24146833E+00
  25   25   25     O    8   --   9.38711800E+01  9.24239007E+00 -5.11462092E-01  7.24413654E+00
  26   26   26     O    8   --   9.09016183E+01  9.29707373E+00  3.39409462E-01  7.27653042E+00
  27   27   27     O    8   --   8.53050237E+01  9.25515157E+00  5.18025030E-02  7.26039176E+00
  28   28   28     O    8   --   8.57050505E+01  9.20623544E+00  3.49998630E-01  7.24821795E+00
  29   29   29     O    8   --   8.62379803E+01  9.25349860E+00 -5.67806644E-01  7.26437576E+00
  30   30   30     O    8   --   9.59009328E+01  9.22658755E+00  4.08290768E-02  7.28028580E+00
  31   31   31     O    8   --   8.39611167E+01  9.25480475E+00 -9.12687488E-02  7.24364154E+00
  32   32   32     O    8   --   8.51062676E+01  9.27519979E+00  6.78097678E-01  7.24502576E+00
  33   33   33     O    8   --   8.57783777E+01  9.24479510E+00  2.73910182E-01  7.26356509E+00
  34   34   34     O    8   --   8.52275383E+01  9.20970980E+00  3.13357000E-01  7.24368582E+00
  35   35   35     O    8   --   9.47499681E+01  9.29372408E+00  3.74672393E-01  7.25648046E+00
  36   36   36     O    8   --   9.45730707E+01  9.27927675E+00 -1.28191321E-01  7.25452784E+00
  37   37   37     Zn   30  --   6.86180347E+01  3.35084497E+01 -4.25793068E+00  1.07532515E+01
  38   38   38     Zn   30  --   7.59478557E+01  2.72993155E+01 -4.43697900E-01  1.07272397E+01
  39   39   39     Zn   30  --   6.87581855E+01  3.39450242E+01 -1.00340588E+00  1.07252070E+01
  40   40   40     Zn   30  --   7.20918469E+01  2.76467038E+01 -3.44632713E-01  1.07379520E+01
  41   41   41     Zn   30  --   7.35203609E+01  2.87114116E+01 -2.20213823E-01  1.07480305E+01
  42   42   42     Zn   30  --   7.33370715E+01  4.05134093E+01  5.31890431E+00  1.07278640E+01
  43   43   43     Zn   30  --   7.63917612E+01  2.73083353E+01  1.41141883E-01  1.07306852E+01
  44   44   44     Zn   30  --   7.21186850E+01  2.82191665E+01  1.74078622E-01  1.07591635E+01
  45   45   45     Ce   58  --   1.00904208E+02  5.23972653E+01  8.30649741E-02  9.49859793E+00
  46   46   46     Ce   58  --   1.01135390E+02  5.35072808E+01  6.40965821E-02  9.49663008E+00
  47   47   47     Ce   58  --   1.05218475E+02  5.38618456E+01  8.66590598E-02  9.51086695E+00
  48   48   48     Ce   58  --   1.04289486E+02  5.45586937E+01  4.02828814E-01  9.52307050E+00
  49   49   49     Ce   58  --   1.05460026E+02  5.35670408E+01 -2.63082751E-01  9.51429115E+00
  50   50   50     Ce   58  --   1.04911390E+02  5.42225258E+01 -1.00163763E+00  9.49046869E+00
  51   51   51     Ce   58  --   1.00905661E+02  5.28302403E+01 -5.37983319E-02  9.49573308E+00
  52   52   52     Ce   58  --   1.00851227E+02  5.22971898E+01  1.89660749E-01  9.49808065E+00
  53   53   53     Ce   58  --   1.04972823E+02  5.16723871E+01 -6.99844662E-02  9.51733193E+00
  54   54   54     Ce   58  --   1.01129297E+02  5.58151662E+01 -1.08429254E+00  9.49798597E+00
  55   55   55     Ce   58  --   1.06802689E+02  5.50119828E+01  8.01160618E-01  9.51079421E+00
  56   56   56     Ce   58  --   1.01642487E+02  5.40169592E+01  2.51633887E-01  9.53440695E+00
  57   57   57     Tl   81  --   1.74862980E+02  7.88312520E+01  3.31520970E-01  1.43005318E+01
  58   58   58     Tl   81  --   2.06761440E+02  7.93064904E+01  2.12442009E+00  1.43858419E+01
  59   59   59     Tl   81  --   1.89331674E+02  7.86421737E+01  1.66717031E+00  1.43321588E+01
  60   60   60     Tl   81  --   1.71621121E+02  8.90668150E+01 -4.09546899E+00  1.43209457E+01
  61   61   61     Tl   81  --   1.77621145E+02  7.44524364E+01  2.86152784E-01  1.43029346E+01
  62   62   62     Tl   81  --   1.83158489E+02  7.66403314E+01  9.04322654E-01  1.43048063E+01
  63   63   63     Tl   81  --   1.82421314E+02  7.38464692E+01 -7.28746224E-01  1.43265400E+01
  64   64   64     Tl   81  --   1.85942748E+02  7.63482685E+01 -6.83902282E-01  1.43649773E+01
------------------------------------------------------------------------------------------------
  Sum                            6.54395255E+03  1.85161720E+03  9.86022375E-12  5.76000009E+02
```

The error bar is the root of the sum of the squares of the two changes in each element's mean. It covers the settings and the choice between these two functionals, and not the choice of how to divide space. The runs have the same k-points, so it doesn't cover those either.

| Element | First run (e) | Lighter settings (e) | HSE06 (e) | ± |
| --- | --- | --- | --- | --- |
| Ce | +2.375 | +2.377 | +2.493 | 0.116 |
| Tl | +0.647 | +0.649 | +0.670 | 0.021 |
| Zn | +1.251 | +1.250 | +1.261 | 0.011 |
| O | -1.214 | -1.214 | -1.260 | 0.046 |

Hirshfeld's rule divides space otherwise. It shares the density at each point among the atoms in proportion to their free, neutral densities, and usually gives smaller charges. Here it was applied to the smooth valence density of the first run.

```
* Integrated atomic properties
# Integrable properties 1 to 4
# Id   cp   ncp   Name  Z   mult     Volume            Pop             Lap          electrons
  1    1    1      O    8   --   5.70703204E+01  8.41085635E+00 -2.03229603E+00  6.38932881E+00
  2    2    2      O    8   --   5.32473958E+01  8.37367025E+00 -2.41284932E+00  6.34714096E+00
  3    3    3      O    8   --   5.26944955E+01  8.36307267E+00 -2.17552580E+00  6.37003525E+00
  4    4    4      O    8   --   5.39343167E+01  8.35511597E+00 -2.34615891E+00  6.34667819E+00
  5    5    5      O    8   --   5.80889393E+01  8.37353724E+00 -1.99635486E+00  6.37413658E+00
  6    6    6      O    8   --   5.29148990E+01  8.33575505E+00 -2.35570656E+00  6.34192058E+00
  7    7    7      O    8   --   5.58336655E+01  8.41703604E+00 -2.31064742E+00  6.34971262E+00
  8    8    8      O    8   --   5.30782642E+01  8.33861234E+00 -2.44011039E+00  6.34266823E+00
  9    9    9      O    8   --   5.16233478E+01  8.31586394E+00 -2.69740381E+00  6.32274948E+00
  10   10   10     O    8   --   5.26924734E+01  8.34002467E+00 -2.71814802E+00  6.33000700E+00
  11   11   11     O    8   --   5.14946806E+01  8.33638605E+00 -2.72219418E+00  6.32761225E+00
  12   12   12     O    8   --   5.11677354E+01  8.30559974E+00 -2.68938799E+00  6.31910650E+00
  13   13   13     O    8   --   5.51373732E+01  8.33734191E+00 -2.38004528E+00  6.35885488E+00
  14   14   14     O    8   --   5.04225352E+01  8.30714250E+00 -2.70165665E+00  6.31922744E+00
  15   15   15     O    8   --   5.13432642E+01  8.31001098E+00 -2.68929265E+00  6.32069399E+00
  16   16   16     O    8   --   5.30863845E+01  8.37543420E+00 -2.72231467E+00  6.33177357E+00
  17   17   17     O    8   --   5.35069161E+01  8.35169198E+00 -2.70769160E+00  6.33110717E+00
  18   18   18     O    8   --   5.79897763E+01  8.37447524E+00 -2.02710610E+00  6.37447743E+00
  19   19   19     O    8   --   6.00481454E+01  8.38378575E+00 -2.22079459E+00  6.36476601E+00
  20   20   20     O    8   --   5.40056434E+01  8.34371821E+00 -2.38743346E+00  6.35569341E+00
  21   21   21     O    8   --   5.76111485E+01  8.38888386E+00 -2.37972360E+00  6.36491713E+00
  22   22   22     O    8   --   5.30476575E+01  8.35893213E+00 -2.42303058E+00  6.35106421E+00
  23   23   23     O    8   --   5.74460410E+01  8.35493388E+00 -2.38405379E+00  6.36308783E+00
  24   24   24     O    8   --   5.24627789E+01  8.34302187E+00 -2.42460670E+00  6.35032494E+00
  25   25   25     O    8   --   5.82823471E+01  8.37290219E+00 -1.99903213E+00  6.37682170E+00
  26   26   26     O    8   --   5.27650547E+01  8.36278987E+00 -2.39923614E+00  6.34032241E+00
  27   27   27     O    8   --   5.08197253E+01  8.34601544E+00 -2.72667075E+00  6.32425006E+00
  28   28   28     O    8   --   5.14939452E+01  8.31287690E+00 -2.68305374E+00  6.32165898E+00
  29   29   29     O    8   --   5.12449799E+01  8.34105554E+00 -2.72666013E+00  6.32588185E+00
  30   30   30     O    8   --   5.43305249E+01  8.32217750E+00 -2.69405217E+00  6.33269716E+00
  31   31   31     O    8   --   5.06829545E+01  8.37470797E+00 -2.70819312E+00  6.31934642E+00
  32   32   32     O    8   --   5.12391794E+01  8.32452850E+00 -2.68914498E+00  6.32024853E+00
  33   33   33     O    8   --   5.08615242E+01  8.31269029E+00 -2.73239083E+00  6.32459675E+00
  34   34   34     O    8   --   5.13962754E+01  8.32603808E+00 -2.67674045E+00  6.32034079E+00
  35   35   35     O    8   --   5.52465162E+01  8.38768729E+00 -2.40876197E+00  6.35598531E+00
  36   36   36     O    8   --   5.80596258E+01  8.41547565E+00 -1.98716790E+00  6.38519925E+00
  37   37   37     Zn   30  --   1.01469741E+02  2.97881962E+01  1.51292349E+00  1.16371076E+01
  38   38   38     Zn   30  --   1.10837460E+02  2.89683705E+01  1.46987805E+00  1.15810714E+01
  39   39   39     Zn   30  --   1.00930936E+02  3.05460207E+01  1.47940246E+00  1.15842145E+01
  40   40   40     Zn   30  --   1.05536173E+02  2.98277860E+01  1.46310036E+00  1.15997571E+01
  41   41   41     Zn   30  --   1.07369613E+02  2.84263273E+01  1.74362066E+00  1.16242742E+01
  42   42   42     Zn   30  --   1.07707194E+02  2.89750527E+01  1.48968877E+00  1.15856508E+01
  43   43   43     Zn   30  --   1.14508423E+02  2.95143060E+01  1.54986105E+00  1.16140568E+01
  44   44   44     Zn   30  --   1.04815976E+02  3.00724856E+01  1.80150782E+00  1.16624053E+01
  45   45   45     Ce   58  --   1.72180850E+02  5.56435133E+01  5.42331852E+00  1.13711239E+01
  46   46   46     Ce   58  --   1.72107908E+02  5.54238595E+01  5.42038839E+00  1.13682492E+01
  47   47   47     Ce   58  --   1.84217956E+02  5.55399081E+01  5.67195233E+00  1.14272098E+01
  48   48   48     Ce   58  --   1.86577149E+02  5.60232566E+01  5.68001756E+00  1.14506014E+01
  49   49   49     Ce   58  --   1.86573433E+02  5.68445032E+01  5.66557873E+00  1.14256820E+01
  50   50   50     Ce   58  --   1.84769397E+02  5.55046101E+01  5.74446651E+00  1.14146144E+01
  51   51   51     Ce   58  --   1.71571272E+02  5.57935183E+01  5.43039854E+00  1.13685462E+01
  52   52   52     Ce   58  --   1.71950618E+02  5.55227929E+01  5.42575537E+00  1.13695519E+01
  53   53   53     Ce   58  --   1.84641936E+02  5.55471926E+01  5.67073109E+00  1.14349538E+01
  54   54   54     Ce   58  --   1.75072862E+02  5.63598972E+01  5.87226759E+00  1.14298340E+01
  55   55   55     Ce   58  --   1.90890247E+02  5.69258513E+01  5.63183031E+00  1.14146875E+01
  56   56   56     Ce   58  --   1.79844440E+02  5.57865539E+01  5.74853561E+00  1.14657438E+01
  57   57   57     Tl   81  --   1.89517423E+02  8.68085149E+01  1.07185904E+00  1.46866248E+01
  58   58   58     Tl   81  --   2.15517180E+02  7.69385797E+01  9.89473737E-01  1.47397862E+01
  59   59   59     Tl   81  --   2.04748237E+02  7.53693216E+01  1.01598872E+00  1.47068133E+01
  60   60   60     Tl   81  --   1.88137341E+02  8.28808376E+01  1.24981138E+00  1.47441314E+01
  61   61   61     Tl   81  --   1.95673677E+02  7.84070017E+01  1.32475715E+00  1.47458587E+01
  62   62   62     Tl   81  --   1.98941466E+02  8.06002962E+01  1.01042685E+00  1.46837801E+01
  63   63   63     Tl   81  --   1.98600990E+02  7.81497647E+01  1.06938558E+00  1.47037908E+01
  64   64   64     Tl   81  --   2.02871805E+02  7.89112611E+01  1.14871161E+00  1.47654472E+01
------------------------------------------------------------------------------------------------
  Sum                            6.54395255E+03  1.84579343E+03  9.88388482E-10  5.76000001E+02
```

critic2 took 38.7 s, reading the grids included, with 16 threads (Intel(R) Xeon(R) Processor).

| Element | Valence | Mean N | Hirshfeld charge (e) | Bader charge (e) |
| --- | --- | --- | --- | --- |
| Ce | 12 | 11.412 | +0.588 | +2.375 |
| Tl | 15 | 14.722 | +0.278 | +0.647 |
| Zn | 12 | 11.611 | +0.389 | +1.251 |
| O | 6 | 6.344 | -0.344 | -1.214 |

The nominal charges are oxidation states that were assumed with the composition, and not calculated, so they need not be this structure's. Against them the mean Bader charges are Ce +2.38 for +4 (59%), Tl +0.65 for +1 (65%), Zn +1.25 for +2 (63%) and O -1.21 for -2 (61%).

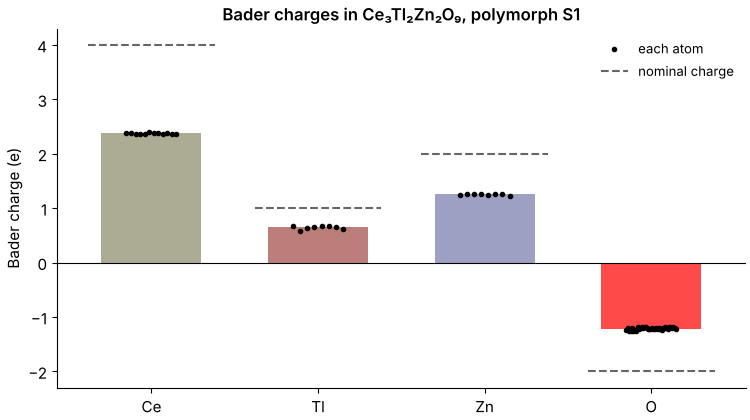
The Bader charge of each atom (dots) and each element's mean (bars), with the assumed nominal charges (dashed).

Neighbours are pairs with no third atom in the sphere that they span, and within 1.2 times either atom's nearest distance, with each distance scaled by the two covalent radii. A contact with under a fifth of the density of the densest one between the same elements is left out, as is one whose line dips twice. Along each pair's straight line the density of all electrons was interpolated, and its least value found. That lies close to the bond critical point of an unbent bond. It is low where closed shells touch, and higher where electrons are shared. Its place divides the distance into two radii.

| Pair | Distance (Å) | In the cell | Least density (e/Å³) | First radius (Å) | Second radius (Å) |
| --- | --- | --- | --- | --- | --- |
| Zn7–O19 | 1.889 | 1 | 0.720 | 0.93 | 0.96 |
| Zn1–O6 | 1.905 | 1 | 0.692 | 0.93 | 0.97 |
| Zn7–O36 | 1.905 | 1 | 0.702 | 0.93 | 0.97 |
| Zn1–O4 | 1.908 | 1 | 0.688 | 0.93 | 0.97 |
| Zn5–O5 | 1.909 | 1 | 0.700 | 0.94 | 0.97 |
| Zn2–O5 | 1.914 | 1 | 0.690 | 0.94 | 0.98 |
| Zn4–O1 | 1.916 | 1 | 0.685 | 0.94 | 0.98 |
| Zn5–O25 | 1.917 | 1 | 0.690 | 0.94 | 0.98 |
| Zn8–O36 | 1.920 | 1 | 0.679 | 0.94 | 0.98 |
| Zn1–O7 | 1.925 | 1 | 0.660 | 0.94 | 0.98 |
| Zn6–O25 | 1.930 | 1 | 0.664 | 0.95 | 0.98 |
| Zn3–O18 | 1.951 | 1 | 0.634 | 0.96 | 1.00 |
| Zn4–O20 | 1.951 | 1 | 0.625 | 0.96 | 1.00 |
| Zn7–O26 | 1.953 | 1 | 0.613 | 0.96 | 1.00 |
| Zn4–O8 | 1.960 | 1 | 0.605 | 0.96 | 1.00 |
| Zn8–O18 | 1.963 | 1 | 0.612 | 0.96 | 1.00 |
| Zn2–O6 | 1.966 | 1 | 0.602 | 0.96 | 1.00 |
| Zn1–O3 | 1.977 | 1 | 0.589 | 0.97 | 1.01 |
| Zn3–O13 | 1.983 | 1 | 0.583 | 0.97 | 1.01 |
| Zn6–O4 | 1.984 | 1 | 0.576 | 0.97 | 1.01 |
| Zn8–O1 | 1.985 | 1 | 0.588 | 0.97 | 1.01 |
| Zn6–O23 | 1.986 | 1 | 0.575 | 0.97 | 1.01 |
| Zn4–O26 | 1.987 | 1 | 0.574 | 0.97 | 1.01 |
| Zn2–O21 | 1.992 | 1 | 0.566 | 0.98 | 1.02 |
| Zn3–O35 | 1.992 | 1 | 0.566 | 0.98 | 1.02 |
| Zn6–O24 | 2.002 | 1 | 0.548 | 0.98 | 1.02 |
| Zn7–O2 | 2.002 | 1 | 0.548 | 0.98 | 1.02 |
| Zn2–O22 | 2.004 | 1 | 0.546 | 0.98 | 1.02 |
| Zn5–O7 | 2.016 | 1 | 0.539 | 0.99 | 1.03 |
| Zn3–O8 | 2.056 | 1 | 0.489 | 1.01 | 1.05 |
| Zn8–O3 | 2.086 | 1 | 0.449 | 1.02 | 1.06 |
| Zn5–O3 | 2.212 | 1 | 0.349 | 1.06 | 1.15 |
| Ce12–O7 | 2.143 | 1 | 0.755 | 1.18 | 0.96 |
| Ce4–O19 | 2.191 | 1 | 0.675 | 1.21 | 0.99 |
| Ce12–O24 | 2.232 | 1 | 0.628 | 1.23 | 1.00 |
| Ce9–O24 | 2.234 | 1 | 0.635 | 1.23 | 1.01 |
| Ce5–O2 | 2.238 | 1 | 0.623 | 1.21 | 1.03 |
| Ce3–O22 | 2.240 | 1 | 0.629 | 1.23 | 1.01 |
| Ce9–O21 | 2.246 | 1 | 0.616 | 1.21 | 1.03 |
| Ce12–O22 | 2.249 | 1 | 0.604 | 1.24 | 1.01 |
| Ce11–O26 | 2.275 | 1 | 0.575 | 1.23 | 1.05 |
| Ce11–O35 | 2.277 | 1 | 0.568 | 1.23 | 1.05 |
| Ce4–O20 | 2.280 | 1 | 0.571 | 1.25 | 1.03 |
| Ce8–O14 | 2.281 | 1 | 0.559 | 1.25 | 1.03 |
| Ce3–O23 | 2.282 | 1 | 0.568 | 1.23 | 1.05 |
| Ce5–O8 | 2.286 | 1 | 0.558 | 1.23 | 1.05 |
| Ce1–O32 | 2.290 | 1 | 0.552 | 1.26 | 1.03 |
| Ce11–O30 | 2.290 | 1 | 0.549 | 1.24 | 1.05 |
| Ce5–O11 | 2.292 | 1 | 0.543 | 1.24 | 1.05 |
| Ce11–O29 | 2.292 | 1 | 0.544 | 1.24 | 1.05 |
| Ce1–O33 | 2.295 | 1 | 0.540 | 1.26 | 1.03 |
| Ce2–O12 | 2.295 | 1 | 0.549 | 1.26 | 1.03 |
| Ce8–O33 | 2.298 | 1 | 0.538 | 1.26 | 1.03 |
| Ce4–O13 | 2.304 | 1 | 0.538 | 1.24 | 1.06 |
| Ce1–O14 | 2.305 | 1 | 0.531 | 1.27 | 1.04 |
| Ce5–O17 | 2.305 | 1 | 0.529 | 1.24 | 1.06 |
| Ce10–O35 | 2.306 | 1 | 0.539 | 1.25 | 1.06 |
| Ce3–O10 | 2.307 | 1 | 0.527 | 1.25 | 1.06 |
| Ce7–O31 | 2.307 | 1 | 0.530 | 1.27 | 1.04 |
| Ce5–O13 | 2.308 | 1 | 0.540 | 1.27 | 1.04 |
| Ce7–O27 | 2.310 | 1 | 0.523 | 1.27 | 1.04 |
| Ce6–O9 | 2.315 | 1 | 0.520 | 1.25 | 1.06 |
| Ce4–O17 | 2.322 | 1 | 0.506 | 1.28 | 1.04 |
| Ce8–O27 | 2.324 | 1 | 0.507 | 1.28 | 1.05 |
| Ce7–O12 | 2.328 | 1 | 0.504 | 1.26 | 1.07 |
| Ce9–O16 | 2.330 | 1 | 0.497 | 1.26 | 1.07 |
| Ce11–O20 | 2.331 | 1 | 0.512 | 1.28 | 1.05 |
| Ce2–O32 | 2.332 | 1 | 0.502 | 1.26 | 1.07 |
| Ce8–O31 | 2.334 | 1 | 0.494 | 1.28 | 1.05 |
| Ce10–O14 | 2.335 | 1 | 0.493 | 1.26 | 1.07 |
| Ce12–O10 | 2.335 | 1 | 0.488 | 1.28 | 1.05 |
| Ce10–O31 | 2.339 | 1 | 0.490 | 1.29 | 1.05 |
| Ce4–O30 | 2.340 | 1 | 0.486 | 1.26 | 1.08 |
| Ce1–O11 | 2.341 | 1 | 0.488 | 1.26 | 1.08 |
| Ce9–O9 | 2.341 | 1 | 0.489 | 1.29 | 1.05 |
| Ce12–O16 | 2.342 | 1 | 0.480 | 1.29 | 1.05 |
| Ce2–O15 | 2.351 | 1 | 0.479 | 1.27 | 1.08 |
| Ce7–O15 | 2.351 | 1 | 0.479 | 1.27 | 1.08 |
| Ce3–O34 | 2.354 | 1 | 0.478 | 1.29 | 1.06 |
| Ce9–O28 | 2.354 | 1 | 0.476 | 1.29 | 1.06 |
| Ce9–O4 | 2.355 | 1 | 0.480 | 1.27 | 1.08 |
| Ce3–O27 | 2.356 | 1 | 0.468 | 1.27 | 1.08 |
| Ce6–O28 | 2.356 | 1 | 0.475 | 1.27 | 1.08 |
| Ce2–O29 | 2.359 | 1 | 0.469 | 1.27 | 1.09 |
| Ce6–O15 | 2.361 | 1 | 0.468 | 1.27 | 1.09 |
| Ce1–O34 | 2.364 | 1 | 0.464 | 1.28 | 1.09 |
| Ce3–O15 | 2.364 | 1 | 0.464 | 1.28 | 1.09 |
| Ce8–O34 | 2.367 | 1 | 0.465 | 1.28 | 1.09 |
| Ce4–O29 | 2.370 | 1 | 0.454 | 1.28 | 1.09 |
| Ce12–O27 | 2.373 | 1 | 0.451 | 1.31 | 1.07 |
| Ce9–O33 | 2.376 | 1 | 0.444 | 1.28 | 1.09 |
| Ce7–O28 | 2.377 | 1 | 0.450 | 1.28 | 1.09 |
| Ce7–O29 | 2.377 | 1 | 0.447 | 1.28 | 1.09 |
| Ce8–O28 | 2.379 | 1 | 0.451 | 1.28 | 1.09 |
| Ce11–O31 | 2.379 | 1 | 0.446 | 1.31 | 1.07 |
| Ce6–O34 | 2.381 | 1 | 0.449 | 1.29 | 1.10 |
| Ce2–O9 | 2.382 | 1 | 0.444 | 1.29 | 1.10 |
| Ce3–O6 | 2.384 | 1 | 0.449 | 1.29 | 1.10 |
| Ce12–O33 | 2.388 | 1 | 0.434 | 1.29 | 1.10 |
| Ce10–O2 | 2.390 | 1 | 0.443 | 1.29 | 1.10 |
| Ce4–O11 | 2.392 | 1 | 0.432 | 1.29 | 1.10 |
| Ce6–O23 | 2.394 | 1 | 0.442 | 1.29 | 1.10 |
| Ce10–O8 | 2.394 | 1 | 0.443 | 1.29 | 1.10 |
| Ce2–O11 | 2.399 | 1 | 0.426 | 1.30 | 1.10 |
| Ce5–O12 | 2.400 | 1 | 0.426 | 1.30 | 1.10 |
| Ce1–O9 | 2.403 | 1 | 0.423 | 1.30 | 1.11 |
| Ce10–O32 | 2.406 | 1 | 0.419 | 1.30 | 1.11 |
| Ce10–O12 | 2.412 | 1 | 0.413 | 1.30 | 1.11 |
| Ce11–O32 | 2.412 | 1 | 0.415 | 1.30 | 1.11 |
| Ce2–O16 | 2.413 | 1 | 0.415 | 1.30 | 1.11 |
| Ce2–O10 | 2.415 | 1 | 0.411 | 1.30 | 1.11 |
| Ce10–O26 | 2.415 | 1 | 0.420 | 1.30 | 1.11 |
| Ce5–O14 | 2.416 | 1 | 0.407 | 1.30 | 1.11 |
| Ce7–O16 | 2.421 | 1 | 0.408 | 1.31 | 1.11 |
| Ce1–O10 | 2.427 | 1 | 0.402 | 1.31 | 1.12 |
| Ce6–O21 | 2.431 | 1 | 0.406 | 1.31 | 1.12 |
| Ce6–O6 | 2.437 | 1 | 0.402 | 1.32 | 1.12 |
| Ce8–O17 | 2.471 | 1 | 0.362 | 1.33 | 1.14 |
| Ce7–O17 | 2.473 | 1 | 0.361 | 1.34 | 1.14 |
| Ce8–O30 | 2.481 | 1 | 0.354 | 1.34 | 1.14 |
| Ce1–O30 | 2.526 | 1 | 0.320 | 1.36 | 1.16 |
| Ce6–O4 | 2.581 | 1 | 0.289 | 1.39 | 1.19 |
| Tl2–O36 | 2.308 | 1 | 0.449 | 1.22 | 1.08 |
| Tl8–O18 | 2.330 | 1 | 0.425 | 1.23 | 1.10 |
| Tl1–O2 | 2.335 | 1 | 0.415 | 1.24 | 1.10 |
| Tl3–O19 | 2.345 | 1 | 0.410 | 1.24 | 1.10 |
| Tl4–O25 | 2.422 | 1 | 0.354 | 1.28 | 1.14 |
| Tl7–O5 | 2.443 | 1 | 0.339 | 1.29 | 1.15 |
| Tl8–O5 | 2.449 | 1 | 0.324 | 1.30 | 1.15 |
| Tl5–O1 | 2.467 | 1 | 0.320 | 1.31 | 1.16 |
| Tl5–O25 | 2.505 | 1 | 0.287 | 1.33 | 1.18 |
| Tl1–O35 | 2.525 | 1 | 0.273 | 1.34 | 1.19 |
| Tl5–O18 | 2.526 | 1 | 0.281 | 1.34 | 1.19 |
| Tl6–O24 | 2.535 | 1 | 0.266 | 1.34 | 1.19 |
| Tl2–O3 | 2.546 | 1 | 0.268 | 1.35 | 1.20 |
| Tl4–O1 | 2.546 | 1 | 0.262 | 1.35 | 1.20 |
| Tl6–O22 | 2.546 | 1 | 0.260 | 1.35 | 1.20 |
| Tl4–O3 | 2.562 | 1 | 0.262 | 1.36 | 1.20 |
| Tl7–O3 | 2.576 | 1 | 0.257 | 1.37 | 1.21 |
| Tl6–O21 | 2.679 | 1 | 0.201 | 1.42 | 1.26 |
| Tl6–O23 | 2.689 | 1 | 0.198 | 1.43 | 1.26 |
| Tl3–O20 | 2.757 | 1 | 0.175 | 1.46 | 1.30 |
| Tl3–O1 | 2.775 | 1 | 0.171 | 1.47 | 1.30 |
| Tl1–O13 | 2.790 | 1 | 0.160 | 1.48 | 1.31 |
| Zn1–Zn5 | 2.753 | 1 | 0.179 | 1.40 | 1.35 |
| Tl4–Tl8 | 3.252 | 1 | 0.140 | 1.63 | 1.63 |
| Tl4–Tl6 | 3.260 | 1 | 0.144 | 1.63 | 1.63 |
| Tl1–Tl5 | 3.271 | 1 | 0.140 | 1.60 | 1.67 |
| Tl6–Tl7 | 3.307 | 1 | 0.130 | 1.65 | 1.65 |
| Tl1–Tl8 | 3.316 | 1 | 0.129 | 1.69 | 1.62 |
| Tl2–Tl8 | 3.346 | 1 | 0.127 | 1.64 | 1.71 |
| Tl1–Tl3 | 3.353 | 1 | 0.114 | 1.71 | 1.64 |
| Tl3–Tl8 | 3.395 | 1 | 0.103 | 1.73 | 1.66 |
| Tl5–Tl7 | 3.479 | 1 | 0.097 | 1.74 | 1.74 |
| Tl2–Tl7 | 3.491 | 1 | 0.080 | 1.75 | 1.75 |
| Tl3–Tl4 | 3.645 | 1 | 0.070 | 1.82 | 1.82 |
| Tl2–Tl5 | 3.674 | 1 | 0.062 | 1.80 | 1.87 |
| Tl1–Tl7 | 3.686 | 1 | 0.069 | 1.88 | 1.81 |
| Tl2–Tl3 | 3.718 | 1 | 0.063 | 1.86 | 1.86 |
| Tl3–Tl5 | 3.811 | 1 | 0.055 | 1.91 | 1.91 |
| Tl2–Tl6 | 3.894 | 1 | 0.054 | 1.99 | 1.91 |
| Tl3–Zn4 | 3.114 | 1 | 0.108 | 1.65 | 1.46 |
| Tl5–Zn8 | 3.133 | 1 | 0.124 | 1.63 | 1.50 |
| Tl7–Zn1 | 3.233 | 1 | 0.099 | 1.71 | 1.52 |
| Tl3–Zn3 | 3.259 | 1 | 0.082 | 1.73 | 1.53 |
| Tl6–Zn5 | 3.273 | 1 | 0.081 | 1.77 | 1.51 |
| Tl7–Zn6 | 3.454 | 1 | 0.063 | 1.83 | 1.62 |
| Tl4–Zn2 | 3.513 | 1 | 0.059 | 1.90 | 1.62 |

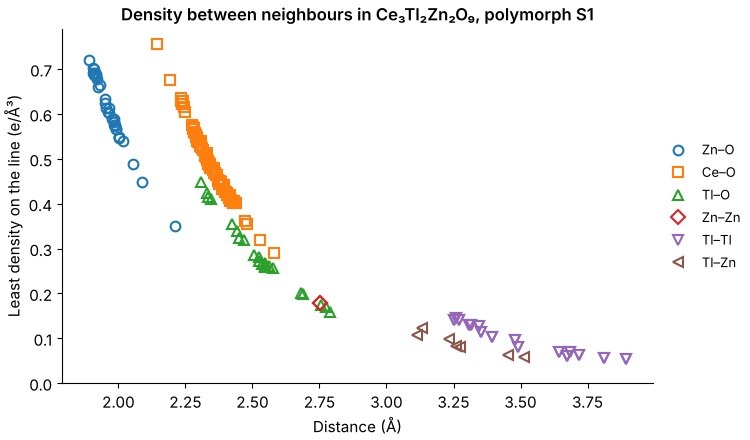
The least electron density on the straight line between each pair of neighbours, against their distance.

This is the density in e/Å³ along the densest contact of each pair of elements, against the share of the way from the first atom to the second.

| Share | Zn–O, 1.89 Å | Ce–O, 2.14 Å | Tl–O, 2.31 Å | Zn–Zn, 2.75 Å | Tl–Tl, 3.26 Å | Tl–Zn, 3.13 Å |
| --- | --- | --- | --- | --- | --- | --- |
| 0.15 | 46.5 | 53.2 | 41.7 | 16.9 | 14.4 | 16.2 |
| 0.20 | 23.1 | 20 | 17.1 | 4.99 | 5.34 | 6.3 |
| 0.25 | 9.99 | 6.98 | 8.62 | 1.64 | 2.01 | 2.38 |
| 0.30 | 4.31 | 3.47 | 4.16 | 0.672 | 0.869 | 0.976 |
| 0.35 | 2.01 | 2.25 | 2.03 | 0.36 | 0.439 | 0.453 |
| 0.40 | 1.11 | 1.54 | 1.07 | 0.241 | 0.253 | 0.243 |
| 0.45 | 0.781 | 1.08 | 0.639 | 0.194 | 0.17 | 0.157 |
| 0.50 | 0.724 | 0.827 | 0.474 | 0.179 | 0.144 | 0.127 |
| 0.55 | 0.832 | 0.755 | 0.457 | 0.187 | 0.164 | 0.127 |
| 0.60 | 1.1 | 0.855 | 0.561 | 0.23 | 0.241 | 0.152 |
| 0.65 | 1.57 | 1.16 | 0.815 | 0.348 | 0.424 | 0.216 |
| 0.70 | 2.29 | 1.75 | 1.31 | 0.668 | 0.858 | 0.378 |
| 0.75 | 3.38 | 2.73 | 2.16 | 1.65 | 2.01 | 0.858 |
| 0.80 | 4.85 | 4.24 | 3.56 | 5.02 | 5.35 | 2.64 |
| 0.85 | 6.71 | 6.22 | 5.57 | 16.9 | 14.4 | 10.2 |

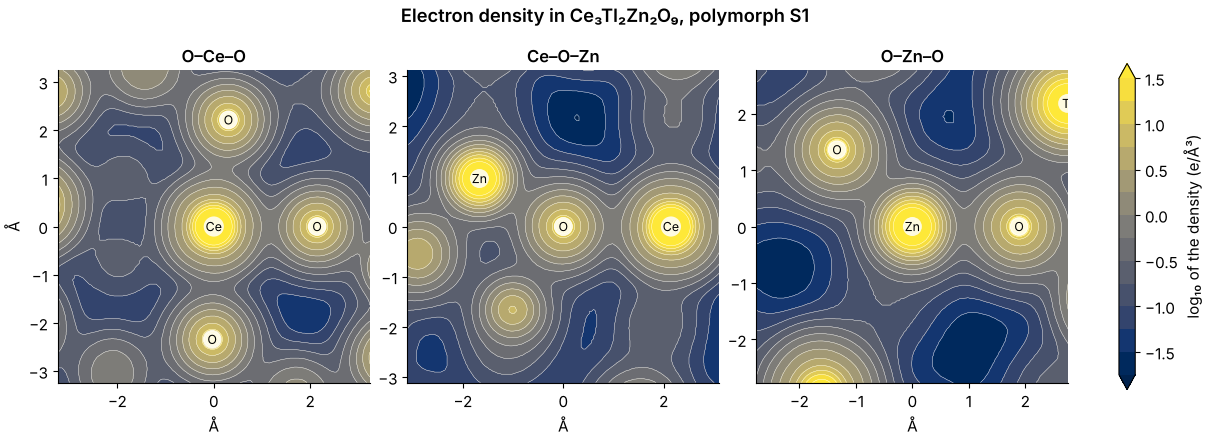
The density of all electrons in planes through O–Ce–O, Ce–O–Zn and O–Zn–O, with contours a quarter of a decade apart. Atoms within 0.35 Å of a plane are labelled.

The electron localisation function, ELF, is near 1 where electrons pair, 0.5 in a uniform gas, and near 0 between closed shells. It was found from the smooth valence orbitals on a grid of 48×48×98 points, so it is only qualitative near a nucleus, and means nothing inside the cores. These are its values along the same lines.

| Share | Zn–O | Ce–O | Tl–O | Zn–Zn | Tl–Tl | Tl–Zn |
| --- | --- | --- | --- | --- | --- | --- |
| 0.25 | 0.03 | 0.77 | 0.14 | 0.14 | 0.31 | 0.24 |
| 0.30 | 0.07 | 0.83 | 0.16 | 0.16 | 0.43 | 0.34 |
| 0.35 | 0.13 | 0.81 | 0.25 | 0.13 | 0.42 | 0.30 |
| 0.40 | 0.17 | 0.71 | 0.29 | 0.10 | 0.35 | 0.17 |
| 0.45 | 0.20 | 0.52 | 0.24 | 0.10 | 0.23 | 0.10 |
| 0.50 | 0.27 | 0.34 | 0.17 | 0.10 | 0.15 | 0.07 |
| 0.55 | 0.46 | 0.30 | 0.21 | 0.09 | 0.19 | 0.07 |
| 0.60 | 0.69 | 0.42 | 0.42 | 0.09 | 0.29 | 0.09 |
| 0.65 | 0.81 | 0.65 | 0.68 | 0.12 | 0.40 | 0.11 |
| 0.70 | 0.83 | 0.80 | 0.81 | 0.16 | 0.42 | 0.15 |
| 0.75 | 0.81 | 0.83 | 0.84 | 0.14 | 0.30 | 0.17 |

| Pair | Mean ELF where the density is least |
| --- | --- |
| Zn–O | 0.21 |
| Ce–O | 0.22 |
| Tl–O | 0.12 |
| Zn–Zn | 0.10 |
| Tl–Tl | 0.10 |
| Tl–Zn | 0.06 |

Its maxima above 0.6 that lie over 0.45 Å from every nucleus mark bonding pairs, lone pairs, or the closed outer shell of an anion or a cation. One this close to a heavy atom can lie inside its core. In a void with almost no density the function is unreliable. Those over 0.5 Å beyond the nearest atom's covalent radius aren't listed. This is the highest beside each site.

| Nearest site | ELF | Fractional position | Distance (Å) | Next nearest | Its distance (Å) |
| --- | --- | --- | --- | --- | --- |
| Ce9 | 0.92 | 0.875 0.250 0.327 | 0.74 | O21 | 1.96 |
| Ce3 | 0.92 | 0.521 0.604 0.327 | 0.73 | O22 | 1.98 |
| Ce12 | 0.91 | 0.875 0.604 0.337 | 0.72 | O24 | 1.99 |
| Ce4 | 0.91 | 0.896 0.521 0.673 | 0.78 | O30 | 1.97 |
| Ce5 | 0.91 | 0.250 0.542 0.663 | 0.74 | O13 | 1.94 |
| Ce11 | 0.91 | 0.917 0.021 0.663 | 0.75 | O35 | 1.84 |
| Ce10 | 0.91 | 0.333 0.083 0.704 | 0.72 | O8 | 2.06 |
| Ce6 | 0.91 | 0.521 0.250 0.316 | 0.70 | O23 | 2.06 |
| Ce1 | 0.90 | 0.125 0.375 0.541 | 0.76 | O32 | 2.00 |
| Ce8 | 0.90 | 0.583 0.458 0.500 | 0.73 | O27 | 1.93 |
| Ce2 | 0.90 | 0.083 0.958 0.490 | 0.73 | O32 | 1.98 |
| Ce7 | 0.90 | 0.667 0.896 0.449 | 0.72 | O27 | 2.00 |
| O36 | 0.87 | 0.312 0.250 0.918 | 0.57 | Zn7 | 2.17 |
| O25 | 0.86 | 0.208 0.542 0.061 | 0.60 | Tl5 | 2.02 |
| O18 | 0.86 | 0.083 0.792 0.929 | 0.60 | Tl5 | 2.04 |
| O1 | 0.86 | 0.521 0.812 0.929 | 0.58 | Zn8 | 2.12 |
| O5 | 0.86 | 0.854 0.917 0.061 | 0.60 | Tl8 | 1.90 |
| O19 | 0.85 | 0.750 0.438 0.755 | 0.59 | Ce4 | 1.93 |
| O6 | 0.85 | 0.458 0.875 0.255 | 0.58 | Ce3 | 1.83 |
| O4 | 0.85 | 0.146 0.188 0.255 | 0.58 | Ce9 | 1.78 |
| O7 | 0.85 | 0.146 0.750 0.245 | 0.58 | Ce12 | 2.01 |
| O20 | 0.85 | 0.833 0.833 0.765 | 0.58 | Zn3 | 2.12 |
| O13 | 0.85 | 0.125 0.562 0.745 | 0.62 | Ce5 | 1.92 |
| O21 | 0.85 | 0.812 0.208 0.235 | 0.58 | Ce9 | 1.98 |
| O2 | 0.85 | 0.312 0.292 0.714 | 0.57 | Ce10 | 1.83 |
| O24 | 0.85 | 0.958 0.521 0.255 | 0.58 | Ce12 | 1.81 |
| O23 | 0.85 | 0.458 0.542 0.235 | 0.62 | Ce3 | 1.96 |
| O8 | 0.85 | 0.354 0.771 0.714 | 0.57 | Ce5 | 1.73 |
| O26 | 0.85 | 0.646 0.104 0.724 | 0.56 | Ce11 | 1.73 |
| O35 | 0.85 | 0.125 0.104 0.724 | 0.56 | Ce10 | 1.84 |
| O22 | 0.85 | 0.792 0.667 0.255 | 0.59 | Ce12 | 1.86 |
| O3 | 0.84 | 0.250 0.042 0.051 | 0.58 | Zn8 | 2.01 |
| O30 | 0.84 | 0.938 0.375 0.571 | 0.62 | Ce1 | 1.91 |
| O17 | 0.84 | 0.625 0.688 0.571 | 0.58 | Ce7 | 1.91 |
| O34 | 0.84 | 0.438 0.354 0.388 | 0.58 | Ce6 | 1.81 |
| O28 | 0.84 | 0.625 0.188 0.439 | 0.59 | Ce8 | 1.95 |
| O29 | 0.84 | 0.875 0.812 0.551 | 0.61 | Ce7 | 2.22 |
| O11 | 0.84 | 0.083 0.583 0.551 | 0.58 | Ce1 | 1.93 |
| O9 | 0.84 | 0.188 0.208 0.429 | 0.59 | Ce1 | 1.84 |
| O12 | 0.84 | 0.396 0.917 0.592 | 0.60 | Ce10 | 1.92 |
| O10 | 0.84 | 0.146 0.604 0.429 | 0.59 | Ce1 | 1.90 |
| O14 | 0.84 | 0.396 0.417 0.592 | 0.57 | Ce5 | 1.94 |
| O27 | 0.84 | 0.646 0.604 0.449 | 0.58 | Ce8 | 1.80 |
| O16 | 0.84 | 0.938 0.979 0.418 | 0.61 | Ce9 | 2.07 |
| O32 | 0.84 | 0.062 0.083 0.592 | 0.58 | Ce11 | 1.88 |
| O15 | 0.84 | 0.417 0.979 0.388 | 0.57 | Ce6 | 1.82 |
| O31 | 0.84 | 0.667 0.146 0.592 | 0.58 | Ce11 | 1.92 |
| O33 | 0.84 | 0.938 0.354 0.398 | 0.57 | Ce9 | 1.82 |

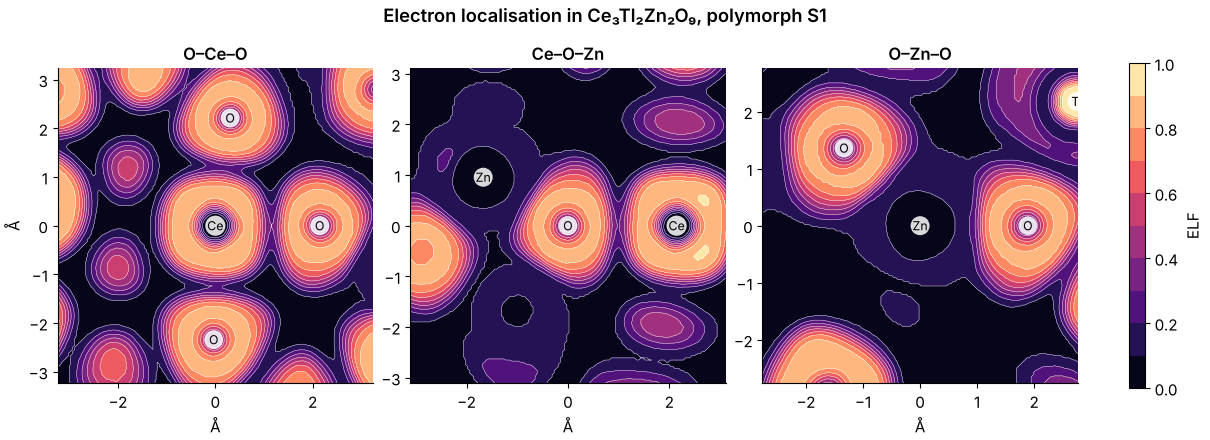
The electron localisation function of the valence electrons in planes through O–Ce–O, Ce–O–Zn and O–Zn–O. Atoms within 0.35 Å of a plane are labelled, and values inside their cores mean nothing. Any specks or ragged edges where the density is low are numerical noise.

VASP averages an electron's electrostatic energy in the smooth density over a small sphere round each nucleus. Between atoms of one element, a lower energy tends to bind the core electrons more tightly. It isn't a core level, which also feels exchange and correlation, and the true shape of the atom's own shells inside its sphere. So calculated core levels can split by more or less. These are VASP's values in eV, with the atoms in order of atomic number.

```
 average (electrostatic) potential at core
       1-118.4940       2-118.6008       3-118.7989       4-118.5840       5-118.6558
       6-118.6477       7-118.4954       8-118.6676       9-118.7883      10-118.7908
      11-118.7747      12-118.7753      13-118.4957      14-118.9293      15-118.7951
      16-118.7774      17-118.6603      18-118.6467      19-118.5093      20-118.4655
      21-118.5573      22-118.6176      23-118.5632      24-118.5925      25-118.6103
      26-118.5783      27-118.8711      28-118.6470      29-118.8414      30-118.6046
      31-118.9161      32-118.7479      33-118.9004      34-118.6348      35-118.6817
      36-118.4639      37 -67.5592      38 -67.6758      39 -67.7131      40 -67.5459
      41 -67.7819      42 -67.6530      43 -67.3430      44 -67.6048      45 -88.9604
      46 -89.0169      47 -88.8033      48 -88.6044      49 -88.7485      50 -89.0252
      51 -89.0119      52 -88.9496      53 -88.7202      54 -88.9095      55 -88.8035
      56 -88.4551      57 -53.3664      58 -53.8524      59 -53.6922      60 -53.4310
      61 -53.2234      62 -53.2556      63 -53.7935      64 -53.6006
```

| Site | Energy at the core (eV) | Below the element's mean (eV) | Madelung potential of the Bader charges (V) | Of the nominal charges (V) |
| --- | --- | --- | --- | --- |
| Ce1 | -88.960 | +0.13 | -23.43 | -37.63 |
| Ce2 | -89.017 | +0.18 | -23.35 | -37.38 |
| Ce3 | -88.803 | -0.03 | -23.03 | -37.57 |
| Ce4 | -88.604 | -0.23 | -23.73 | -38.96 |
| Ce5 | -88.749 | -0.09 | -23.53 | -38.80 |
| Ce6 | -89.025 | +0.19 | -23.03 | -37.45 |
| Ce7 | -89.012 | +0.18 | -23.38 | -37.49 |
| Ce8 | -88.950 | +0.12 | -23.48 | -37.75 |
| Ce9 | -88.720 | -0.11 | -23.13 | -37.66 |
| Ce10 | -88.909 | +0.08 | -23.70 | -39.11 |
| Ce11 | -88.803 | -0.03 | -23.39 | -38.43 |
| Ce12 | -88.455 | -0.38 | -23.44 | -38.16 |
| Tl1 | -53.366 | -0.16 | -6.99 | -12.12 |
| Tl2 | -53.852 | +0.33 | -4.61 | -9.21 |
| Tl3 | -53.692 | +0.17 | -5.58 | -10.39 |
| Tl4 | -53.431 | -0.10 | -6.30 | -11.25 |
| Tl5 | -53.223 | -0.30 | -6.99 | -12.69 |
| Tl6 | -53.256 | -0.27 | -6.18 | -10.38 |
| Tl7 | -53.794 | +0.27 | -5.37 | -9.88 |
| Tl8 | -53.601 | +0.07 | -5.47 | -10.66 |
| Zn1 | -67.559 | -0.05 | -16.50 | -26.53 |
| Zn2 | -67.676 | +0.07 | -15.81 | -25.73 |
| Zn3 | -67.713 | +0.10 | -16.49 | -27.33 |
| Zn4 | -67.546 | -0.06 | -16.72 | -27.53 |
| Zn5 | -67.782 | +0.17 | -16.18 | -27.49 |
| Zn6 | -67.653 | +0.04 | -15.97 | -26.01 |
| Zn7 | -67.343 | -0.27 | -17.12 | -28.45 |
| Zn8 | -67.605 | 0.00 | -16.72 | -28.91 |
| O1 | -118.494 | -0.18 | +11.77 | +17.36 |
| O2 | -118.601 | -0.07 | +11.78 | +19.22 |
| O3 | -118.799 | +0.13 | +11.93 | +17.86 |
| O4 | -118.584 | -0.09 | +13.76 | +22.40 |
| O5 | -118.656 | -0.02 | +12.44 | +19.01 |
| O6 | -118.648 | -0.02 | +14.04 | +22.98 |
| O7 | -118.495 | -0.18 | +13.08 | +21.53 |
| O8 | -118.668 | 0.00 | +13.45 | +21.53 |
| O9 | -118.788 | +0.12 | +13.34 | +23.94 |
| O10 | -118.791 | +0.12 | +13.80 | +24.63 |
| O11 | -118.775 | +0.10 | +13.43 | +23.86 |
| O12 | -118.775 | +0.10 | +12.98 | +23.24 |
| O13 | -118.496 | -0.18 | +12.31 | +20.05 |
| O14 | -118.929 | +0.26 | +13.16 | +23.44 |
| O15 | -118.795 | +0.12 | +13.23 | +23.80 |
| O16 | -118.777 | +0.11 | +13.87 | +24.71 |
| O17 | -118.660 | -0.01 | +13.26 | +23.39 |
| O18 | -118.647 | -0.02 | +11.53 | +17.06 |
| O19 | -118.509 | -0.16 | +12.03 | +19.29 |
| O20 | -118.466 | -0.21 | +12.45 | +20.42 |
| O21 | -118.557 | -0.11 | +13.12 | +21.71 |
| O22 | -118.618 | -0.05 | +12.84 | +21.66 |
| O23 | -118.563 | -0.11 | +13.18 | +21.77 |
| O24 | -118.593 | -0.08 | +12.67 | +21.49 |
| O25 | -118.610 | -0.06 | +12.14 | +18.30 |
| O26 | -118.578 | -0.09 | +13.34 | +21.50 |
| O27 | -118.871 | +0.20 | +13.70 | +24.56 |
| O28 | -118.647 | -0.02 | +12.96 | +23.27 |
| O29 | -118.841 | +0.17 | +13.55 | +24.14 |
| O30 | -118.605 | -0.07 | +13.15 | +23.13 |
| O31 | -118.916 | +0.24 | +13.24 | +23.64 |
| O32 | -118.748 | +0.08 | +12.94 | +23.10 |
| O33 | -118.900 | +0.23 | +13.80 | +24.75 |
| O34 | -118.635 | -0.04 | +12.87 | +23.13 |
| O35 | -118.682 | +0.01 | +12.50 | +20.34 |
| O36 | -118.464 | -0.21 | +12.07 | +18.02 |

The Madelung potentials are Ewald sums over point charges at the other nuclei. A higher one binds electrons more tightly, but it leaves out the atom's own charge and the shapes of its neighbours, so it need not follow small shifts. Their energy, E = ½ Σ qV, is -11.15 eV per atom with the Bader charges and -30.60 with the nominal ones.

## Elastic constants of Ce3Tl2Zn2O9, polymorph S1

The elastic tensor says how hard the crystal is to deform in each way, and so whether it is mechanically stable, how stiff a polycrystal or a film of it would be, and how fast sound travels in it. It is found here by straining the cell a little, relaxing the atoms and reading the stress.

### The set-up

The calculations are in VASP, with the projector augmented-wave method, plane waves up to 600 eV and r²SCAN+rVV10. The cell has 64 atoms, and its k-mesh is 3×3×2, centred on Γ. The usual mixing of densities diverges here, so at each point the energy is minimised directly. A few ordinary cycles then give the levels and the stress, and the listings are of those. There is no spin polarisation or spin–orbit coupling. Every distorted cell keeps that mesh and the same Fourier grids, of which the finer is 160×160×360, so that the errors of the grids cancel between cells. VASP calculates one fixed geometry at a time, which is called a point, and a quasi-Newton optimiser outside it moves the atoms between points, with a first guess at the curvatures that it corrects as it goes. The first point of a run starts from rough orbitals in PBE.

These settings move the minimum a little, so the cell was relaxed again, from where an earlier relaxation had ended, and then the atoms alone. The points' volumes were 969.71, 954.19, 967.42, 967.33, 967.50, 967.50, 967.50, 967.50, 967.50, 967.50, 967.50, 967.50, 967.50, 967.50 and 967.50 Å³. A soft crystal's stress depends strongly on where its atoms sit, so the limit on forces is 3 meV/Å, or 6 after eight points. VASP's input for the last of these points was:

```
ENCUT = 600
PREC = Normal
LASPH = True
GGA_COMPAT = False
LMAXMIX = 6
LREAL = False
ISIF = 2
ALGO = Normal
EDIFF = 1.92e-05
NELM = 100
NELMIN = 14
NBANDS = 382
ISMEAR = 0
SIGMA = 0.03
NGXF = 160
NGYF = 160
NGZF = 360
NGX = 48
NGY = 50
NGZ = 108
AMIX = 0.05
AMIX_MAG = 0.1
BMIX_MAG = 0.3
AMIN = 0.03
METAGGA = R2SCAN
LUSE_VDW = True
IVDW_NL = 2
BPARAM = 11.95
CPARAM = 0.0093
```

The run was last resumed at point 3, which starts the electrons afresh. There they settled only in a direct minimisation of the energy, which isn't listed, and were then checked in these cycles, whose columns are the step, the energy in eV, its change, the change of the band energy, the number of evaluations, and the residuals of the orbitals and of the density:

```
DAV:   1    -0.122811691447E+04   -0.12281E+04   -0.99076E-05  6435   0.676E-02    0.103E-02
DAV:   2    -0.122811691706E+04   -0.25867E-05   -0.29950E-05  4920   0.310E-02    0.150E-02
DAV:   3    -0.122811691825E+04   -0.11939E-05   -0.11571E-05  4350   0.172E-02    0.229E-02
DAV:   4    -0.122811691878E+04   -0.52816E-06   -0.77001E-06  4350   0.180E-02    0.269E-02
DAV:   5    -0.122811691923E+04   -0.45471E-06   -0.41149E-06  4350   0.197E-02
```

For each point the next listing has VASP's last cycle, its energy in eV and its stress, and then the largest force. The stress is in kbar, in the order xx, yy, zz, xy, yz, zx, and is positive in compression. Below, stresses are multiplied by −0.1, to be in GPa and positive in tension, and are put in the order xx, yy, zz, yz, xz, xy.

```
point 1
DAV:   5    -0.122811500884E+04    0.21638E-06   -0.35639E-06  4080   0.910E-03
   1 F= -.12281150E+04 E0= -.12281150E+04  d E =-.140143E-27
  in kB      -4.54323    -4.37501    -4.71148     0.00596    -0.07110     0.10150
  largest force 16.0 meV/Å
point 2
DAV:   5    -0.122806906060E+04   -0.11376E-06   -0.17925E-06  4080   0.862E-03
   1 F= -.12280691E+04 E0= -.12280691E+04  d E =-.275657E-17
  in kB       8.31177     8.73106     8.47906    -0.06824    -0.00432    -0.03444
  largest force 34.6 meV/Å
point 3
DAV:   5    -0.122811691923E+04   -0.45471E-06   -0.41149E-06  4350   0.197E-02
   1 F= -.12281169E+04 E0= -.12281169E+04  d E =-.260535-101
  in kB      -2.87077    -2.85067    -2.90165     0.03411     0.05703    -0.04234
  largest force 18.4 meV/Å
point 4
DAV:   5    -0.122811554712E+04   -0.22109E-06   -0.20769E-06  4350   0.714E-03
   1 F= -.12281155E+04 E0= -.12281155E+04  d E =-.473819E-96
  in kB      -2.84729    -2.90892    -2.99603    -0.13115    -0.03006     0.06046
  largest force 59.6 meV/Å
point 5
DAV:   5    -0.122811742113E+04   -0.39581E-08   -0.13696E-06  4350   0.147E-02
   1 F= -.12281174E+04 E0= -.12281174E+04  d E =-.255363E-95
  in kB      -2.92331    -2.93411    -2.91278     0.01745    -0.00472     0.02240
  largest force 8.8 meV/Å
point 6
DAV:   5    -0.122811742160E+04   -0.29715E-07   -0.28727E-07  4350   0.191E-03
   1 F= -.12281174E+04 E0= -.12281174E+04  d E =-.128212E-94
  in kB      -2.93005    -2.93877    -2.91620     0.01713    -0.00548     0.02184
  largest force 8.2 meV/Å
point 7
DAV:   5    -0.122811739816E+04   -0.14516E-06   -0.12770E-06  4350   0.456E-03
   1 F= -.12281174E+04 E0= -.12281174E+04  d E =-.265711E-91
  in kB      -2.89958    -2.82779    -2.96396    -0.00260     0.00814     0.00906
  largest force 11.3 meV/Å
point 8
DAV:   5    -0.122811746961E+04   -0.18749E-06   -0.10284E-06  4350   0.757E-03
   1 F= -.12281175E+04 E0= -.12281175E+04  d E =-.302646E-91
  in kB      -2.88670    -2.85336    -2.90498     0.00558    -0.02263     0.03250
  largest force 6.4 meV/Å
point 9
DAV:   5    -0.122811746060E+04   -0.18423E-06   -0.16411E-06  4350   0.547E-03
   1 F= -.12281175E+04 E0= -.12281175E+04  d E =-.129840E-90
  in kB      -2.66500    -2.67610    -2.68271     0.00945    -0.00700     0.02109
  largest force 7.4 meV/Å
point 10
DAV:  14    -0.122811748612E+04    0.60580E-07   -0.44792E-07  4350   0.976E-03
   1 F= -.12281175E+04 E0= -.12281175E+04  d E =-.187982E-89
  in kB      -2.81739    -2.79235    -2.85897     0.00586    -0.00387     0.01881
  largest force 4.0 meV/Å
point 11
DAV:  14    -0.122811748330E+04    0.26652E-06   -0.46906E-07  4350   0.107E-02
   1 F= -.12281175E+04 E0= -.12281175E+04  d E =-.405515E-89
  in kB      -3.03401    -2.97719    -3.05689     0.00564     0.00391     0.00304
  largest force 4.2 meV/Å
point 12
DAV:  14    -0.122811749006E+04   -0.42587E-06   -0.66936E-07  4350   0.134E-02
   1 F= -.12281175E+04 E0= -.12281175E+04  d E =-.630231E-89
  in kB      -2.70426    -2.66093    -2.72590     0.00416    -0.01190     0.01886
  largest force 2.9 meV/Å
point 13
DAV:  14    -0.122811749061E+04   -0.75015E-08   -0.65844E-08  4350   0.154E-03
   1 F= -.12281175E+04 E0= -.12281175E+04  d E =-.913660E-89
  in kB      -3.03362    -2.99292    -3.05444     0.00438    -0.00972     0.01631
  largest force 1.3 meV/Å
point 14
DAV:  14    -0.122811748976E+04    0.39341E-07   -0.71294E-09  4305   0.802E-04
   1 F= -.12281175E+04 E0= -.12281175E+04  d E =-.121996E-88
  in kB      -2.93191    -2.89207    -2.95274     0.00406    -0.00940     0.01629
  largest force 1.4 meV/Å
point 15
DAV:  14    -0.122811748967E+04   -0.21610E-08   -0.21642E-09  4305   0.259E-04
   1 F= -.12281175E+04 E0= -.12281175E+04  d E =-.144702E-88
  in kB      -2.93873    -2.89867    -2.95964     0.00405    -0.00954     0.01632
  largest force 1.4 meV/Å
```

The last point's cell, and its atoms' positions in Å and forces in eV/Å, follow. The atoms are in the order 36 O, 8 Zn, 12 Ce and 8 Tl.

```
  volume of cell :      967.50
      direct lattice vectors                 reciprocal lattice vectors
     7.727032382 -0.000153238 -0.001267658     0.129412330 -0.000182794 -0.021071051
     0.010607647  7.794299344 -0.002467298    -0.000000042  0.128293905 -0.015767056
     2.618206363  1.974128054 16.063143860     0.000010213  0.000019692  0.062250229

 POSITION                                       TOTAL-FORCE (eV/Angst)
 -----------------------------------------------------------------------------------
      6.01912      7.91472     14.66552         0.000036     -0.000198      0.000060
      4.34221      4.11825     11.83704        -0.000096      0.000482      0.000001
      2.35334      7.75837      1.02049        -0.000321      0.000266     -0.000039
      2.23697      1.97371      3.71783         0.000168     -0.000175     -0.000114
      7.08892      7.41869      1.46431         0.000150     -0.000162     -0.000104
      4.31499      7.82585      3.82589        -0.000224     -0.000297      0.000147
      1.47479      6.72056      3.67381        -0.000198      0.000409      0.000003
      4.64845      7.85266     11.84320        -0.000035      0.000215     -0.000078
      2.46804      2.06700      6.47203        -0.000025      0.000047     -0.000060
      2.46735      5.92133      6.48057        -0.000111      0.000057     -0.000103
      2.44088      5.94040      9.20489        -0.000137      0.000052     -0.000021
      4.31170      7.91835      9.18447        -0.000053      0.000259     -0.000022
      2.41585      6.20364     11.96581         0.000006      0.000033     -0.000036
      4.35415      3.98201      9.23651        -0.000032      0.000237     -0.000047
      4.38380      7.92331      6.50880        -0.000022      0.000060      0.000047
      8.19785      7.92584      6.46372        -0.000048     -0.000043     -0.000218
      6.26722      5.98787      9.46467        -0.000035      0.000008     -0.000052
      3.03585      8.48818     14.58752         0.000034      0.000176      0.000023
      7.28004      5.12327     12.38362        -0.000222     -0.000213      0.000393
      8.00120      7.86599     11.96971         0.000153      0.000160     -0.000198
      6.43789      1.76791      3.90983        -0.000011      0.000120     -0.000004
      6.31511      6.04636      4.06517        -0.000044      0.000225     -0.000069
      4.07090      4.09530      3.92915        -0.000114      0.000291      0.000120
      8.31032      4.02664      4.09160        -0.000178      0.000019     -0.000215
      1.90771      4.73824      1.40486        -0.000005      0.000120      0.000128
      6.39318      2.25926     11.89139        -0.000008      0.000071     -0.000093
      6.24478      5.92968      6.74175         0.000148     -0.000020     -0.000035
      6.24906      2.08881      6.58280         0.000060      0.000043     -0.000099
      8.25816      7.90959      9.20938         0.000019     -0.000006      0.000043
      8.24094      3.96711      9.53621        -0.000010      0.000102      0.000017
      6.27836      2.00711      9.25118        -0.000065      0.000037      0.000034
      2.43665      2.04587      9.15986         0.000032      0.000019      0.000004
      8.20664      3.96052      6.76712        -0.000080      0.000083     -0.000122
      4.39967      3.97732      6.58138        -0.000019     -0.000044      0.000068
      2.42338      1.95434     11.83050        -0.000020      0.000066      0.000053
      5.21329      3.37767     14.60801         0.000022      0.000238      0.000144
      2.64257      8.06818      2.94775        -0.000348      0.000174     -0.000051
      6.13161      7.77939      3.08031         0.000238      0.000219     -0.000085
      2.78914      8.00112     12.71510        -0.000110     -0.000105     -0.000175
      6.29425      8.29687     12.80939        -0.000037     -0.000588     -0.000291
      0.87189      6.30253      1.79479         0.000176     -0.000156      0.000312
      2.29749      3.84978      3.07277         0.000027     -0.000082      0.000060
      5.99269      3.85799     12.93844        -0.000067     -0.000589      0.000206
      4.72562      9.37254     15.04831         0.000820      0.000610     -0.000100
      2.45876      3.97790      7.92910        -0.000085     -0.000275      0.000202
      2.45072      7.91426      7.84241        -0.000110     -0.000306      0.000243
      4.42019      5.92036      5.25371        -0.000697     -0.000252      0.000359
      8.26404      6.02644     10.64717         0.000502     -0.000262      0.000303
      4.26102      5.97766     10.59638        -0.000130      0.000628     -0.000120
      4.37498      2.06644      5.16147        -0.000075     -0.000007      0.000526
      6.26376      7.91737      7.91831         0.000126     -0.000442      0.000014
      6.27922      3.98726      8.01688         0.000041     -0.000224      0.000067
      8.19439      2.12584      5.25965        -0.000161      0.000308     -0.000318
      4.36478      2.08107     10.59437         0.000260      0.000088      0.000097
      8.23581      1.93961     10.59916         0.000414     -0.000314     -0.000246
      8.15720      5.87094      5.34001         0.000020     -0.000793     -0.000461
      2.67433      3.87182     13.45211         0.000199      0.000378      0.000054
      3.89538      1.87703      0.39171        -0.001100      0.000415     -0.000711
      8.19596      6.27095     14.21612        -0.000874     -0.000527      0.000172
      4.04089      5.83800      1.06033        -0.000186     -0.000330      0.000259
      4.20192      6.28990     15.02542         0.000414     -0.000923      0.000040
      6.33701      4.03791      2.49808         0.000830      0.000221      0.000451
      0.48134      1.74712      1.04275         0.001045      0.000383     -0.000334
      8.75803      9.45265     15.27316         0.000156      0.000017     -0.000027
 -----------------------------------------------------------------------------------
    total drift:                                0.002237     -0.006949     -0.008002
```

This is the unstrained structure of polymorph S1. Reduced by its symmetry, with the conventional cell in Å and degrees and one atom of each site, it is:

```
P1; a 7.727, b 7.794, c 16.394, α 83.1, β 80.8, γ 89.9
Ce 0.150 0.385 0.494
Ce 0.150 0.892 0.488
Ce 0.460 0.677 0.327
Ce 0.844 0.605 0.663
Ce 0.327 0.600 0.660
Ce 0.457 0.184 0.321
Ce 0.642 0.891 0.493
Ce 0.643 0.385 0.499
Ce 0.949 0.190 0.328
Ce 0.341 0.100 0.660
Ce 0.842 0.082 0.660
Ce 0.942 0.669 0.333
Tl 0.062 0.285 0.838
Tl 0.496 0.235 0.024
Tl 0.760 0.580 0.885
Tl 0.500 0.732 0.066
Tl 0.226 0.570 0.936
Tl 0.767 0.479 0.156
Tl 0.040 0.208 0.065
Tl 0.810 0.972 0.951
Zn 0.278 0.989 0.184
Zn 0.727 0.949 0.192
Zn 0.092 0.826 0.792
Zn 0.543 0.862 0.798
Zn 0.074 0.780 0.112
Zn 0.232 0.445 0.191
Zn 0.502 0.291 0.806
Zn 0.293 0.965 0.937
O 0.468 0.784 0.913
O 0.312 0.342 0.737
O 0.282 0.979 0.064
O 0.211 0.195 0.231
O 0.885 0.929 0.091
O 0.476 0.944 0.238
O 0.112 0.804 0.229
O 0.351 0.821 0.737
O 0.183 0.163 0.403
O 0.182 0.657 0.404
O 0.121 0.617 0.573
O 0.363 0.871 0.572
O 0.059 0.607 0.745
O 0.368 0.365 0.575
O 0.429 0.914 0.405
O 0.923 0.915 0.403
O 0.611 0.619 0.589
O 0.084 0.859 0.908
O 0.680 0.462 0.771
O 0.782 0.820 0.745
O 0.750 0.165 0.243
O 0.730 0.712 0.253
O 0.443 0.463 0.245
O 0.989 0.452 0.255
O 0.216 0.586 0.088
O 0.576 0.102 0.740
O 0.665 0.654 0.420
O 0.670 0.164 0.410
O 0.873 0.870 0.574
O 0.865 0.359 0.594
O 0.617 0.112 0.576
O 0.122 0.118 0.570
O 0.919 0.401 0.421
O 0.430 0.406 0.410
O 0.064 0.064 0.737
O 0.366 0.203 0.909
Ce has 7 or 8 O at 2.14–2.58 Å; Tl has 2 to 4 O at 2.31–2.78 Å; Zn has 4 O at 1.89–2.22 Å.
```

Tensors and directions refer to the frame that has x along a and y along b. In it the conventional cell's vectors, in Å, are:

```
a = 7.7270 -0.0002 -0.0013
b = 0.0106 7.7943 -0.0025
c = 2.6182 1.9741 16.0631
```

### The strained cells

Hooke's law in Voigt's notation is σ = C ε, where the indices 1 to 6 stand for xx, yy, zz, yz, xz and xy, and a shear is the engineering strain, twice the tensor's entry. The symmetry of this cell leaves 21 independent constants. Each strain gives six stresses, and 6 strains fix them all. Each is taken with both signs, and half the difference of the two stresses is used, which cancels the stress at rest and the term of second order. In each run the first point has the atoms carried along by the strain, and the later ones relax them at a fixed cell. The last geometry is calculated again, from its own orbitals, since the stress settles later than the energy. The forces' change between such repeats is their noise, and can take them a little over the limit.

Strain 1 is ε₁ = 1%.

```
point 1
DAV:   5    -0.122805165117E+04   -0.12964E-06   -0.12510E-06  4350   0.469E-03
   1 F= -.12280517E+04 E0= -.12280517E+04  d E =-.176904E-89
  in kB     -23.80254   -14.32935   -11.06780    -0.13825     0.14007     0.25925
  largest force 105.5 meV/Å
point 2
DAV:   5    -0.122806924387E+04   -0.73247E-07   -0.13399E-06  4350   0.693E-03
   1 F= -.12280692E+04 E0= -.12280692E+04  d E =-.241895E-92
  in kB     -17.11040   -12.71598    -6.61428    -0.33343     0.20473     1.38789
  largest force 45.9 meV/Å
point 3
DAV:   5    -0.122806911874E+04   -0.11893E-06   -0.32483E-06  4350   0.108E-02
   1 F= -.12280691E+04 E0= -.12280691E+04  d E =-.683535E-87
  in kB     -17.62838   -12.70431    -7.01413    -0.26418     0.36537     1.12396
  largest force 51.8 meV/Å
point 4
DAV:   5    -0.122807076189E+04   -0.17771E-06   -0.16034E-06  4350   0.666E-03
   1 F= -.12280708E+04 E0= -.12280708E+04  d E =-.532494E-88
  in kB     -18.08749   -12.41754    -7.17429    -0.20340     0.16426     0.97039
  largest force 25.1 meV/Å
point 5
DAV:  14    -0.122807142618E+04   -0.73669E-07   -0.25660E-07  4350   0.302E-03
   1 F= -.12280714E+04 E0= -.12280714E+04  d E =-.707279E-84
  in kB     -18.06424   -12.73140    -7.35770    -0.25279     0.29225     1.09853
  largest force 16.6 meV/Å
point 6
DAV:  14    -0.122807166749E+04   -0.76325E-07   -0.58232E-07  4350   0.400E-03
   1 F= -.12280717E+04 E0= -.12280717E+04  d E =-.635890E-84
  in kB     -17.67780   -12.49017    -6.97681    -0.24870     0.26809     1.12607
  largest force 4.9 meV/Å
point 7
DAV:  14    -0.122807167755E+04   -0.18603E-06   -0.47980E-07  4350   0.526E-03
   1 F= -.12280717E+04 E0= -.12280717E+04  d E =-.658992E-83
  in kB     -18.02104   -12.79296    -7.32471    -0.24051     0.26704     1.09506
  largest force 2.4 meV/Å
point 8
DAV:  14    -0.122807167680E+04    0.10618E-06   -0.35737E-08  4350   0.293E-03
   1 F= -.12280717E+04 E0= -.12280717E+04  d E =-.945196E-83
  in kB     -17.82799   -12.59952    -7.13181    -0.24032     0.26722     1.09670
  largest force 1.6 meV/Å
point 9
DAV:  14    -0.122807167676E+04   -0.64319E-08   -0.22569E-08  4305   0.857E-04
   1 F= -.12280717E+04 E0= -.12280717E+04  d E =-.116753E-82
  in kB     -17.82534   -12.59709    -7.12921    -0.24025     0.26720     1.09690
  largest force 1.6 meV/Å
```

The last point's cell, positions and forces are:

```
  volume of cell :      977.17
      direct lattice vectors                 reciprocal lattice vectors
     7.804302700 -0.000153200 -0.001267700     0.128131019 -0.000182793 -0.021071052
     0.010713700  7.794299300 -0.002467300    -0.000000043  0.128293906 -0.015767056
     2.644388500  1.974128100 16.063143900     0.000010112  0.000019692  0.062250229

 POSITION                                       TOTAL-FORCE (eV/Angst)
 -----------------------------------------------------------------------------------
      6.06279      7.91088     14.66066        -0.000112     -0.000420      0.000048
      4.39768      4.12847     11.83334        -0.000165      0.000375     -0.000135
      2.37471      7.76513      1.02670         0.000215      0.000036     -0.000124
      2.26256      1.97819      3.72157        -0.000309     -0.000198     -0.000055
      7.16026      7.41918      1.47243        -0.000041      0.000186     -0.000015
      4.35925      7.81808      3.81969         0.000218      0.000191      0.000227
      1.42905      6.78495      3.68609        -0.000067      0.000313     -0.000107
      4.69214      7.85267     11.83506         0.000102     -0.000249     -0.000111
      2.49350      2.06342      6.46628        -0.000084      0.000087      0.000029
      2.49343      5.91852      6.46329        -0.000260     -0.000010      0.000191
      2.45794      5.93243      9.19092        -0.000043      0.000076     -0.000007
      4.34485      7.91635      9.17788         0.000159      0.000162      0.000053
      2.43625      6.22668     11.94732         0.000181     -0.000156      0.000038
      4.39146      3.97548      9.22804        -0.000126     -0.000030      0.000051
      4.43126      7.92420      6.50979        -0.000153     -0.000103      0.000010
      8.27750      7.92799      6.47128        -0.000062     -0.000117     -0.000169
      6.32280      5.98577      9.47904         0.000076     -0.000086     -0.000036
      3.08710      8.50373     14.58726        -0.000044      0.000225      0.000062
      7.41237      5.06803     12.38304         0.001046     -0.000459      0.000111
      8.04277      7.85010     11.95676         0.000331     -0.000062     -0.000287
      6.50391      1.76420      3.92055        -0.000117     -0.000163     -0.000304
      6.37368      6.04009      4.08124        -0.000232      0.000078     -0.000028
      4.10607      4.09846      3.93475         0.000261     -0.000053     -0.000015
      8.40328      4.03138      4.09364        -0.000010      0.000076     -0.000184
      1.93511      4.76376      1.42804         0.000270      0.000020     -0.000000
      6.44377      2.25072     11.87639        -0.000301      0.000043     -0.000414
      6.31033      5.92656      6.75334        -0.000171      0.000081     -0.000104
      6.31328      2.08784      6.58532        -0.000132     -0.000029     -0.000075
      8.34017      7.90929      9.20722        -0.000189      0.000048     -0.000192
      8.31505      3.95558      9.53377        -0.000042     -0.000011     -0.000199
      6.33320      1.99962      9.25023        -0.000029      0.000131     -0.000255
      2.45698      2.04361      9.15179        -0.000084     -0.000132      0.000119
      8.28762      3.95415      6.77030        -0.000231      0.000117     -0.000265
      4.44793      3.97063      6.58145        -0.000134      0.000137      0.000007
      2.44233      1.94365     11.81888        -0.000115     -0.000014      0.000009
      5.28117      3.38210     14.59686         0.000021     -0.000135      0.000339
      2.67607      8.06551      2.96108         0.001485     -0.000002     -0.000128
      6.19530      7.77331      3.09272         0.000033     -0.000175     -0.000212
      2.84557      8.00516     12.71782         0.000171     -0.000343      0.000212
      6.34135      8.29612     12.80514         0.000027      0.000366      0.000378
      0.88467      6.32267      1.80311        -0.000738     -0.000067     -0.000090
      2.32386      3.85100      3.08371         0.000075      0.000024      0.000044
      6.06013      3.85699     12.92108        -0.001571     -0.000155      0.000447
      4.78339      9.38077     15.04704         0.000368      0.000392     -0.000064
      2.48065      3.97017      7.92078         0.000037      0.000095      0.000073
      2.47200      7.91465      7.83818         0.000057      0.000210     -0.000123
      4.47545      5.91544      5.26538         0.000208     -0.000307      0.000694
      8.34379      6.01850     10.64088        -0.000366      0.000899     -0.000404
      4.28739      5.98019     10.58026        -0.000262     -0.000424     -0.000317
      4.42198      2.06514      5.16651         0.000174     -0.000111      0.000049
      6.32487      7.91712      7.92198         0.000201      0.000130      0.000292
      6.34112      3.97965      8.01897        -0.000074      0.000232      0.000228
      8.27694      2.12175      5.25674         0.000772     -0.000236      0.000372
      4.40183      2.07931     10.58703        -0.000233     -0.000022     -0.000531
      8.31001      1.93251     10.60258         0.000144      0.000095      0.000721
      8.23586      5.87274      5.34517        -0.000121      0.000176      0.000533
      2.71939      3.87136     13.44718        -0.000023     -0.000227     -0.000278
      3.92832      1.87555      0.38308         0.000138      0.000057     -0.000127
      8.28842      6.28412     14.18805        -0.000170      0.000146     -0.000029
      4.07244      5.84256      1.04979         0.000041     -0.000223     -0.000049
      4.23798      6.29814     15.04803         0.000053     -0.000105      0.000021
      6.39854      4.04867      2.50600        -0.000054     -0.000045      0.000053
      0.49689      1.74505      1.07497         0.000120     -0.000089      0.000012
      8.87146      9.44465     15.28239        -0.000117     -0.000248      0.000009
 -----------------------------------------------------------------------------------
    total drift:                                0.001804      0.000832      0.002118
```

Strain 1 reversed is ε₁ = −1%.

```
point 1
DAV:   5    -0.122805110030E+04   -0.16962E-06   -0.15407E-06  4080   0.749E-03
   1 F= -.12280511E+04 E0= -.12280511E+04  d E =-.152945E-16
  in kB      19.71503     9.08466     5.87503     0.15128    -0.15894    -0.24938
  largest force 115.9 meV/Å
point 2
DAV:   5    -0.122807183873E+04    0.19994E-07   -0.86431E-07  4350   0.558E-03
   1 F= -.12280718E+04 E0= -.12280718E+04  d E =-.518409-105
  in kB      11.69717     6.89144     0.49745     0.11129    -0.12087    -1.48016
  largest force 68.3 meV/Å
point 3
DAV:   5    -0.122807300811E+04   -0.17248E-06   -0.19760E-06  4350   0.741E-03
   1 F= -.12280730E+04 E0= -.12280730E+04  d E =-.795149-108
  in kB      12.20542     7.32831     1.37584     0.20090    -0.41942    -1.27229
  largest force 11.8 meV/Å
point 4
DAV:   5    -0.122807288684E+04   -0.21863E-06   -0.18811E-06  4350   0.560E-03
   1 F= -.12280729E+04 E0= -.12280729E+04  d E =-.510318-102
  in kB      11.39867     7.03114     0.66454     0.18314    -0.38411    -1.45229
  largest force 19.4 meV/Å
point 5
DAV:   5    -0.122807312295E+04   -0.15685E-06   -0.11387E-06  4350   0.426E-03
   1 F= -.12280731E+04 E0= -.12280731E+04  d E =-.146817-103
  in kB      11.57330     7.22556     0.92214     0.19161    -0.36802    -1.41583
  largest force 6.9 meV/Å
point 6
DAV:  14    -0.122807318976E+04    0.47374E-06   -0.17157E-06  4350   0.328E-02
   1 F= -.12280732E+04 E0= -.12280732E+04  d E =-.901220-103
  in kB      11.58042     7.06184     0.84408     0.17526    -0.38196    -1.37224
  largest force 3.9 meV/Å
point 7
DAV:  14    -0.122807318047E+04    0.10230E-07   -0.45230E-07  4350   0.536E-03
   1 F= -.12280732E+04 E0= -.12280732E+04  d E =-.324540-102
  in kB      11.52412     7.08873     0.83401     0.18040    -0.38828    -1.38999
  largest force 1.9 meV/Å
point 8
DAV:  14    -0.122807318088E+04   -0.12864E-07   -0.95016E-08  4350   0.170E-03
   1 F= -.12280732E+04 E0= -.12280732E+04  d E =-.456882-102
  in kB      11.51322     7.07661     0.82139     0.18083    -0.38794    -1.39022
  largest force 1.5 meV/Å
```

The last point's cell, positions and forces are:

```
  volume of cell :      957.82
      direct lattice vectors                 reciprocal lattice vectors
     7.649762100 -0.000153200 -0.001267700     0.130719524 -0.000182793 -0.021071051
     0.010501500  7.794299300 -0.002467300    -0.000000044  0.128293906 -0.015767056
     2.592024300  1.974128100 16.063143900     0.000010316  0.000019692  0.062250229

 POSITION                                       TOTAL-FORCE (eV/Angst)
 -----------------------------------------------------------------------------------
      5.97925      7.91808     14.66584        -0.000554      0.000366     -0.000560
      4.27940      4.10186     11.83908        -0.000279      0.000137     -0.000011
      2.33391      7.74732      1.01501        -0.000028      0.000368     -0.000220
      2.20565      1.96708      3.71174         0.000103     -0.000011      0.000081
      7.02528      7.41677      1.46133         0.000091     -0.000125      0.000336
      4.27257      7.83669      3.83113        -0.000114      0.000138     -0.000129
      1.54450      6.63492      3.66384         0.000629      0.000077     -0.000621
      4.59616      7.85682     11.85531         0.000384      0.000383      0.000667
      2.44555      2.07010      6.47807        -0.000021      0.000007     -0.000004
      2.44313      5.92434      6.49984         0.000072     -0.000015      0.000102
      2.42813      5.94870      9.22148        -0.000007      0.000064     -0.000015
      4.28087      7.91986      9.19277         0.000009      0.000046      0.000003
      2.39130      6.16942     11.98492         0.000222      0.000796      0.000489
      4.32059      3.98926      9.24631         0.000006      0.000013      0.000057
      4.33801      7.92097      6.50690         0.000045      0.000026      0.000028
      8.12057      7.92242      6.45610         0.000004      0.000181      0.000143
      6.21365      5.99200      9.44445         0.000019      0.000045      0.000044
      2.98395      8.47345     14.58195         0.000320      0.000717     -0.000511
      7.08892      5.22399     12.37089         0.000471     -0.000046      0.000503
      7.97918      7.88873     11.99510        -0.000733      0.000371      0.000135
      6.37443      1.77160      3.90075         0.000051     -0.000179      0.000102
      6.26008      6.05412      4.04824         0.000001      0.000307      0.000012
      4.03679      4.08879      3.92373        -0.000126     -0.000122     -0.000136
      8.21454      4.02098      4.09178         0.000269     -0.000145     -0.000040
      1.88003      4.70683      1.37941        -0.000176     -0.000028     -0.000062
      6.34989      2.27170     11.90905        -0.000078     -0.001480      0.000396
      6.18050      5.93198      6.72715        -0.000072      0.000006      0.000006
      6.18564      2.08989      6.58171        -0.000019     -0.000031      0.000012
      8.17775      7.90820      9.21637         0.000012      0.000059      0.000061
      8.16734      3.98133      9.54481        -0.000013     -0.000031      0.000014
      6.22573      2.01393      9.25145         0.000007     -0.000004      0.000083
      2.41818      2.04848      9.16521         0.000011      0.000043      0.000026
      8.12875      3.96789      6.76571         0.000042     -0.000023      0.000067
      4.35265      3.98487      6.58080        -0.000019      0.000032      0.000010
      2.40447      1.97306     11.83833         0.000110     -0.000676      0.000286
      5.14677      3.37305     14.61858        -0.000204     -0.000391      0.000575
      2.60447      8.06687      2.93966         0.000180      0.000474     -0.000130
      6.07211      7.78691      3.07009         0.000142      0.000070      0.000209
      2.70150      7.99814     12.70707         0.000477      0.000210     -0.000183
      6.25073      8.29385     12.80582        -0.000045     -0.000559      0.000085
      0.86696      6.28170      1.78723        -0.000336      0.000703      0.000318
      2.26920      3.85066      3.06468         0.000257     -0.000121     -0.000017
      5.91883      3.86285     12.95214         0.000656     -0.000632      0.000610
      4.67196      9.36247     15.04332         0.000014     -0.000112      0.000194
      2.44097      3.98746      7.93810        -0.000541     -0.000382     -0.000141
      2.43248      7.91251      7.84810        -0.000114      0.000110     -0.000548
      4.36353      5.92581      5.23764        -0.000308     -0.000043     -0.000345
      8.18439      6.03575     10.65281         0.000817     -0.000851      0.000316
      4.24139      5.97405     10.62057        -0.000238      0.000102     -0.000783
      4.32988      2.06735      5.15676        -0.000340     -0.000084     -0.000460
      6.20366      7.91579      7.91448         0.000237     -0.000126     -0.000384
      6.21800      3.99557      8.01415         0.000238      0.000024     -0.000306
      8.11306      2.13010      5.26495        -0.000779     -0.000034     -0.000262
      4.32834      2.08150     10.60250         0.000383      0.000134     -0.000124
      8.16408      1.94901     10.59334        -0.000646     -0.000759      0.000318
      8.08065      5.86825      5.33493        -0.000331      0.000165     -0.000317
      2.62665      3.86947     13.45915        -0.000851      0.000771     -0.000694
      3.86086      1.87722      0.40436         0.000432     -0.000471      0.000597
      8.08377      6.25024     14.24467         0.000735      0.000459      0.000124
      4.00767      5.82924      1.07176        -0.000424     -0.000053      0.000448
      4.16317      6.28484     14.99326        -0.000350      0.000582      0.000142
      6.27783      4.02483      2.48923        -0.000159     -0.000020      0.000002
      0.47084      1.75045      1.00768         0.000446     -0.000106      0.000039
      8.64724      9.45832     15.27218         0.000012     -0.000326     -0.000639
 -----------------------------------------------------------------------------------
    total drift:                               -0.015033      0.005788      0.005143
```

Strain 2 is ε₂ = 1%.

```
point 1
DAV:   5    -0.122805151620E+04    0.62743E-06   -0.44906E-06  4080   0.596E-02
   1 F= -.12280515E+04 E0= -.12280515E+04  d E =-.644463E-33
  in kB     -14.35433   -23.68292   -10.96564    -0.22093     0.13298     0.44220
  largest force 150.7 meV/Å
point 2
DAV:   5    -0.122806753662E+04    0.94078E-07   -0.13619E-06  4350   0.105E-02
   1 F= -.12280675E+04 E0= -.12280675E+04  d E =-.132324-103
  in kB     -12.49412   -18.52739    -8.14180    -0.40507     0.49800     0.26494
  largest force 16.0 meV/Å
point 3
DAV:   5    -0.122806780737E+04   -0.25064E-06   -0.24321E-06  4350   0.579E-03
   1 F= -.12280678E+04 E0= -.12280678E+04  d E =-.287574-100
  in kB     -12.40370   -18.83779    -8.39617    -0.39844     0.48931     0.28467
  largest force 12.0 meV/Å
point 4
DAV:   5    -0.122806788695E+04   -0.15312E-06   -0.15733E-06  4350   0.434E-03
   1 F= -.12280679E+04 E0= -.12280679E+04  d E =-.451306E-98
  in kB     -12.36739   -18.77401    -8.33482    -0.40128     0.47439     0.32569
  largest force 12.8 meV/Å
point 5
DAV:   5    -0.122806801306E+04   -0.23251E-06   -0.19959E-06  4350   0.554E-03
   1 F= -.12280680E+04 E0= -.12280680E+04  d E =-.189196E-95
  in kB     -12.31481   -18.50123    -8.17221    -0.40615     0.47549     0.27052
  largest force 5.1 meV/Å
point 6
DAV:  14    -0.122806801931E+04   -0.35201E-07   -0.34451E-07  4350   0.285E-03
   1 F= -.12280680E+04 E0= -.12280680E+04  d E =-.819060E-94
  in kB     -12.44258   -18.76000    -8.36229    -0.40629     0.48174     0.30473
  largest force 3.6 meV/Å
point 7
DAV:  14    -0.122806802844E+04   -0.50633E-07   -0.33963E-07  4350   0.319E-03
   1 F= -.12280680E+04 E0= -.12280680E+04  d E =-.861519E-93
  in kB     -12.47338   -18.74178    -8.36471    -0.40648     0.47398     0.29524
  largest force 2.5 meV/Å
point 8
DAV:  14    -0.122806802887E+04   -0.51805E-08   -0.23593E-08  4350   0.794E-04
   1 F= -.12280680E+04 E0= -.12280680E+04  d E =-.339132E-92
  in kB     -12.48951   -18.75831    -8.38136    -0.40614     0.47415     0.29563
  largest force 1.5 meV/Å
```

The last point's cell, positions and forces are:

```
  volume of cell :      977.17
      direct lattice vectors                 reciprocal lattice vectors
     7.727032400 -0.000154700 -0.001267700     0.129412329 -0.000180983 -0.021071051
     0.010607600  7.872242300 -0.002467300    -0.000000044  0.127023669 -0.015767056
     2.618206400  1.993869400 16.063143900     0.000010213  0.000019497  0.062250229

 POSITION                                       TOTAL-FORCE (eV/Angst)
 -----------------------------------------------------------------------------------
      6.02154      8.00505     14.66183         0.000639      0.000068     -0.000029
      4.32929      4.16027     11.82506         0.000159      0.000037      0.000111
      2.36097      7.83158      1.02573        -0.000224      0.000090      0.000060
      2.21461      1.99309      3.69462        -0.000145      0.000102     -0.000174
      7.10675      7.49707      1.48764        -0.000630      0.001033     -0.000345
      4.31840      7.91647      3.83901         0.000279      0.000151      0.000465
      1.50974      6.76300      3.68629        -0.000213      0.000573     -0.000103
      4.64967      7.93612     11.83116         0.000498     -0.000060      0.000048
      2.47397      2.08842      6.46492         0.000170      0.000044     -0.000020
      2.47112      5.98118      6.48520         0.000092      0.000101      0.000052
      2.44315      5.99370      9.20574         0.000093      0.000038     -0.000046
      4.30578      7.99645      9.17969         0.000043      0.000156     -0.000066
      2.41209      6.28338     11.96278        -0.000033     -0.000034      0.000178
      4.35611      4.01640      9.23605         0.000082      0.000061      0.000046
      4.38638      8.00067      6.51041         0.000048      0.000067     -0.000027
      8.19645      8.00677      6.44885         0.000060      0.000012      0.000031
      6.26200      6.05017      9.46238         0.000051      0.000087      0.000036
      3.04387      8.55889     14.58905         0.000347     -0.000620     -0.000342
      7.24130      5.20220     12.37208        -0.000709      0.000596      0.000085
      7.98743      7.94608     11.94495         0.000374     -0.000208      0.000073
      6.44566      1.78206      3.91056         0.000019      0.000085     -0.000029
      6.31350      6.11235      4.06914         0.000127      0.000011      0.000042
      4.06613      4.12931      3.94158        -0.000029      0.000012      0.000182
      8.30859      4.07060      4.10544         0.000222     -0.000105     -0.000108
      1.90832      4.79639      1.41238         0.000073     -0.000039      0.000014
      6.39346      2.28462     11.88856        -0.000126      0.000364      0.000221
      6.24413      5.98806      6.74429         0.000062      0.000069     -0.000009
      6.24478      2.11464      6.57987         0.000045      0.000028      0.000044
      8.26101      7.98484      9.19600         0.000071      0.000122     -0.000011
      8.23773      4.00329      9.54976         0.000137     -0.000010     -0.000003
      6.27655      2.01982      9.24376         0.000076      0.000042     -0.000005
      2.43576      2.06658      9.15213         0.000028      0.000009      0.000037
      8.20829      4.00284      6.77687         0.000035      0.000145     -0.000003
      4.40134      4.02200      6.58643         0.000030      0.000085     -0.000056
      2.42542      1.96039     11.82684        -0.000147      0.000247      0.000099
      5.19928      3.39073     14.58631        -0.000258     -0.000560      0.000061
      2.64242      8.14890      2.96260         0.000565     -0.000175      0.000025
      6.13320      7.85781      3.09707        -0.000075      0.000027     -0.000162
      2.79738      8.08309     12.71075         0.000787      0.000485     -0.000904
      6.29141      8.39118     12.80303         0.000712      0.000558      0.000206
      0.88822      6.37189      1.80541        -0.000079     -0.000096      0.000385
      2.29305      3.88852      3.07718         0.000222     -0.000107      0.000057
      5.98664      3.89555     12.91939        -0.000101      0.000330      0.000219
      4.72851      9.46199     15.04763         0.000169     -0.001335      0.000528
      2.46130      4.01812      7.93527        -0.000401     -0.000795     -0.000395
      2.45285      7.99341      7.83820        -0.000486     -0.000059     -0.000382
      4.41817      5.97724      5.25659        -0.000004     -0.000217      0.000108
      8.25834      6.09013     10.64203         0.000215     -0.000786     -0.000423
      4.25885      6.03921     10.59989        -0.000996      0.000516     -0.001038
      4.37944      2.08940      5.16594        -0.000057     -0.000051     -0.000047
      6.26095      7.99476      7.91276        -0.000081     -0.000468      0.000033
      6.27706      4.02704      8.01917        -0.000221     -0.000281      0.000051
      8.19386      2.15617      5.26391        -0.000401     -0.000117     -0.000551
      4.36174      2.09859     10.58882        -0.000614      0.000701     -0.000257
      8.23547      1.94899     10.58834        -0.000727     -0.000535      0.000325
      8.16056      5.92816      5.34410        -0.000415     -0.000259     -0.000077
      2.68737      3.90240     13.45814        -0.000067     -0.000201     -0.000030
      3.88188      1.88211      0.36965         0.000457     -0.000897      0.000034
      8.18763      6.34063     14.19740         0.000086     -0.000430      0.000208
      4.03882      5.90224      1.06274         0.000185      0.001031      0.000185
      4.20894      6.36356     15.03143         0.000033      0.000104      0.000174
      6.33632      4.08363      2.50643         0.000214      0.000108      0.000496
      0.48704      1.75370      1.07931        -0.000086     -0.000234      0.000221
      8.77574      9.53476     15.28926        -0.000175      0.000385      0.000504
 -----------------------------------------------------------------------------------
    total drift:                                0.004212      0.006306      0.001570
```

Strain 2 reversed is ε₂ = −1%.

```
point 1
DAV:   5    -0.122805110163E+04    0.93532E-07   -0.17112E-06  4080   0.713E-03
   1 F= -.12280511E+04 E0= -.12280511E+04  d E =-.810656E-13
  in kB       9.09632    19.72875     5.80238     0.24838    -0.18184    -0.44138
  largest force 169.2 meV/Å
point 2
DAV:   5    -0.122806673449E+04   -0.18135E-06   -0.24101E-06  4080   0.857E-03
   1 F= -.12280667E+04 E0= -.12280667E+04  d E =-.490124E-14
  in kB       7.27365    13.51939     2.74955     0.43358    -0.56287    -0.04357
  largest force 24.8 meV/Å
point 3
DAV:   5    -0.122806673426E+04   -0.24535E-06   -0.33628E-06  4350   0.218E-02
   1 F= -.12280667E+04 E0= -.12280667E+04  d E =-.140376E-11
  in kB       7.36291    13.61008     2.84252     0.43334    -0.56401    -0.04271
  largest force 22.9 meV/Å
point 4
DAV:   5    -0.122806768300E+04   -0.10534E-06   -0.13736E-06  4350   0.556E-03
   1 F= -.12280677E+04 E0= -.12280677E+04  d E =-.129400-107
  in kB       7.32956    13.76965     2.81681     0.42266    -0.66896    -0.23289
  largest force 7.6 meV/Å
point 5
DAV:   5    -0.122806784726E+04    0.47170E-07   -0.16839E-06  4350   0.139E-02
   1 F= -.12280678E+04 E0= -.12280678E+04  d E =-.196604-103
  in kB       7.64565    13.93142     3.13574     0.43776    -0.65436    -0.17380
  largest force 4.0 meV/Å
point 6
DAV:  14    -0.122806781547E+04   -0.47650E-07   -0.43953E-07  4350   0.340E-03
   1 F= -.12280678E+04 E0= -.12280678E+04  d E =-.118549E-97
  in kB       7.42994    13.80202     2.94910     0.44534    -0.63452    -0.22427
  largest force 3.6 meV/Å
point 7
DAV:  14    -0.122806784338E+04   -0.51710E-07   -0.33061E-07  4350   0.330E-03
   1 F= -.12280678E+04 E0= -.12280678E+04  d E =-.166312E-95
  in kB       7.46753    13.78254     2.95796     0.44336    -0.63699    -0.20303
  largest force 3.1 meV/Å
point 8
DAV:  14    -0.122806785363E+04   -0.10744E-06   -0.54944E-07  4350   0.368E-03
   1 F= -.12280679E+04 E0= -.12280679E+04  d E =-.117088E-94
  in kB       6.85976    13.09796     2.31318     0.44893    -0.63704    -0.21486
  largest force 4.5 meV/Å
point 9
DAV:  14    -0.122806786299E+04   -0.12973E-06   -0.49769E-07  4350   0.324E-03
   1 F= -.12280679E+04 E0= -.12280679E+04  d E =-.268332E-94
  in kB       7.21794    13.41106     2.63898     0.45482    -0.62694    -0.21005
  largest force 5.1 meV/Å
point 10
DAV:  14    -0.122806786529E+04    0.65449E-06   -0.19861E-06  4350   0.375E-02
   1 F= -.12280679E+04 E0= -.12280679E+04  d E =-.406825E-94
  in kB       7.71378    13.84951     3.11691     0.46233    -0.60453    -0.21271
  largest force 3.5 meV/Å
point 11
DAV:  14    -0.122806786666E+04    0.40673E-08   -0.54705E-08  4260   0.145E-03
   1 F= -.12280679E+04 E0= -.12280679E+04  d E =-.461763E-94
  in kB       7.50477    13.63938     2.90539     0.46160    -0.60177    -0.21245
  largest force 3.6 meV/Å
point 12
DAV:  14    -0.122806786663E+04   -0.31723E-08   -0.15583E-08  4260   0.473E-04
   1 F= -.12280679E+04 E0= -.12280679E+04  d E =-.500183E-94
  in kB       7.54223    13.67668     2.94347     0.46176    -0.60188    -0.21270
  largest force 3.7 meV/Å
```

The last point's cell, positions and forces are:

```
  volume of cell :      957.82
      direct lattice vectors                 reciprocal lattice vectors
     7.727032400 -0.000151700 -0.001267700     0.129412329 -0.000184639 -0.021071051
     0.010607600  7.716356300 -0.002467300    -0.000000043  0.129589804 -0.015767056
     2.618206400  1.954386800 16.063143900     0.000010213  0.000019890  0.062250229

 POSITION                                       TOTAL-FORCE (eV/Angst)
 -----------------------------------------------------------------------------------
      6.01410      7.82682     14.67063         0.000736      0.000078      0.000045
      4.35972      4.07954     11.84985         0.000081      0.000183      0.000394
      2.34409      7.68854      1.01505         0.000061      0.000152      0.000395
      2.26232      1.95585      3.74107        -0.001287     -0.000757     -0.000205
      7.06287      7.34246      1.43611         0.000123     -0.000587      0.000758
      4.30886      7.72985      3.81287         0.000574      0.000696     -0.000394
      1.40778      6.70899      3.66102        -0.000570     -0.000387     -0.000140
      4.64715      7.76921     11.85574        -0.000055      0.000258      0.000236
      2.46278      2.04146      6.47716        -0.000205      0.000367     -0.000002
      2.46336      5.85994      6.47202        -0.000258      0.000175      0.000230
      2.43836      5.88367      9.20309         0.000197      0.000433      0.000138
      4.31722      7.83920      9.18938        -0.000055      0.000190     -0.000102
      2.42156      6.12698     11.96697         0.000022     -0.000088      0.000007
      4.35285      3.94464      9.23637        -0.000044      0.000156     -0.000057
      4.38347      7.84369      6.50920        -0.000391     -0.000082     -0.000259
      8.19898      7.84307      6.48315        -0.000090     -0.000093     -0.000344
      6.27336      5.92425      9.47018         0.000208      0.000313     -0.000255
      3.02818      8.42345     14.58580        -0.000144      0.000161      0.000093
      7.34419      5.02210     12.39590         0.000296      0.000235      0.000052
      8.01173      7.78122     11.99693        -0.000026      0.000502     -0.000213
      6.42963      1.75068      3.90903        -0.000090     -0.000461     -0.000353
      6.31337      5.97460      4.06192        -0.000544      0.000341     -0.000634
      4.07487      4.06083      3.91656        -0.000217      0.000540      0.000025
      8.31472      3.98340      4.07667        -0.000341      0.000160      0.000010
      1.90657      4.68935      1.40225         0.000401     -0.000512     -0.000129
      6.39103      2.23146     11.89262        -0.000151      0.000235     -0.000180
      6.24769      5.86851      6.74021        -0.000757      0.000400     -0.000113
      6.25496      2.06091      6.58444        -0.000720      0.000315      0.000185
      8.25699      7.83352      9.22502        -0.000211      0.000020     -0.000197
      8.24378      3.92824      9.51782        -0.000067      0.000461      0.000132
      6.28090      1.99175      9.25926         0.000151      0.000181     -0.000197
      2.43764      2.02398      9.16771         0.000058      0.000243     -0.000050
      8.20612      3.91396      6.75543        -0.000282      0.000524      0.000083
      4.39870      3.92956      6.57740        -0.000307      0.000600     -0.000314
      2.42086      1.94888     11.83387         0.000025      0.000119     -0.000090
      5.23149      3.36994     14.62842        -0.000272     -0.000442     -0.000320
      2.64200      7.98785      2.93421         0.001116      0.000863     -0.000842
      6.13033      7.69565      3.06575         0.000171      0.001010      0.001736
      2.78139      7.92035     12.72094         0.000147      0.000276     -0.000168
      6.29579      8.20343     12.81761         0.000095      0.000490      0.000184
      0.85362      6.24309      1.77967         0.000571      0.000834     -0.000287
      2.30188      3.80958      3.06665         0.000260     -0.000879     -0.000555
      6.00351      3.82115     12.95491         0.000869      0.000090      0.000545
      4.72367      9.28958     15.04739        -0.000131      0.000109     -0.000122
      2.45583      3.93486      7.92251        -0.000211     -0.000228      0.000029
      2.44875      7.83377      7.84628         0.000014     -0.000349      0.000113
      4.42387      5.85964      5.25391         0.002871     -0.000765      0.002206
      8.27155      5.96062     10.65226        -0.000470     -0.001426      0.000767
      4.26260      5.91646     10.59188        -0.000648     -0.000806     -0.000278
      4.37213      2.04131      5.15678         0.000289     -0.000395      0.000061
      6.26813      7.83794      7.92493         0.000002     -0.000105      0.000044
      6.28324      3.94431      8.01453        -0.000372      0.000097      0.000266
      8.19630      2.09083      5.25229         0.000834     -0.001233     -0.001425
      4.36824      2.06226     10.59969        -0.000543     -0.000713      0.000495
      8.23596      1.93021     10.61153        -0.000565     -0.001220      0.000645
      8.15286      5.81257      5.33549        -0.000563      0.001043     -0.000457
      2.66520      3.84249     13.44740         0.000239      0.000533      0.000100
      3.90627      1.87719      0.41610        -0.000356      0.000512     -0.000057
      8.20733      6.20146     14.23385        -0.000664      0.000798     -0.000185
      4.04447      5.77761      1.05701         0.000018     -0.000683     -0.000665
      4.19200      6.22167     15.02542         0.000259     -0.000004     -0.001248
      6.33718      3.99431      2.48980         0.000027     -0.000642     -0.000374
      0.47055      1.74208      1.00855         0.000269     -0.001085      0.000855
      8.73689      9.37591     15.25132         0.000621     -0.000750      0.000380
 -----------------------------------------------------------------------------------
    total drift:                               -0.005871     -0.002399     -0.008929
```

Strain 3 is ε₃ = 1%.

```
point 1
DAV:   5    -0.122804402994E+04   -0.17406E-06   -0.33236E-06  5752   0.976E-03
   1 F= -.12280440E+04 E0= -.12280440E+04  d E =-.305967E-27
  in kB     -11.41909   -11.28962   -26.63991    -0.26071     0.21319     0.39787
  largest force 152.7 meV/Å
point 2
DAV:   5    -0.122807962136E+04   -0.21429E-06   -0.17508E-06  4080   0.552E-03
   1 F= -.12280796E+04 E0= -.12280796E+04  d E =-.479264E-28
  in kB      -6.55818    -8.37739   -13.41637    -0.15687     0.20835     1.19585
  largest force 19.0 meV/Å
point 3
DAV:   5    -0.122808071000E+04   -0.25094E-06   -0.21488E-06  4080   0.839E-03
   1 F= -.12280807E+04 E0= -.12280807E+04  d E =-.319543E-22
  in kB      -7.07075    -8.34909   -14.35392    -0.19887     0.20226     0.72931
  largest force 12.6 meV/Å
point 4
DAV:   5    -0.122808090487E+04   -0.40052E-06   -0.31809E-06  4080   0.576E-03
   1 F= -.12280809E+04 E0= -.12280809E+04  d E =-.148232E-20
  in kB      -6.91690    -8.26231   -14.47574    -0.20614     0.20464     0.83662
  largest force 4.3 meV/Å
point 5
DAV:  14    -0.122808090290E+04   -0.83026E-07   -0.78460E-07  4080   0.434E-03
   1 F= -.12280809E+04 E0= -.12280809E+04  d E =-.240929E-19
  in kB      -6.77955    -8.11245   -14.27856    -0.20274     0.19001     0.88469
  largest force 2.9 meV/Å
point 6
DAV:  14    -0.122808090362E+04   -0.15511E-06   -0.21983E-07  4056   0.788E-03
   1 F= -.12280809E+04 E0= -.12280809E+04  d E =-.242530E-19
  in kB      -7.12731    -8.46029   -14.62922    -0.20177     0.18877     0.88563
  largest force 3.1 meV/Å
point 7
DAV:  14    -0.122808090547E+04   -0.49600E-07   -0.63819E-07  4320   0.380E-03
   1 F= -.12280809E+04 E0= -.12280809E+04  d E =-.708617E-31
  in kB      -7.28365    -8.61605   -14.78491    -0.20241     0.18854     0.88594
  largest force 3.1 meV/Å
point 8
DAV:  14    -0.122808090483E+04   -0.85289E-07   -0.11397E-06  4350   0.553E-03
   1 F= -.12280809E+04 E0= -.12280809E+04  d E =-.509377E-18
  in kB      -7.10922    -8.40414   -14.60918    -0.20580     0.19339     0.82263
  largest force 2.6 meV/Å
point 9
DAV:  14    -0.122808090615E+04   -0.25729E-06   -0.13712E-07  4350   0.460E-03
   1 F= -.12280809E+04 E0= -.12280809E+04  d E =-.110870E-12
  in kB      -7.15392    -8.44955   -14.65365    -0.20554     0.19339     0.82246
  largest force 2.3 meV/Å
```

The last point's cell, positions and forces are:

```
  volume of cell :      977.17
      direct lattice vectors                 reciprocal lattice vectors
     7.727032400 -0.000153200 -0.001280400     0.129412329 -0.000182793 -0.020862427
     0.010607600  7.794299300 -0.002492000    -0.000000043  0.128293906 -0.015610947
     2.618206400  1.974128100 16.223775300     0.000010213  0.000019692  0.061633890

 POSITION                                       TOTAL-FORCE (eV/Angst)
 -----------------------------------------------------------------------------------
      6.01692      7.91897     14.78708        -0.000225     -0.000157     -0.000054
      4.34475      4.12364     11.93530        -0.000313      0.000010     -0.000179
      2.35798      7.76291      1.03639         0.000414      0.000253      0.000126
      2.24344      1.97017      3.77679        -0.000076     -0.000235     -0.000430
      7.08304      7.41030      1.51001        -0.000132      0.000114     -0.000098
      4.31109      7.81661      3.88205         0.000013     -0.000427      0.000048
      1.45544      6.74777      3.72709         0.000010      0.000037     -0.000356
      4.64938      7.85450     11.93559        -0.000014     -0.000182     -0.000021
      2.46842      2.06573      6.54412         0.000064     -0.000007     -0.000214
      2.46762      5.92373      6.55308         0.000159     -0.000034     -0.000261
      2.43868      5.93868      9.28847         0.000062     -0.000125     -0.000147
      4.31006      7.91824      9.26653         0.000158     -0.000087     -0.000126
      2.41405      6.22154     12.05815         0.000025     -0.000183     -0.000176
      4.35232      3.98146      9.32235         0.000036      0.000031     -0.000119
      4.38526      7.92372      6.58087        -0.000086     -0.000165     -0.000378
      8.20032      7.92652      6.54034        -0.000077     -0.000029     -0.000312
      6.26458      5.98736      9.54775        -0.000148     -0.000063     -0.000117
      3.04924      8.50379     14.70622         0.000205      0.000694     -0.000009
      7.29458      5.10170     12.47629         0.000451     -0.000265     -0.000089
      7.97142      7.85895     12.05109        -0.000017      0.000020     -0.000384
      6.43889      1.76005      3.98019         0.000332     -0.000138     -0.000323
      6.31656      6.04502      4.13389         0.000003      0.000138     -0.000405
      4.07075      4.09663      3.99938        -0.000090      0.000321     -0.000289
      8.32024      4.02883      4.15953        -0.000043     -0.000102     -0.000101
      1.90891      4.73853      1.45706        -0.000062     -0.000008      0.000171
      6.38489      2.25830     11.98545        -0.000088     -0.000140     -0.000037
      6.24898      5.93086      6.81564        -0.000011      0.000035     -0.000239
      6.25137      2.08805      6.65732         0.000077     -0.000119     -0.000248
      8.25745      7.90960      9.29163         0.000221      0.000033     -0.000207
      8.23711      3.96457      9.61646         0.000085      0.000016     -0.000036
      6.27574      2.00657      9.33544         0.000099      0.000023     -0.000181
      2.43495      2.04622      9.24271        -0.000091     -0.000058     -0.000055
      8.20822      3.96133      6.83951        -0.000107      0.000015     -0.000139
      4.39984      3.97680      6.65858        -0.000029      0.000064     -0.000192
      2.41755      1.94815     11.92445        -0.000122     -0.000076     -0.000264
      5.23553      3.38077     14.73464        -0.000433     -0.000614     -0.000119
      2.64939      8.07080      2.97890         0.000729     -0.000367     -0.000227
      6.13289      7.77331      3.13719         0.000638     -0.000181      0.000170
      2.80891      8.00777     12.83041         0.000154     -0.000141      0.000225
      6.28193      8.30401     12.92493        -0.001174      0.000118      0.000794
      0.87406      6.30313      1.85016        -0.000121     -0.000377     -0.000204
      2.30185      3.84586      3.12728         0.000264     -0.000047     -0.000565
      5.99152      3.85245     13.04643        -0.001134      0.001017     -0.000301
      4.74015      9.38110     15.19772         0.000519      0.000001     -0.000190
      2.45713      3.97742      8.00851         0.000286      0.000193      0.000915
      2.44940      7.91437      7.92284         0.000645     -0.000183      0.002168
      4.42336      5.92020      5.32652         0.000279     -0.000538      0.002043
      8.25987      6.02476     10.73632        -0.000250      0.000933     -0.001790
      4.25667      5.97974     10.68421         0.000396      0.001061     -0.001906
      4.37425      2.06169      5.23204         0.000264      0.000832      0.001517
      6.26481      7.91717      7.99689        -0.000528     -0.000297      0.002061
      6.27986      3.98720      8.09443        -0.000008      0.000168      0.001279
      8.19851      2.12436      5.32741        -0.000179      0.000001      0.002246
      4.36295      2.08257     10.68186         0.000185     -0.000834     -0.001604
      8.22905      1.93623     10.68848        -0.000450     -0.000382     -0.001184
      8.16224      5.87519      5.40527        -0.000213     -0.000029      0.001934
      2.67758      3.86270     13.55463        -0.000082      0.000028     -0.000302
      3.88988      1.88632      0.37666        -0.000722      0.000267     -0.001164
      8.19252      6.27821     14.29751        -0.000237      0.000024      0.000092
      4.03664      5.82454      1.05405         0.000101      0.000524     -0.000030
      4.18215      6.30074     15.20355         0.000303     -0.000228      0.000116
      6.33176      4.03562      2.57149        -0.000101     -0.000035      0.000009
      0.47389      1.73589      1.07523         0.000192      0.000015     -0.000006
      8.77494      9.44077     15.44798        -0.000004     -0.000131     -0.000136
 -----------------------------------------------------------------------------------
    total drift:                                0.004202     -0.015619      0.008243
```

Strain 3 reversed is ε₃ = −1%.

```
point 1
DAV:   5    -0.122804506487E+04   -0.13635E-07   -0.22132E-06  4080   0.292E-02
   1 F= -.12280451E+04 E0= -.12280451E+04  d E =-.260268E-19
  in kB       5.93521     5.86299    21.73365     0.29913    -0.24101    -0.36924
  largest force 169.4 meV/Å
point 2
DAV:   5    -0.122808041032E+04   -0.30786E-06   -0.21547E-06  4080   0.120E-02
   1 F= -.12280804E+04 E0= -.12280804E+04  d E =-.413096E-85
  in kB       0.64559     2.80106     8.13962     0.15379    -0.16501    -1.26966
  largest force 23.7 meV/Å
point 3
DAV:   5    -0.122808041096E+04   -0.16367E-06   -0.25915E-06  4350   0.177E-02
   1 F= -.12280804E+04 E0= -.12280804E+04  d E =-.102587E-83
  in kB       0.71382     2.86801     8.21296     0.15458    -0.16293    -1.26744
  largest force 24.0 meV/Å
point 4
DAV:   5    -0.122808177125E+04   -0.82917E-07   -0.12117E-06  4350   0.110E-02
   1 F= -.12280818E+04 E0= -.12280818E+04  d E =-.134544E-83
  in kB       1.24558     2.95226     9.28246     0.19863    -0.39530    -0.90537
  largest force 12.3 meV/Å
point 5
DAV:   5    -0.122808191888E+04   -0.26717E-06   -0.30469E-06  4350   0.873E-03
   1 F= -.12280819E+04 E0= -.12280819E+04  d E =-.154880E-80
  in kB       1.02821     2.94741     9.09427     0.17948    -0.37262    -0.92161
  largest force 4.3 meV/Å
point 6
DAV:  14    -0.122808193940E+04   -0.82044E-07   -0.75173E-07  4350   0.492E-03
   1 F= -.12280819E+04 E0= -.12280819E+04  d E =-.905631E-79
  in kB       1.13426     3.00533     9.11305     0.17009    -0.33973    -0.89961
  largest force 3.1 meV/Å
point 7
DAV:  14    -0.122808194859E+04   -0.45955E-07   -0.46742E-07  4350   0.280E-03
   1 F= -.12280819E+04 E0= -.12280819E+04  d E =-.487039E-78
  in kB       1.06883     2.97668     9.07823     0.16897    -0.36001    -0.89204
  largest force 2.1 meV/Å
point 8
DAV:  14    -0.122808194936E+04   -0.11009E-07   -0.42160E-08  4350   0.506E-03
   1 F= -.12280819E+04 E0= -.12280819E+04  d E =-.153322E-77
  in kB       1.06787     2.97416     9.07567     0.16903    -0.35769    -0.89405
  largest force 1.3 meV/Å
```

The last point's cell, positions and forces are:

```
  volume of cell :      957.82
      direct lattice vectors                 reciprocal lattice vectors
     7.727032400 -0.000153200 -0.001255000     0.129412329 -0.000182793 -0.021283890
     0.010607600  7.794299300 -0.002442600    -0.000000043  0.128293906 -0.015926319
     2.618206400  1.974128100 15.902512500     0.000010213  0.000019691  0.062879019

 POSITION                                       TOTAL-FORCE (eV/Angst)
 -----------------------------------------------------------------------------------
      6.02652      7.91271     14.53937         0.000064      0.000216      0.000028
      4.33799      4.11415     11.73858        -0.000142      0.000470      0.000031
      2.35292      7.74944      1.00578        -0.000449      0.000145      0.000338
      2.22371      1.97259      3.65786         0.000172     -0.000463     -0.000196
      7.10518      7.42378      1.42767         0.000031     -0.000309      0.000306
      4.32072      7.83760      3.76933        -0.000144     -0.000408      0.000248
      1.52258      6.66098      3.62010         0.000070     -0.000370      0.000885
      4.64319      7.85567     11.75280        -0.000149      0.000327     -0.000021
      2.46684      2.06984      6.40025         0.000122     -0.000132     -0.000094
      2.46595      5.91905      6.41092         0.000023     -0.000076     -0.000102
      2.44226      5.94466      9.12264         0.000106     -0.000226     -0.000196
      4.31222      7.92032      9.10228         0.000360      0.000098      0.000036
      2.41515      6.18619     11.87303         0.000207     -0.000113      0.000043
      4.35463      3.98493      9.15097         0.000364      0.000054      0.000103
      4.37981      7.92228      6.43592         0.000209     -0.000209     -0.000045
      8.19481      7.92458      6.38227         0.000145     -0.000471     -0.000132
      6.26819      5.99109      9.38037         0.000403     -0.000074      0.000111
      3.02423      8.47256     14.46830        -0.000014      0.000024     -0.000102
      7.25248      5.15887     12.28893        -0.000229      0.000347     -0.000325
      8.03674      7.87803     11.88793        -0.000050     -0.000071     -0.000190
      6.43626      1.77578      3.84057        -0.000095      0.000006     -0.000214
      6.31465      6.04720      3.99791         0.000123      0.000241      0.000171
      4.07117      4.08919      3.86012        -0.000115     -0.000049      0.000099
      8.29615      4.02178      4.02347        -0.000275     -0.000036      0.000212
      1.91051      4.72719      1.34960         0.000228     -0.000303      0.000366
      6.40313      2.26399     11.79714         0.000103     -0.000059     -0.000043
      6.23840      5.92955      6.66712         0.000191     -0.000199      0.000182
      6.24419      2.09017      6.50906         0.000145     -0.000046      0.000035
      8.25675      7.91089      9.12473         0.000285      0.000142     -0.000091
      8.24335      3.97278      9.45616         0.000108     -0.000109     -0.000016
      6.27956      2.00937      9.16652         0.000168     -0.000165     -0.000055
      2.43686      2.04701      9.07672         0.000054     -0.000165     -0.000138
      8.20350      3.96187      6.69490         0.000151     -0.000147     -0.000044
      4.39793      3.98007      6.50429         0.000241     -0.000313      0.000076
      2.42739      1.96622     11.73613         0.000087     -0.000122     -0.000069
      5.19314      3.37582     14.48210        -0.000426     -0.000263     -0.000608
      2.63243      8.06042      2.92215        -0.000289     -0.000118     -0.000128
      6.13257      7.78437      3.02657         0.000143      0.000117      0.000298
      2.75477      7.99828     12.59961        -0.000056     -0.000110      0.000036
      6.30926      8.29067     12.68845         0.000263      0.000018      0.000286
      0.87659      6.29253      1.73742         0.000393     -0.000099     -0.000249
      2.29189      3.85342      3.02306        -0.000500      0.000174     -0.000309
      5.99282      3.86646     12.83026        -0.000118      0.000186     -0.000186
      4.71518      9.36416     14.89298         0.000212     -0.000221      0.000035
      2.45995      3.98034      7.85003         0.000046      0.000105     -0.000125
      2.45102      7.91501      7.76151         0.000034      0.000083      0.000043
      4.41322      5.92077      5.17870        -0.000281      0.000466      0.000064
      8.26682      6.03048     10.55671        -0.000973     -0.000426      0.000760
      4.26468      5.97863     10.51086        -0.000224     -0.000267     -0.000300
      4.37507      2.07098      5.09082         0.000069      0.000635     -0.000061
      6.26054      7.91786      7.83883         0.000006      0.000094      0.000048
      6.27586      3.98962      7.93894         0.000162      0.000064      0.000050
      8.18787      2.12898      5.19380        -0.000270      0.000666     -0.000134
      4.36563      2.08147     10.50779        -0.000463     -0.000164     -0.000291
      8.24193      1.94600     10.50671        -0.000107      0.000176      0.000547
      8.15225      5.86528      5.27418         0.001027     -0.000034     -0.000677
      2.66743      3.88221     13.34814        -0.000255      0.000612      0.000273
      3.90242      1.86517      0.40998         0.000161      0.000690      0.000009
      8.19652      6.26443     14.13635        -0.001103     -0.000190     -0.000153
      4.04358      5.84814      1.06856         0.000231     -0.000327     -0.000044
      4.22815      6.27942     14.83595        -0.000030      0.000476     -0.000212
      6.34325      4.03739      2.42353         0.000193     -0.000216      0.000142
      0.49697      1.75666      1.01356        -0.000104      0.000232     -0.000387
      8.74605      9.46334     15.10791        -0.000241      0.000207      0.000074
 -----------------------------------------------------------------------------------
    total drift:                                0.005691     -0.003588      0.017695
```

Strain 4 is ε₄ = 1.5%.

```
point 1
DAV:   5    -0.122808491906E+04    0.18179E-05   -0.32469E-06  4080   0.313E-02
   1 F= -.12280849E+04 E0= -.12280849E+04  d E =-.505244E-30
  in kB      -2.41883    -2.26127    -2.21630     0.41549    -7.09806    -0.30615
  largest force 164.9 meV/Å
point 2
DAV:   5    -0.122809213038E+04   -0.75303E-06   -0.24998E-06  4080   0.128E-02
   1 F= -.12280921E+04 E0= -.12280921E+04  d E =-.710253E-24
  in kB      -2.63268    -2.20416    -2.43299     0.38610    -3.89089    -0.32442
  largest force 108.3 meV/Å
point 3
DAV:   5    -0.122809091707E+04    0.15396E-07   -0.15856E-06  4080   0.108E-02
   1 F= -.12280909E+04 E0= -.12280909E+04  d E =-.457840E-24
  in kB      -2.33813    -1.50250    -2.78500     0.34433    -3.49928    -0.70199
  largest force 97.2 meV/Å
point 4
DAV:   5    -0.122809213411E+04   -0.10608E-06   -0.17142E-06  4080   0.134E-02
   1 F= -.12280921E+04 E0= -.12280921E+04  d E =-.697921E-12
  in kB      -2.65054    -2.22324    -2.45293     0.38511    -3.89572    -0.32433
  largest force 109.3 meV/Å
point 5
DAV:   5    -0.122809681428E+04   -0.14676E-07   -0.43636E-06  5205   0.330E-02
   1 F= -.12280968E+04 E0= -.12280968E+04  d E =-.433280E-25
  in kB      -2.51102    -2.22933    -2.51515     0.39877    -4.45312    -0.48885
  largest force 23.3 meV/Å
point 6
DAV:   5    -0.122809723113E+04   -0.31076E-06   -0.29618E-06  4350   0.668E-03
   1 F= -.12280972E+04 E0= -.12280972E+04  d E =-.179900E-11
  in kB      -2.10670    -1.89523    -2.30533     0.41010    -4.32434    -0.38976
  largest force 9.6 meV/Å
point 7
DAV:  14    -0.122809727873E+04   -0.43656E-07   -0.56846E-07  4350   0.405E-03
   1 F= -.12280973E+04 E0= -.12280973E+04  d E =-.349933E-97
  in kB      -2.10969    -1.90443    -2.25144     0.40932    -4.35427    -0.39777
  largest force 2.8 meV/Å
point 8
DAV:  14    -0.122809727330E+04   -0.21975E-06   -0.58241E-07  4350   0.604E-03
   1 F= -.12280973E+04 E0= -.12280973E+04  d E =-.388797-101
  in kB      -2.30337    -2.03448    -2.37776     0.41511    -4.37403    -0.46821
  largest force 3.9 meV/Å
point 9
DAV:  14    -0.122809729779E+04   -0.68627E-07   -0.60005E-07  4350   0.370E-03
   1 F= -.12280973E+04 E0= -.12280973E+04  d E =-.164796-106
  in kB      -2.28232    -2.05426    -2.37701     0.41455    -4.37202    -0.44141
  largest force 3.1 meV/Å
point 10
DAV:  14    -0.122809728634E+04   -0.64974E-07   -0.33453E-07  4350   0.574E-03
   1 F= -.12280973E+04 E0= -.12280973E+04  d E =-.370260E-98
  in kB      -2.37687    -2.12663    -2.46692     0.41448    -4.35862    -0.45808
  largest force 3.3 meV/Å
point 11
DAV:  14    -0.122809729187E+04   -0.75379E-07   -0.81280E-07  4350   0.401E-03
   1 F= -.12280973E+04 E0= -.12280973E+04  d E =-.929013E-88
  in kB      -2.37489    -2.12113    -2.46637     0.41525    -4.36875    -0.45173
  largest force 2.8 meV/Å
point 12
DAV:  14    -0.122809729225E+04    0.21711E-07   -0.11405E-07  4350   0.184E-03
   1 F= -.12280973E+04 E0= -.12280973E+04  d E =-.794272E-87
  in kB      -2.36216    -2.10878    -2.45331     0.41536    -4.36790    -0.45241
  largest force 1.4 meV/Å
```

The last point's cell, positions and forces are:

```
  volume of cell :      967.44
      direct lattice vectors                 reciprocal lattice vectors
     7.727032400 -0.000162700 -0.001268800     0.129412329 -0.000024762 -0.021070866
     0.010607600  7.794280800  0.055989900    -0.000000043  0.128419382 -0.016730202
     2.618206400  2.094601700 16.077949900     0.000010213 -0.000447210  0.062253583

 POSITION                                       TOTAL-FORCE (eV/Angst)
 -----------------------------------------------------------------------------------
      6.01358      8.02230     14.73935         0.000082     -0.000028      0.000016
      4.34668      4.18808     11.86220        -0.000131      0.000162     -0.000115
      2.34292      7.78622      1.07951         0.000107     -0.000133      0.000088
      2.22976      2.01402      3.73475         0.000061     -0.000150     -0.000012
      7.07839      7.45358      1.51590        -0.000200     -0.000116      0.000196
      4.31388      7.88094      3.88200         0.000008      0.000045     -0.000061
      1.48306      6.75598      3.72047         0.000138      0.000030      0.000017
      4.65304      7.91822     11.90488         0.000154     -0.000176     -0.000118
      2.46787      2.12651      6.48907         0.000079     -0.000047      0.000001
      2.46619      5.97703      6.52628         0.000064     -0.000027      0.000070
      2.44098      5.99974      9.25039        -0.000019     -0.000018     -0.000011
      4.31154      7.97862      9.24311        -0.000005      0.000051     -0.000001
      2.42072      6.28333     12.01332        -0.000081     -0.000115     -0.000043
      4.35567      4.04434      9.26528        -0.000034     -0.000052      0.000005
      4.38144      7.97926      6.56634        -0.000012     -0.000018      0.000042
      8.19889      7.97983      6.52110        -0.000059     -0.000031      0.000006
      6.26979      6.05089      9.51317        -0.000131     -0.000048     -0.000016
      3.03699      8.57429     14.65641         0.000095      0.000063      0.000051
      7.31539      5.17470     12.43289         0.000199      0.000072     -0.000037
      7.98951      7.92383     12.02799         0.000013     -0.000224     -0.000084
      6.43989      1.81246      3.92183         0.000013     -0.000124      0.000061
      6.31223      6.09319      4.11164         0.000061      0.000097      0.000071
      4.06525      4.14337      3.96263        -0.000062      0.000035      0.000073
      8.30787      4.08225      4.12558         0.000086      0.000048     -0.000065
      1.89435      4.77440      1.43944         0.000071     -0.000131      0.000129
      6.39296      2.33128     11.90259        -0.000163     -0.000256     -0.000020
      6.24323      5.98933      6.78854         0.000009     -0.000036      0.000045
      6.24731      2.14526      6.59751        -0.000006     -0.000054      0.000063
      8.26105      7.97035      9.26672         0.000010      0.000075     -0.000034
      8.24089      4.02663      9.56644         0.000040     -0.000146     -0.000072
      6.27793      2.06303      9.26553        -0.000053     -0.000041      0.000004
      2.43948      2.10412      9.17651        -0.000030     -0.000057      0.000055
      8.20496      4.01699      6.79951        -0.000086     -0.000024      0.000034
      4.40048      4.03498      6.61192        -0.000013     -0.000037      0.000049
      2.42330      2.02616     11.84866        -0.000189     -0.000016     -0.000125
      5.21204      3.47680     14.62348         0.000050     -0.000141      0.000221
      2.63994      8.11728      3.00480        -0.000086     -0.000153      0.000039
      6.12829      7.83167      3.13406         0.000111     -0.000036      0.000192
      2.79961      8.07216     12.78300        -0.000096     -0.000066      0.000016
      6.29198      8.37183     12.87895         0.000326     -0.000217     -0.000152
      0.86862      6.34257      1.84476        -0.000165     -0.000448     -0.000074
      2.29273      3.89124      3.10485         0.000080     -0.000220     -0.000059
      6.00149      3.92741     12.95416         0.000225      0.000064     -0.000009
      4.71650      9.47844     15.12212         0.000101     -0.000039     -0.000013
      2.45962      4.03662      7.95903         0.000089      0.000127      0.000180
      2.45029      7.97278      7.90049         0.000329      0.000303      0.000104
      4.41728      5.97548      5.29673        -0.000288      0.000670      0.000248
      8.26772      6.08504     10.69266         0.000608      0.000454     -0.001115
      4.26159      6.04556     10.63742         0.000029     -0.000379     -0.000060
      4.37280      2.12190      5.17506        -0.000335      0.000349     -0.000088
      6.26411      7.97540      7.97801        -0.000063      0.000244      0.000083
      6.27919      4.04514      8.04750        -0.000115      0.000274      0.000007
      8.19138      2.18293      5.27858        -0.000689      0.000363      0.000069
      4.36521      2.14264     10.61037         0.000011     -0.000318     -0.000166
      8.23838      1.99694     10.61405         0.000187     -0.000072      0.000145
      8.15481      5.92677      5.38554        -0.000441      0.000554      0.000244
      2.68694      3.96287     13.48018        -0.000011      0.000086     -0.000161
      3.89389      1.87516      0.38291        -0.000001      0.000211     -0.000039
      8.20716      6.35798     14.26151        -0.000125      0.000155     -0.000026
      4.03494      5.86095      1.11369         0.000158     -0.000234     -0.000134
      4.20983      6.39458     15.09164         0.000021     -0.000121      0.000167
      6.34695      4.08383      2.52797         0.000050      0.000088     -0.000131
      0.46572      1.77609      1.04766         0.000124      0.000220      0.000196
      8.75728      9.55755     15.32866        -0.000103     -0.000293      0.000056
 -----------------------------------------------------------------------------------
    total drift:                               -0.013899      0.012010     -0.014412
```

Strain 4 reversed is ε₄ = −1.5%.

```
point 1
DAV:   5    -0.122808536428E+04    0.78289E-08   -0.37760E-06  4080   0.172E-02
   1 F= -.12280854E+04 E0= -.12280854E+04  d E =-.731001E-36
  in kB      -3.19231    -3.05687    -3.22371    -0.38940     7.06960     0.30833
  largest force 166.7 meV/Å
point 2
DAV:   5    -0.122809805397E+04   -0.12421E-06   -0.16558E-06  4350   0.671E-03
   1 F= -.12280981E+04 E0= -.12280981E+04  d E =-.359727-112
  in kB      -3.21940    -3.84194    -3.09301    -0.33113     4.23560     0.47316
  largest force 18.9 meV/Å
point 3
DAV:   5    -0.122809838561E+04   -0.77955E-07   -0.19388E-06  4350   0.951E-03
   1 F= -.12280984E+04 E0= -.12280984E+04  d E =-.988661-100
  in kB      -3.30695    -3.80084    -3.28985    -0.34906     4.21228     0.38779
  largest force 5.3 meV/Å
point 4
DAV:   5    -0.122809837804E+04   -0.12830E-06   -0.17701E-06  4350   0.553E-03
   1 F= -.12280984E+04 E0= -.12280984E+04  d E =-.171272E-96
  in kB      -3.24120    -3.65950    -3.20160    -0.34445     4.18976     0.39594
  largest force 5.2 meV/Å
point 5
DAV:   5    -0.122809839293E+04   -0.73247E-07   -0.19300E-06  4350   0.845E-03
   1 F= -.12280984E+04 E0= -.12280984E+04  d E =-.160492E-95
  in kB      -3.31114    -3.76194    -3.27182    -0.33939     4.14481     0.45239
  largest force 6.1 meV/Å
point 6
DAV:  14    -0.122809841582E+04    0.49113E-08   -0.19138E-07  4350   0.276E-03
   1 F= -.12280984E+04 E0= -.12280984E+04  d E =-.343549E-94
  in kB      -3.49309    -3.95044    -3.44824    -0.34415     4.16825     0.44026
  largest force 1.2 meV/Å
point 7
DAV:  14    -0.122809841521E+04    0.27809E-07   -0.38177E-08  4350   0.275E-03
   1 F= -.12280984E+04 E0= -.12280984E+04  d E =-.533778E-94
  in kB      -3.20902    -3.66610    -3.16378    -0.34419     4.16864     0.43954
  largest force 1.0 meV/Å
point 8
DAV:  14    -0.122809841521E+04    0.50713E-08   -0.12736E-08  4350   0.622E-04
   1 F= -.12280984E+04 E0= -.12280984E+04  d E =-.688652E-94
  in kB      -3.24003    -3.69746    -3.19500    -0.34406     4.16849     0.43986
  largest force 1.0 meV/Å
```

The last point's cell, positions and forces are:

```
  volume of cell :      967.44
      direct lattice vectors                 reciprocal lattice vectors
     7.727032400 -0.000143700 -0.001266600     0.129412329 -0.000340845 -0.021073608
     0.010607600  7.794317800 -0.060924500    -0.000000043  0.128182863 -0.014805685
     2.618206400  1.853654500 16.048337900     0.000010214  0.000486595  0.062253879

 POSITION                                       TOTAL-FORCE (eV/Angst)
 -----------------------------------------------------------------------------------
      6.02773      7.81120     14.59076         0.000168     -0.000305     -0.000157
      4.33634      4.05232     11.81263        -0.000180      0.000030      0.000014
      2.36314      7.73100      0.96108         0.000414      0.000099      0.000053
      2.24537      1.92908      3.70240        -0.000461      0.000311      0.000413
      7.09737      7.38006      1.41175         0.000194      0.000282     -0.000268
      4.31561      7.76505      3.76958         0.000498      0.000625     -0.000049
      1.46143      6.68762      3.62806        -0.000797      0.000437     -0.000134
      4.64369      7.79168     11.78196        -0.000155     -0.000251     -0.000116
      2.46790      2.00491      6.45518         0.000027     -0.000052     -0.000048
      2.46806      5.86316      6.43452        -0.000168     -0.000033      0.000069
      2.44090      5.88098      9.15961         0.000168     -0.000060     -0.000069
      4.31179      7.85869      9.12574         0.000170     -0.000034     -0.000079
      2.41119      6.13034     11.91820         0.000309     -0.000129     -0.000155
      4.35300      3.92026      9.20806         0.000156     -0.000107     -0.000100
      4.38605      7.86493      6.45134         0.000236      0.000088     -0.000123
      8.19645      7.86918      6.40717         0.000165      0.000085      0.000130
      6.26489      5.92587      9.41753         0.000558     -0.000114     -0.000043
      3.03688      8.40870     14.51799        -0.000201      0.000338      0.000038
      7.25042      5.07029     12.33502        -0.000629      0.000467     -0.000126
      8.01156      7.81039     11.91070         0.000297     -0.000560      0.000091
      6.43553      1.71822      3.89787        -0.000025      0.000006      0.000016
      6.31736      5.99431      4.01923        -0.000242     -0.000225      0.000070
      4.07500      4.04388      3.89563         0.000332     -0.000204     -0.000068
      8.31219      3.96750      4.05696         0.000277      0.000456     -0.000044
      1.92094      4.70136      1.37215         0.000052      0.000017     -0.000055
      6.39317      2.19207     11.87912         0.000166     -0.000225     -0.000185
      6.24654      5.86784      6.69556        -0.000113     -0.000134     -0.000110
      6.25079      2.02995      6.56783         0.000049     -0.000112     -0.000052
      8.25576      7.84900      9.15189         0.000157     -0.000024      0.000110
      8.24091      3.90812      9.50451         0.000072     -0.000165     -0.000047
      6.27892      1.95103      9.23664         0.000300      0.000019      0.000029
      2.43407      1.98770      9.14325         0.000225      0.000026      0.000079
      8.20824      3.90127      6.73417         0.000285     -0.000025     -0.000048
      4.39877      3.91705      6.55117         0.000222      0.000070     -0.000070
      2.42227      1.88783     11.81191         0.000220     -0.000083      0.000015
      5.21491      3.28331     14.59101        -0.000053      0.000302     -0.000130
      2.64586      8.01547      2.89024         0.000222      0.000027     -0.000210
      6.13456      7.72117      3.02670         0.000402     -0.000502      0.000011
      2.77732      7.93736     12.64724        -0.000112      0.000543      0.000062
      6.29679      8.22798     12.73955        -0.000026     -0.000036     -0.000011
      0.87565      6.26289      1.74521        -0.000406      0.000378     -0.000220
      2.30044      3.80141      3.03986         0.000391     -0.000685      0.000227
      5.98263      3.79446     12.92083        -0.000336      0.000663     -0.000018
      4.73895      9.27046     14.97306         0.000039     -0.000078     -0.000080
      2.45777      3.91787      7.89920        -0.000223      0.000047      0.000004
      2.45103      7.85465      7.78418        -0.000229     -0.000273     -0.000188
      4.42277      5.86161      5.21124         0.000071     -0.000564      0.000364
      8.26129      5.96879     10.60149        -0.000503      0.000545     -0.000086
      4.26005      5.91263     10.55584        -0.000411     -0.000025      0.000571
      4.37694      2.00777      5.14783        -0.000171     -0.000476     -0.000243
      6.26369      7.85803      7.85884        -0.000295      0.000038     -0.000014
      6.27957      3.92824      7.98631        -0.000298     -0.000305      0.000271
      8.19691      2.06488      5.24056         0.000129     -0.000466      0.000042
      4.36461      2.02155     10.57827        -0.000585     -0.000093      0.000210
      8.23318      1.88374     10.58363        -0.000261     -0.000037     -0.000434
      8.15910      5.81215      5.29445        -0.000558      0.000703     -0.000264
      2.66289      3.78231     13.42824         0.000450      0.000786     -0.000466
      3.89491      1.88383      0.39980        -0.000102     -0.000737      0.000396
      8.18788      6.18691     14.16826        -0.000178      0.000009      0.000581
      4.04713      5.81379      1.00910        -0.000113      0.000316      0.000490
      4.19510      6.19158     14.95893         0.000505     -0.000527      0.000549
      6.32803      3.98878      2.46775         0.000014      0.000129      0.000092
      0.49617      1.71507      1.03915        -0.000786     -0.000157      0.000025
      8.75742      9.34870     15.21834         0.000673     -0.000038     -0.000509
 -----------------------------------------------------------------------------------
    total drift:                                0.006313      0.001698     -0.000529
```

Strain 5 is ε₅ = 1.5%.

```
point 1
DAV:   5    -0.122808465146E+04    0.35710E-07   -0.15645E-06  4080   0.805E-03
   1 F= -.12280847E+04 E0= -.12280847E+04  d E =-.111757E-35
  in kB      -2.22219    -2.01567    -2.03406     0.10745    -0.32635    -7.20569
  largest force 193.5 meV/Å
point 2
DAV:   5    -0.122810090239E+04   -0.41273E-06   -0.24919E-06  4350   0.766E-03
   1 F= -.12281009E+04 E0= -.12281009E+04  d E =-.985208-113
  in kB      -0.78085    -3.05556    -1.19077     0.04456    -0.40942    -2.86501
  largest force 22.7 meV/Å
point 3
DAV:   5    -0.122810157883E+04   -0.15659E-06   -0.17279E-06  4350   0.775E-03
   1 F= -.12281016E+04 E0= -.12281016E+04  d E =-.254458-101
  in kB      -1.43135    -2.56305    -1.85908     0.06603    -0.50600    -3.52488
  largest force 24.9 meV/Å
point 4
DAV:   5    -0.122810210775E+04   -0.40616E-06   -0.37149E-06  4350   0.100E-02
   1 F= -.12281021E+04 E0= -.12281021E+04  d E =-.237198-100
  in kB      -1.38024    -2.73648    -1.75214     0.07971    -0.31383    -3.30399
  largest force 19.4 meV/Å
point 5
DAV:   5    -0.122810227429E+04   -0.18205E-06   -0.19701E-06  4350   0.920E-03
   1 F= -.12281023E+04 E0= -.12281023E+04  d E =-.323193E-99
  in kB      -0.87387    -2.50477    -1.37943     0.07638    -0.42246    -3.15029
  largest force 11.1 meV/Å
point 6
DAV:  14    -0.122810239603E+04   -0.52351E-07   -0.52724E-07  4350   0.410E-03
   1 F= -.12281024E+04 E0= -.12281024E+04  d E =-.338678E-97
  in kB      -1.09095    -2.57266    -1.52103     0.06385    -0.42034    -3.23833
  largest force 2.5 meV/Å
point 7
DAV:  14    -0.122810234811E+04   -0.57262E-08   -0.47984E-07  4350   0.480E-03
   1 F= -.12281023E+04 E0= -.12281023E+04  d E =-.292677E-96
  in kB      -1.54058    -2.79936    -1.89814     0.05402    -0.41033    -3.34680
  largest force 5.8 meV/Å
point 8
DAV:  14    -0.122810239774E+04    0.18139E-07   -0.52485E-07  4350   0.146E-02
   1 F= -.12281024E+04 E0= -.12281024E+04  d E =-.591620-107
  in kB      -1.01775    -2.49900    -1.44654     0.06279    -0.42057    -3.23754
  largest force 2.2 meV/Å
point 9
DAV:  14    -0.122810239674E+04   -0.15168E-06   -0.57151E-08  4350   0.445E-03
   1 F= -.12281024E+04 E0= -.12281024E+04  d E =-.606105-110
  in kB      -1.08224    -2.56254    -1.51103     0.06378    -0.42074    -3.23837
  largest force 2.2 meV/Å
```

The last point's cell, positions and forces are:

```
  volume of cell :      967.44
      direct lattice vectors                 reciprocal lattice vectors
     7.727022900 -0.000153200  0.056685000     0.129577651 -0.000182793 -0.022042884
     0.010589100  7.794299300 -0.002387700     0.000118216  0.128293906 -0.015767943
     2.738680000  1.974128100 16.082780400    -0.000456689  0.000019691  0.062253654

 POSITION                                       TOTAL-FORCE (eV/Angst)
 -----------------------------------------------------------------------------------
      6.10171      7.90190     14.70575        -0.000215     -0.000187      0.000320
      4.40828      4.12630     11.87549        -0.000114     -0.001100     -0.000300
      2.40210      7.74377      1.04090        -0.000888     -0.000058      0.000110
      2.29927      1.97140      3.73369        -0.000567     -0.000055     -0.000100
      7.13543      7.40786      1.51637        -0.000132     -0.000112     -0.000051
      4.36580      7.81907      3.86039         0.000040      0.000635     -0.000498
      1.52108      6.72717      3.68137         0.000154     -0.000488      0.000025
      4.71419      7.85303     11.86994        -0.000247     -0.000287      0.000052
      2.52529      2.06460      6.48952        -0.000245      0.000042      0.000204
      2.52341      5.92166      6.49719        -0.000290      0.000122      0.000085
      2.49521      5.94110      9.22099         0.000287      0.000243      0.000278
      4.36501      7.92005      9.21512         0.000139     -0.000167      0.000019
      2.47110      6.21992     11.98609         0.000388     -0.000572     -0.000087
      4.40382      3.98167      9.27056         0.000144      0.000023      0.000001
      4.44502      7.92355      6.54155        -0.000029      0.000081     -0.000148
      8.25387      7.92507      6.52260        -0.000066      0.000148      0.000055
      6.32215      5.98543      9.51521         0.000576      0.000056     -0.000233
      3.14561      8.51263     14.60769         0.000465     -0.000952      0.000484
      7.37330      5.10227     12.44289        -0.001255      0.001757     -0.000355
      8.04918      7.86329     12.01158         0.000326     -0.000110     -0.000303
      6.49345      1.76489      3.96097        -0.000355     -0.000034     -0.000103
      6.37671      6.04487      4.11578        -0.000607      0.000045     -0.000265
      4.12167      4.09724      3.95958        -0.000315     -0.000038     -0.000257
      8.36116      4.02380      4.15521        -0.000298      0.000440      0.000139
      1.94193      4.72355      1.41994        -0.000170      0.000063      0.000139
      6.44310      2.26002     11.93937         0.000855     -0.000160     -0.000056
      6.30179      5.92772      6.79253        -0.000190      0.000083     -0.000243
      6.30727      2.08886      6.63184        -0.000209      0.000033      0.000040
      8.31259      7.91166      9.26350         0.000041     -0.000145      0.000462
      8.29844      3.96616      9.59118         0.000260      0.000425      0.000325
      6.33350      2.00928      9.30004         0.000466      0.000165      0.000042
      2.49245      2.04514      9.17931         0.000310      0.000194     -0.000051
      8.26597      3.95798      6.82827         0.000105      0.000191      0.000022
      4.45802      3.97471      6.61403        -0.000098      0.000382     -0.000220
      2.47558      1.95518     11.85296         0.000844      0.000122      0.000067
      5.30371      3.39660     14.66928         0.000202     -0.000413      0.000275
      2.70530      8.06535      2.96281        -0.000285     -0.000914      0.000772
      6.18662      7.77763      3.13225         0.000462     -0.000155      0.000224
      2.86838      8.00943     12.74412        -0.000420     -0.000027      0.000752
      6.34746      8.29606     12.85119        -0.000820      0.000713      0.001263
      0.91953      6.29939      1.80954         0.000477     -0.000920     -0.000168
      2.35439      3.84733      3.09130        -0.000451     -0.000198     -0.000336
      6.05370      3.86363     12.98257        -0.000316     -0.000167     -0.000229
      4.83972      9.38081     15.09276         0.000146     -0.000323      0.000083
      2.51285      3.97536      7.94718         0.000323      0.000083      0.000184
      2.50716      7.91525      7.85857         0.000414      0.000321      0.000105
      4.48114      5.91775      5.28998        -0.000718      0.000583     -0.000666
      8.31816      6.02653     10.70243         0.000866     -0.000264      0.000241
      4.30951      5.98061     10.62401         0.000803     -0.000415      0.000189
      4.43580      2.06446      5.19282        -0.000396      0.000153      0.000114
      6.32043      7.91874      7.96467        -0.000013      0.000441     -0.000292
      6.33513      3.98601      8.06386        -0.000009      0.000044     -0.000291
      8.25306      2.12339      5.31905        -0.000402      0.000190     -0.000045
      4.41858      2.08430     10.62753         0.000718     -0.000302     -0.000156
      8.28992      1.94031     10.66062         0.001282      0.000531     -0.000162
      8.21616      5.86819      5.40338        -0.000506      0.000645     -0.000560
      2.73153      3.87505     13.47862        -0.000323     -0.000357     -0.000201
      3.91806      1.88381      0.40103         0.000055     -0.000359      0.000031
      8.28358      6.29042     14.25398         0.000002     -0.000002      0.000127
      4.06259      5.81140      1.06239         0.000072      0.000158     -0.000368
      4.28069      6.29185     15.06009        -0.000211     -0.000827      0.000659
      6.38615      4.05090      2.54155        -0.000075      0.000127      0.000027
      0.52709      1.74555      1.06124         0.000330      0.000866     -0.000813
      8.88333      9.45181     15.37916        -0.000318      0.000001     -0.000363
 -----------------------------------------------------------------------------------
    total drift:                               -0.015253     -0.025385     -0.004638
```

Strain 5 reversed is ε₅ = −1.5%.

```
point 1
DAV:   5    -0.122808454877E+04    0.11204E-06   -0.29512E-06  4080   0.102E-02
   1 F= -.12280845E+04 E0= -.12280845E+04  d E =-.154663E-11
  in kB      -2.69926    -3.05868    -2.90658    -0.08868     0.28966     7.21709
  largest force 197.2 meV/Å
point 2
DAV:   5    -0.122810120950E+04    0.67412E-07   -0.13771E-06  4350   0.684E-03
   1 F= -.12281012E+04 E0= -.12281012E+04  d E =-.325252E-83
  in kB      -5.20643    -3.20703    -4.67210    -0.06588     0.47901     3.01024
  largest force 28.0 meV/Å
point 3
DAV:   5    -0.122810206822E+04   -0.83499E-07   -0.17018E-06  4350   0.989E-03
   1 F= -.12281021E+04 E0= -.12281021E+04  d E =-.259104E-85
  in kB      -4.59192    -3.11281    -4.10829    -0.05156     0.35702     3.47723
  largest force 17.5 meV/Å
point 4
DAV:   5    -0.122810233903E+04   -0.16818E-06   -0.21569E-06  4350   0.814E-03
   1 F= -.12281023E+04 E0= -.12281023E+04  d E =-.335567E-83
  in kB      -4.86529    -3.13763    -4.26784    -0.03183     0.37571     3.26235
  largest force 5.8 meV/Å
point 5
DAV:   5    -0.122810224622E+04   -0.31542E-06   -0.26685E-06  4350   0.620E-03
   1 F= -.12281022E+04 E0= -.12281022E+04  d E =-.153009E-82
  in kB      -4.92254    -3.02927    -4.23310    -0.03458     0.38287     3.18922
  largest force 9.4 meV/Å
point 6
DAV:  14    -0.122810236001E+04   -0.10285E-06   -0.32795E-07  4350   0.353E-03
   1 F= -.12281024E+04 E0= -.12281024E+04  d E =-.770066E-82
  in kB      -5.01894    -3.26737    -4.40351    -0.03712     0.39177     3.23063
  largest force 3.3 meV/Å
point 7
DAV:  14    -0.122810239700E+04   -0.45293E-07   -0.58108E-07  4350   0.334E-03
   1 F= -.12281024E+04 E0= -.12281024E+04  d E =-.212987E-81
  in kB      -4.88346    -3.24478    -4.32296    -0.03193     0.39287     3.29802
  largest force 3.4 meV/Å
point 8
DAV:  14    -0.122810241061E+04    0.26237E-07   -0.74497E-07  4350   0.495E-03
   1 F= -.12281024E+04 E0= -.12281024E+04  d E =-.462346E-81
  in kB      -5.00997    -3.39590    -4.46230    -0.03099     0.39956     3.28683
  largest force 2.4 meV/Å
point 9
DAV:  14    -0.122810241031E+04   -0.20213E-07   -0.10147E-07  4350   0.318E-03
   1 F= -.12281024E+04 E0= -.12281024E+04  d E =-.751808E-81
  in kB      -4.94859    -3.33693    -4.40256    -0.03103     0.39835     3.28697
  largest force 1.4 meV/Å
```

The last point's cell, positions and forces are:

```
  volume of cell :      967.44
      direct lattice vectors                 reciprocal lattice vectors
     7.727041900 -0.000153200 -0.059220400     0.129261567 -0.000182793 -0.020101590
     0.010626100  7.794299300 -0.002546900    -0.000118303  0.128293905 -0.015767943
     2.497732800  1.974128100 16.043507400     0.000477116  0.000019692  0.062253807

 POSITION                                       TOTAL-FORCE (eV/Angst)
 -----------------------------------------------------------------------------------
      5.94161      7.92669     14.62443        -0.000134     -0.000199      0.000192
      4.27575      4.11129     11.79887        -0.000033     -0.000517      0.000111
      2.30616      7.77366      0.99883         0.000030     -0.000046      0.000122
      2.17602      1.97600      3.70297        -0.000233     -0.000084     -0.000136
      7.04421      7.43022      1.41134        -0.000178      0.000040     -0.000060
      4.26604      7.83202      3.79009        -0.000095      0.000118     -0.000214
      1.42842      6.71513      3.66603         0.000099     -0.000082     -0.000179
      4.58014      7.85286     11.81621        -0.000515     -0.000075      0.000245
      2.41077      2.06871      6.45497        -0.000201     -0.000105      0.000007
      2.41118      5.92027      6.46394        -0.000265     -0.000063      0.000046
      2.38516      5.93925      9.18860         0.000445     -0.000042      0.000222
      4.25726      7.91655      9.15359         0.000188     -0.000296      0.000172
      2.35988      6.18780     11.94495         0.000431      0.000119      0.000182
      4.30337      3.98205      9.20254         0.000278     -0.000118      0.000040
      4.32208      7.92249      6.47557        -0.000017     -0.000156      0.000079
      8.14170      7.92579      6.40498        -0.000038     -0.000072      0.000058
      6.21114      5.99016      9.41437         0.000446     -0.000040     -0.000195
      2.93112      8.46497     14.56553         0.000059     -0.000240     -0.000203
      7.18741      5.14255     12.32509        -0.000469      0.000216     -0.000154
      7.95437      7.86826     11.92879         0.000103      0.000303      0.000065
      6.38318      1.77085      3.85891        -0.000173     -0.000161     -0.000097
      6.25448      6.04741      4.01455        -0.000348      0.000091     -0.000121
      4.01855      4.09469      3.89866        -0.000180     -0.000124     -0.000079
      8.25805      4.02865      4.02877         0.000050      0.000052     -0.000111
      1.87227      4.75219      1.39030        -0.000110     -0.000259      0.000026
      6.34162      2.25797     11.84365         0.000770      0.000049     -0.000283
      6.18762      5.93107      6.69100        -0.000125     -0.000126     -0.000122
      6.19083      2.08784      6.53399        -0.000228     -0.000043      0.000024
      8.20235      7.90709      9.15554         0.000206     -0.000399      0.000093
      8.18157      3.96773      9.48122         0.000122      0.000087      0.000217
      6.22175      2.00454      9.20243         0.000413     -0.000162      0.000027
      2.37934      2.04617      9.14073         0.000355     -0.000125     -0.000082
      8.14715      3.96232      6.70612         0.000137     -0.000038      0.000128
      4.34123      3.97897      6.54851        -0.000087      0.000034      0.000077
      2.36894      1.95538     11.80839         0.000713     -0.000214      0.000108
      5.12670      3.35943     14.54848         0.000208      0.000418      0.000552
      2.58109      8.07140      2.93241         0.000199     -0.000015     -0.000170
      6.08211      7.78095      3.03000        -0.000012     -0.000045     -0.000033
      2.70168      7.99422     12.68637        -0.000613      0.000189      0.000063
      6.23986      8.29565     12.76519        -0.000412     -0.000168     -0.000127
      0.82814      6.30896      1.77663         0.000048      0.000232      0.000068
      2.23736      3.85306      3.05604         0.000380     -0.000124      0.000009
      5.93047      3.85257     12.89436         0.000465      0.000009     -0.000021
      4.61811      9.36419     15.00090         0.000109     -0.000375      0.000117
      2.40450      3.97991      7.91078        -0.000388      0.000037     -0.000308
      2.39367      7.91246      7.82643        -0.000332      0.000415     -0.000014
      4.35901      5.92273      5.21689         0.000629      0.000393     -0.000003
      8.20836      6.02544     10.59181        -0.000073     -0.000502      0.000086
      4.21134      5.97529     10.56907        -0.001031      0.000767     -0.000398
      4.31383      2.06785      5.12969         0.000370      0.000182     -0.000234
      6.20628      7.91526      7.87200        -0.000153      0.000503      0.000071
      6.22242      3.98789      7.96973        -0.000169      0.000124      0.000180
      8.13584      2.12734      5.20112         0.000675     -0.000005      0.000246
      4.30941      2.07777     10.56177        -0.000233      0.000170     -0.000179
      8.18017      1.93919     10.53718        -0.000975      0.000763      0.000197
      8.09858      5.87318      5.27660         0.000354      0.000739     -0.000196
      2.61553      3.87055     13.42523        -0.000134     -0.000157      0.000169
      3.87317      1.87312      0.38395         0.000351     -0.000747     -0.000179
      8.10551      6.25062     14.18039         0.000395     -0.000260     -0.000035
      4.01943      5.86258      1.06136         0.000099      0.000325      0.000037
      4.12404      6.28983     14.99129        -0.000722      0.000071     -0.000289
      6.28956      4.02499      2.45375         0.000019     -0.000001     -0.000108
      0.43850      1.75037      1.02249        -0.000414     -0.000265     -0.000022
      8.63597      9.45430     15.16783        -0.000054      0.000008      0.000315
 -----------------------------------------------------------------------------------
    total drift:                                0.012555      0.022690     -0.009718
```

Strain 6 is ε₆ = 1.5%.

```
point 1
DAV:   5    -0.122806354529E+04   -0.70402E-07   -0.40106E-06  5024   0.114E-02
   1 F= -.12280635E+04 E0= -.12280635E+04  d E =-.271042E-21
  in kB      -2.92819    -3.00737    -3.15735   -11.87656     0.38542     0.10756
  largest force 150.5 meV/Å
point 2
DAV:   5    -0.122807171254E+04    0.38252E-06   -0.20324E-06  4350   0.166E-02
   1 F= -.12280717E+04 E0= -.12280717E+04  d E =-.328729-110
  in kB      -3.21761    -3.53838    -3.12169   -10.01244     0.31771     0.06716
  largest force 12.3 meV/Å
point 3
DAV:   5    -0.122807187809E+04   -0.27067E-06   -0.25534E-06  4350   0.594E-03
   1 F= -.12280719E+04 E0= -.12280719E+04  d E =-.220942E-98
  in kB      -3.07510    -3.30931    -3.05977   -10.05691     0.41646     0.06356
  largest force 6.8 meV/Å
point 4
DAV:   5    -0.122807195142E+04   -0.21259E-06   -0.81987E-07  4350   0.772E-03
   1 F= -.12280720E+04 E0= -.12280720E+04  d E =-.122540E-98
  in kB      -3.13953    -3.45493    -3.09742   -10.02744     0.40891     0.08286
  largest force 2.9 meV/Å
point 5
DAV:   5    -0.122807195175E+04    0.24360E-07   -0.83234E-08  4350   0.406E-03
   1 F= -.12280720E+04 E0= -.12280720E+04  d E =-.198428E-98
  in kB      -3.17189    -3.48749    -3.13013   -10.02750     0.40878     0.08292
  largest force 2.1 meV/Å
```

The last point's cell, positions and forces are:

```
  volume of cell :      967.44
      direct lattice vectors                 reciprocal lattice vectors
     7.727031300  0.057799500 -0.001267700     0.129420979 -0.001153450 -0.021071052
     0.069064800  7.794378900 -0.002467300    -0.000962301  0.128301122 -0.015767056
     2.633012400  1.993764600 16.063143900     0.000010066  0.000019616  0.062250229

 POSITION                                       TOTAL-FORCE (eV/Angst)
 -----------------------------------------------------------------------------------
      6.08200      7.94226     14.66249        -0.000032      0.000109      0.000028
      4.37061      4.14386     11.83800         0.000448      0.000329     -0.000005
      2.40171      7.78127      1.02063        -0.000448     -0.000204      0.000291
      2.26332      1.99777      3.72556         0.001561     -0.000360      0.000276
      7.13345      7.48474      1.45474         0.000203     -0.000509      0.000454
      4.37268      7.86149      3.82661        -0.000321      0.000630     -0.000677
      1.51554      6.75037      3.67553        -0.000451     -0.000196      0.000495
      4.71157      7.88471     11.84147        -0.000116      0.000343      0.000223
      2.48261      2.08747      6.47359         0.000083     -0.000051      0.000272
      2.51083      5.94326      6.48189         0.000095     -0.000189     -0.000081
      2.48542      5.95628      9.20785         0.000257      0.000004      0.000149
      4.37185      7.94552      9.18350         0.000241      0.000069      0.000003
      2.47252      6.22936     11.96590         0.000780     -0.000247      0.000323
      4.38374      4.01257      9.23822         0.000123     -0.000226      0.000075
      4.44516      7.95723      6.50864         0.000141     -0.000220     -0.000055
      8.25941      7.98679      6.46783         0.000045     -0.000397      0.000236
      6.31640      6.03178      9.46347         0.000247     -0.000204      0.000310
      3.11014      8.52444     14.58410         0.000061     -0.001030      0.000090
      7.32124      5.16763     12.38340        -0.000249      0.000293     -0.000622
      8.06543      7.91814     11.97217         0.000029      0.000666      0.000658
      6.45248      1.81193      3.91458         0.000227     -0.000129      0.000356
      6.35953      6.09063      4.06246         0.000314     -0.000447     -0.000104
      4.09913      4.13141      3.93161         0.000157     -0.000406      0.000000
      8.33863      4.09186      4.09027         0.000082     -0.000443      0.000563
      1.95353      4.75729      1.40335         0.000107      0.000430     -0.000164
      6.40533      2.29841     11.89137        -0.000918     -0.000336      0.000285
      6.28935      5.97469      6.73898        -0.000027     -0.000130      0.000006
      6.26828      2.13410      6.58638         0.000087     -0.000049      0.000189
      8.31913      7.97042      9.21351         0.000085      0.000183      0.000168
      8.26888      4.02737      9.53359        -0.000090      0.000043      0.000085
      6.29038      2.05151      9.25385         0.000049     -0.000096      0.000146
      2.45211      2.06304      9.16035         0.000007      0.000051      0.000232
      8.23567      4.02174      6.76426        -0.000044     -0.000246      0.000231
      4.42802      4.01206      6.58381         0.000001     -0.000184     -0.000137
      2.42822      1.98077     11.83328         0.000087     -0.000662      0.000031
      5.24552      3.40851     14.60231         0.000609     -0.000215      0.000121
      2.69731      8.08839      2.94883        -0.000964      0.000134      0.000112
      6.18727      7.82763      3.08034        -0.000186     -0.000041     -0.000476
      2.85149      8.02473     12.71493        -0.000011     -0.000019     -0.000340
      6.35436      8.33737     12.80752         0.000360     -0.001034     -0.000702
      0.92250      6.32286      1.79451        -0.000220      0.001657      0.000704
      2.32818      3.86736      3.07201        -0.000110      0.000568     -0.000528
      6.02864      3.90363     12.93683         0.000456     -0.000181     -0.000215
      4.80107      9.40897     15.04609        -0.000796     -0.000920     -0.000100
      2.48821      3.99575      7.92944         0.000239      0.000695     -0.000502
      2.50993      7.93148      7.84392         0.000076      0.001044     -0.000651
      4.46495      5.95553      5.25485        -0.000387      0.000220     -0.002007
      8.31221      6.08510     10.64950        -0.000160      0.001492      0.000324
      4.30830      6.00628     10.59711         0.000568      0.000528      0.000133
      4.38958      2.10007      5.16152        -0.001165     -0.000658     -0.000186
      6.32390      7.96333      7.91951        -0.000525      0.000860     -0.001003
      6.30993      4.03312      8.01700        -0.000645      0.001034     -0.000567
      8.21237      2.18676      5.25984         0.000091     -0.000811      0.001434
      4.37822      2.11212     10.59471        -0.000340      0.001209     -0.000114
      8.24805      2.00015     10.60085        -0.000002      0.001232      0.000125
      8.20131      5.93430      5.33888         0.000092      0.000809      0.000006
      2.71517      3.88661     13.46111        -0.000660     -0.000733      0.000446
      3.88949      1.90909      0.39732         0.000027     -0.000643      0.001137
      8.24686      6.32459     14.21469         0.000600     -0.000369     -0.000014
      4.08798      5.86337      1.05688         0.000768      0.000238      0.000471
      4.25267      6.32465     15.02792        -0.000886      0.000166     -0.000641
      6.36784      4.08578      2.50541         0.001492     -0.000872     -0.000632
      0.47015      1.75185      1.02051         0.000001     -0.000552     -0.000867
      8.81940      9.51873     15.26421        -0.001142     -0.001030      0.000201
 -----------------------------------------------------------------------------------
    total drift:                                0.006628      0.013667     -0.006274
```

Strain 6 reversed is ε₆ = −1.5%.

```
point 1
DAV:   5    -0.122806343886E+04    0.54528E-06   -0.25929E-06  4080   0.202E-02
   1 F= -.12280634E+04 E0= -.12280634E+04  d E =-.281347E-18
  in kB      -2.55836    -2.37223    -2.38650    11.85192    -0.42122    -0.08789
  largest force 158.7 meV/Å
point 2
DAV:   5    -0.122807191222E+04   -0.12405E-06   -0.23528E-06  4350   0.625E-03
   1 F= -.12280719E+04 E0= -.12280719E+04  d E =-.210049E-86
  in kB      -2.54373    -2.28547    -2.71709     9.94104    -0.34517     0.00415
  largest force 11.4 meV/Å
point 3
DAV:   5    -0.122807192031E+04   -0.19933E-06   -0.18567E-06  4350   0.521E-03
   1 F= -.12280719E+04 E0= -.12280719E+04  d E =-.846967E-86
  in kB      -2.41973    -2.10922    -2.45803     9.98896    -0.46813    -0.03201
  largest force 13.4 meV/Å
point 4
DAV:   5    -0.122807200022E+04   -0.13679E-06   -0.14788E-06  4350   0.413E-03
   1 F= -.12280720E+04 E0= -.12280720E+04  d E =-.645326E-85
  in kB      -2.55470    -2.19778    -2.53952     9.97357    -0.39619    -0.06021
  largest force 6.3 meV/Å
point 5
DAV:   5    -0.122807206378E+04   -0.15166E-06   -0.14794E-06  4350   0.585E-03
   1 F= -.12280721E+04 E0= -.12280721E+04  d E =-.451837E-84
  in kB      -2.60565    -2.29325    -2.66538     9.94010    -0.41195    -0.00494
  largest force 6.2 meV/Å
point 6
DAV:  14    -0.122807206775E+04   -0.23108E-07   -0.33566E-07  4350   0.316E-03
   1 F= -.12280721E+04 E0= -.12280721E+04  d E =-.255355E-84
  in kB      -2.39373    -2.03824    -2.42613     9.95154    -0.41349    -0.03321
  largest force 2.2 meV/Å
point 7
DAV:  14    -0.122807206915E+04   -0.26688E-07   -0.89582E-08  4350   0.166E-03
   1 F= -.12280721E+04 E0= -.12280721E+04  d E =-.293184E-84
  in kB      -2.59519    -2.23894    -2.62774     9.95197    -0.41315    -0.03268
  largest force 2.4 meV/Å
point 8
DAV:  14    -0.122807206928E+04   -0.37544E-08   -0.58992E-09  4350   0.428E-04
   1 F= -.12280721E+04 E0= -.12280721E+04  d E =-.331735E-84
  in kB      -2.53324    -2.17741    -2.56563     9.95177    -0.41347    -0.03278
  largest force 2.3 meV/Å
```

The last point's cell, positions and forces are:

```
  volume of cell :      967.44
      direct lattice vectors                 reciprocal lattice vectors
     7.727033500 -0.058105900 -0.001267700     0.129418239  0.000787843 -0.021071051
    -0.047849600  7.794219700 -0.002467300     0.000962215  0.128301123 -0.015767056
     2.603400400  1.954491600 16.063143900     0.000010361  0.000019769  0.062250229

 POSITION                                       TOTAL-FORCE (eV/Angst)
 -----------------------------------------------------------------------------------
      5.95626      7.88721     14.66835         0.000087      0.000258      0.000006
      4.31290      4.09218     11.83542         0.000030     -0.000249      0.000088
      2.30565      7.73657      1.02009         0.000161     -0.000044      0.000175
      2.20787      1.95063      3.70736         0.000032     -0.000441     -0.000519
      7.04425      7.35429      1.47383        -0.001079      0.000579     -0.000032
      4.25673      7.78967      3.82568         0.000021      0.000184      0.000115
      1.43321      6.69341      3.67269        -0.000797      0.000183      0.000171
      4.58584      7.82055     11.84463        -0.000053     -0.000072     -0.000033
      2.45394      2.04492      6.46917         0.000042      0.000080      0.000039
      2.42432      5.89833      6.47885         0.000090     -0.000135      0.000069
      2.39628      5.92283      9.20155         0.000147     -0.000003      0.000063
      4.25117      7.89001      9.18549         0.000071     -0.000083      0.000057
      2.35974      6.17849     11.96533         0.000314     -0.000076     -0.000028
      4.32518      3.95035      9.23439         0.000078     -0.000136      0.000029
      4.32315      7.88844      6.50944         0.000139     -0.000151      0.000177
      8.13612      7.86416      6.45952         0.000195     -0.000119     -0.000011
      6.21819      5.94360      9.46629         0.000105      0.000042      0.000036
      2.96290      8.45281     14.59108        -0.000212     -0.000567      0.000054
      7.23673      5.08028     12.38491         0.000699     -0.000539     -0.000179
      7.93556      7.81291     11.96627        -0.000127      0.000086      0.000028
      6.42261      1.72410      3.90493         0.000258     -0.000323     -0.000096
      6.27075      6.00325      4.06863         0.000013     -0.000210     -0.000199
      4.04187      4.05947      3.92709        -0.000081      0.000114      0.000029
      8.28180      3.96181      4.09321         0.000261      0.000369      0.000706
      1.86196      4.72167      1.40669         0.000824     -0.000257      0.000202
      6.38171      2.22065     11.89149        -0.000139      0.000191      0.000101
      6.20064      5.88321      6.74515         0.000100     -0.000073      0.000039
      6.23017      2.04294      6.57888         0.000140      0.000062      0.000160
      8.19786      7.84715      9.20503         0.000024     -0.000031      0.000032
      8.21318      3.90543      9.53997         0.000007     -0.000014      0.000107
      6.26670      1.96083      9.24834         0.000039     -0.000105      0.000033
      2.42154      2.02770      9.15864         0.000029      0.000004      0.000041
      8.17813      3.89787      6.77037         0.000055      0.000147      0.000038
      4.37185      3.94116      6.57904         0.000048      0.000102      0.000101
      2.41880      1.92658     11.82739        -0.000055     -0.000123     -0.000110
      5.18062      3.34790     14.61387        -0.000869      0.000187     -0.000317
      2.58834      8.04958      2.94646         0.000430     -0.000351     -0.000164
      6.07529      7.73142      3.08003         0.000390     -0.000427      0.000275
      2.72812      7.97716     12.71590        -0.000116      0.000530      0.000031
      6.23398      8.25687     12.81106        -0.000069      0.000286      0.000123
      0.82287      6.28626      1.79488         0.000225     -0.000179      0.000090
      2.26629      3.83404      3.07364        -0.000126      0.000081     -0.000326
      5.95534      3.81222     12.93979        -0.000461      0.000707      0.000140
      4.65171      9.33710     15.05024        -0.000091     -0.000226      0.000005
      2.42957      3.95875      7.92874         0.000060      0.000409     -0.000122
      2.39159      7.89574      7.84099        -0.000004      0.000221     -0.000170
      4.37568      5.88462      5.25329        -0.000210      0.000798     -0.000662
      8.21566      5.96647     10.64545        -0.000242      0.000099      0.000264
      4.21378      5.94865     10.59537         0.000108     -0.000304      0.000046
      4.36131      2.03224      5.16206        -0.000183      0.000375      0.000122
      6.20417      7.86981      7.91750        -0.000189      0.000218     -0.000298
      6.24905      3.93981      8.01668        -0.000248      0.000540     -0.000142
      8.17668      2.06395      5.25862        -0.000331      0.000421      0.000327
      4.35157      2.04921     10.59391        -0.000466      0.000071      0.000037
      8.22392      1.87754     10.59748        -0.000313     -0.000038     -0.000065
      8.11337      5.80711      5.34093        -0.000195      0.001200     -0.000415
      2.63246      3.85820     13.44171        -0.000161     -0.000148     -0.000137
      3.90041      1.84713      0.38520         0.001438     -0.001118      0.000518
      8.14270      6.21845     14.21914        -0.000396     -0.000478     -0.000019
      3.99399      5.81396      1.06360         0.000035     -0.000279      0.000244
      4.15056      6.25570     15.02416        -0.000474     -0.000701      0.001081
      6.30511      3.99137      2.49185         0.000875     -0.000544      0.000152
      0.49212      1.74437      1.06598         0.000517      0.001088     -0.001988
      8.69847      9.38804     15.28206        -0.000398     -0.001088     -0.000120
 -----------------------------------------------------------------------------------
    total drift:                               -0.008323     -0.001765     -0.012155
```

### From the stresses to their changes

With a finite basis, VASP's normal stresses carry an offset, which its energies don't, and which falls as one over the volume. It can be read from any strain that changes the volume, provided that both its cells settled and stayed in the same state. Between the two signs, Simpson's rule gives the work per volume as (σ₊ + 4σ₀ + σ₋)·ε/3, and the excess of that over the rise in energy per volume, divided by the change in relative volume, is the offset.

| strain | work (MPa) | rise in energy (MPa) | change in relative volume | offset (GPa) |
| --- | --- | --- | --- | --- |
| 1 | 6.02 | 0.25 | 0.020 | 0.289 |
| 2 | 5.56 | -0.03 | 0.020 | 0.279 |
| 3 | 5.81 | 0.17 | 0.020 | 0.282 |

Their median, 0.282 GPa, times the unstrained volume over the cell's own, is taken off every normal stress from here on. The values span 0.009 GPa. That leaves the unstrained cell with a stress of 0.012 0.008 0.014 0.001 -0.002 0.000 GPa.

Strain 1. Less the offset, the relaxed stress is 1.504 0.981 0.434 -0.027 -0.110 0.024 GPa, and the opposite strain's -1.436 -0.992 -0.367 0.039 0.139 -0.018. Half their difference is 1.470 0.987 0.400 -0.033 -0.124 0.021 GPa. From the first points, with the atoms clamped, it is 2.179 1.174 0.850 -0.015 -0.025 0.014 GPa. The atoms relaxed away from where the strain put them. Taking half the difference between the two signs, the root mean square and the largest shift of each element are, in mÅ: O 32.2 and 118.4; Zn 21.8 and 44.6; Ce 12.9 and 28.3; Tl 25.5 and 38.8.

Strain 2. Less the offset, the relaxed stress is 0.970 1.597 0.559 -0.047 -0.030 0.041 GPa, and the opposite strain's -1.039 -1.652 -0.579 0.060 0.021 -0.046. Half their difference is 1.004 1.625 0.569 -0.054 -0.025 0.043 GPa. From the first points, with the atoms clamped, it is 1.175 2.173 0.841 -0.016 -0.044 0.023 GPa. The atoms relaxed away from where the strain put them. Taking half the difference between the two signs, the root mean square and the largest shift of each element are, in mÅ: O 22.0 and 66.1; Zn 14.6 and 21.6; Ce 8.1 and 15.3; Tl 23.3 and 38.2.

Strain 3. Less the offset, the relaxed stress is 0.437 0.566 1.187 -0.019 -0.082 0.021 GPa, and the opposite strain's -0.391 -0.582 -1.192 0.036 0.089 -0.017. Half their difference is 0.414 0.574 1.189 -0.028 -0.086 0.019 GPa. From the first points, with the atoms clamped, it is 0.871 0.860 2.421 -0.023 -0.038 0.028 GPa. The atoms relaxed away from where the strain put them. Taking half the difference between the two signs, the root mean square and the largest shift of each element are, in mÅ: O 25.2 and 57.4; Zn 24.2 and 38.8; Ce 14.9 and 22.0; Tl 37.9 and 62.0.

Strain 4. Less the offset, the relaxed stress is -0.045 -0.071 -0.036 0.437 0.045 -0.042 GPa, and the opposite strain's 0.042 0.088 0.038 -0.417 -0.044 0.034. Half their difference is -0.044 -0.079 -0.037 0.427 0.045 -0.038 GPa. From the first points, with the atoms clamped, it is -0.039 -0.040 -0.050 0.708 0.031 -0.040 GPa. The atoms relaxed away from where the strain put them. Taking half the difference between the two signs, the root mean square and the largest shift of each element are, in mÅ: O 20.0 and 53.1; Zn 27.7 and 34.3; Ce 15.6 and 23.0; Tl 23.3 and 30.3.

Strain 5. Less the offset, the relaxed stress is -0.173 -0.025 -0.131 0.042 0.324 -0.006 GPa, and the opposite strain's 0.213 0.052 0.159 -0.040 -0.329 0.003. Half their difference is -0.193 -0.039 -0.145 0.041 0.326 -0.005 GPa. From the first points, with the atoms clamped, it is -0.024 -0.052 -0.044 0.031 0.721 -0.010 GPa. The atoms relaxed away from where the strain put them. Taking half the difference between the two signs, the root mean square and the largest shift of each element are, in mÅ: O 24.7 and 46.3; Zn 32.5 and 42.5; Ce 19.7 and 30.8; Tl 37.6 and 43.5.

Strain 6. Less the offset, the relaxed stress is 0.036 0.067 0.031 -0.041 -0.008 1.003 GPa, and the opposite strain's -0.028 -0.064 -0.025 0.041 0.003 -0.995. Half their difference is 0.032 0.066 0.028 -0.041 -0.006 0.999 GPa. From the first points, with the atoms clamped, it is 0.018 0.032 0.039 -0.040 -0.010 1.186 GPa. The atoms relaxed away from where the strain put them. Taking half the difference between the two signs, the root mean square and the largest shift of each element are, in mÅ: O 9.4 and 19.8; Zn 6.6 and 12.0; Ce 2.6 and 4.5; Tl 16.6 and 33.1.

### Checks

The energies give a second estimate of each strain's stiffness, ε·Cε/|ε|², which owes nothing to the stresses. It can be much noisier, since the number of plane waves changes in steps with the cell, and so is only a check against gross errors. The sag is the work done on a cell, by the trapezoid rule, less its rise in energy, as a mean over the two signs. It is near zero if the response is linear, and large if the atoms or electrons fell into another state.

| strain | stiffness from the stresses (GPa) | from the energies (GPa) | mean sag (meV/atom) | largest shift of an atom (mÅ) | largest stress that the fit misses (GPa) |
| --- | --- | --- | --- | --- | --- |
| 1 | 147.0 | 149.2 | -0.011 | 155.9 | 0.009 |
| 2 | 162.5 | 164.1 | -0.008 | 88.0 | 0.009 |
| 3 | 118.9 | 119.4 | -0.002 | 78.2 | 0.007 |
| 4 | 28.5 | 28.9 | -0.005 | 55.5 | 0.002 |
| 5 | 21.8 | 22.2 | -0.005 | 47.0 | 0.005 |
| 6 | 66.6 | 66.9 | -0.004 | 33.3 | 0.002 |

To test the k-mesh, strain 1's relaxed cells were calculated again on a 4×4×2 mesh, without relaxing further. Less the offset, the stress came out, in GPa, as:

```
strain 1          1.5063 0.9850 0.4364 -0.0270 -0.1093 0.0240
strain 1 reversed -1.4355 -0.9906 -0.3662 0.0385 0.1397 -0.0180
```

Divided by the strain's smallest component, 1%, the change in half their difference moves a constant by at most 0.13 GPa.

To test the strain's size, strain 6 was repeated at half of it.

For ε₆ = 0.75%, the points were:

```
point 1
DAV:   5    -0.122810369017E+04   -0.33018E-06   -0.29285E-06  4512   0.923E-03
   1 F= -.12281037E+04 E0= -.12281037E+04  d E =-.394521E-21
  in kB      -2.85104    -2.87577    -2.97991    -5.93120     0.18907     0.06341
  largest force 76.1 meV/Å
point 2
DAV:   5    -0.122810572517E+04   -0.24332E-06   -0.19887E-06  4350   0.672E-03
   1 F= -.12281057E+04 E0= -.12281057E+04  d E =-.139508-110
  in kB      -2.96841    -3.10343    -2.86734    -4.99569     0.15221     0.03989
  largest force 5.6 meV/Å
point 3
DAV:   5    -0.122810576396E+04   -0.11921E-06   -0.11581E-06  4350   0.507E-03
   1 F= -.12281058E+04 E0= -.12281058E+04  d E =-.536484-107
  in kB      -3.06663    -3.16847    -3.08851    -5.02247     0.19690     0.03336
  largest force 5.1 meV/Å
point 4
DAV:   5    -0.122810578610E+04   -0.19763E-06   -0.20064E-06  4350   0.736E-03
   1 F= -.12281058E+04 E0= -.12281058E+04  d E =-.571274-106
  in kB      -2.99942    -3.13799    -2.99137    -5.00277     0.17687     0.06381
  largest force 5.6 meV/Å
point 5
DAV:   5    -0.122810575489E+04   -0.13336E-06   -0.24208E-06  4350   0.749E-03
   1 F= -.12281058E+04 E0= -.12281058E+04  d E =-.815691-105
  in kB      -3.12195    -3.22698    -3.07843    -4.98125     0.20480     0.02014
  largest force 4.7 meV/Å
point 6
DAV:  14    -0.122810578478E+04   -0.19121E-07   -0.30326E-07  4350   0.492E-03
   1 F= -.12281058E+04 E0= -.12281058E+04  d E =-.237809-102
  in kB      -2.74337    -2.88392    -2.73377    -4.99391     0.20429     0.03182
  largest force 2.5 meV/Å
point 7
DAV:  14    -0.122810578453E+04    0.49085E-06   -0.69716E-08  4350   0.771E-03
   1 F= -.12281058E+04 E0= -.12281058E+04  d E =-.149992-100
  in kB      -3.08103    -3.22047    -3.07268    -4.99402     0.20547     0.03201
  largest force 2.4 meV/Å
point 8
DAV:  14    -0.122810578448E+04   -0.11132E-08   -0.39273E-09  4350   0.328E-04
   1 F= -.12281058E+04 E0= -.12281058E+04  d E =-.182452E-97
  in kB      -3.07894    -3.21786    -3.07082    -4.99418     0.20544     0.03208
  largest force 2.3 meV/Å
```

For ε₆ = −0.75%, the points were:

```
point 1
DAV:   5    -0.122810365600E+04   -0.20092E-06   -0.20735E-06  6696   0.723E-03
   1 F= -.12281037E+04 E0= -.12281037E+04  d E =-.291960E-40
  in kB      -2.90581    -2.79469    -2.83031     5.93100    -0.21344    -0.03333
  largest force 78.2 meV/Å
point 2
DAV:   5    -0.122810577731E+04    0.22798E-06   -0.15913E-06  4350   0.546E-03
   1 F= -.12281058E+04 E0= -.12281058E+04  d E =-.807807-103
  in kB      -2.71928    -2.57522    -2.81717     4.98602    -0.18478     0.01575
  largest force 4.4 meV/Å
point 3
DAV:   5    -0.122810580713E+04   -0.11819E-06   -0.12213E-06  4350   0.510E-03
   1 F= -.12281058E+04 E0= -.12281058E+04  d E =-.862090-100
  in kB      -2.72831    -2.53441    -2.77502     5.00822    -0.22422    -0.01002
  largest force 3.0 meV/Å
point 4
DAV:   5    -0.122810580995E+04   -0.73749E-07   -0.10728E-06  4350   0.749E-03
   1 F= -.12281058E+04 E0= -.12281058E+04  d E =-.968103E-97
  in kB      -2.76831    -2.61131    -2.81416     4.99934    -0.19129     0.00108
  largest force 2.5 meV/Å
point 5
DAV:   5    -0.122810581075E+04   -0.31185E-07   -0.32689E-07  4350   0.187E-03
   1 F= -.12281058E+04 E0= -.12281058E+04  d E =-.117546E-95
  in kB      -2.78443    -2.62731    -2.82946     4.99984    -0.19093     0.00119
  largest force 2.0 meV/Å
```

Less the offset, the relaxed stress is 0.026 0.040 0.025 -0.021 -0.003 0.499 GPa, and the opposite strain's -0.003 -0.019 0.001 0.019 0.000 -0.500. Half their difference is 0.015 0.030 0.012 -0.020 -0.002 0.500 GPa. Doubled, that is 0.029 0.059 0.024 -0.040 -0.003 0.999 GPa, against the whole strain's 0.032 0.066 0.028 -0.041 -0.006 0.999. The difference has a part of 0.0043 GPa that is common to the three normal stresses, and at most 0.0027 GPa besides. The first is read as noise in the pressure, which any strain would have, and over a normal strain of 1% it is 0.43 GPa in a constant. The second holds noise as well as any curvature, and over the whole strain's smallest component, 1.5%, it is 0.18 GPa.

### The tensor

A least-squares fit of a tensor with the crystal's symmetry to all these stresses has 15 to spare. It leaves at most 0.90 GPa unexplained in a constant, and a standard deviation of 0.49 GPa. With the atoms relaxed it is, in GPa:

```
   147.0     99.5     40.7     -3.0    -12.7      2.1
    99.5    162.5     57.2     -5.3     -2.6      4.4
    40.7     57.2    118.9     -2.6     -9.3      1.9
    -3.0     -5.3     -2.6     28.5      2.9     -2.6
   -12.7     -2.6     -9.3      2.9     21.8     -0.4
     2.1      4.4      1.9     -2.6     -0.4     66.6
```

With the atoms clamped it is:

```
   217.9    117.4     86.0     -2.2     -1.9      1.3
   117.4    217.3     85.1     -2.3     -3.8      2.2
    86.0     85.1    242.1     -3.0     -3.2      2.6
    -2.2     -2.3     -3.0     47.2      2.1     -2.7
    -1.9     -3.8     -3.2      2.1     48.1     -0.7
     1.3      2.2      2.6     -2.7     -0.7     79.1
```

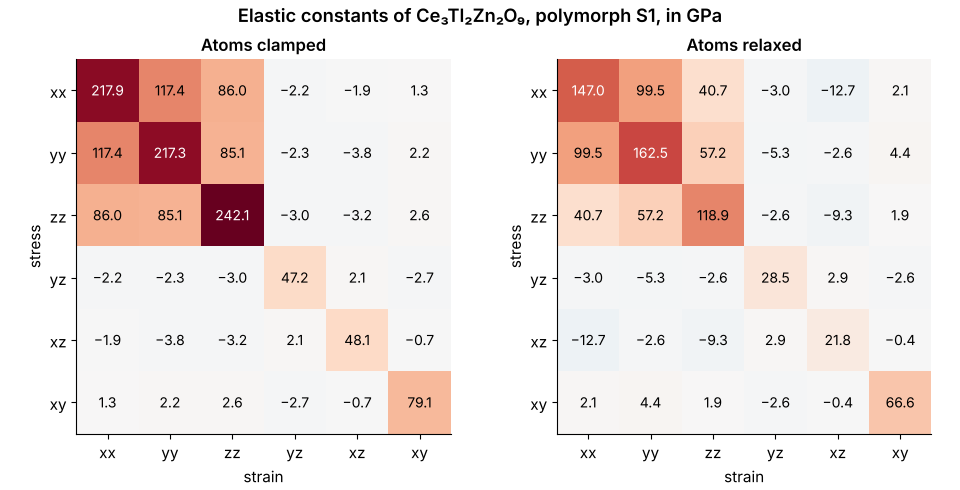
The elastic constants of polymorph S1 in GPa, with the atoms carried along by the strain (left) and after they relax (right). The atoms' own relaxation lowers the six diagonal constants by 16 to 55%.

The error bar of a constant is taken as the root of the summed squares of the fit's scatter, the change with the mesh and the change with the size of the strain, which is √(0.49² + 0.13² + 0.18²) = 0.54 GPa. A constant with an index of 1, 2 or 3 also has the noise in the pressure, which makes √(0.54² + 0.43²) = 0.69 GPa. It covers those alone, as far as the runs here test them. It leaves out the cutoff, the Fourier grids, the limit on forces, the stress left in the unstrained cell, the functional's error and the effect of temperature.

A crystal is mechanically stable if every strain costs energy, which needs all six eigenvalues to be positive in Kelvin's form, where each shear's row and column is multiplied by √2. They are 32.9, 56.9, 61.0, 91.7, 133.2 and 286.2 GPa. It is mechanically stable, since the tensor's least eigenvalue is 32.9 GPa, for a strain in the proportions ε₁ = 0.31, ε₂ = −0.29, ε₃ = 0.15, ε₄ = −0.26, ε₅ = 1. This tests uniform strains only. The atoms relax within each strained cell's own size and symmetry, so an unstable vibration need not show.

A strain moves atoms by up to 0.16 Å, so the softer constants may depend on the strain's size.

### A polycrystal's moduli

The compliance is the tensor's inverse. In 1/TPa it is:

```
   12.48    -7.51    -0.18    -0.73     6.45     0.10
   -7.51    11.98    -3.52     1.56    -4.70    -0.41
   -0.18    -3.52    10.47    -0.14     3.98    -0.04
   -0.73     1.56    -0.14    35.97    -5.00     1.32
    6.45    -4.70     3.98    -5.00    51.56     0.06
    0.10    -0.41    -0.04     1.32     0.06    15.09
```

Voigt's bound gives every grain the same strain. With A = C₁₁ + C₂₂ + C₃₃ = 428.4, B = C₁₂ + C₁₃ + C₂₃ = 197.4 and D = C₄₄ + C₅₅ + C₆₆ = 116.8 GPa, the bulk modulus is (A + 2B)/9 = 91.5 GPa and the shear modulus (A − B + 3D)/15 = 38.8 GPa. Reuss's bound gives every grain the same stress. The same sums of the compliance are A′ = 34.93, B′ = -11.20 and D′ = 102.62 per TPa, so the bulk modulus is 1/(A′ + 2B′) = 79.8 GPa and the shear modulus 15/(4A′ − 4B′ + 3D′) = 30.5 GPa.

Hill's means of the two bounds are K = 85.6 GPa and G = 34.6 GPa. Young's modulus is then 9KG/(3K + G) = 91.5 GPa, and Poisson's ratio (3K − 2G)/(6K + 2G) = 0.322. The universal index of anisotropy comes from the ratios of the bounds, as 5 × 38.757/30.462 + 91.465/79.822 − 6 = 1.51, where an isotropic solid has 0.

Pugh's ratio K/G is 2.47. The larger it is, the more easily the crystal shears for its resistance to compression.

### How it depends on direction

Written with four indices, C_ijkl is the entry of Voigt's matrix, and S_ijkl is that of the compliance above, halved for each of its two pairs of indices that is a shear. Along a unit vector n, Young's modulus is 1/(S_ijkl n_i n_j n_k n_l), and the linear compressibility, by which a pressure shortens that direction, is S_ijkk n_i n_j. The shear modulus and Poisson's ratio also depend on a second direction at right angles, so the table has their ranges. The squares of the three sound speeds are the eigenvalues of C_ijkl n_j n_l over the density. The directions are those of the conventional cell.

| direction | Young's modulus (GPa) | linear compressibility (1/TPa) | shear modulus (GPa) | Poisson's ratio | sound speeds (km/s) |
| --- | --- | --- | --- | --- | --- |
| [1 0 0] | 80.1 | 4.80 | 19.4 to 66.3 | 0.01 to 0.60 | 1.64, 2.96, 4.42 |
| [0 1 0] | 83.5 | 0.95 | 27.7 to 66.6 | 0.20 to 0.72 | 1.93, 2.96, 4.64 |
| [0 0 1] | 81.1 | 7.61 | 18.5 to 30.5 | 0.04 to 0.34 | 1.59, 2.02, 3.85 |
| [1 1 0] | 167.3 | 2.69 | 22.0 to 30.4 | 0.23 to 0.32 | 1.79, 2.01, 5.15 |
| [1 −1 0] | 159.1 | 3.03 | 18.3 to 29.8 | 0.21 to 0.30 | 1.61, 1.99, 4.97 |
| [1 0 1] | 48.8 | 8.76 | 26.5 to 39.3 | 0.26 to 0.31 | 2.04, 2.41, 3.47 |
| [1 0 −1] | 91.3 | 4.97 | 25.0 to 30.8 | 0.19 to 0.36 | 2.05, 2.10, 4.02 |
| [0 1 1] | 79.2 | 6.15 | 19.0 to 40.3 | 0.13 to 0.38 | 1.82, 2.43, 3.85 |
| [0 1 −1] | 76.2 | 6.68 | 21.0 to 32.7 | 0.04 to 0.45 | 1.79, 2.20, 3.93 |
| [1 1 1] | 64.5 | 7.34 | 18.6 to 50.3 | 0.10 to 0.42 | 1.57, 2.59, 3.88 |
| [1 1 −1] | 95.2 | 4.28 | 24.3 to 36.1 | 0.18 to 0.41 | 1.86, 2.41, 4.19 |
| [1 −1 1] | 49.4 | 8.03 | 25.7 to 44.8 | 0.15 to 0.45 | 1.85, 2.55, 3.63 |
| [1 −1 −1] | 76.1 | 4.27 | 29.6 to 34.7 | 0.13 to 0.55 | 2.05, 2.44, 3.99 |

Over all directions, given as Cartesian unit vectors, Young's modulus runs from 41.7 GPa along (0.74, -0.05, 0.67) to 169.7 GPa along (0.70, 0.71, -0.06), and the linear compressibility runs from 0.89 per TPa along (0.13, 0.98, -0.12) to 8.82 per TPa along (0.58, 0.02, 0.82). The shear modulus runs from 17.8 to 66.7 GPa, and Poisson's ratio from 0.01 to 0.73.

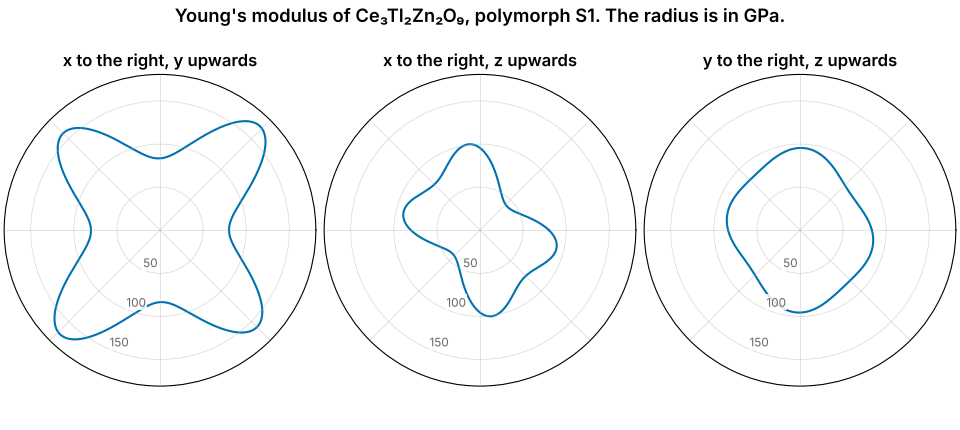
Young's modulus of polymorph S1 along each direction in the three Cartesian planes. An isotropic solid would give three equal circles. Over all directions, in these planes or not, it runs from 41.7 to 169.7 GPa.

### Sound and the Debye temperature

With the standard atomic masses, the cell's 4415.44 u in 967.50 Å³ make a density ρ of 7.578 g/cm³. In a polycrystal the longitudinal speed is √((K + 4G/3)/ρ) = 4.170 km/s and the transverse √(G/ρ) = 2.137 km/s. With these as v_l and v_t, Debye's mean speed is v = [(2/v_t³ + 1/v_l³)/3]^(−1/3) = 2.394 km/s. Averaging the single crystal's own 1/v³ over directions gives 2.333 km/s instead. With 64 atoms in the cell, Debye's wave number is k_D = (6π² N/V)^(1/3) = 1.5764 per Å, and the Debye temperature is ħ k_D v/k_B = 288 K. It governs the lattice's heat capacity at low temperatures, and ignores the optical branches.

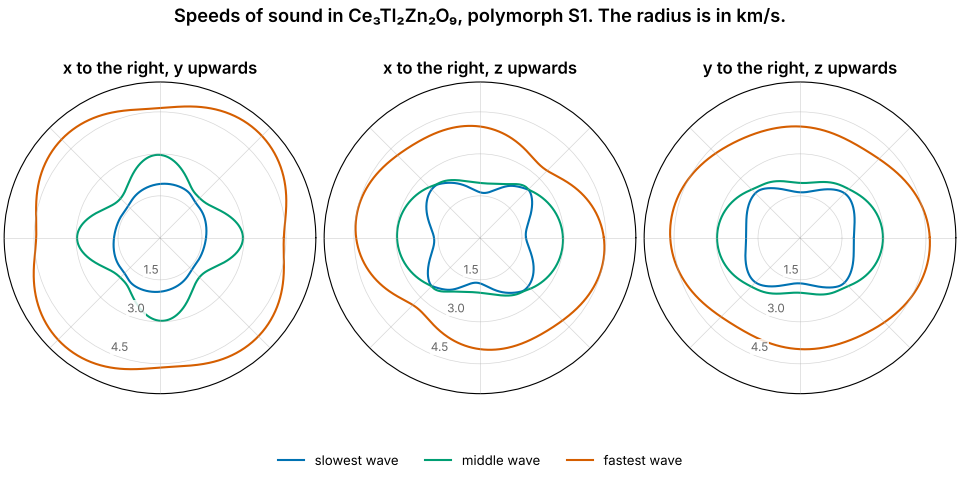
The phase speeds of the three sound waves of polymorph S1 along each direction in the three Cartesian planes. In these planes the slowest falls to 1.58 km/s, and the fastest reaches 5.15 km/s.

For error bars, the working above was repeated on 1,000 tensors. In each, every independent constant was shifted by a Gaussian draw with a standard deviation of 0.54 GPa. The noise in the pressure, 0.43 GPa, was drawn once for all the constants whose indices are both at most 3, and separately for each that has one such index. Half the range that holds the middle 68% of the results gives K = 85.6 ± 0.5 GPa, G = 34.6 ± 0.3 GPa, a Young's modulus of 91.5 ± 0.6 GPa, a Poisson's ratio of 0.322 ± 0.002, a longitudinal speed of 4.17 ± 0.01 km/s, a transverse speed of 2.14 ± 0.01 km/s and a Debye temperature of 288 ± 1 K. These leave out the uncertainty of Hill's mean itself, which the bounds put within ±5.8 GPa for K and ±4.1 GPa for G.

### Films

A film that is held to a substrate has an equal strain e in its plane and no stress on its faces. Its energy per volume is M e², where M is the plane's biaxial modulus, and its strain along the normal is proportional to e. The tensor gives these for the low-index planes:

| plane | biaxial modulus (GPa) | normal strain over e | energy at a misfit of 2% (meV/atom) |
| --- | --- | --- | --- |
| (1 0 0) | 127.0 | -0.93 | 4.8 |
| (0 1 0) | 98.1 | -0.96 | 3.7 |
| (0 0 1) | 212.1 | -0.79 | 8.0 |
| (1 1 0) | 155.1 | -0.60 | 5.9 |
| (1 0 1) | 116.2 | -1.30 | 4.4 |
| (1 0 −1) | 113.0 | -1.07 | 4.3 |
| (1 −1 0) | 175.8 | -0.57 | 6.6 |
| (0 1 1) | 101.0 | -1.04 | 3.8 |
| (0 1 −1) | 103.8 | -1.00 | 3.9 |
| (1 1 1) | 170.5 | -0.57 | 6.4 |
| (1 1 −1) | 139.4 | -0.78 | 5.3 |
| (1 −1 1) | 166.7 | -0.78 | 6.3 |
| (1 −1 −1) | 155.3 | -0.79 | 5.9 |

### How far to trust it

These are the constants of a perfect crystal at 0 K without vibrations. Warming usually softens a crystal, and pores soften a polycrystal much more. No error bar here covers the functional's own error. The cell has no centre of inversion, so a strain may polarise it. These constants are at zero electric field, and the sound speeds leave out the stiffening that such a polarisation would bring.

## Ideal strength of Ce3Tl2Zn2O9, polymorph S1

The ideal strength is the highest stress that a perfect crystal bears before it gives way. A real one fails at its flaws far sooner, but the ideal strength sets the limit, and shows which bonds go first and whether shear or tension is the easier way to fail.

The settings and the unstrained structure are those of the elastic constants: VASP with plane waves up to 600 eV and r²SCAN+rVV10, in a cell of 64 atoms with a 3×3×2 k-mesh. The usual mixing of densities diverges here, so at each point the energy is minimised directly. A few ordinary cycles then give the levels and the stress, and the listings are of those. There is no spin polarisation or spin–orbit coupling. A load is applied in steps, each to the last one's relaxed cell. One strain is imposed, and the other five and the atoms relax until those stresses match the unstrained cell's, to forces under 10 meV/Å, or 20 after eight points. A relaxation starts from a guess in the open learned potential PET-OMat, where that stays near the start. That guess could break a bond too soon, so where the stress falls by over 3% straight after its highest, the step is done again without it. A load ends once its stress has fallen by about 2% from its highest, or after twelve steps, or at a step that doesn't settle. So only the first peak is found, which may be a slip or a change of structure rather than a fracture. The first pull is across the most widely spaced planes. The shear slides the most widely spaced planes along their shortest repeat, in one sense only. The cell keeps whatever symmetry the load leaves it, so a weaker way of failing that breaks that symmetry, or needs a larger cell, would be missed. The numbers of k-points and of points in the Fourier grids stay as they were, so along a stretch the k-mesh gets finer and the grids coarser.

For each point the listings have VASP's last cycle, its energy in eV and its stress, and then the largest force. The stress is in kbar, in the order xx, yy, zz, xy, yz, zx, and is positive in compression. In the tables it is multiplied by −0.1 and resolved on the load. It is the true stress, and the strain is the engineering one. Normal stresses first have the finite basis's offset taken off, which is 0.282 GPa, with tension positive, times the unstrained volume over the cell's own. The unstrained cell keeps a stress of 0.012 0.008 0.014 0.001 -0.002 0.000 GPa, with tension positive and in the order xx, yy, zz, yz, xz, xy. Indices are the conventional cell's, and Cartesian directions refer to the frame that has x along a and y along b. The unstrained cell's last point was:

```
DAV:  14    -0.122811748967E+04   -0.21610E-08   -0.21642E-09  4305   0.259E-04
   1 F= -.12281175E+04 E0= -.12281175E+04  d E =-.144702E-88
  in kB      -2.93873    -2.89867    -2.95964     0.00405    -0.00954     0.01632
```

Gaps are followed on the k-mesh alone, whose points are in the calculated cell's reciprocal vectors, so the true one may be smaller.

The levels, in eV, are:

```
on the mesh  k = 0.0000 0.3333 0.0000  highest filled 4.3909  lowest empty 5.3602
on the mesh  k = 0.0000 0.0000 0.0000  highest filled 4.1823  lowest empty 5.3371
```

The gap is 5.3371 − 4.3909 = 0.9462 eV.

### The pull across (0 0 1)

In Cartesian axes the pull is along (0.00, 0.00, 1.00). Each step adds a strain of 4% to the last cell.

Step 1:

```
point 1
DAV:   5    -0.122766527159E+04    0.29657E-07   -0.28857E-06  4080   0.125E-02
   1 F= -.12276653E+04 E0= -.12276653E+04  d E =-.204493E-25
  in kB      -1.25096    -1.24095   -37.33941     0.09889    -0.32136    -0.07138
  largest force 88.7 meV/Å
point 2
DAV:   5    -0.122767937127E+04   -0.23484E-06   -0.13991E-06  4080   0.174E-02
   1 F= -.12276794E+04 E0= -.12276794E+04  d E =-.325993E-19
  in kB      -3.10481    -3.00044   -37.94419    -0.26106     0.03284    -0.12786
  largest force 41.9 meV/Å
point 3
DAV:   5    -0.122768110197E+04   -0.48894E-06   -0.54612E-06  4080   0.811E-03
   1 F= -.12276811E+04 E0= -.12276811E+04  d E =-.558865E-21
  in kB      -2.85389    -2.80078   -37.68303    -0.00865     0.00598     0.03461
  largest force 11.1 meV/Å
point 4
DAV:   5    -0.122768110623E+04   -0.51863E-07   -0.96612E-07  4350   0.721E-03
   1 F= -.12276811E+04 E0= -.12276811E+04  d E =-.131776E-18
  in kB      -2.96454    -2.90913   -37.79214    -0.00884     0.00916     0.03763
  largest force 10.7 meV/Å
point 5
DAV:   5    -0.122768116912E+04   -0.33466E-06   -0.26811E-06  4350   0.499E-03
   1 F= -.12276812E+04 E0= -.12276812E+04  d E =-.782244E-39
  in kB      -3.09816    -3.03067   -37.97977    -0.00600    -0.01213    -0.00777
  largest force 7.3 meV/Å
```

The last point's cell, positions and forces are:

```
  volume of cell :      992.59
      direct lattice vectors                 reciprocal lattice vectors
     7.703918379 -0.003294014  0.043243349     0.129921945 -0.000131515 -0.021008775
     0.007423489  7.712477548 -0.002372030     0.000140552  0.129655222 -0.015163333
     2.705696616  1.952523534 16.720279241    -0.000335995  0.000018734  0.059859797

 POSITION                                       TOTAL-FORCE (eV/Angst)
 -----------------------------------------------------------------------------------
      6.05867      7.83967     15.17249        -0.001046     -0.000609     -0.000305
      4.39662      4.09540     12.26418         0.000282     -0.000716     -0.000825
      2.40157      7.69384      1.10870         0.000153      0.000222      0.000935
      2.30973      1.93637      3.98842        -0.000226      0.000051     -0.000110
      7.07430      7.29881      1.68122         0.000637      0.000375      0.000631
      4.32627      7.70437      4.07490        -0.000183     -0.000048      0.000319
      1.45034      6.72776      3.88503        -0.000884     -0.000457      0.000807
      4.68341      7.77031     12.24723         0.000360     -0.000306     -0.001429
      2.50117      2.03817      6.78482        -0.000055      0.000007      0.000092
      2.49950      5.86521      6.79083        -0.000217      0.000052     -0.000040
      2.46533      5.87705      9.55573        -0.000164      0.000299      0.000050
      4.33956      7.83437      9.54472        -0.000037     -0.000151     -0.000468
      2.44510      6.18656     12.35368        -0.000859     -0.000907     -0.001491
      4.37246      3.94059      9.60627         0.000169     -0.000395     -0.000379
      4.41585      7.83861      6.82568        -0.000302      0.000285     -0.000138
      8.22551      7.83721      6.82548         0.000024      0.000210      0.000241
      6.28588      5.91556      9.83232         0.000152     -0.000128     -0.000798
      3.14259      8.45973     15.07093        -0.000535      0.003440      0.000102
      7.39993      4.96246     12.80904        -0.000903     -0.001297     -0.000531
      7.92686      7.75383     12.35622         0.000247     -0.000006     -0.002251
      6.45813      1.72718      4.23020         0.000062     -0.000148      0.000792
      6.35147      5.97672      4.37712         0.000085      0.000543      0.000608
      4.10025      4.05850      4.22536        -0.000474      0.000432      0.000436
      8.35106      3.98244      4.40031         0.000094      0.000613      0.001063
      1.94025      4.66168      1.61876        -0.000040     -0.000919      0.000430
      6.38678      2.23247     12.30527         0.000098     -0.000396     -0.000531
      6.28326      5.86820      7.07224        -0.000220      0.000137     -0.000279
      6.28644      2.05684      6.92463        -0.000338     -0.000056     -0.000391
      8.26720      7.82586      9.59317        -0.000075     -0.000346      0.000424
      8.25000      3.91710      9.88828        -0.000127      0.000093      0.000511
      6.29643      1.98926      9.63305         0.000138     -0.000012     -0.000304
      2.46719      2.02277      9.51752        -0.000177     -0.000178     -0.000167
      8.23225      3.91715      7.09570        -0.000083      0.000276      0.000354
      4.42887      3.92868      6.91150        -0.000285      0.000293     -0.000048
      2.43469      1.92657     12.23059        -0.000574     -0.000780     -0.001560
      5.36756      3.38377     15.17160        -0.000017     -0.000847     -0.000810
      2.70344      7.98875      3.09356        -0.000278      0.001651      0.000315
      6.16143      7.67874      3.33708         0.001232     -0.001390     -0.000048
      2.88989      7.94034     13.18726         0.003493     -0.000563     -0.000774
      6.27570      8.22549     13.29553         0.000835      0.000223      0.001688
      0.90701      6.22674      2.01545        -0.000430     -0.002013      0.000409
      2.34748      3.79973      3.30696        -0.000302     -0.000069     -0.000490
      6.01830      3.80289     13.41561        -0.000622      0.003818     -0.000864
      4.83250      9.31753     15.63427         0.006979      0.001688      0.001175
      2.48556      3.93333      8.25724         0.000291      0.000284      0.000520
      2.47856      7.82940      8.18234         0.000309     -0.000193      0.000201
      4.46034      5.85821      5.56793        -0.000107      0.000640     -0.000210
      8.26846      5.94945     11.05176         0.000650      0.000320      0.000019
      4.27556      5.91957     10.96818         0.000453     -0.001487      0.001108
      4.40171      2.02537      5.46448        -0.000285      0.000657      0.000204
      6.29280      7.83121      8.27363        -0.000211     -0.000107      0.000186
      6.30682      3.94321      8.36100        -0.000320      0.000106      0.000458
      8.22895      2.08812      5.57834        -0.000298      0.000701      0.000005
      4.39058      2.06664     10.97488        -0.000044     -0.000379     -0.000028
      8.23046      1.91560     11.00918         0.000612     -0.000812      0.000521
      8.19384      5.81969      5.64802        -0.000358      0.000582     -0.000367
      2.68589      3.81825     13.85722         0.000346      0.000874     -0.000784
      3.89330      1.89485      0.36146        -0.001819     -0.000518      0.000494
      8.22271      6.24017     14.60608         0.000508      0.000048      0.000361
      4.02167      5.71151      1.04308         0.000275     -0.000394      0.000203
      4.19898      6.24607     15.72477        -0.001570     -0.000743      0.000119
      6.33067      3.99114      2.81112        -0.000536     -0.000003     -0.000050
      0.49008      1.69955      1.16405        -0.000754     -0.000737      0.000073
      8.88299      9.31882     16.03478        -0.002727     -0.000808      0.000617
 -----------------------------------------------------------------------------------
    total drift:                                0.022218      0.028281     -0.010169
```

The levels, in eV, are:

```
on the mesh  k = -0.3333 0.3333 0.0000  highest filled 3.9631  lowest empty 5.1579
on the mesh  k = 0.0000 0.0000 0.0000  highest filled 3.8073  lowest empty 5.1201
```

The gap is 5.1201 − 3.9631 = 1.1570 eV.

Step 2:

```
point 1
DAV:   5    -0.122575433445E+04    0.13548E-06   -0.21478E-06  4080   0.127E-02
   1 F= -.12257543E+04 E0= -.12257543E+04  d E =-.120163E-15
  in kB     -31.10825   -31.06416  -120.13421    -0.71368     0.80827     1.83631
  largest force 530.7 meV/Å
point 2
DAV:   5    -0.122644378181E+04   -0.36778E-06   -0.23614E-06  4350   0.603E-03
   1 F= -.12264438E+04 E0= -.12264438E+04  d E =-.566021E-31
  in kB      -4.12338    -4.39374   -78.84499    -0.17435     0.34682     0.55573
  largest force 313.0 meV/Å
point 3
DAV:   5    -0.122657641472E+04   -0.14016E-06   -0.33252E-06  4350   0.193E-02
   1 F= -.12265764E+04 E0= -.12265764E+04  d E =-.171860E-29
  in kB      -2.01940    -2.39196   -67.53023     0.00297     0.43352     0.39629
  largest force 314.3 meV/Å
point 4
DAV:   5    -0.122668328620E+04   -0.38253E-06   -0.17042E-06  4350   0.728E-03
   1 F= -.12266833E+04 E0= -.12266833E+04  d E =-.154341E-26
  in kB      -1.65251    -2.00262   -58.13899     0.09036     0.39174     0.19584
  largest force 217.6 meV/Å
point 5
DAV:   5    -0.122677412985E+04   -0.28574E-06   -0.25512E-06  4350   0.583E-03
   1 F= -.12267741E+04 E0= -.12267741E+04  d E =-.621116E-21
  in kB      -1.59889    -1.73007   -47.79499     0.09635     0.18142    -0.08787
  largest force 81.7 meV/Å
point 6
DAV:   5    -0.122682353863E+04   -0.48269E-07   -0.36112E-06  4350   0.121E-02
   1 F= -.12268235E+04 E0= -.12268235E+04  d E =-.254002E-16
  in kB      -2.47894    -2.24722   -38.10935     0.11038     0.14740    -0.02408
  largest force 165.9 meV/Å
point 7
DAV:   5    -0.122682638407E+04   -0.63170E-07   -0.18360E-06  4350   0.153E-02
   1 F= -.12268264E+04 E0= -.12268264E+04  d E =-.178680E-40
  in kB      -2.33158    -1.79028   -34.24994     0.11903    -0.02066    -0.11008
  largest force 223.9 meV/Å
point 8
DAV:   5    -0.122682638583E+04    0.31651E-06   -0.18232E-06  4350   0.179E-02
   1 F= -.12268264E+04 E0= -.12268264E+04  d E =-.307883E-22
  in kB      -2.35597    -1.81135   -34.27467     0.11823    -0.02165    -0.11226
  largest force 222.7 meV/Å
point 9
DAV:   5    -0.122683996524E+04   -0.32118E-06   -0.32763E-06  4350   0.411E-02
   1 F= -.12268400E+04 E0= -.12268400E+04  d E =-.371123E-16
  in kB      -2.94335    -2.73581   -36.60195    -0.00614     0.05159    -0.15645
  largest force 39.3 meV/Å
point 10
DAV:   5    -0.122684172977E+04   -0.32693E-06   -0.99444E-07  4350   0.939E-03
   1 F= -.12268417E+04 E0= -.12268417E+04  d E =-.900960E-41
  in kB      -2.79100    -2.76226   -36.52370    -0.02537    -0.00983    -0.07392
  largest force 12.7 meV/Å
point 11
DAV:   5    -0.122684252145E+04    0.96697E-07   -0.14252E-06  4350   0.173E-02
   1 F= -.12268425E+04 E0= -.12268425E+04  d E =-.841982E-40
  in kB      -2.82387    -2.71493   -36.11476    -0.02213    -0.04447    -0.00928
  largest force 15.7 meV/Å
```

The last point's cell, positions and forces are:

```
  volume of cell :     1026.39
      direct lattice vectors                 reciprocal lattice vectors
     7.673127530 -0.003430242  0.035870800     0.130418667 -0.000009514 -0.020046842
     0.006894822  7.699261932  0.041201667     0.000129722  0.129964450 -0.015320620
     2.674270619  2.048146487 17.397020759    -0.000269217 -0.000307777  0.057558725

 POSITION                                       TOTAL-FORCE (eV/Angst)
 -----------------------------------------------------------------------------------
      6.01850      7.82090     15.45605         0.000683     -0.002541      0.000499
      4.39224      4.10156     12.63369         0.000429      0.001106     -0.001078
      2.40548      7.82646      1.56780         0.001206      0.002763      0.004747
      2.35803      2.03411      4.40940         0.002461      0.000942      0.003713
      7.00701      7.33449      2.01093         0.002157     -0.001037      0.000017
      4.31954      7.76645      4.46922         0.000213     -0.001998      0.002624
      1.40751      6.86492      4.28459         0.002683      0.001166     -0.000767
      4.60667      7.79804     12.63862         0.001840      0.001436     -0.004560
      2.49366      2.10088      7.16266         0.000551     -0.000280      0.000515
      2.49311      5.92106      7.16779         0.000356      0.000066      0.000033
      2.45841      5.92400      9.93520         0.000706      0.000645     -0.000736
      4.33306      7.87208      9.93453         0.000081     -0.000459     -0.000161
      2.43842      6.09193     12.71978         0.000720     -0.000073     -0.000863
      4.36042      3.98954      9.97136        -0.000437     -0.000193      0.001516
      4.40199      7.89202      7.21674        -0.000023     -0.000098      0.000313
      8.19731      7.88973      7.22598         0.000420      0.000025     -0.000159
      6.27078      5.95599     10.20766         0.001312      0.000094     -0.000604
      3.03603      8.31595     15.40289         0.002306     -0.004792      0.001481
      7.24388      5.12965     13.22757         0.000200      0.000057     -0.002106
      8.05591      7.81060     12.79875         0.000248      0.000878      0.001513
      6.44153      1.80085      4.56611        -0.000927     -0.000624      0.000162
      6.33267      6.03744      4.72859         0.000723      0.001411      0.001348
      4.10823      4.14481      4.58074        -0.001400      0.000809      0.000599
      8.32007      4.05409      4.74720         0.002206     -0.000523     -0.000221
      1.93768      4.75780      2.00770        -0.000192      0.002194      0.000474
      6.39451      2.25563     12.66794         0.000367     -0.000065      0.004605
      6.26333      5.92410      7.43742        -0.000130      0.000442      0.000361
      6.27060      2.11953      7.27198         0.000039     -0.000208     -0.000526
      8.23139      7.85747     10.00298         0.000810      0.000146     -0.000403
      8.22325      3.97614     10.26791         0.000486     -0.000226     -0.000486
      6.28047      2.04538      9.98176        -0.000111     -0.000123     -0.001419
      2.45930      2.07141      9.88389         0.000235     -0.000181     -0.000118
      8.20495      3.97439      7.45511        -0.001017      0.000197     -0.000183
      4.41393      3.98815      7.27659        -0.000065      0.000392      0.000155
      2.43068      2.01807     12.59566         0.001259     -0.000373     -0.001026
      5.32116      3.31285     15.54651        -0.002471     -0.000211      0.002899
      2.70316      8.09954      3.48262        -0.004609      0.008477      0.001701
      6.15001      7.74836      3.69389        -0.012292      0.002574     -0.003328
      2.67133      7.91530     13.48995         0.003633      0.004931      0.004403
      6.30044      8.15343     13.55898        -0.009856     -0.007101      0.009936
      0.88893      6.30575      2.41565         0.002797     -0.002163      0.000595
      2.35371      3.87417      3.66437         0.002508      0.002466     -0.012037
      5.99522      3.81593     13.79306         0.001145      0.005278      0.003887
      4.70318      9.26114     15.54113         0.004117      0.000189     -0.009847
      2.48446      3.99179      8.61286         0.000089     -0.000732     -0.001700
      2.47488      7.87050      8.56941        -0.000979     -0.000368     -0.001079
      4.44981      5.92720      5.92603         0.001247     -0.001797     -0.000963
      8.23667      5.97901     11.43647        -0.002079     -0.006650     -0.000511
      4.27439      5.93850     11.34230         0.001022     -0.000287     -0.000289
      4.38639      2.09408      5.81058         0.000320     -0.000199     -0.000197
      6.27207      7.87909      8.65366         0.001183      0.000026     -0.000205
      6.28340      3.99452      8.70996         0.000662     -0.000622     -0.001709
      8.20796      2.15124      5.91861        -0.000879      0.001367      0.001297
      4.37470      2.10885     11.33354        -0.000461      0.000256      0.001681
      8.21952      1.97271     11.33633        -0.002574      0.001782     -0.000344
      8.16179      5.88557      6.00851         0.000284     -0.002623      0.000127
      2.63378      3.91734     14.20059         0.001318     -0.004024      0.000690
      3.70612      1.74920      0.24072         0.001325     -0.001317      0.000049
      8.02492      6.22971     15.18078         0.001572      0.000647      0.006815
      3.85424      5.81884      1.21014         0.001380     -0.001477     -0.004726
      4.21896      6.28976     16.27876         0.002126     -0.001350      0.004393
      6.30754      4.04823      3.14268        -0.000789     -0.001596      0.001464
      0.41147      1.62692      1.24963        -0.000861      0.003151     -0.005125
      8.87073      9.26044     16.66344        -0.009273      0.000398     -0.007139
 -----------------------------------------------------------------------------------
    total drift:                               -0.019914      0.006901     -0.000346
```

The levels, in eV, are:

```
on the mesh  k = -0.3333 0.3333 0.0000  highest filled 3.5809  lowest empty 4.9403
on the mesh  k = 0.0000 0.0000 0.0000  highest filled 3.4753  lowest empty 4.8926
```

The gap is 4.8926 − 3.5809 = 1.3117 eV.

The table follows the longest of each kind of bond that the unstrained crystal has, which are the contacts within 1.2 times an atom's nearest distance and under 1 Å longer than the sum of the covalent radii, or else under 1.1 times that sum, counting only a cation's distances to anions. Together, the steps are:

| strain (%) | stress (GPa) | energy (meV/atom) | volume (Å³/atom) | space group | gap on the mesh (eV) | longest Ce–O (Å) | longest Tl–O (Å) | longest Zn–O (Å) |
| --- | --- | --- | --- | --- | --- | --- | --- | --- |
| 0.00 | 0.014 | 0.00 | 15.117 | P1 | 0.946 | 2.581 | 2.777 | 2.217 |
| 4.00 | 3.523 | 6.82 | 15.509 | P1 | 1.157 | 2.562 | 2.816 | 2.282 |
| 8.16 | 3.346 | 19.92 | 16.037 | P1 | 1.312 | 2.523 | 3.193 | 3.499 |

In the relaxed steps the other five stresses stay within 0.023 GPa of the unstrained cell's. The first step's rise in stress over its strain is 87.8 GPa, where the elastic tensor, calculated separately, gives 95.5 for a very small one. The work of a step is the mean of stress times volume at its two ends, times its logarithmic strain, summed over the components. Up to step 1 that comes to 6.7 meV per atom, against a rise in energy of 6.8.

The highest stress is 3.52 GPa, at step 1, so the peak lies at a strain between 0.0 and 8.2%. If the curve bends downwards, no step rises by more than the one before it, so the peak is at most 2 × 3.523 − 0.014 = 7.03 GPa. The strength is then 3.52 to 7.03 GPa. At step 2 the bond that has stretched most in proportion, which need not be the longest, is Zn–O, from 2.08 Å at rest to 3.50.

### The shear on (0 0 −1) along [1 0 0]

In Cartesian axes the plane's normal is (0.00, 0.00, -1.00), and the side that it faces slides along (1.00, 0.00, 0.00). Each step adds a strain of 5.3% to the last cell.

Step 1:

```
point 1
DAV:   5    -0.122793952589E+04    0.13266E-06   -0.29163E-06  6112   0.136E-02
   1 F= -.12279395E+04 E0= -.12279395E+04  d E =-.250662E-71
  in kB      -3.28900    -3.19177    -2.91244     0.04125     0.26826     8.42753
  largest force 78.3 meV/Å
point 2
DAV:   5    -0.122795290014E+04   -0.14217E-05   -0.29371E-06  4350   0.398E-02
   1 F= -.12279529E+04 E0= -.12279529E+04  d E =-.800289E-73
  in kB      -3.21441    -3.39139    -3.19672    -0.20570    -0.09562     9.98878
  largest force 74.3 meV/Å
point 3
DAV:   5    -0.122795483783E+04   -0.14211E-06   -0.10978E-06  4350   0.106E-02
   1 F= -.12279548E+04 E0= -.12279548E+04  d E =-.110783E-70
  in kB      -2.98258    -2.92673    -3.00303    -0.04750     0.01817     9.84626
  largest force 16.7 meV/Å
point 4
DAV:   5    -0.122795518579E+04   -0.18102E-06   -0.16459E-06  4350   0.508E-03
   1 F= -.12279552E+04 E0= -.12279552E+04  d E =-.211707E-68
  in kB      -2.86901    -2.80726    -2.90662     0.02486     0.00030     9.92265
  largest force 7.7 meV/Å
```

The last point's cell, positions and forces are:

```
  volume of cell :      961.68
      direct lattice vectors                 reciprocal lattice vectors
     7.670612136 -0.000231462 -0.001258341     0.130365355 -0.000127225 -0.014220209
     0.010457393  7.832990773  0.025789295     0.000001182  0.127718785 -0.016288782
     1.748580879  2.042100318 16.012040123     0.000010243 -0.000205716  0.062478121

 POSITION                                       TOTAL-FORCE (eV/Angst)
 -----------------------------------------------------------------------------------
      5.34136      8.04586     14.67984        -0.000090     -0.001601     -0.000111
      3.74997      4.12903     11.78854        -0.000737      0.001407     -0.001087
      2.12602      7.86105      1.02120         0.000685     -0.001728      0.000427
      1.88461      2.01160      3.69705        -0.000523     -0.000594      0.000989
      6.83668      7.51619      1.48830         0.000651     -0.000328      0.000961
      4.00465      7.93870      3.83468         0.001572      0.000181     -0.000016
      1.28982      6.68643      3.69187        -0.001488     -0.002289      0.001436
      4.06514      7.92009     11.86233         0.000412     -0.001697      0.000644
      2.07836      2.12114      6.46200         0.000028      0.000028      0.000443
      2.07759      5.98276      6.49989         0.000454      0.000259      0.000386
      1.99451      5.99827      9.21564         0.000910     -0.000097     -0.000302
      3.85389      7.98289      9.19119         0.000058     -0.000356      0.000278
      1.88950      6.19460     11.95772         0.001871     -0.000783     -0.000639
      3.90993      4.03364      9.22224        -0.000192     -0.000020     -0.000185
      3.95745      7.99055      6.50842        -0.000122     -0.000402      0.000253
      7.76846      7.99608      6.45919        -0.000268      0.000192     -0.000559
      5.78164      6.05839      9.42499        -0.001249      0.000088      0.000292
      2.26519      8.44922     14.57529         0.001060      0.000875     -0.000498
      6.49114      5.31013     12.32757         0.004781      0.003895     -0.002807
      7.48482      7.94477     12.03735        -0.000674      0.001034     -0.001302
      6.09290      1.82629      3.87202        -0.001189     -0.000588     -0.002145
      5.94832      6.12256      4.04092        -0.000494      0.000684     -0.000013
      3.75215      4.13654      3.92079        -0.000593      0.001017      0.000524
      7.94263      4.08530      4.08753         0.000338      0.001137      0.000529
      1.70055      4.81097      1.39278         0.000384      0.000518      0.000672
      5.86887      2.30008     11.87660        -0.000091     -0.000537     -0.001016
      5.81412      5.99927      6.71179        -0.000343      0.000328      0.000664
      5.81929      2.13232      6.55309        -0.000037     -0.000028      0.000488
      7.76311      7.96727      9.23318        -0.000206      0.000331     -0.000735
      7.72562      4.02599      9.55387         0.000298     -0.000755      0.000033
      5.79723      2.03869      9.21833        -0.000324     -0.000080     -0.000143
      1.97884      2.08867      9.13798         0.000097     -0.000171      0.000339
      7.75864      4.02676      6.75903        -0.000237      0.000440      0.000113
      3.98163      4.04476      6.56970        -0.000033      0.000744      0.000022
      1.90905      1.99676     11.80114         0.000172      0.000200     -0.001210
      4.49240      3.34388     14.49675        -0.002027     -0.001663     -0.001856
      2.31531      8.14757      2.97029         0.001546      0.001198      0.000543
      5.81940      7.87068      3.07616         0.002436     -0.002982      0.001636
      2.09370      8.03720     12.67370        -0.001072      0.000976     -0.000081
      5.72225      8.36262     12.81404         0.001515      0.001589      0.000353
      0.65677      6.36290      1.76750         0.001284     -0.000276     -0.003302
      1.98012      3.90296      3.06443        -0.000392     -0.002455     -0.003724
      5.38824      3.88770     12.90810        -0.003354     -0.005255      0.004526
      3.91031      9.41690     14.99310         0.000170     -0.001560      0.000345
      2.04473      4.04402      7.92507        -0.000311      0.000204      0.000057
      2.02893      7.97704      7.85296        -0.000533      0.000060      0.000259
      4.01619      5.99546      5.22525        -0.000901      0.000055     -0.000047
      7.72728      6.08369     10.65584         0.000584      0.001818     -0.000861
      3.79626      6.02484     10.62203        -0.002067     -0.000548     -0.001302
      3.98636      2.11928      5.14439        -0.000178      0.000368      0.000051
      5.80584      7.97945      7.91348         0.000126     -0.000316      0.000464
      5.82035      4.04682      7.99981        -0.000036      0.000529      0.000063
      7.78457      2.18399      5.25930         0.000446      0.001757     -0.000154
      3.86197      2.10490     10.57287        -0.000228      0.000716      0.000129
      7.70999      1.97688     10.56534        -0.000516     -0.000582      0.000504
      7.75046      5.93855      5.32581         0.000148     -0.001687      0.001436
      2.09121      3.91932     13.41005         0.000893      0.000524      0.000936
      3.77579      1.86193      0.46258        -0.000943      0.005014      0.002527
      7.42339      6.25754     14.28695         0.001835     -0.000910      0.000611
      3.89155      5.96627      1.21523         0.000461      0.000273     -0.000351
      3.51676      6.36010     14.99387        -0.000628     -0.001072      0.001038
      6.05769      4.03601      2.48986         0.000789      0.000182      0.000350
      0.28181      1.78372      0.97583        -0.000382      0.002475     -0.001054
      7.86218      9.54972     15.10291        -0.003546      0.000263      0.000175
 -----------------------------------------------------------------------------------
    total drift:                               -0.009941     -0.005129      0.001427
```

The levels, in eV, are:

```
on the mesh  k = 0.0000 0.3333 0.0000  highest filled 4.5440  lowest empty 5.4436
on the mesh  k = 0.0000 0.0000 0.0000  highest filled 4.2134  lowest empty 5.4192
```

The gap is 5.4192 − 4.5440 = 0.8752 eV.

Step 2:

```
point 1
DAV:   5    -0.122746662007E+04   -0.27733E-06   -0.21458E-06  4080   0.163E-02
   1 F= -.12274666E+04 E0= -.12274666E+04  d E =-.662428E-82
  in kB      -2.70004    -3.77197    -3.11320     0.56272     0.55679    18.56121
  largest force 114.5 meV/Å
point 2
DAV:   5    -0.122748409826E+04   -0.37435E-07   -0.15783E-06  4350   0.598E-03
   1 F= -.12274841E+04 E0= -.12274841E+04  d E =-.134895E-54
  in kB      -2.88148    -2.87191    -2.95630    -0.10340     0.06264    19.47243
  largest force 98.5 meV/Å
point 3
DAV:   5    -0.122748673514E+04    0.11730E-06   -0.77903E-07  4350   0.147E-02
   1 F= -.12274867E+04 E0= -.12274867E+04  d E =-.326569E-56
  in kB      -3.03765    -2.99575    -3.16258     0.02329    -0.01989    19.68192
  largest force 10.2 meV/Å
point 4
DAV:   5    -0.122748702905E+04   -0.16238E-06   -0.16229E-06  4350   0.554E-03
   1 F= -.12274870E+04 E0= -.12274870E+04  d E =-.232065E-55
  in kB      -2.93651    -2.92510    -2.98679     0.02123    -0.00204    19.61996
  largest force 6.1 meV/Å
```

The last point's cell, positions and forces are:

```
  volume of cell :      957.34
      direct lattice vectors                 reciprocal lattice vectors
     7.615858349 -0.000846548 -0.001249506     0.131303760 -0.000076487 -0.007281968
     0.008305568  7.869943871  0.067098151     0.000011352  0.127210582 -0.016993518
     0.888068087  2.136041461 15.990635521     0.000010212 -0.000533793  0.062607339

 POSITION                                       TOTAL-FORCE (eV/Angst)
 -----------------------------------------------------------------------------------
      4.68967      8.18358     14.72963        -0.000457     -0.003283      0.000311
      3.14194      4.14368     11.76653        -0.000365      0.000817      0.000867
      1.90877      7.97200      1.02909        -0.003077      0.001684     -0.001351
      1.54314      2.05829      3.69357        -0.001250     -0.001272     -0.000782
      6.58612      7.61548      1.54807         0.000239      0.000324      0.000362
      3.70026      8.06169      3.86548         0.000271     -0.000680      0.000427
      1.11515      6.69025      3.74505        -0.001421      0.000248      0.000120
      3.49007      7.99650     11.88967         0.000775     -0.000207     -0.000132
      1.69011      2.18687      6.47151        -0.000014      0.000041      0.000010
      1.68364      6.05722      6.54394        -0.000034      0.000018      0.000166
      1.55119      6.05863      9.25324         0.000061      0.000150      0.000398
      3.39903      8.05512      9.21935         0.000377     -0.000057      0.000388
      1.36141      6.22840     11.98489        -0.000469     -0.001307      0.000125
      3.47221      4.09205      9.23499         0.000057      0.000626      0.000442
      3.52900      8.06933      6.52659        -0.000211      0.000148     -0.000112
      7.33903      8.07734      6.47046        -0.000119      0.000148     -0.000432
      5.30019      6.13412      9.39679        -0.000310      0.000102      0.000484
      1.57308      8.44936     14.59243         0.001267     -0.001166     -0.000271
      5.69150      5.47785     12.24555         0.001385      0.000237     -0.000498
      6.90023      8.00490     12.07866         0.000437      0.000404      0.000383
      5.75054      1.91005      3.84273         0.000045      0.000232     -0.000078
      5.58913      6.21206      4.03476        -0.000299      0.000847     -0.000325
      3.43865      4.19840      3.92656        -0.000776     -0.000559     -0.002117
      7.58565      4.16119      4.10332         0.000499      0.000031      0.000241
      1.45611      4.87470      1.40547         0.003205      0.002489      0.001974
      5.33526      2.36120     11.88387         0.000167     -0.000388     -0.000878
      5.38639      6.07987      6.69761         0.000010      0.000172      0.000173
      5.39511      2.18733      6.53729        -0.000164      0.000022      0.000154
      7.27382      8.03101      9.26711        -0.000199      0.000078     -0.000147
      7.20943      4.08958      9.58082         0.000051      0.000458      0.000237
      5.31632      2.07689      9.20131         0.000038      0.000180      0.000022
      1.52136      2.14206      9.13733         0.000027      0.000155      0.000189
      7.31349      4.10465      6.76472        -0.000206      0.000127      0.000274
      3.55954      4.12290      6.57610        -0.000221     -0.000045      0.000238
      1.38094      2.02742     11.80103        -0.000381     -0.000026     -0.000028
      3.85754      3.34037     14.45443        -0.004252      0.003453     -0.002188
      2.00215      8.24043      2.99949         0.001382     -0.000198      0.000426
      5.51990      7.98306      3.10913         0.000121      0.000988      0.000961
      1.46136      8.08643     12.68342        -0.000266     -0.003568      0.000573
      5.12557      8.44820     12.84919        -0.000584      0.001879      0.000122
      0.45093      6.43825      1.77764        -0.000777     -0.000765     -0.001808
      1.66928      3.96658      3.07700         0.000192     -0.000304      0.002118
      4.77827      3.93726     12.89510         0.002940     -0.000873      0.000771
      3.15307      9.49917     14.99861        -0.000128     -0.002201     -0.000205
      1.62959      4.12129      7.94372        -0.000055     -0.000105     -0.000133
      1.60752      8.04692      7.88998         0.000240     -0.000334      0.000312
      3.60640      6.08604      5.21602        -0.000087     -0.000941     -0.000052
      7.19176      6.14534     10.67144         0.000008      0.000638     -0.000744
      3.34443      6.07383     10.68123         0.000580      0.000378      0.000002
      3.59792      2.18629      5.13956         0.000248     -0.000439      0.000068
      5.34902      8.04990      7.92863         0.000124     -0.000512      0.000225
      5.36455      4.11627      7.99745         0.000173      0.000127     -0.000077
      7.38055      2.25447      5.27376        -0.000357      0.000192      0.000828
      3.35530      2.13818     10.56427         0.000296      0.000830     -0.000037
      7.17913      2.01654     10.54993         0.000241      0.001013     -0.000638
      7.34742      6.01919      5.33112        -0.000110     -0.000825     -0.000434
      1.50059      3.97156     13.39758         0.000496     -0.000257     -0.001003
      3.67350      1.86852      0.54797         0.005239     -0.000517      0.003141
      6.63359      6.28507     14.31188         0.000946     -0.000587      0.000755
      3.71086      6.07148      1.37828         0.000265      0.001471     -0.000112
      2.79593      6.45094     15.07369        -0.003313     -0.002315     -0.000477
      5.78800      4.05427      2.48252         0.000215      0.000560     -0.000015
      0.09090      1.83479      0.92241        -0.002207      0.001494     -0.002593
      7.01286      9.65173     15.02902        -0.000507      0.000969     -0.000618
 -----------------------------------------------------------------------------------
    total drift:                               -0.000398     -0.000309      0.022695
```

The levels, in eV, are:

```
on the mesh  k = 0.0000 0.3333 0.0000  highest filled 4.5976  lowest empty 5.5124
on the mesh  k = 0.0000 0.0000 0.0000  highest filled 4.2234  lowest empty 5.4881
```

The gap is 5.4881 − 4.5976 = 0.8905 eV.

Step 3:

```
point 1
DAV:   5    -0.122645104508E+04    0.14381E-05   -0.43268E-06  4128   0.364E-02
   1 F= -.12264510E+04 E0= -.12264510E+04  d E =-.213908E-66
  in kB       0.31868    -0.27087     1.60558     0.02173     0.88456    45.51397
  largest force 711.7 meV/Å
point 2
DAV:   5    -0.122667763876E+04   -0.39241E-06   -0.39951E-06  4350   0.928E-03
   1 F= -.12266776E+04 E0= -.12266776E+04  d E =-.132422E-90
  in kB      -1.21030    -1.83713    -1.33303     0.07274     0.58460    32.62101
  largest force 109.8 meV/Å
point 3
DAV:   5    -0.122671277514E+04   -0.18636E-06   -0.14138E-06  4350   0.127E-02
   1 F= -.12267128E+04 E0= -.12267128E+04  d E =-.418798E-74
  in kB      -3.02691    -3.43574    -3.03403    -0.03600     0.01686    29.46402
  largest force 60.8 meV/Å
point 4
DAV:   5    -0.122672107824E+04   -0.16097E-06   -0.14779E-06  4350   0.106E-02
   1 F= -.12267211E+04 E0= -.12267211E+04  d E =-.190471E-76
  in kB      -2.74695    -3.13537    -2.89572    -0.01141    -0.05743    28.00766
  largest force 84.6 meV/Å
point 5
DAV:   5    -0.122674254363E+04   -0.49320E-06   -0.26690E-06  4350   0.205E-02
   1 F= -.12267425E+04 E0= -.12267425E+04  d E =-.182909E-84
  in kB      -1.75483    -1.88130    -1.84564     0.14548     0.11363    24.85053
  largest force 193.2 meV/Å
point 6
DAV:   5    -0.122676611175E+04   -0.20603E-06   -0.21964E-06  4350   0.762E-03
   1 F= -.12267661E+04 E0= -.12267661E+04  d E =-.134623E-83
  in kB      -1.17248    -0.85233    -0.93854     0.17815     0.42325    22.35720
  largest force 233.1 meV/Å
point 7
DAV:   5    -0.122679255048E+04   -0.21412E-06   -0.19856E-06  4350   0.104E-02
   1 F= -.12267926E+04 E0= -.12267926E+04  d E =-.178262E-80
  in kB      -1.70320    -0.38759    -0.17764     0.39689     0.84817    20.87977
  largest force 262.7 meV/Å
point 8
DAV:   5    -0.122682409897E+04   -0.20638E-06   -0.16136E-06  4350   0.861E-03
   1 F= -.12268241E+04 E0= -.12268241E+04  d E =-.650844E-73
  in kB      -0.33743     0.13021    -0.48074     0.07829     0.74175    18.32000
  largest force 296.3 meV/Å
point 9
DAV:   5    -0.122685764711E+04   -0.27219E-06   -0.12316E-06  4350   0.861E-03
   1 F= -.12268576E+04 E0= -.12268576E+04  d E =-.672792E-72
  in kB      -2.84746    -3.28809    -3.17494    -0.07002     0.02042    19.00103
  largest force 299.7 meV/Å
point 10
DAV:   5    -0.122690620716E+04   -0.76892E-07   -0.10675E-06  4350   0.144E-02
   1 F= -.12269062E+04 E0= -.12269062E+04  d E =-.862355E-74
  in kB      -2.68804    -3.63018    -2.66858     0.66472    -0.20161    15.34293
  largest force 223.8 meV/Å
point 11
DAV:   5    -0.122692418352E+04   -0.45827E-06   -0.22234E-06  4350   0.924E-03
   1 F= -.12269242E+04 E0= -.12269242E+04  d E =-.379854E-85
  in kB      -3.09817    -2.51157    -2.31494     0.35125     0.28133    13.54036
  largest force 228.0 meV/Å
point 12
DAV:   5    -0.122693954889E+04   -0.19137E-06   -0.15436E-06  4350   0.162E-02
   1 F= -.12269395E+04 E0= -.12269395E+04  d E =-.293039E-82
  in kB      -3.02264    -2.80941    -3.15662     0.30039    -0.04707    13.13580
  largest force 92.9 meV/Å
point 13
DAV:   5    -0.122694354824E+04   -0.14975E-06   -0.16734E-06  4350   0.834E-03
   1 F= -.12269435E+04 E0= -.12269435E+04  d E =-.360250E-87
  in kB      -3.17307    -3.49311    -3.62686    -0.10508     0.00244    12.56529
  largest force 131.7 meV/Å
point 14
DAV:   5    -0.122694947360E+04   -0.12544E-06   -0.91669E-07  4350   0.202E-02
   1 F= -.12269495E+04 E0= -.12269495E+04  d E =-.469224E-89
  in kB      -2.90433    -3.20422    -3.40316     0.07648    -0.00195    12.01431
  largest force 31.1 meV/Å
point 15
DAV:   5    -0.122695052786E+04    0.12373E-06   -0.15512E-06  4350   0.923E-03
   1 F= -.12269505E+04 E0= -.12269505E+04  d E =-.260147E-90
  in kB      -2.76657    -2.71081    -2.90408     0.10706    -0.06410    11.59712
  largest force 30.5 meV/Å
point 16
DAV:   5    -0.122695087406E+04   -0.24880E-06   -0.17793E-06  4350   0.580E-03
   1 F= -.12269509E+04 E0= -.12269509E+04  d E =-.508115E-91
  in kB      -2.90926    -2.84048    -2.91980     0.09147    -0.03475    11.56859
  largest force 23.7 meV/Å
point 17
DAV:   5    -0.122695087493E+04    0.27260E-06   -0.91792E-07  4350   0.742E-03
   1 F= -.12269509E+04 E0= -.12269509E+04  d E =-.936275-103
  in kB      -2.84766    -2.77818    -2.85600     0.09041    -0.03356    11.56629
  largest force 23.7 meV/Å
point 18
DAV:   5    -0.122695088655E+04   -0.20505E-06   -0.20013E-06  4350   0.567E-03
   1 F= -.12269509E+04 E0= -.12269509E+04  d E =-.304636E-99
  in kB      -2.94384    -2.90339    -2.96844     0.00298    -0.01637    11.53662
  largest force 3.0 meV/Å
```

The last point's cell, positions and forces are:

```
  volume of cell :      979.69
      direct lattice vectors                 reciprocal lattice vectors
     7.625918327 -0.002709320 -0.001281276     0.131131689 -0.000037746 -0.000271948
     0.002661368  7.840355419  0.195074487     0.000042363  0.128006500 -0.018539440
     0.034789765  2.381730602 16.444858553     0.000009714 -0.001518459  0.061029179

 POSITION                                       TOTAL-FORCE (eV/Angst)
 -----------------------------------------------------------------------------------
      4.65785      8.17918     14.93343        -0.000415     -0.000777      0.000456
      2.82060      4.16981     12.07073         0.000010      0.000755     -0.000235
      1.39168      0.37437      1.25253        -0.000011      0.000035     -0.001081
      1.12740      2.28493      4.00953        -0.000584     -0.000188      0.000080
      6.02135      7.76021      1.83276        -0.000572     -0.000468     -0.000629
      3.22533      8.19363      4.19759         0.000298     -0.000669      0.000758
      0.61367      6.89136      4.05285        -0.000146      0.000141      0.000726
      3.14796      8.07503     12.26017         0.000195     -0.000223      0.000169
      1.26442      2.33695      6.73305        -0.000100     -0.000145     -0.000017
      1.25605      6.19355      6.84275        -0.000008      0.000007      0.000074
      1.16651      6.15027      9.55849        -0.000086      0.000133     -0.000004
      3.01570      8.13296      9.57114        -0.000110      0.000323     -0.000462
      1.03785      6.24066     12.27652         0.000080     -0.000417     -0.000462
      3.08116      4.19890      9.51124        -0.000262      0.000233     -0.000319
      3.11414      8.20717      6.86812         0.000064     -0.000531     -0.000259
      6.91627      8.20693      6.79995        -0.000008     -0.000413     -0.000058
      4.93058      6.21293      9.72449         0.000108     -0.000003      0.000154
      1.30509      8.49218     14.91172        -0.002036      0.000463     -0.000759
      5.26056      5.60335     12.58183         0.000143     -0.000145      0.000061
      6.66439      8.03699     12.31449        -0.000161      0.000229     -0.000299
      5.28061      2.08930      4.09276        -0.000199      0.000250      0.000364
      5.13726      6.37776      4.33955        -0.000399      0.000060     -0.000347
      2.95879      4.42851      4.16635         0.000534     -0.000033      0.000304
      7.09186      4.33850      4.35122         0.000623     -0.000698      0.000327
      0.89963      5.08791      1.67190        -0.001093      0.000804      0.000979
      5.06185      2.43862     12.15098         0.000566     -0.000342      0.000097
      4.96720      6.20901      7.01378         0.000027      0.000018      0.000283
      4.97892      2.34205      6.79143         0.000023     -0.000112      0.000077
      6.89709      8.10645      9.57181        -0.000170      0.000186     -0.000084
      6.85365      4.19071      9.83429         0.000023      0.000647      0.000012
      4.94492      2.18951      9.45314         0.000047      0.000080     -0.000075
      1.15090      2.24929      9.38733        -0.000046      0.000061     -0.000180
      6.90509      4.24051      7.03315        -0.000102     -0.000360      0.000021
      3.14456      4.25675      6.83604         0.000147     -0.000394     -0.000142
      1.03797      2.09816     12.04933         0.000119      0.000204      0.000124
      3.57745      3.24360     14.78645        -0.000838     -0.000539     -0.000154
      1.52680      0.63158      3.16706         0.002507      0.000839     -0.001351
      5.03826      8.15716      3.43733        -0.000424      0.001086     -0.000234
      1.05672      8.08008     13.02502        -0.000204      0.000460     -0.000261
      4.90667      8.37549     13.01021         0.000355     -0.000154     -0.000045
      7.55478      6.66633      2.14012        -0.001180      0.001454     -0.000537
      1.17736      4.17654      3.34908         0.001803      0.000689     -0.000760
      4.43719      3.96755     13.19005        -0.000426     -0.000554      0.000073
      3.03444      9.25654     14.89650         0.001400     -0.002356      0.000239
      1.22769      4.24379      8.21201         0.000004     -0.000008      0.000259
      1.20602      8.15055      8.22519        -0.000065     -0.000105      0.000188
      3.17545      6.24383      5.51940        -0.000009     -0.000628      0.000848
      6.84519      6.19947     10.97077        -0.000081      0.000459      0.000116
      2.97563      6.13046     11.00972         0.000030      0.000150     -0.000141
      3.16307      2.35899      5.38966        -0.000193     -0.001404     -0.000047
      4.94998      8.15622      8.27473         0.000027     -0.000003      0.000186
      4.96506      4.23422      8.27167        -0.000110     -0.000041      0.000341
      6.94405      2.42484      5.51575         0.000836     -0.000337      0.000702
      2.99389      2.22996     10.81802        -0.000048      0.001067      0.000031
      6.85602      2.11027     10.76304         0.000227      0.000900      0.000432
      6.90605      6.16913      5.63720         0.000744     -0.000163     -0.000172
      1.14106      3.97064     13.73834        -0.000344     -0.001374      0.000523
      3.43308      1.72456      0.54504        -0.000261      0.000485      0.000148
      5.90572      6.16386     14.83431        -0.000262      0.000564      0.000499
      3.03260      6.34943      1.48016        -0.000472      0.000687      0.000827
      1.54078      6.49694     16.00079         0.000198     -0.001279     -0.000305
      5.23582      4.29859      2.72502        -0.000008      0.000532     -0.001055
      7.18553      1.96117      1.17381         0.000098      0.000474      0.000485
      6.39163      9.80295     15.56448         0.000197      0.000390     -0.000484
 -----------------------------------------------------------------------------------
    total drift:                               -0.026113      0.022923      0.019288
```

The levels, in eV, are:

```
on the mesh  k = 0.0000 0.3333 0.0000  highest filled 4.2531  lowest empty 5.3178
on the mesh  k = 0.0000 0.0000 0.5000  highest filled 4.0174  lowest empty 5.2898
```

The gap is 5.2898 − 4.2531 = 1.0367 eV.

The table follows the longest of each kind of bond that the unstrained crystal has, which are the contacts within 1.2 times an atom's nearest distance and under 1 Å longer than the sum of the covalent radii, or else under 1.1 times that sum, counting only a cation's distances to anions. Together, the steps are:

| strain (%) | stress (GPa) | energy (meV/atom) | volume (Å³/atom) | space group | gap on the mesh (eV) | longest Ce–O (Å) | longest Tl–O (Å) | longest Zn–O (Å) |
| --- | --- | --- | --- | --- | --- | --- | --- | --- |
| 0.00 | 0.002 | 0.00 | 15.117 | P1 | 0.946 | 2.581 | 2.777 | 2.217 |
| 5.29 | 0.992 | 2.54 | 15.026 | P1 | 0.875 | 2.572 | 2.813 | 2.227 |
| 10.53 | 1.962 | 9.85 | 14.958 | P1 | 0.890 | 2.614 | 2.831 | 2.245 |
| 15.86 | 1.154 | 18.23 | 15.308 | P1 | 1.037 | 2.576 | 3.699 | 3.654 |

In the relaxed steps the other five stresses stay within 0.011 GPa of the unstrained cell's. The first step's rise in stress over its strain is 18.7 GPa, where the elastic tensor, calculated separately, gives 19.4 for a very small one. The work of a step is the mean of stress times volume at its two ends, times its logarithmic strain, summed over the components. Up to step 2 that comes to 9.8 meV per atom, against a rise in energy of 9.9.

The highest stress is 1.96 GPa, at step 2, so the peak lies at a strain between 5.3 and 15.9%. If the curve bends downwards, no step rises by more than the one before it, so the peak is at most 2 × 1.962 − 0.992 = 2.93 GPa. The strength is then 1.96 to 2.93 GPa. At step 3 the bond that has stretched most in proportion, which need not be the longest, is Zn–O, from 2.08 Å at rest to 3.65. By the last relaxed step a new bond has formed, Tl–O, from 3.20 Å at rest to 2.46, so the structure is rearranging and not only stretching. A contact that was no bond at rest counts as a new one once it comes from beyond 1.25 to within 1.15 times its atom's nearest distance at rest, or from beyond 1.5 to within 1.2, if it is then under 1 Å longer than the sum of the covalent radii.

### All the loads

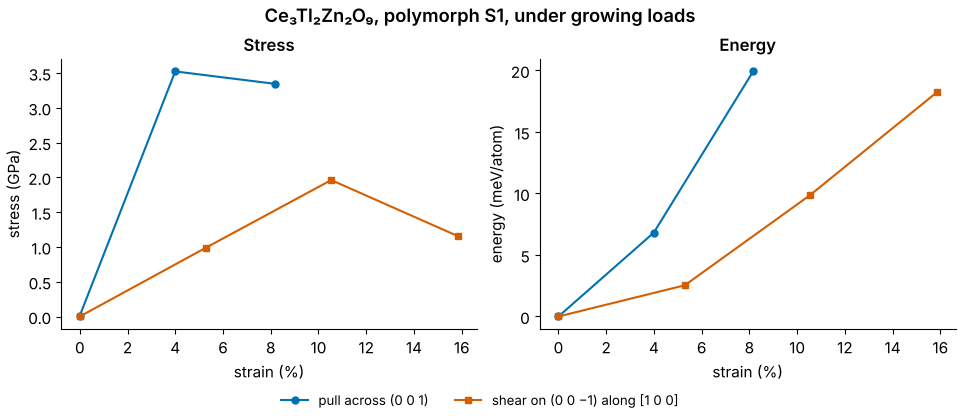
The stress (left) and the energy (right) of polymorph S1 along each load, with the other strains and the atoms relaxed at every step. A curve's peak, which lies near its highest point, is its ideal strength.

These strengths are for a perfect crystal at 0 K, with its symmetry kept, and along these loads alone. The weakest direction may be another, and vibrations and flaws would lower them all. Their ranges come from the steps' size alone, and leave out the k-mesh and the functional's error.

## Vibrations at the zone centre, in DFT: polymorph S1 of Ce3Tl2Zn2O9

### The relaxed cell

Frequencies are curvatures of the energy at its minimum, and a low one moves a lot with a small error in the structure. So the cell and the atoms were relaxed again with the settings that give the forces: r²SCAN+rVV10 in our DFT code, with projector-augmented waves up to 500 eV and a mesh of 4×4×2 k-points through Γ. All the runs here are without spin polarisation or spin–orbit coupling. Our DFT code's steps follow, between which the energy can also shift slightly as the basis follows the cell. The aim was forces under 0.004 eV/Å and stresses under 0.01 GPa.

| Step | Energy above the lowest (meV/atom) | Largest force component (eV/Å) | Pressure (GPa) |
| --- | --- | --- | --- |
| 1 | 0.194 | 0.0361 | -0.594 |
| 2 | 0.084 | 0.0557 | 0.335 |
| 3 | 0.019 | 0.0287 | 0.002 |
| 4 | 0.009 | 0.0185 | -0.052 |
| 5 | 0.005 | 0.0193 | -0.006 |
| 6 | 0.002 | 0.0285 | 0.002 |
| 7 | 0.000 | 0.0059 | -0.003 |
| 8 | 0.000 | 0.0026 | 0.001 |
| 9 | 0.037 | 0.0026 | 0.002 |

The volume went from 15.152 to 15.071 Å³ per atom. The total energy at rest is -3403.4020 eV per atom, which compares only with runs of the same build and settings. The space group is P1 and the point group 1. The gap on this mesh is 0.91 eV. The primitive cell that it returned, averaged over that symmetry, has these vectors, as rows in Å. They fix the Cartesian axes x, y and z of every tensor below:

```
 7.7202  -0.0001  -0.0004
 0.0107   7.7869  -0.0030
 2.6177   1.9713  16.0442
```

| Atom | Fractional coordinates in the primitive cell |
| --- | --- |
| O1 | 0.46784 0.78392 0.91314 |
| O2 | 0.31137 0.34180 0.73716 |
| O3 | 0.28203 0.97924 0.06360 |
| O4 | 0.21106 0.19448 0.23139 |
| O5 | 0.88554 0.92874 0.09134 |
| O6 | 0.47650 0.94349 0.23826 |
| O7 | 0.11147 0.80540 0.22883 |
| O8 | 0.35045 0.82080 0.73758 |
| O9 | 0.18285 0.16296 0.40286 |
| O10 | 0.18175 0.65751 0.40348 |
| O11 | 0.12100 0.61687 0.57319 |
| O12 | 0.36295 0.87118 0.57194 |
| O13 | 0.05919 0.60751 0.74510 |
| O14 | 0.36823 0.36514 0.57519 |
| O15 | 0.42887 0.91381 0.40534 |
| O16 | 0.92321 0.91488 0.40265 |
| O17 | 0.61047 0.61913 0.58935 |
| O18 | 0.08397 0.85908 0.90834 |
| O19 | 0.67985 0.46230 0.77101 |
| O20 | 0.78136 0.82053 0.74537 |
| O21 | 0.75066 0.16488 0.24342 |
| O22 | 0.73063 0.71148 0.25305 |
| O23 | 0.44326 0.46329 0.24469 |
| O24 | 0.98886 0.45214 0.25469 |
| O25 | 0.21682 0.58618 0.08769 |
| O26 | 0.57616 0.10253 0.74048 |
| O27 | 0.66506 0.65432 0.41975 |
| O28 | 0.66961 0.16418 0.40985 |
| O29 | 0.87331 0.86962 0.57361 |
| O30 | 0.86466 0.35858 0.59383 |
| O31 | 0.61716 0.11156 0.57602 |
| O32 | 0.12202 0.11820 0.57024 |
| O33 | 0.91888 0.40122 0.42133 |
| O34 | 0.42993 0.40638 0.40987 |
| O35 | 0.06386 0.06406 0.73662 |
| O36 | 0.36620 0.20276 0.90941 |
| Zn1 | 0.27881 0.98862 0.18351 |
| Zn2 | 0.72731 0.94928 0.19191 |
| Zn3 | 0.09141 0.82606 0.79184 |
| Zn4 | 0.54302 0.86269 0.79770 |
| Zn5 | 0.07397 0.78033 0.11191 |
| Zn6 | 0.23199 0.44494 0.19126 |
| Zn7 | 0.50190 0.29127 0.80556 |
| Zn8 | 0.29273 0.96515 0.93700 |
| Ce1 | 0.15053 0.38523 0.49368 |
| Ce2 | 0.15058 0.89174 0.48834 |
| Ce3 | 0.46050 0.67652 0.32715 |
| Ce4 | 0.84398 0.60536 0.66303 |
| Ce5 | 0.32690 0.59987 0.65989 |
| Ce6 | 0.45720 0.18362 0.32133 |
| Ce7 | 0.64228 0.89090 0.49314 |
| Ce8 | 0.64297 0.38503 0.49922 |
| Ce9 | 0.94935 0.18977 0.32742 |
| Ce10 | 0.34111 0.09997 0.65969 |
| Ce11 | 0.84203 0.08166 0.66002 |
| Ce12 | 0.94215 0.66896 0.33251 |
| Tl1 | 0.06189 0.28466 0.83777 |
| Tl2 | 0.49561 0.23463 0.02419 |
| Tl3 | 0.75964 0.58032 0.88511 |
| Tl4 | 0.49969 0.73232 0.06587 |
| Tl5 | 0.22567 0.57010 0.93573 |
| Tl6 | 0.76675 0.47875 0.15543 |
| Tl7 | 0.04032 0.20742 0.06496 |
| Tl8 | 0.81007 0.97165 0.95121 |

### Displaced cells and force constants

Each atom that symmetry doesn't relate to an earlier one was moved by 0.015 Å, in as many directions as its site's symmetry needs, and in both senses unless symmetry turns one into the other. That takes 384 cells, where there would be 384 without symmetry. Our DFT code returned these energies in eV (at zero smearing) and forces along x, y and z in eV/Å, with the shifts in Å:

```
at rest; energy -217817.730661
O1 0.00016 0.00026 -0.00049
O2 0.00081 -0.00007 0.00019
O3 -0.00007 -0.00038 -0.00018
O4 -0.00032 -0.00005 0.00034
O5 0.00093 0.00146 -0.00137
O6 0.00055 0.00004 -0.00037
O7 0.00117 0.00057 -0.00040
O8 0.00067 0.00021 0.00000
O9 -0.00039 0.00000 0.00061
O10 0.00002 0.00010 0.00057
O11 0.00017 0.00000 0.00073
O12 -0.00009 -0.00004 0.00087
O13 -0.00036 0.00040 0.00035
O14 -0.00011 0.00016 0.00102
O15 -0.00006 0.00005 0.00056
O16 0.00020 -0.00008 0.00067
O17 0.00004 0.00022 0.00045
O18 0.00123 -0.00080 -0.00080
O19 -0.00037 -0.00014 -0.00105
O20 -0.00057 -0.00074 -0.00027
O21 0.00047 -0.00001 -0.00027
O22 -0.00014 -0.00027 0.00080
O23 -0.00046 0.00028 -0.00037
O24 -0.00032 -0.00038 -0.00054
O25 -0.00052 -0.00091 -0.00084
O26 0.00051 -0.00007 0.00037
O27 -0.00003 0.00006 0.00069
O28 -0.00031 -0.00005 0.00046
O29 -0.00005 0.00046 0.00052
O30 0.00019 -0.00006 0.00072
O31 0.00003 0.00006 0.00117
O32 0.00001 -0.00006 0.00082
O33 0.00015 -0.00004 0.00043
O34 0.00001 -0.00010 0.00052
O35 -0.00004 -0.00069 0.00031
O36 -0.00082 0.00091 -0.00028
Zn1 0.00074 -0.00095 0.00042
Zn2 -0.00102 0.00035 0.00085
Zn3 -0.00044 -0.00029 0.00036
Zn4 0.00057 0.00099 0.00031
Zn5 -0.00044 0.00013 -0.00031
Zn6 -0.00008 0.00000 -0.00140
Zn7 -0.00031 -0.00045 -0.00043
Zn8 -0.00122 0.00055 0.00039
Ce1 0.00007 -0.00005 -0.00131
Ce2 0.00011 0.00006 -0.00134
Ce3 0.00051 0.00004 -0.00024
Ce4 0.00009 0.00040 -0.00055
Ce5 -0.00006 -0.00002 -0.00071
Ce6 0.00110 0.00011 -0.00111
Ce7 0.00013 -0.00038 -0.00162
Ce8 -0.00025 0.00029 -0.00174
Ce9 -0.00040 -0.00099 -0.00045
Ce10 -0.00007 -0.00002 -0.00122
Ce11 -0.00013 -0.00078 -0.00120
Ce12 -0.00031 0.00023 -0.00053
Tl1 0.00028 -0.00005 0.00037
Tl2 0.00008 0.00060 0.00103
Tl3 0.00153 0.00084 0.00178
Tl4 0.00062 -0.00122 0.00259
Tl5 -0.00179 0.00076 0.00125
Tl6 0.00151 -0.00224 -0.00072
Tl7 -0.00197 0.00234 -0.00011
Tl8 -0.00118 -0.00051 -0.00034

O1 moved by 0.01500 0.00000 0.00000; energy -217817.730011
O1 -0.08622 0.03015 0.02602
O2 0.00204 0.00031 -0.00106
O3 -0.00177 -0.00384 -0.00892
O4 -0.00063 -0.00051 -0.00101
O5 0.00346 0.00263 0.00064
O6 0.00037 0.00111 -0.00001
O7 0.00144 0.00094 -0.00158
O8 0.00309 0.00136 0.00700
O9 -0.00053 0.00001 0.00026
O10 -0.00012 0.00011 0.00030
O11 0.00078 -0.00005 0.00031
O12 -0.00008 0.00006 0.00156
O13 0.00274 0.00082 -0.00036
O14 -0.00022 0.00004 0.00102
O15 -0.00008 0.00008 0.00048
O16 0.00023 -0.00005 0.00022
O17 -0.00079 0.00026 -0.00001
O18 0.02983 -0.00205 0.00114
O19 -0.00199 -0.00081 -0.00176
O20 0.00703 -0.00181 -0.00928
O21 0.00090 -0.00007 -0.00080
O22 0.00033 -0.00047 0.00084
O23 -0.00066 -0.00074 0.00023
O24 0.00009 -0.00041 -0.00107
O25 -0.00375 -0.00179 -0.00424
O26 -0.00086 0.00122 -0.00113
O27 0.00007 0.00005 0.00043
O28 -0.00019 -0.00004 0.00012
O29 -0.00004 0.00059 -0.00073
O30 0.00026 -0.00024 0.00013
O31 -0.00055 0.00002 0.00083
O32 0.00050 -0.00006 0.00080
O33 0.00016 -0.00007 0.00002
O34 0.00001 -0.00013 0.00042
O35 0.00098 -0.00030 0.00264
O36 -0.00103 -0.00423 0.00019
Zn1 0.00175 -0.00166 0.00230
Zn2 -0.00167 -0.00022 0.00126
Zn3 -0.00377 -0.00193 -0.00438
Zn4 0.00325 0.00756 -0.01721
Zn5 -0.00113 0.00006 0.00150
Zn6 0.00082 0.00025 -0.00044
Zn7 0.00134 0.00005 -0.00307
Zn8 0.02946 -0.03828 -0.00669
Ce1 0.00000 0.00010 -0.00078
Ce2 -0.00035 -0.00006 -0.00079
Ce3 0.00048 -0.00008 -0.00065
Ce4 -0.00047 0.00288 0.00228
Ce5 -0.00037 -0.00223 -0.00169
Ce6 0.00123 0.00024 -0.00070
Ce7 0.00060 -0.00043 -0.00102
Ce8 -0.00013 0.00035 -0.00112
Ce9 -0.00072 -0.00110 0.00063
Ce10 0.00110 0.00204 -0.00209
Ce11 -0.00186 -0.00362 0.00054
Ce12 -0.00068 0.00028 0.00032
Tl1 -0.00050 -0.00123 -0.00170
Tl2 0.00279 0.00192 0.00251
Tl3 0.00324 0.00046 0.00611
Tl4 0.00659 -0.00161 0.01060
Tl5 0.01479 0.00889 0.00132
Tl6 0.00045 -0.00159 -0.00071
Tl7 -0.00356 0.00069 0.00021
Tl8 -0.00747 0.00628 -0.00020

O1 moved by -0.01500 0.00000 0.00000; energy -217817.729988
O1 0.09010 -0.03154 -0.02875
O2 -0.00036 -0.00045 0.00137
O3 0.00163 0.00305 0.00851
O4 -0.00001 0.00040 0.00171
O5 -0.00161 0.00024 -0.00332
O6 0.00073 -0.00105 -0.00075
O7 0.00090 0.00019 0.00078
O8 -0.00158 -0.00091 -0.00689
O9 -0.00025 0.00000 0.00097
O10 0.00016 0.00009 0.00084
O11 -0.00042 0.00006 0.00114
O12 -0.00010 -0.00014 0.00020
O13 -0.00341 0.00001 0.00099
O14 0.00000 0.00027 0.00101
O15 -0.00003 0.00002 0.00065
O16 0.00017 -0.00011 0.00112
O17 0.00087 0.00019 0.00092
O18 -0.02782 0.00045 -0.00273
O19 0.00120 0.00053 -0.00042
O20 -0.00824 0.00034 0.00878
O21 0.00004 0.00006 0.00026
O22 -0.00063 -0.00007 0.00076
O23 -0.00026 0.00132 -0.00098
O24 -0.00073 -0.00035 -0.00002
O25 0.00269 -0.00003 0.00256
O26 0.00184 -0.00141 0.00198
O27 -0.00012 0.00006 0.00095
O28 -0.00044 -0.00005 0.00080
O29 -0.00006 0.00033 0.00177
O30 0.00013 0.00012 0.00131
O31 0.00061 0.00011 0.00151
O32 -0.00047 -0.00007 0.00085
O33 0.00014 -0.00001 0.00085
O34 0.00001 -0.00008 0.00063
O35 -0.00106 -0.00111 -0.00208
O36 -0.00062 0.00583 -0.00072
Zn1 -0.00027 -0.00022 -0.00146
Zn2 -0.00036 0.00093 0.00043
Zn3 0.00284 0.00136 0.00512
Zn4 -0.00264 -0.00571 0.01827
Zn5 0.00022 0.00020 -0.00211
Zn6 -0.00099 -0.00025 -0.00237
Zn7 -0.00194 -0.00091 0.00219
Zn8 -0.03372 0.04272 0.00826
Ce1 0.00015 -0.00019 -0.00184
Ce2 0.00057 0.00019 -0.00189
Ce3 0.00055 0.00017 0.00019
Ce4 0.00067 -0.00211 -0.00335
Ce5 0.00022 0.00211 0.00025
Ce6 0.00096 -0.00002 -0.00153
Ce7 -0.00034 -0.00033 -0.00223
Ce8 -0.00036 0.00024 -0.00238
Ce9 -0.00006 -0.00089 -0.00154
Ce10 -0.00129 -0.00203 -0.00037
Ce11 0.00166 0.00207 -0.00298
Ce12 0.00006 0.00018 -0.00139
Tl1 0.00102 0.00116 0.00253
Tl2 -0.00256 -0.00066 -0.00041
Tl3 0.00012 0.00097 -0.00246
Tl4 -0.00542 -0.00087 -0.00524
Tl5 -0.01936 -0.00833 0.00141
Tl6 0.00258 -0.00289 -0.00073
Tl7 -0.00041 0.00402 -0.00045
Tl8 0.00508 -0.00717 -0.00055

O1 moved by 0.00002 0.01500 -0.00001; energy -217817.729971
O1 0.03319 -0.09264 0.01319
O2 -0.00040 0.00080 0.00012
O3 -0.00089 0.00377 0.01207
O4 -0.00066 0.00068 0.00109
O5 0.00164 0.00247 0.00126
O6 0.00091 -0.00069 -0.00058
O7 0.00086 -0.00039 0.00054
O8 0.00009 -0.00284 -0.00100
O9 -0.00034 0.00001 0.00071
O10 0.00010 0.00008 0.00068
O11 -0.00001 0.00002 0.00122
O12 -0.00021 -0.00030 0.00078
O13 -0.00152 0.00048 0.00357
O14 -0.00020 0.00044 0.00098
O15 -0.00010 0.00006 0.00051
O16 0.00023 -0.00005 0.00075
O17 0.00034 0.00015 0.00085
O18 -0.01192 -0.00782 -0.00360
O19 0.00066 0.00164 0.00172
O20 -0.00053 -0.00310 0.00015
O21 0.00058 0.00019 -0.00046
O22 -0.00044 -0.00041 0.00076
O23 -0.00039 0.00042 -0.00047
O24 -0.00006 -0.00040 -0.00084
O25 -0.00222 -0.00166 -0.00389
O26 0.00205 0.00527 -0.00839
O27 -0.00008 0.00004 0.00072
O28 -0.00036 -0.00003 0.00036
O29 0.00007 -0.00009 0.00063
O30 0.00034 0.00070 0.00094
O31 0.00001 -0.00019 0.00021
O32 0.00002 -0.00013 0.00088
O33 0.00020 -0.00005 0.00051
O34 -0.00003 -0.00010 0.00052
O35 -0.00020 0.00197 0.00308
O36 -0.00477 0.02254 -0.00049
Zn1 -0.00003 -0.00054 -0.00187
Zn2 -0.00066 0.00057 0.00076
Zn3 0.00063 0.00179 0.00177
Zn4 0.00624 0.01013 -0.01814
Zn5 0.00017 0.00231 -0.00064
Zn6 0.00029 -0.00066 -0.00064
Zn7 -0.00174 -0.00490 0.00321
Zn8 -0.03353 0.04555 0.00860
Ce1 0.00011 -0.00019 -0.00151
Ce2 0.00014 0.00020 -0.00153
Ce3 0.00048 0.00009 0.00003
Ce4 -0.00035 0.00130 -0.00330
Ce5 0.00089 0.00026 -0.00154
Ce6 0.00090 0.00014 -0.00123
Ce7 0.00011 -0.00001 -0.00150
Ce8 -0.00029 -0.00006 -0.00163
Ce9 -0.00011 -0.00112 -0.00050
Ce10 0.00350 -0.00009 0.00008
Ce11 -0.00440 -0.00031 0.00020
Ce12 -0.00010 0.00048 -0.00080
Tl1 0.00297 -0.00289 -0.00258
Tl2 -0.00203 -0.00265 -0.00188
Tl3 -0.00012 0.00230 -0.00382
Tl4 -0.00113 0.00138 -0.00044
Tl5 0.01424 0.01724 0.00172
Tl6 0.00144 -0.00243 -0.00022
Tl7 -0.00089 -0.00206 -0.00062
Tl8 -0.00270 0.00340 -0.00115

O1 moved by -0.00002 -0.01500 0.00001; energy -217817.729974
O1 -0.02827 0.09099 -0.01585
O2 0.00203 -0.00094 0.00023
O3 0.00072 -0.00454 -0.01238
O4 0.00001 -0.00079 -0.00039
O5 0.00020 0.00044 -0.00399
O6 0.00018 0.00075 -0.00018
O7 0.00148 0.00151 -0.00133
O8 0.00136 0.00329 0.00116
O9 -0.00044 0.00000 0.00053
O10 -0.00006 0.00012 0.00045
O11 0.00036 -0.00002 0.00023
O12 0.00003 0.00021 0.00097
O13 0.00084 0.00034 -0.00294
O14 -0.00002 -0.00012 0.00105
O15 -0.00001 0.00004 0.00061
O16 0.00018 -0.00011 0.00059
O17 -0.00026 0.00030 0.00006
O18 0.01454 0.00622 0.00200
O19 -0.00136 -0.00194 -0.00389
O20 -0.00075 0.00164 -0.00057
O21 0.00036 -0.00021 -0.00008
O22 0.00015 -0.00013 0.00083
O23 -0.00053 0.00016 -0.00029
O24 -0.00058 -0.00036 -0.00025
O25 0.00120 -0.00016 0.00225
O26 -0.00104 -0.00539 0.00910
O27 0.00003 0.00007 0.00066
O28 -0.00027 -0.00006 0.00056
O29 -0.00016 0.00101 0.00041
O30 0.00004 -0.00082 0.00050
O31 0.00004 0.00031 0.00212
O32 0.00001 0.00001 0.00077
O33 0.00011 -0.00003 0.00036
O34 0.00005 -0.00010 0.00053
O35 0.00012 -0.00336 -0.00248
O36 0.00309 -0.02036 -0.00010
Zn1 0.00150 -0.00134 0.00270
Zn2 -0.00137 0.00014 0.00092
Zn3 -0.00156 -0.00239 -0.00105
Zn4 -0.00517 -0.00866 0.01912
Zn5 -0.00106 -0.00205 0.00002
Zn6 -0.00046 0.00066 -0.00217
Zn7 0.00112 0.00400 -0.00403
Zn8 0.02734 -0.04137 -0.00677
Ce1 0.00003 0.00010 -0.00111
Ce2 0.00007 -0.00007 -0.00114
Ce3 0.00055 0.00000 -0.00049
Ce4 0.00054 -0.00055 0.00223
Ce5 -0.00103 -0.00036 0.00010
Ce6 0.00130 0.00008 -0.00100
Ce7 0.00015 -0.00074 -0.00174
Ce8 -0.00020 0.00064 -0.00186
Ce9 -0.00068 -0.00087 -0.00041
Ce10 -0.00364 0.00010 -0.00253
Ce11 0.00414 -0.00121 -0.00263
Ce12 -0.00052 -0.00002 -0.00027
Tl1 -0.00241 0.00284 0.00339
Tl2 0.00220 0.00385 0.00391
Tl3 0.00328 -0.00075 0.00739
Tl4 0.00232 -0.00384 0.00551
Tl5 -0.01873 -0.01648 0.00097
Tl6 0.00160 -0.00205 -0.00122
Tl7 -0.00306 0.00677 0.00038
Tl8 0.00032 -0.00437 0.00046

O1 moved by 0.00240 0.00181 0.01470; energy -217817.729385
O1 0.01522 0.00707 -0.17530
O2 0.00223 0.00001 -0.00308
O3 -0.00226 0.00643 0.00736
O4 -0.00100 0.00047 0.00220
O5 0.00214 0.00334 -0.00222
O6 0.00078 0.00301 0.00434
O7 -0.00041 -0.00023 0.00245
O8 0.01922 0.00310 0.02357
O9 -0.00074 -0.00022 0.00363
O10 -0.00016 0.00029 0.00356
O11 0.00055 0.00044 0.00352
O12 0.00000 -0.00001 0.00545
O13 0.00029 0.00276 -0.00226
O14 -0.00012 -0.00018 0.00352
O15 -0.00004 0.00000 0.00408
O16 0.00023 -0.00003 0.00365
O17 -0.00026 0.00072 0.00337
O18 0.00446 -0.00376 -0.00663
O19 -0.00231 0.00099 -0.00344
O20 -0.01227 0.00094 0.01319
O21 0.00137 -0.00073 0.00194
O22 0.00107 -0.00061 0.00367
O23 -0.00046 -0.00247 0.00439
O24 0.00025 -0.00058 0.00274
O25 -0.00471 -0.00398 -0.00250
O26 -0.00093 -0.00609 0.00841
O27 0.00016 0.00027 0.00392
O28 -0.00005 -0.00021 0.00365
O29 -0.00012 0.00088 0.00421
O30 0.00013 -0.00064 0.00330
O31 0.00000 0.00002 0.00495
O32 0.00000 -0.00041 0.00362
O33 0.00012 -0.00007 0.00340
O34 0.00004 -0.00012 0.00385
O35 0.00047 -0.00311 -0.00199
O36 -0.00218 0.00190 -0.00562
Zn1 0.00167 -0.00254 -0.00260
Zn2 -0.00291 -0.00146 -0.00041
Zn3 -0.00401 -0.00003 0.00423
Zn4 -0.01655 -0.02140 0.10034
Zn5 0.00153 -0.00002 -0.00096
Zn6 0.00078 0.00144 -0.00303
Zn7 -0.00168 0.00111 0.00281
Zn8 -0.01021 0.01358 0.01065
Ce1 0.00010 0.00002 -0.00714
Ce2 0.00001 0.00002 -0.00772
Ce3 0.00094 -0.00008 -0.00880
Ce4 0.00126 -0.00468 -0.00505
Ce5 -0.00213 -0.00849 -0.00601
Ce6 0.00083 0.00017 -0.00712
Ce7 0.00016 -0.00082 -0.00843
Ce8 -0.00027 0.00062 -0.00785
Ce9 -0.00038 -0.00009 -0.00564
Ce10 -0.00372 0.00695 -0.00757
Ce11 0.00438 0.00337 -0.00811
Ce12 -0.00035 0.00012 -0.00641
Tl1 -0.00060 0.00072 0.00335
Tl2 0.00007 -0.00091 0.00319
Tl3 0.00671 -0.00154 0.00587
Tl4 0.00717 -0.00007 0.02107
Tl5 0.00046 0.00197 0.00882
Tl6 -0.00064 -0.00050 -0.00352
Tl7 -0.00150 0.00063 0.00001
Tl8 -0.00188 0.00277 0.00307

O1 moved by -0.00240 -0.00181 -0.01470; energy -217817.729357
O1 -0.01770 -0.00904 0.18334
O2 -0.00061 -0.00017 0.00352
O3 0.00206 -0.00708 -0.00773
O4 0.00034 -0.00058 -0.00153
O5 -0.00027 -0.00035 -0.00061
O6 0.00032 -0.00287 -0.00503
O7 0.00272 0.00137 -0.00325
O8 -0.01818 -0.00269 -0.02391
O9 -0.00005 0.00022 -0.00239
O10 0.00019 -0.00009 -0.00242
O11 -0.00022 -0.00043 -0.00204
O12 -0.00017 -0.00007 -0.00370
O13 -0.00103 -0.00195 0.00302
O14 -0.00010 0.00050 -0.00146
O15 -0.00007 0.00010 -0.00294
O16 0.00018 -0.00013 -0.00229
O17 0.00035 -0.00027 -0.00244
O18 -0.00177 0.00216 0.00509
O19 0.00159 -0.00129 0.00140
O20 0.01120 -0.00240 -0.01381
O21 -0.00040 0.00069 -0.00250
O22 -0.00132 0.00007 -0.00206
O23 -0.00046 0.00296 -0.00506
O24 -0.00089 -0.00019 -0.00380
O25 0.00361 0.00211 0.00084
O26 0.00197 0.00593 -0.00769
O27 -0.00020 -0.00016 -0.00252
O28 -0.00057 0.00012 -0.00271
O29 0.00002 0.00004 -0.00314
O30 0.00026 0.00053 -0.00183
O31 0.00006 0.00011 -0.00260
O32 0.00002 0.00029 -0.00195
O33 0.00019 -0.00001 -0.00252
O34 -0.00002 -0.00008 -0.00277
O35 -0.00057 0.00176 0.00268
O36 0.00051 -0.00025 0.00502
Zn1 -0.00015 0.00061 0.00344
Zn2 0.00082 0.00212 0.00213
Zn3 0.00314 -0.00056 -0.00359
Zn4 0.01993 0.02622 -0.10969
Zn5 -0.00238 0.00025 0.00038
Zn6 -0.00092 -0.00140 0.00023
Zn7 0.00107 -0.00199 -0.00371
Zn8 0.00785 -0.01274 -0.01009
Ce1 0.00005 -0.00011 0.00447
Ce2 0.00022 0.00011 0.00501
Ce3 0.00008 0.00016 0.00823
Ce4 -0.00106 0.00548 0.00387
Ce5 0.00202 0.00848 0.00453
Ce6 0.00137 0.00006 0.00486
Ce7 0.00009 0.00007 0.00515
Ce8 -0.00023 -0.00003 0.00432
Ce9 -0.00041 -0.00190 0.00473
Ce10 0.00357 -0.00702 0.00505
Ce11 -0.00463 -0.00492 0.00561
Ce12 -0.00027 0.00034 0.00533
Tl1 0.00116 -0.00083 -0.00269
Tl2 0.00011 0.00211 -0.00106
Tl3 -0.00370 0.00320 -0.00240
Tl4 -0.00549 -0.00249 -0.01421
Tl5 -0.00391 -0.00039 -0.00627
Tl6 0.00359 -0.00390 0.00206
Tl7 -0.00246 0.00403 -0.00020
Tl8 -0.00045 -0.00376 -0.00372

O2 moved by 0.01500 0.00000 0.00000; energy -217817.729643
O1 0.00135 -0.00095 0.00090
O2 -0.13719 0.02379 -0.02557
O3 -0.00071 -0.00074 0.00121
O4 -0.00071 -0.00003 -0.00057
O5 0.00058 0.00124 -0.00202
O6 0.00055 -0.00001 -0.00074
O7 0.00118 0.00066 -0.00097
O8 -0.00134 0.00043 0.00004
O9 -0.00036 -0.00009 0.00000
O10 0.00004 0.00019 0.00004
O11 -0.00029 -0.00087 0.00061
O12 -0.00033 -0.00019 0.00077
O13 0.00913 -0.01300 0.00184
O14 -0.01027 -0.00008 -0.00026
O15 -0.00017 0.00010 0.00000
O16 0.00030 -0.00003 0.00007
O17 -0.00094 0.00162 -0.00140
O18 -0.00027 0.00026 -0.00103
O19 0.02345 0.01092 0.00026
O20 0.00354 -0.00204 0.00129
O21 0.00066 -0.00009 -0.00102
O22 -0.00012 -0.00022 0.00023
O23 -0.00048 0.00033 -0.00102
O24 -0.00027 -0.00047 -0.00112
O25 0.00052 -0.00088 -0.00062
O26 0.02065 -0.02615 -0.00518
O27 -0.00001 -0.00005 -0.00001
O28 -0.00031 0.00005 -0.00027
O29 0.00042 0.00040 -0.00021
O30 0.00145 0.00024 -0.00003
O31 -0.00083 -0.00059 -0.00003
O32 0.00010 0.00022 0.00120
O33 0.00015 -0.00009 -0.00022
O34 0.00005 -0.00013 -0.00018
O35 0.00781 0.01129 0.00303
O36 -0.00215 -0.00344 0.01438
Zn1 0.00095 -0.00112 0.00065
Zn2 -0.00133 0.00037 0.00144
Zn3 0.00148 -0.00047 0.00115
Zn4 0.00091 0.00443 -0.00245
Zn5 -0.00020 0.00022 0.00011
Zn6 0.00005 0.00005 -0.00084
Zn7 0.04930 -0.00329 0.03105
Zn8 0.00017 0.00294 -0.00042
Ce1 0.00023 0.00007 -0.00143
Ce2 0.00006 -0.00008 -0.00061
Ce3 0.00042 0.00010 0.00095
Ce4 -0.00908 -0.00327 0.00307
Ce5 0.01478 -0.00513 0.00172
Ce6 0.00119 0.00009 0.00006
Ce7 0.00042 -0.00050 -0.00012
Ce8 -0.00035 0.00054 0.00119
Ce9 -0.00047 -0.00108 0.00094
Ce10 0.01877 0.00332 0.00013
Ce11 -0.01229 0.00065 0.00084
Ce12 -0.00037 0.00027 0.00066
Tl1 0.02626 0.00377 -0.02244
Tl2 -0.00161 0.00045 -0.00121
Tl3 -0.00201 -0.00031 -0.00230
Tl4 -0.00015 -0.00109 0.00237
Tl5 -0.00126 0.00022 0.00081
Tl6 0.00145 -0.00221 -0.00024
Tl7 -0.00120 0.00173 0.00047
Tl8 -0.00130 -0.00225 0.00099

O2 moved by -0.01500 0.00000 0.00000; energy -217817.729635
O1 -0.00106 0.00148 -0.00190
O2 0.13542 -0.02234 0.01979
O3 0.00058 -0.00003 -0.00159
O4 0.00007 -0.00007 0.00128
O5 0.00128 0.00168 -0.00072
O6 0.00055 0.00009 0.00000
O7 0.00115 0.00046 0.00019
O8 0.00267 -0.00005 -0.00009
O9 -0.00042 0.00010 0.00125
O10 0.00000 0.00001 0.00111
O11 0.00071 0.00088 0.00086
O12 0.00016 0.00008 0.00108
O13 -0.00985 0.01413 -0.00115
O14 0.01004 0.00042 0.00265
O15 0.00006 0.00000 0.00114
O16 0.00011 -0.00013 0.00128
O17 0.00096 -0.00116 0.00231
O18 0.00277 -0.00189 -0.00057
O19 -0.02388 -0.01109 -0.00231
O20 -0.00470 0.00055 -0.00183
O21 0.00028 0.00006 0.00049
O22 -0.00016 -0.00032 0.00137
O23 -0.00045 0.00023 0.00030
O24 -0.00037 -0.00029 0.00004
O25 -0.00157 -0.00095 -0.00108
O26 -0.01942 0.02558 0.00590
O27 -0.00004 0.00017 0.00140
O28 -0.00032 -0.00014 0.00120
O29 -0.00052 0.00052 0.00123
O30 -0.00107 -0.00035 0.00144
O31 0.00084 0.00072 0.00237
O32 -0.00003 -0.00034 0.00046
O33 0.00016 0.00001 0.00109
O34 -0.00004 -0.00007 0.00125
O35 -0.00792 -0.01293 -0.00243
O36 0.00048 0.00527 -0.01503
Zn1 0.00052 -0.00077 0.00017
Zn2 -0.00071 0.00033 0.00024
Zn3 -0.00242 -0.00011 -0.00044
Zn4 0.00025 -0.00246 0.00308
Zn5 -0.00069 0.00005 -0.00073
Zn6 -0.00021 -0.00005 -0.00196
Zn7 -0.04558 0.00157 -0.02819
Zn8 -0.00263 -0.00187 0.00123
Ce1 -0.00014 -0.00016 -0.00121
Ce2 0.00013 0.00021 -0.00209
Ce3 0.00060 -0.00001 -0.00145
Ce4 0.00929 0.00406 -0.00412
Ce5 -0.01489 0.00481 -0.00285
Ce6 0.00101 0.00013 -0.00231
Ce7 -0.00013 -0.00026 -0.00314
Ce8 -0.00008 0.00005 -0.00469
Ce9 -0.00031 -0.00091 -0.00187
Ce10 -0.01896 -0.00334 -0.00249
Ce11 0.01205 -0.00221 -0.00321
Ce12 -0.00025 0.00019 -0.00175
Tl1 -0.02706 -0.00414 0.02488
Tl2 0.00180 0.00075 0.00329
Tl3 0.00509 0.00197 0.00588
Tl4 0.00141 -0.00134 0.00281
Tl5 -0.00233 0.00130 0.00170
Tl6 0.00158 -0.00226 -0.00120
Tl7 -0.00276 0.00296 -0.00071
Tl8 -0.00106 0.00127 -0.00170

O2 moved by 0.00002 0.01500 -0.00001; energy -217817.729798
O1 0.00056 0.00113 -0.00053
O2 0.02405 -0.11517 0.03214
O3 -0.00001 0.00017 -0.00085
O4 -0.00033 -0.00011 0.00000
O5 0.00068 0.00149 -0.00191
O6 0.00054 0.00026 -0.00072
O7 0.00123 0.00082 -0.00079
O8 0.00164 0.02791 0.00363
O9 -0.00049 0.00012 0.00095
O10 0.00015 -0.00006 -0.00064
O11 -0.01146 -0.00094 -0.01083
O12 0.00070 0.02277 -0.00094
O13 -0.02504 0.01437 0.00708
O14 0.00017 -0.02107 0.00402
O15 0.00000 0.00014 0.00006
O16 0.00016 0.00020 0.00039
O17 0.01398 -0.00004 -0.00963
O18 0.00104 0.00087 -0.00088
O19 0.00660 -0.00098 0.00257
O20 -0.00240 0.00835 0.00031
O21 0.00045 -0.00005 -0.00051
O22 -0.00009 -0.00029 0.00031
O23 -0.00035 0.00001 -0.00061
O24 -0.00046 -0.00061 -0.00075
O25 0.00003 -0.00064 0.00065
O26 -0.02497 0.01686 0.00030
O27 -0.00015 -0.00013 -0.00054
O28 -0.00020 0.00001 0.00093
O29 -0.00012 0.00637 0.00152
O30 0.00026 -0.00722 0.00157
O31 -0.00619 0.00059 0.00949
O32 0.00467 -0.00001 0.00872
O33 0.00012 -0.00037 0.00029
O34 0.00004 -0.00020 0.00041
O35 0.01985 0.01351 -0.00199
O36 -0.00295 -0.00051 -0.00856
Zn1 0.00072 -0.00110 0.00082
Zn2 -0.00110 0.00022 0.00117
Zn3 0.00064 -0.01029 0.00004
Zn4 -0.00115 -0.00490 0.00121
Zn5 -0.00029 -0.00032 -0.00011
Zn6 -0.00013 0.00037 -0.00142
Zn7 -0.00638 0.00857 -0.00417
Zn8 -0.00168 -0.00119 0.00154
Ce1 -0.00008 0.00715 -0.00092
Ce2 0.00089 -0.00631 -0.00026
Ce3 0.00036 0.00013 0.00075
Ce4 0.00484 -0.00107 0.00105
Ce5 0.00110 0.03487 -0.01592
Ce6 0.00110 0.00008 -0.00074
Ce7 -0.00070 -0.00706 -0.00076
Ce8 -0.00030 0.00704 -0.00130
Ce9 -0.00038 -0.00097 -0.00022
Ce10 0.00227 0.00112 -0.01089
Ce11 -0.00057 -0.00297 -0.01015
Ce12 -0.00027 0.00034 0.00049
Tl1 0.00037 0.00985 0.00074
Tl2 0.00072 0.00104 0.00224
Tl3 0.00179 -0.00007 -0.00121
Tl4 0.00041 -0.00144 0.00285
Tl5 -0.00264 0.00028 0.00008
Tl6 0.00159 -0.00213 -0.00040
Tl7 -0.00198 0.00241 0.00043
Tl8 -0.00085 -0.00118 0.00037

O2 moved by -0.00002 -0.01500 0.00001; energy -217817.729807
O1 -0.00021 -0.00060 -0.00038
O2 -0.02170 0.11383 -0.02775
O3 -0.00012 -0.00091 0.00042
O4 -0.00032 0.00000 0.00062
O5 0.00117 0.00144 -0.00089
O6 0.00056 -0.00018 -0.00007
O7 0.00112 0.00032 -0.00008
O8 -0.00028 -0.02736 -0.00344
O9 -0.00029 -0.00010 0.00021
O10 -0.00011 0.00025 0.00171
O11 0.01155 0.00091 0.01213
O12 -0.00088 -0.02285 0.00250
O13 0.02378 -0.01349 -0.00616
O14 -0.00037 0.02142 -0.00177
O15 -0.00011 -0.00004 0.00099
O16 0.00024 -0.00036 0.00088
O17 -0.01359 0.00046 0.01043
O18 0.00141 -0.00245 -0.00063
O19 -0.00759 0.00047 -0.00445
O20 0.00123 -0.00989 -0.00074
O21 0.00049 0.00002 -0.00010
O22 -0.00019 -0.00026 0.00123
O23 -0.00058 0.00055 -0.00019
O24 -0.00018 -0.00015 -0.00039
O25 -0.00103 -0.00118 -0.00237
O26 0.02636 -0.01687 0.00064
O27 0.00010 0.00024 0.00186
O28 -0.00043 -0.00008 -0.00008
O29 0.00002 -0.00546 -0.00045
O30 0.00012 0.00714 -0.00009
O31 0.00641 -0.00045 -0.00726
O32 -0.00477 -0.00008 -0.00717
O33 0.00019 0.00029 0.00053
O34 -0.00002 0.00000 0.00059
O35 -0.02045 -0.01500 0.00273
O36 0.00126 0.00249 0.00772
Zn1 0.00077 -0.00079 0.00007
Zn2 -0.00096 0.00048 0.00057
Zn3 -0.00148 0.00971 0.00053
Zn4 0.00221 0.00688 -0.00073
Zn5 -0.00059 0.00058 -0.00046
Zn6 -0.00003 -0.00037 -0.00132
Zn7 0.00597 -0.00947 0.00329
Zn8 -0.00078 0.00222 -0.00076
Ce1 0.00021 -0.00723 -0.00162
Ce2 -0.00063 0.00643 -0.00227
Ce3 0.00065 -0.00003 -0.00110
Ce4 -0.00457 0.00200 -0.00241
Ce5 -0.00116 -0.03159 0.01177
Ce6 0.00111 0.00013 -0.00136
Ce7 0.00092 0.00631 -0.00234
Ce8 -0.00019 -0.00646 -0.00211
Ce9 -0.00041 -0.00103 -0.00056
Ce10 -0.00244 -0.00352 0.00701
Ce11 0.00039 0.00137 0.00766
Ce12 -0.00035 0.00012 -0.00142
Tl1 -0.00006 -0.01005 0.00010
Tl2 -0.00053 0.00018 -0.00011
Tl3 0.00126 0.00179 0.00470
Tl4 0.00081 -0.00100 0.00234
Tl5 -0.00094 0.00128 0.00241
Tl6 0.00144 -0.00234 -0.00098
Tl7 -0.00197 0.00225 -0.00061
Tl8 -0.00148 0.00011 -0.00103

O2 moved by 0.00240 0.00181 0.01470; energy -217817.729546
O1 -0.00079 0.00012 -0.00338
O2 -0.04164 0.01968 -0.14778
O3 -0.00067 -0.00188 0.00368
O4 -0.00016 0.00013 0.00377
O5 0.00122 0.00109 0.00130
O6 0.00072 0.00007 0.00249
O7 0.00031 -0.00028 0.00379
O8 -0.00099 -0.00061 -0.00951
O9 -0.00032 0.00053 0.00390
O10 0.00021 -0.00042 0.00371
O11 0.00649 -0.00210 0.00296
O12 -0.00007 0.00032 0.00847
O13 0.00502 0.00153 -0.01068
O14 -0.00210 0.00193 0.04834
O15 -0.00010 -0.00003 0.00343
O16 0.00024 -0.00007 0.00308
O17 -0.00850 -0.00108 0.00192
O18 0.00157 -0.00146 -0.00458
O19 0.01277 0.00761 -0.01149
O20 0.00026 0.00118 -0.00439
O21 0.00041 0.00018 0.00306
O22 -0.00055 -0.00011 0.00401
O23 -0.00020 0.00037 0.00318
O24 -0.00025 -0.00050 0.00266
O25 -0.00130 -0.00111 0.00240
O26 0.00196 -0.00953 -0.01277
O27 -0.00016 -0.00075 0.00395
O28 -0.00043 0.00061 0.00379
O29 0.00007 0.00079 -0.00140
O30 0.00052 -0.00055 -0.00204
O31 -0.00569 0.00170 0.00287
O32 0.00470 0.00178 0.00259
O33 0.00015 0.00000 0.00351
O34 -0.00011 -0.00017 0.00571
O35 0.00830 0.00113 -0.00907
O36 0.00383 -0.00651 0.02300
Zn1 0.00044 -0.00095 -0.00281
Zn2 -0.00027 0.00035 -0.00196
Zn3 -0.00160 -0.00046 0.00628
Zn4 0.00262 0.00113 0.00560
Zn5 -0.00016 0.00015 -0.00266
Zn6 -0.00023 0.00056 -0.00442
Zn7 0.03359 0.00075 0.02981
Zn8 -0.00015 0.00493 -0.00026
Ce1 -0.00754 -0.00022 -0.00986
Ce2 -0.00212 0.00006 -0.00626
Ce3 0.00124 0.00055 -0.00682
Ce4 -0.00371 -0.00156 0.01334
Ce5 -0.00053 -0.01389 0.03266
Ce6 0.00100 -0.00048 -0.00775
Ce7 0.00229 -0.00061 -0.00645
Ce8 0.00806 0.00032 -0.00987
Ce9 -0.00023 -0.00054 -0.00673
Ce10 0.00283 0.00203 0.02271
Ce11 -0.00346 -0.00190 0.00645
Ce12 0.00001 0.00040 -0.00697
Tl1 -0.01295 -0.00059 0.02452
Tl2 -0.00170 -0.00062 -0.00318
Tl3 0.00226 -0.00151 0.00465
Tl4 0.00109 -0.00109 0.00186
Tl5 -0.00256 -0.00171 0.00111
Tl6 0.00129 -0.00242 -0.00362
Tl7 -0.00173 0.00285 -0.00210
Tl8 -0.00259 0.00095 -0.00178

O2 moved by -0.00240 -0.00181 -0.01470; energy -217817.729539
O1 0.00112 0.00040 0.00238
O2 0.04080 -0.01876 0.14795
O3 0.00054 0.00111 -0.00404
O4 -0.00048 -0.00023 -0.00309
O5 0.00063 0.00183 -0.00405
O6 0.00038 0.00001 -0.00323
O7 0.00202 0.00141 -0.00458
O8 0.00233 0.00100 0.00961
O9 -0.00047 -0.00054 -0.00267
O10 -0.00018 0.00063 -0.00257
O11 -0.00615 0.00214 -0.00147
O12 -0.00010 -0.00047 -0.00670
O13 -0.00564 -0.00090 0.01138
O14 0.00199 -0.00164 -0.04778
O15 -0.00001 0.00013 -0.00229
O16 0.00017 -0.00009 -0.00173
O17 0.00858 0.00154 -0.00096
O18 0.00089 -0.00014 0.00296
O19 -0.01364 -0.00798 0.00933
O20 -0.00140 -0.00266 0.00387
O21 0.00054 -0.00020 -0.00361
O22 0.00027 -0.00044 -0.00242
O23 -0.00072 0.00019 -0.00392
O24 -0.00039 -0.00025 -0.00375
O25 0.00028 -0.00071 -0.00407
O26 -0.00114 0.00966 0.01357
O27 0.00011 0.00088 -0.00256
O28 -0.00019 -0.00072 -0.00288
O29 -0.00017 0.00013 0.00249
O30 -0.00014 0.00045 0.00355
O31 0.00578 -0.00159 -0.00053
O32 -0.00470 -0.00192 -0.00093
O33 0.00016 -0.00008 -0.00264
O34 0.00013 -0.00003 -0.00469
O35 -0.00832 -0.00240 0.00976
O36 -0.00533 0.00816 -0.02314
Zn1 0.00104 -0.00094 0.00364
Zn2 -0.00177 0.00036 0.00366
Zn3 0.00074 -0.00010 -0.00552
Zn4 -0.00152 0.00081 -0.00495
Zn5 -0.00072 0.00011 0.00206
Zn6 0.00006 -0.00056 0.00163
Zn7 -0.03102 -0.00225 -0.02916
Zn8 -0.00229 -0.00381 0.00107
Ce1 0.00777 0.00011 0.00723
Ce2 0.00234 0.00008 0.00354
Ce3 -0.00021 -0.00047 0.00636
Ce4 0.00389 0.00238 -0.01459
Ce5 0.00041 0.01520 -0.03451
Ce6 0.00120 0.00071 0.00553
Ce7 -0.00203 -0.00013 0.00316
Ce8 -0.00865 0.00025 0.00636
Ce9 -0.00056 -0.00144 0.00582
Ce10 -0.00297 -0.00357 -0.02594
Ce11 0.00325 0.00034 -0.00900
Ce12 -0.00062 0.00005 0.00591
Tl1 0.01256 0.00029 -0.02300
Tl2 0.00186 0.00181 0.00524
Tl3 0.00082 0.00318 -0.00103
Tl4 0.00015 -0.00134 0.00333
Tl5 -0.00104 0.00322 0.00141
Tl6 0.00173 -0.00205 0.00219
Tl7 -0.00222 0.00182 0.00189
Tl8 0.00022 -0.00195 0.00110

O3 moved by 0.01500 0.00000 0.00000; energy -217817.730282
O1 -0.00157 -0.00049 -0.00229
O2 0.00018 -0.00002 -0.00033
O3 -0.05033 -0.00673 -0.01007
O4 -0.00200 -0.00038 0.00002
O5 0.02323 -0.00177 -0.00282
O6 0.00613 -0.00099 0.00538
O7 0.00007 0.00312 -0.01091
O8 0.00019 0.00031 -0.00004
O9 -0.00063 -0.00001 0.00039
O10 -0.00069 0.00015 -0.00026
O11 0.00025 -0.00004 0.00019
O12 -0.00009 0.00002 0.00059
O13 0.00050 0.00062 -0.00011
O14 -0.00010 0.00011 0.00067
O15 -0.00019 -0.00009 0.00096
O16 0.00026 -0.00070 -0.00020
O17 -0.00010 0.00024 -0.00010
O18 0.00610 0.00265 0.00482
O19 -0.00097 -0.00075 -0.00278
O20 -0.00049 0.00011 -0.00166
O21 0.00182 -0.00174 -0.00128
O22 0.00190 -0.00071 -0.00132
O23 0.00044 -0.00040 -0.00034
O24 0.00169 0.00086 0.00130
O25 -0.00871 0.00894 -0.00075
O26 0.00051 -0.00018 0.00002
O27 0.00047 0.00004 -0.00010
O28 -0.00009 0.00001 0.00019
O29 -0.00001 0.00054 -0.00008
O30 0.00022 -0.00019 0.00021
O31 -0.00004 0.00006 0.00081
O32 0.00008 -0.00003 0.00054
O33 0.00007 0.00034 -0.00010
O34 0.00000 0.00007 0.00035
O35 0.00007 -0.00087 0.00083
O36 -0.00598 -0.00109 -0.00157
Zn1 0.00335 0.00320 0.01168
Zn2 -0.00475 0.00101 0.00604
Zn3 -0.00062 -0.00088 -0.00104
Zn4 0.00098 0.00045 0.00089
Zn5 0.00318 -0.00299 0.00353
Zn6 0.00164 -0.00016 -0.00038
Zn7 -0.00021 -0.00026 0.00018
Zn8 0.00289 0.00167 -0.00115
Ce1 0.00018 -0.00019 -0.00047
Ce2 0.00040 0.00022 -0.00048
Ce3 0.00005 0.00170 -0.00055
Ce4 -0.00037 0.00031 0.00110
Ce5 -0.00004 -0.00020 -0.00014
Ce6 0.00093 -0.00154 -0.00163
Ce7 -0.00013 -0.00024 -0.00077
Ce8 -0.00033 0.00017 -0.00088
Ce9 -0.00026 -0.00038 0.00056
Ce10 0.00023 0.00012 -0.00081
Ce11 -0.00060 -0.00110 -0.00056
Ce12 -0.00178 -0.00205 0.00348
Tl1 0.00073 0.00010 0.00015
Tl2 0.00913 0.00740 -0.00003
Tl3 0.00214 0.00105 0.00447
Tl4 0.01268 -0.00908 0.00027
Tl5 0.00019 0.00017 0.00015
Tl6 -0.00068 -0.00250 -0.00242
Tl7 0.00486 0.00456 0.00150
Tl8 -0.00601 -0.00153 -0.00294

O3 moved by -0.01500 0.00000 0.00000; energy -217817.730279
O1 0.00183 0.00111 0.00137
O2 0.00147 -0.00013 0.00070
O3 0.05125 0.00639 0.00955
O4 0.00136 0.00017 0.00058
O5 -0.02191 0.00471 0.00018
O6 -0.00507 0.00107 -0.00611
O7 0.00242 -0.00186 0.00998
O8 0.00115 0.00011 0.00004
O9 -0.00016 0.00002 0.00082
O10 0.00071 0.00005 0.00138
O11 0.00010 0.00004 0.00125
O12 -0.00008 -0.00011 0.00114
O13 -0.00121 0.00019 0.00078
O14 -0.00012 0.00022 0.00136
O15 0.00007 0.00019 0.00016
O16 0.00014 0.00053 0.00152
O17 0.00018 0.00021 0.00100
O18 -0.00357 -0.00426 -0.00645
O19 0.00021 0.00046 0.00065
O20 -0.00067 -0.00159 0.00111
O21 -0.00087 0.00172 0.00077
O22 -0.00216 0.00017 0.00295
O23 -0.00139 0.00095 -0.00036
O24 -0.00231 -0.00160 -0.00236
O25 0.00766 -0.01061 -0.00092
O26 0.00050 0.00005 0.00073
O27 -0.00051 0.00008 0.00147
O28 -0.00053 -0.00010 0.00072
O29 -0.00008 0.00038 0.00111
O30 0.00017 0.00008 0.00122
O31 0.00010 0.00007 0.00151
O32 -0.00005 -0.00009 0.00109
O33 0.00024 -0.00042 0.00095
O34 0.00002 -0.00027 0.00070
O35 -0.00016 -0.00051 -0.00024
O36 0.00426 0.00275 0.00115
Zn1 -0.00218 -0.00517 -0.01124
Zn2 0.00271 -0.00031 -0.00441
Zn3 -0.00028 0.00029 0.00176
Zn4 0.00016 0.00155 -0.00029
Zn5 -0.00486 0.00240 -0.00377
Zn6 -0.00179 0.00018 -0.00243
Zn7 -0.00039 -0.00064 -0.00106
Zn8 -0.00525 -0.00055 0.00209
Ce1 -0.00003 0.00009 -0.00214
Ce2 -0.00017 -0.00009 -0.00217
Ce3 0.00100 -0.00163 0.00008
Ce4 0.00056 0.00050 -0.00217
Ce5 -0.00009 0.00016 -0.00127
Ce6 0.00130 0.00178 -0.00058
Ce7 0.00039 -0.00051 -0.00245
Ce8 -0.00017 0.00041 -0.00259
Ce9 -0.00058 -0.00160 -0.00144
Ce10 -0.00038 -0.00017 -0.00161
Ce11 0.00035 -0.00047 -0.00182
Ce12 0.00111 0.00246 -0.00448
Tl1 -0.00019 -0.00020 0.00060
Tl2 -0.00850 -0.00565 0.00195
Tl3 0.00094 0.00060 -0.00085
Tl4 -0.01086 0.00606 0.00493
Tl5 -0.00379 0.00130 0.00235
Tl6 0.00367 -0.00198 0.00087
Tl7 -0.00935 0.00058 -0.00170
Tl8 0.00365 0.00052 0.00228

O3 moved by 0.00002 0.01500 -0.00001; energy -217817.730221
O1 -0.00329 0.00444 0.00644
O2 0.00046 0.00047 -0.00136
O3 -0.00658 -0.05822 -0.01027
O4 -0.00206 0.00648 0.00690
O5 0.01043 -0.00661 -0.00171
O6 0.00070 -0.00122 0.00033
O7 0.00318 0.00023 -0.01136
O8 0.00105 0.00025 0.00092
O9 -0.00044 -0.00010 0.00116
O10 -0.00066 0.00018 -0.00023
O11 0.00017 -0.00001 0.00038
O12 -0.00007 -0.00004 0.00073
O13 0.00003 0.00098 0.00007
O14 -0.00009 0.00016 0.00064
O15 -0.00008 -0.00016 0.00057
O16 0.00025 -0.00088 0.00008
O17 0.00002 0.00025 0.00015
O18 0.00618 0.00081 0.00297
O19 0.00015 0.00064 -0.00139
O20 -0.00128 -0.00034 -0.00050
O21 -0.00019 0.00093 -0.00084
O22 0.00104 0.00189 0.00253
O23 -0.00193 0.00197 -0.00127
O24 -0.00077 0.00168 -0.00260
O25 -0.00363 0.01991 -0.00263
O26 0.00073 -0.00093 -0.00032
O27 0.00041 -0.00004 0.00027
O28 -0.00022 -0.00006 0.00042
O29 -0.00003 0.00046 0.00019
O30 0.00018 -0.00006 0.00041
O31 0.00002 0.00005 0.00087
O32 0.00002 -0.00005 0.00063
O33 0.00013 0.00052 -0.00019
O34 0.00005 0.00010 0.00035
O35 0.00014 -0.00144 0.00036
O36 -0.00110 0.00128 -0.00992
Zn1 0.00547 0.00088 0.01354
Zn2 -0.00147 0.00175 0.00235
Zn3 -0.00072 -0.00052 -0.00067
Zn4 0.00126 0.00194 -0.00185
Zn5 -0.00362 0.00328 0.00397
Zn6 0.00066 -0.00406 0.00348
Zn7 -0.00098 -0.00082 0.00207
Zn8 0.00002 0.00692 0.00186
Ce1 0.00025 -0.00039 -0.00073
Ce2 0.00027 0.00044 -0.00078
Ce3 0.00128 0.00041 0.00036
Ce4 -0.00001 0.00024 0.00013
Ce5 -0.00019 -0.00096 -0.00027
Ce6 -0.00054 -0.00030 -0.00187
Ce7 -0.00002 -0.00022 -0.00108
Ce8 -0.00043 0.00016 -0.00112
Ce9 0.00185 -0.00164 -0.00139
Ce10 0.00002 0.00072 -0.00070
Ce11 -0.00037 -0.00071 -0.00069
Ce12 -0.00292 -0.00109 0.00321
Tl1 0.00022 -0.00011 0.00086
Tl2 0.00709 0.01051 -0.00210
Tl3 0.00275 -0.00038 0.00240
Tl4 0.00067 0.00556 0.00425
Tl5 -0.00307 -0.00361 -0.00162
Tl6 0.00131 -0.00403 -0.00065
Tl7 -0.00946 0.01124 -0.00345
Tl8 -0.00228 0.00128 -0.00231

O3 moved by -0.00002 -0.01500 0.00001; energy -217817.730229
O1 0.00360 -0.00386 -0.00743
O2 0.00118 -0.00061 0.00172
O3 0.00667 0.05815 0.01022
O4 0.00143 -0.00665 -0.00620
O5 -0.00840 0.00949 -0.00101
O6 0.00031 0.00130 -0.00117
O7 -0.00074 0.00107 0.01045
O8 0.00028 0.00016 -0.00092
O9 -0.00034 0.00011 0.00006
O10 0.00069 0.00003 0.00134
O11 0.00017 0.00001 0.00106
O12 -0.00010 -0.00004 0.00100
O13 -0.00073 -0.00017 0.00059
O14 -0.00013 0.00016 0.00138
O15 -0.00004 0.00026 0.00053
O16 0.00016 0.00071 0.00124
O17 0.00006 0.00020 0.00075
O18 -0.00364 -0.00238 -0.00453
O19 -0.00090 -0.00094 -0.00075
O20 0.00013 -0.00114 -0.00006
O21 0.00113 -0.00097 0.00033
O22 -0.00131 -0.00241 -0.00091
O23 0.00100 -0.00140 0.00056
O24 0.00014 -0.00241 0.00156
O25 0.00259 -0.02223 0.00104
O26 0.00028 0.00079 0.00106
O27 -0.00046 0.00015 0.00109
O28 -0.00041 -0.00003 0.00050
O29 -0.00007 0.00046 0.00084
O30 0.00021 -0.00005 0.00103
O31 0.00004 0.00008 0.00145
O32 0.00001 -0.00007 0.00101
O33 0.00017 -0.00059 0.00104
O34 -0.00003 -0.00030 0.00069
O35 -0.00022 0.00005 0.00024
O36 -0.00059 0.00039 0.00927
Zn1 -0.00410 -0.00310 -0.01303
Zn2 -0.00055 -0.00103 -0.00065
Zn3 -0.00018 -0.00006 0.00137
Zn4 -0.00011 0.00004 0.00246
Zn5 0.00186 -0.00380 -0.00419
Zn6 -0.00083 0.00407 -0.00634
Zn7 0.00038 -0.00007 -0.00294
Zn8 -0.00244 -0.00567 -0.00110
Ce1 -0.00010 0.00029 -0.00187
Ce2 -0.00005 -0.00031 -0.00185
Ce3 -0.00024 -0.00038 -0.00079
Ce4 0.00020 0.00057 -0.00119
Ce5 0.00006 0.00091 -0.00113
Ce6 0.00276 0.00057 -0.00032
Ce7 0.00028 -0.00053 -0.00213
Ce8 -0.00007 0.00042 -0.00234
Ce9 -0.00266 -0.00033 0.00050
Ce10 -0.00016 -0.00077 -0.00171
Ce11 0.00011 -0.00086 -0.00169
Ce12 0.00226 0.00149 -0.00421
Tl1 0.00031 0.00001 -0.00011
Tl2 -0.00622 -0.00849 0.00391
Tl3 0.00033 0.00203 0.00123
Tl4 0.00108 -0.00865 0.00092
Tl5 -0.00051 0.00509 0.00417
Tl6 0.00170 -0.00047 -0.00091
Tl7 0.00489 -0.00592 0.00323
Tl8 -0.00013 -0.00230 0.00162

O3 moved by 0.00240 0.00181 0.01470; energy -217817.729103
O1 -0.00899 0.01251 0.00744
O2 0.00203 -0.00062 0.00364
O3 -0.01909 -0.01894 -0.20720
O4 -0.00341 0.01237 0.01317
O5 0.00136 0.00204 -0.00747
O6 0.01064 -0.00104 0.01217
O7 -0.01433 -0.01627 0.02185
O8 0.00089 0.00066 0.00279
O9 -0.00031 -0.00005 0.00383
O10 0.00095 -0.00016 0.00370
O11 0.00032 0.00006 0.00368
O12 0.00003 -0.00005 0.00373
O13 -0.00042 0.00128 0.00260
O14 -0.00018 0.00001 0.00368
O15 -0.00010 0.00006 0.00386
O16 -0.00012 0.00072 0.00385
O17 0.00010 0.00018 0.00312
O18 0.01206 0.00533 0.01000
O19 -0.00243 -0.00153 0.00257
O20 -0.00146 -0.00081 0.00221
O21 0.00089 0.00096 -0.00269
O22 -0.00146 -0.00149 -0.00195
O23 0.00098 0.00105 -0.00273
O24 -0.00174 -0.00148 -0.00287
O25 -0.00080 0.00000 -0.00699
O26 -0.00034 0.00030 0.00356
O27 -0.00059 -0.00006 0.00337
O28 -0.00032 0.00004 0.00259
O29 -0.00015 0.00055 0.00351
O30 0.00024 -0.00004 0.00328
O31 -0.00005 0.00020 0.00386
O32 0.00005 -0.00007 0.00362
O33 0.00006 -0.00052 0.00322
O34 0.00006 -0.00011 0.00255
O35 0.00034 -0.00138 0.00298
O36 -0.01062 -0.02139 0.01793
Zn1 0.02076 0.01857 0.08830
Zn2 -0.00393 0.00038 0.00463
Zn3 -0.00052 -0.00105 -0.00445
Zn4 0.00170 0.00171 -0.00429
Zn5 -0.00180 -0.00138 0.01246
Zn6 -0.00036 -0.00278 0.00270
Zn7 0.00151 -0.00049 -0.00692
Zn8 0.00673 0.00849 0.02798
Ce1 -0.00032 0.00000 -0.00673
Ce2 0.00004 -0.00003 -0.00737
Ce3 -0.00103 0.00517 -0.00395
Ce4 0.00033 0.00042 -0.00612
Ce5 0.00025 0.00014 -0.00597
Ce6 -0.00283 -0.00465 -0.00616
Ce7 0.00013 -0.00070 -0.00708
Ce8 0.00013 0.00053 -0.00685
Ce9 0.00510 -0.00212 -0.00487
Ce10 -0.00017 0.00001 -0.00691
Ce11 0.00024 -0.00031 -0.00634
Ce12 0.00509 0.00482 -0.00859
Tl1 -0.00161 0.00085 -0.00157
Tl2 0.00518 0.00438 0.00955
Tl3 0.00343 -0.00001 0.00106
Tl4 0.00415 -0.00332 0.00893
Tl5 -0.00245 -0.00224 0.00284
Tl6 0.00212 -0.00202 0.00267
Tl7 -0.00258 0.00316 0.00437
Tl8 -0.00345 0.00019 0.00219

O3 moved by -0.00240 -0.00181 -0.01470; energy -217817.729132
O1 0.00946 -0.01221 -0.00858
O2 -0.00042 0.00047 -0.00325
O3 0.01806 0.01746 0.20255
O4 0.00273 -0.01227 -0.01222
O5 0.00060 0.00084 0.00470
O6 -0.00937 0.00112 -0.01264
O7 0.01641 0.01711 -0.02232
O8 0.00044 -0.00025 -0.00278
O9 -0.00048 0.00005 -0.00259
O10 -0.00091 0.00036 -0.00257
O11 0.00003 -0.00005 -0.00222
O12 -0.00021 -0.00004 -0.00198
O13 -0.00029 -0.00049 -0.00189
O14 -0.00004 0.00031 -0.00163
O15 -0.00002 0.00004 -0.00273
O16 0.00052 -0.00087 -0.00250
O17 -0.00002 0.00026 -0.00220
O18 -0.00978 -0.00705 -0.01179
O19 0.00172 0.00126 -0.00467
O20 0.00032 -0.00068 -0.00273
O21 0.00006 -0.00097 0.00209
O22 0.00117 0.00092 0.00348
O23 -0.00189 -0.00048 0.00193
O24 0.00108 0.00072 0.00172
O25 -0.00026 -0.00173 0.00529
O26 0.00136 -0.00043 -0.00280
O27 0.00054 0.00017 -0.00199
O28 -0.00030 -0.00013 -0.00167
O29 0.00005 0.00038 -0.00246
O30 0.00014 -0.00007 -0.00183
O31 0.00011 -0.00007 -0.00152
O32 -0.00003 -0.00005 -0.00196
O33 0.00025 0.00044 -0.00235
O34 -0.00004 -0.00009 -0.00150
O35 -0.00043 0.00002 -0.00236
O36 0.00912 0.02363 -0.01885
Zn1 -0.01768 -0.01872 -0.07787
Zn2 0.00186 0.00033 -0.00287
Zn3 -0.00038 0.00047 0.00517
Zn4 -0.00057 0.00027 0.00490
Zn5 0.00099 0.00171 -0.01314
Zn6 0.00021 0.00275 -0.00544
Zn7 -0.00212 -0.00040 0.00608
Zn8 -0.00993 -0.00844 -0.03255
Ce1 0.00046 -0.00009 0.00409
Ce2 0.00017 0.00016 0.00468
Ce3 0.00204 -0.00504 0.00351
Ce4 -0.00014 0.00039 0.00500
Ce5 -0.00037 -0.00018 0.00452
Ce6 0.00500 0.00483 0.00395
Ce7 0.00013 -0.00005 0.00383
Ce8 -0.00063 0.00005 0.00335
Ce9 -0.00585 0.00012 0.00399
Ce10 0.00002 -0.00007 0.00446
Ce11 -0.00050 -0.00125 0.00391
Ce12 -0.00569 -0.00434 0.00755
Tl1 0.00219 -0.00097 0.00230
Tl2 -0.00516 -0.00334 -0.00746
Tl3 -0.00040 0.00169 0.00247
Tl4 -0.00303 0.00102 -0.00375
Tl5 -0.00113 0.00378 -0.00037
Tl6 0.00091 -0.00245 -0.00404
Tl7 -0.00122 0.00141 -0.00457
Tl8 0.00111 -0.00122 -0.00292

O4 moved by 0.01500 0.00000 0.00000; energy -217817.730079
O1 -0.00016 -0.00007 -0.00106
O2 0.00042 -0.00008 0.00043
O3 -0.00176 -0.00209 -0.00273
O4 -0.07711 0.04399 0.03736
O5 0.00186 0.00256 -0.00144
O6 0.02034 -0.02141 0.00338
O7 -0.00128 0.00446 0.00067
O8 0.00060 0.00018 -0.00007
O9 -0.01631 0.00065 0.00309
O10 -0.00538 0.00021 0.00140
O11 0.00004 0.00001 0.00083
O12 -0.00003 0.00002 0.00133
O13 -0.00035 0.00020 0.00040
O14 0.00001 0.00007 0.00156
O15 0.00001 -0.00258 0.00607
O16 -0.00009 0.00705 -0.00552
O17 0.00016 0.00021 0.00042
O18 0.00156 -0.00114 -0.00104
O19 -0.00035 -0.00023 -0.00132
O20 -0.00054 -0.00066 -0.00060
O21 0.02204 0.00135 0.00262
O22 0.00841 -0.00207 0.00101
O23 0.01248 0.02331 0.00428
O24 0.01115 -0.03053 -0.00383
O25 -0.00233 -0.00033 0.00018
O26 0.00062 -0.00005 0.00021
O27 0.00409 0.00004 0.00151
O28 0.01722 0.00023 -0.00037
O29 -0.00014 0.00042 -0.00009
O30 0.00010 -0.00002 0.00019
O31 0.00004 0.00010 0.00097
O32 -0.00006 -0.00009 0.00095
O33 -0.00019 -0.00567 -0.00636
O34 0.00007 0.00223 0.00618
O35 -0.00018 -0.00039 0.00046
O36 -0.00258 0.00044 -0.00139
Zn1 0.00783 -0.02102 -0.01242
Zn2 -0.00763 -0.00168 0.00208
Zn3 -0.00044 -0.00027 0.00060
Zn4 0.00052 0.00097 0.00048
Zn5 0.00008 0.00012 -0.00222
Zn6 0.00877 -0.00372 -0.00348
Zn7 -0.00036 -0.00051 0.00000
Zn8 -0.00112 0.00073 0.00084
Ce1 0.00442 0.00009 -0.00158
Ce2 0.00444 -0.00017 -0.00141
Ce3 -0.00121 -0.00044 -0.00854
Ce4 0.00004 0.00045 -0.00017
Ce5 0.00000 0.00012 -0.00099
Ce6 -0.00950 0.00027 -0.01999
Ce7 -0.00396 -0.00103 -0.00138
Ce8 -0.00461 0.00096 -0.00143
Ce9 0.01691 -0.00089 -0.00603
Ce10 -0.00002 -0.00012 -0.00138
Ce11 -0.00019 -0.00088 -0.00082
Ce12 -0.00297 0.00560 0.00311
Tl1 0.00081 -0.00027 0.00036
Tl2 0.00178 0.00146 0.00268
Tl3 0.00152 0.00105 0.00212
Tl4 0.00103 -0.00124 0.00355
Tl5 -0.00152 0.00128 0.00143
Tl6 -0.00429 -0.00065 -0.00136
Tl7 -0.00092 0.00064 -0.00295
Tl8 -0.00182 -0.00113 -0.00080

O4 moved by -0.01500 0.00000 0.00000; energy -217817.730083
O1 0.00046 0.00060 0.00012
O2 0.00120 -0.00007 -0.00002
O3 0.00160 0.00140 0.00256
O4 0.07766 -0.04442 -0.03950
O5 0.00003 0.00037 -0.00136
O6 -0.01927 0.02114 -0.00424
O7 0.00378 -0.00315 -0.00164
O8 0.00073 0.00024 0.00010
O9 0.01551 -0.00064 -0.00197
O10 0.00540 -0.00001 -0.00029
O11 0.00031 0.00000 0.00065
O12 -0.00015 -0.00010 0.00044
O13 -0.00037 0.00060 0.00033
O14 -0.00024 0.00025 0.00051
O15 -0.00013 0.00258 -0.00490
O16 0.00051 -0.00737 0.00692
O17 -0.00008 0.00024 0.00052
O18 0.00091 -0.00046 -0.00052
O19 -0.00039 -0.00006 -0.00074
O20 -0.00061 -0.00084 0.00010
O21 -0.02128 -0.00141 -0.00327
O22 -0.00867 0.00151 0.00055
O23 -0.01359 -0.02248 -0.00517
O24 -0.01163 0.03025 0.00257
O25 0.00131 -0.00159 -0.00182
O26 0.00040 -0.00008 0.00056
O27 -0.00414 0.00007 -0.00015
O28 -0.01784 -0.00032 0.00142
O29 0.00005 0.00050 0.00117
O30 0.00029 -0.00009 0.00128
O31 0.00002 0.00003 0.00141
O32 0.00008 -0.00003 0.00072
O33 0.00050 0.00571 0.00728
O34 -0.00006 -0.00234 -0.00509
O35 0.00009 -0.00098 0.00019
O36 0.00094 0.00136 0.00086
Zn1 -0.00680 0.01909 0.01345
Zn2 0.00558 0.00245 -0.00032
Zn3 -0.00045 -0.00031 0.00008
Zn4 0.00061 0.00102 0.00010
Zn5 -0.00102 0.00014 0.00163
Zn6 -0.00893 0.00362 0.00103
Zn7 -0.00025 -0.00039 -0.00088
Zn8 -0.00133 0.00037 -0.00011
Ce1 -0.00428 -0.00019 -0.00109
Ce2 -0.00423 0.00031 -0.00131
Ce3 0.00225 0.00056 0.00818
Ce4 0.00014 0.00036 -0.00100
Ce5 -0.00012 -0.00016 -0.00050
Ce6 0.01284 -0.00008 0.01837
Ce7 0.00423 0.00031 -0.00194
Ce8 0.00412 -0.00041 -0.00213
Ce9 -0.01937 -0.00116 0.00696
Ce10 -0.00011 0.00007 -0.00112
Ce11 -0.00008 -0.00068 -0.00165
Ce12 0.00228 -0.00516 -0.00399
Tl1 -0.00024 0.00015 0.00035
Tl2 -0.00158 -0.00024 -0.00065
Tl3 0.00154 0.00062 0.00142
Tl4 0.00027 -0.00121 0.00162
Tl5 -0.00207 0.00023 0.00104
Tl6 0.00731 -0.00386 -0.00002
Tl7 -0.00312 0.00401 0.00273
Tl8 -0.00054 0.00011 0.00011

O4 moved by 0.00002 0.01500 -0.00001; energy -217817.728543
O1 -0.00030 0.00100 0.00003
O2 0.00083 -0.00012 0.00038
O3 -0.00032 0.00614 0.01159
O4 0.04220 -0.28223 -0.03329
O5 0.00130 0.00126 -0.00046
O6 -0.02645 0.01636 -0.00848
O7 0.01197 0.02780 -0.00763
O8 0.00071 0.00025 0.00013
O9 -0.00045 -0.00680 0.00061
O10 -0.00036 0.00098 0.00062
O11 0.00017 0.00006 0.00085
O12 -0.00004 -0.00004 0.00090
O13 -0.00041 0.00043 0.00046
O14 -0.00024 0.00016 0.00130
O15 -0.00048 -0.00006 -0.00028
O16 0.00087 -0.00102 -0.00036
O17 0.00005 0.00034 0.00062
O18 0.00182 -0.00050 -0.00043
O19 -0.00045 -0.00020 -0.00088
O20 -0.00063 -0.00075 -0.00010
O21 0.00065 -0.00302 -0.00163
O22 -0.00057 0.00470 -0.00044
O23 0.02800 0.02190 0.01182
O24 -0.03257 0.02663 0.01583
O25 -0.00112 0.00779 -0.00338
O26 0.00047 -0.00005 0.00055
O27 0.00013 0.00061 0.00097
O28 -0.00039 -0.00034 0.00091
O29 -0.00009 0.00047 0.00052
O30 0.00026 -0.00005 0.00093
O31 0.00002 -0.00011 0.00131
O32 0.00000 -0.00013 0.00094
O33 -0.00007 -0.00073 0.00088
O34 0.00017 -0.00052 0.00191
O35 -0.00002 -0.00075 0.00037
O36 -0.00097 0.00024 0.00046
Zn1 -0.01817 0.10094 0.05113
Zn2 0.00208 0.00041 0.00018
Zn3 -0.00042 -0.00032 0.00018
Zn4 0.00061 0.00103 0.00003
Zn5 -0.00180 -0.00458 -0.00383
Zn6 0.00256 0.07326 -0.04141
Zn7 -0.00025 -0.00039 -0.00072
Zn8 -0.00162 0.00019 -0.00224
Ce1 0.00027 0.00011 -0.00234
Ce2 0.00030 0.00001 -0.00019
Ce3 0.00038 -0.01427 -0.00089
Ce4 0.00010 0.00034 -0.00083
Ce5 -0.00002 -0.00006 -0.00096
Ce6 0.00211 0.01877 -0.00014
Ce7 0.00004 -0.00040 -0.00152
Ce8 -0.00043 0.00051 -0.00264
Ce9 -0.00277 0.01586 0.00088
Ce10 -0.00009 0.00002 -0.00151
Ce11 -0.00009 -0.00069 -0.00144
Ce12 -0.00547 -0.01332 0.00300
Tl1 0.00012 0.00002 0.00025
Tl2 0.00133 0.00226 0.00047
Tl3 0.00160 0.00082 0.00167
Tl4 0.00077 -0.00412 0.00291
Tl5 -0.00181 0.00083 0.00261
Tl6 0.00172 -0.00202 0.00203
Tl7 -0.00340 0.00575 -0.00164
Tl8 -0.00136 -0.00062 -0.00063

O4 moved by -0.00002 -0.01500 0.00001; energy -217817.728539
O1 0.00062 -0.00047 -0.00100
O2 0.00079 -0.00002 0.00001
O3 0.00023 -0.00699 -0.01202
O4 -0.04603 0.28343 0.04289
O5 0.00056 0.00169 -0.00231
O6 0.02793 -0.01643 0.00776
O7 -0.00975 -0.02709 0.00681
O8 0.00062 0.00016 -0.00011
O9 -0.00035 0.00679 0.00044
O10 0.00039 -0.00078 0.00054
O11 0.00018 -0.00006 0.00061
O12 -0.00013 -0.00005 0.00086
O13 -0.00030 0.00037 0.00025
O14 0.00002 0.00016 0.00075
O15 0.00036 0.00020 0.00141
O16 -0.00046 0.00090 0.00172
O17 0.00003 0.00010 0.00030
O18 0.00064 -0.00110 -0.00116
O19 -0.00029 -0.00008 -0.00122
O20 -0.00051 -0.00074 -0.00042
O21 0.00033 0.00300 0.00109
O22 0.00028 -0.00522 0.00199
O23 -0.02839 -0.02109 -0.01246
O24 0.03121 -0.02704 -0.01671
O25 0.00012 -0.00950 0.00176
O26 0.00055 -0.00008 0.00020
O27 -0.00018 -0.00049 0.00045
O28 -0.00021 0.00024 -0.00007
O29 -0.00001 0.00045 0.00053
O30 0.00012 -0.00007 0.00052
O31 0.00003 0.00024 0.00103
O32 0.00003 0.00001 0.00071
O33 0.00038 0.00060 -0.00001
O34 -0.00015 0.00027 -0.00085
O35 -0.00006 -0.00063 0.00025
O36 -0.00067 0.00157 -0.00101
Zn1 0.02221 -0.11189 -0.05557
Zn2 -0.00410 0.00026 0.00153
Zn3 -0.00047 -0.00026 0.00052
Zn4 0.00052 0.00096 0.00057
Zn5 0.00090 0.00484 0.00323
Zn6 -0.00253 -0.06549 0.03506
Zn7 -0.00036 -0.00051 -0.00014
Zn8 -0.00082 0.00090 0.00302
Ce1 -0.00012 -0.00016 -0.00030
Ce2 -0.00009 0.00008 -0.00251
Ce3 0.00067 0.01434 0.00041
Ce4 0.00009 0.00047 -0.00029
Ce5 -0.00010 0.00002 -0.00049
Ce6 0.00021 -0.01851 -0.00200
Ce7 0.00023 -0.00037 -0.00175
Ce8 -0.00008 0.00010 -0.00087
Ce9 0.00216 -0.01786 -0.00203
Ce10 -0.00005 -0.00007 -0.00094
Ce11 -0.00017 -0.00088 -0.00098
Ce12 0.00482 0.01376 -0.00408
Tl1 0.00044 -0.00014 0.00047
Tl2 -0.00118 -0.00107 0.00159
Tl3 0.00146 0.00085 0.00189
Tl4 0.00048 0.00168 0.00227
Tl5 -0.00178 0.00068 -0.00010
Tl6 0.00130 -0.00243 -0.00343
Tl7 -0.00055 -0.00109 0.00143
Tl8 -0.00100 -0.00040 -0.00005

O4 moved by 0.00240 0.00181 0.01470; energy -217817.729948
O1 -0.00127 0.00102 0.00148
O2 -0.00015 -0.00038 0.00385
O3 -0.00064 0.00650 0.01270
O4 0.02994 -0.06322 -0.09478
O5 0.00284 0.00351 -0.00519
O6 -0.00558 -0.00078 -0.01216
O7 0.00503 0.00856 -0.01005
O8 0.00064 0.00018 0.00220
O9 0.00271 0.00089 0.03399
O10 -0.00030 -0.00010 -0.00125
O11 0.00037 0.00018 0.00362
O12 0.00044 -0.00023 0.00369
O13 -0.00061 0.00006 0.00342
O14 0.00034 0.00016 0.00392
O15 0.00109 -0.00445 0.00155
O16 -0.00064 -0.00699 0.00303
O17 0.00007 0.00018 0.00276
O18 0.00136 -0.00022 0.00130
O19 -0.00066 -0.00064 0.00238
O20 -0.00075 -0.00115 0.00249
O21 -0.00072 -0.00190 -0.00948
O22 0.00061 0.00002 -0.00230
O23 0.00142 0.00864 -0.00913
O24 -0.00228 0.00984 -0.01239
O25 0.00074 -0.00647 0.00145
O26 0.00012 0.00025 0.00271
O27 0.00015 0.00005 -0.00036
O28 -0.00160 -0.00021 0.00797
O29 -0.00052 0.00040 0.00359
O30 -0.00001 0.00015 0.00339
O31 -0.00005 0.00014 0.00383
O32 0.00000 -0.00021 0.00516
O33 -0.00105 0.00457 0.00234
O34 0.00097 0.00415 0.00180
O35 -0.00009 0.00012 0.00369
O36 -0.00022 0.00055 0.00331
Zn1 -0.00863 0.04840 0.03077
Zn2 -0.00209 0.00198 0.00496
Zn3 -0.00046 -0.00044 -0.00214
Zn4 0.00068 0.00133 -0.00228
Zn5 -0.00272 -0.00135 0.00265
Zn6 -0.00055 -0.00575 0.01398
Zn7 0.00023 -0.00044 -0.00309
Zn8 -0.00140 -0.00024 -0.00358
Ce1 -0.00034 -0.00562 -0.00803
Ce2 -0.00032 0.00603 -0.00845
Ce3 -0.00035 -0.00191 0.00557
Ce4 0.00010 0.00046 -0.00638
Ce5 0.00051 0.00055 -0.00624
Ce6 -0.01213 0.00171 0.01002
Ce7 0.00036 0.00154 -0.00627
Ce8 0.00002 -0.00158 -0.00644
Ce9 -0.00172 -0.00255 0.02668
Ce10 0.00002 -0.00034 -0.00701
Ce11 0.00003 -0.00020 -0.00686
Ce12 -0.00216 -0.00221 0.00752
Tl1 0.00134 -0.00039 -0.00213
Tl2 0.00054 0.00098 -0.00131
Tl3 0.00116 0.00068 -0.00051
Tl4 0.00369 -0.00260 0.00326
Tl5 -0.00172 0.00114 -0.00005
Tl6 0.00122 -0.00227 0.00354
Tl7 -0.00574 0.00077 -0.00206
Tl8 -0.00123 -0.00084 -0.00068

O4 moved by -0.00240 -0.00181 -0.01470; energy -217817.729948
O1 0.00160 -0.00050 -0.00244
O2 0.00179 0.00024 -0.00349
O3 0.00050 -0.00737 -0.01319
O4 -0.03126 0.06551 0.09343
O5 -0.00098 -0.00064 0.00250
O6 0.00640 0.00101 0.01130
O7 -0.00258 -0.00724 0.00922
O8 0.00070 0.00023 -0.00219
O9 -0.00346 -0.00089 -0.03178
O10 0.00033 0.00029 0.00231
O11 -0.00002 -0.00018 -0.00217
O12 -0.00061 0.00014 -0.00196
O13 -0.00011 0.00075 -0.00274
O14 -0.00054 0.00017 -0.00189
O15 -0.00119 0.00449 -0.00045
O16 0.00103 0.00678 -0.00172
O17 0.00001 0.00027 -0.00187
O18 0.00111 -0.00139 -0.00289
O19 -0.00007 0.00036 -0.00450
O20 -0.00039 -0.00034 -0.00302
O21 0.00168 0.00185 0.00888
O22 -0.00090 -0.00056 0.00391
O23 -0.00259 -0.00821 0.00818
O24 0.00195 -0.01083 0.01105
O25 -0.00179 0.00467 -0.00314
O26 0.00090 -0.00039 -0.00196
O27 -0.00019 0.00006 0.00168
O28 0.00102 0.00012 -0.00705
O29 0.00041 0.00052 -0.00256
O30 0.00038 -0.00026 -0.00195
O31 0.00011 -0.00002 -0.00152
O32 0.00002 0.00009 -0.00350
O33 0.00133 -0.00464 -0.00152
O34 -0.00093 -0.00430 -0.00078
O35 0.00001 -0.00150 -0.00308
O36 -0.00142 0.00127 -0.00387
Zn1 0.01101 -0.05280 -0.02992
Zn2 0.00011 -0.00125 -0.00332
Zn3 -0.00043 -0.00014 0.00286
Zn4 0.00045 0.00066 0.00289
Zn5 0.00182 0.00162 -0.00335
Zn6 0.00048 0.00587 -0.01641
Zn7 -0.00084 -0.00046 0.00224
Zn8 -0.00104 0.00134 0.00437
Ce1 0.00050 0.00545 0.00543
Ce2 0.00055 -0.00582 0.00579
Ce3 0.00138 0.00200 -0.00587
Ce4 0.00009 0.00034 0.00531
Ce5 -0.00063 -0.00059 0.00483
Ce6 0.01509 -0.00146 -0.01156
Ce7 -0.00010 -0.00228 0.00307
Ce8 -0.00054 0.00215 0.00300
Ce9 -0.00010 0.00057 -0.02685
Ce10 -0.00018 0.00029 0.00459
Ce11 -0.00028 -0.00137 0.00446
Ce12 0.00149 0.00272 -0.00838
Tl1 -0.00079 0.00028 0.00287
Tl2 -0.00038 0.00022 0.00339
Tl3 0.00191 0.00098 0.00407
Tl4 -0.00246 0.00017 0.00187
Tl5 -0.00188 0.00036 0.00255
Tl6 0.00181 -0.00223 -0.00503
Tl7 0.00182 0.00396 0.00186
Tl8 -0.00113 -0.00017 -0.00001

O5 moved by 0.01500 0.00000 0.00000; energy -217817.729347
O1 0.00271 0.00099 0.00023
O2 0.00047 -0.00031 0.00057
O3 0.02275 0.00908 -0.00467
O4 0.00058 0.00032 0.00210
O5 -0.17713 0.07331 0.03311
O6 0.00750 0.00004 -0.00694
O7 0.00838 -0.00324 0.01814
O8 0.00099 0.00042 -0.00033
O9 0.00003 -0.00004 0.00076
O10 0.00133 -0.00011 0.00179
O11 0.00015 0.00004 0.00093
O12 0.00000 0.00001 0.00086
O13 -0.00061 0.00014 -0.00014
O14 -0.00001 0.00009 0.00114
O15 -0.00005 0.00010 -0.00039
O16 -0.00020 0.00080 0.00149
O17 0.00009 0.00025 0.00052
O18 -0.00228 -0.00065 -0.00649
O19 -0.00018 -0.00024 -0.00105
O20 -0.00048 0.00008 0.00064
O21 -0.00144 -0.00497 -0.00590
O22 -0.00211 0.00686 -0.00709
O23 -0.00001 0.00081 0.00082
O24 -0.00122 -0.00190 0.00025
O25 0.00931 0.00329 0.00177
O26 0.00104 -0.00016 0.00084
O27 -0.00081 -0.00002 0.00066
O28 -0.00062 -0.00002 -0.00002
O29 -0.00014 0.00054 0.00081
O30 0.00014 -0.00013 0.00093
O31 0.00006 0.00005 0.00132
O32 0.00000 -0.00011 0.00105
O33 -0.00002 -0.00058 0.00104
O34 0.00020 -0.00021 0.00037
O35 -0.00065 -0.00075 0.00029
O36 0.00043 0.00170 -0.00153
Zn1 -0.00466 -0.00334 -0.00343
Zn2 0.03944 -0.01527 -0.04398
Zn3 0.00050 -0.00081 0.00116
Zn4 -0.00046 0.00039 0.00003
Zn5 0.08360 -0.07336 0.00895
Zn6 -0.00125 0.00028 -0.00284
Zn7 -0.00082 -0.00002 -0.00008
Zn8 -0.00283 0.00091 0.00487
Ce1 -0.00021 0.00032 -0.00185
Ce2 -0.00037 -0.00030 -0.00184
Ce3 -0.00301 -0.00240 0.00171
Ce4 0.00039 0.00009 -0.00082
Ce5 -0.00027 0.00019 -0.00061
Ce6 -0.00116 0.00270 0.00020
Ce7 0.00057 -0.00055 -0.00166
Ce8 0.00000 0.00048 -0.00191
Ce9 0.00270 -0.00064 -0.00107
Ce10 -0.00026 -0.00015 -0.00138
Ce11 0.00011 -0.00054 -0.00237
Ce12 0.00651 0.00302 -0.00583
Tl1 0.00081 0.00043 0.00043
Tl2 -0.00317 -0.00167 0.00181
Tl3 0.00158 0.00039 0.00180
Tl4 -0.00459 0.00183 0.00268
Tl5 -0.00290 -0.00008 0.00215
Tl6 0.00294 -0.00332 -0.00194
Tl7 0.00726 0.00942 -0.00263
Tl8 0.01136 -0.00344 0.01051

O5 moved by -0.01500 0.00000 0.00000; energy -217817.729348
O1 -0.00237 -0.00045 -0.00122
O2 0.00117 0.00017 -0.00021
O3 -0.02239 -0.00969 0.00423
O4 -0.00124 -0.00042 -0.00142
O5 0.17323 -0.06585 -0.03968
O6 -0.00656 0.00004 0.00636
O7 -0.00599 0.00433 -0.01878
O8 0.00035 -0.00001 0.00034
O9 -0.00082 0.00004 0.00047
O10 -0.00130 0.00031 -0.00066
O11 0.00020 -0.00004 0.00052
O12 -0.00017 -0.00010 0.00088
O13 -0.00010 0.00066 0.00083
O14 -0.00020 0.00023 0.00089
O15 -0.00006 0.00000 0.00152
O16 0.00060 -0.00095 -0.00016
O17 0.00000 0.00020 0.00038
O18 0.00479 -0.00099 0.00490
O19 -0.00056 -0.00004 -0.00107
O20 -0.00067 -0.00157 -0.00118
O21 0.00241 0.00483 0.00527
O22 0.00188 -0.00730 0.00857
O23 -0.00090 -0.00025 -0.00155
O24 0.00058 0.00114 -0.00132
O25 -0.01050 -0.00511 -0.00332
O26 -0.00002 0.00003 -0.00009
O27 0.00076 0.00014 0.00071
O28 0.00000 -0.00007 0.00092
O29 0.00004 0.00038 0.00023
O30 0.00024 0.00002 0.00051
O31 0.00000 0.00008 0.00101
O32 0.00003 -0.00002 0.00059
O33 0.00032 0.00049 -0.00018
O34 -0.00017 0.00000 0.00068
O35 0.00057 -0.00062 0.00032
O36 -0.00209 0.00011 0.00095
Zn1 0.00618 0.00145 0.00424
Zn2 -0.04200 0.01668 0.04837
Zn3 -0.00140 0.00023 -0.00044
Zn4 0.00159 0.00160 0.00057
Zn5 -0.07863 0.06787 -0.00820
Zn6 0.00110 -0.00027 0.00005
Zn7 0.00020 -0.00088 -0.00077
Zn8 0.00038 0.00020 -0.00406
Ce1 0.00036 -0.00041 -0.00077
Ce2 0.00059 0.00043 -0.00082
Ce3 0.00397 0.00251 -0.00216
Ce4 -0.00020 0.00072 -0.00027
Ce5 0.00015 -0.00023 -0.00081
Ce6 0.00331 -0.00250 -0.00242
Ce7 -0.00031 -0.00020 -0.00157
Ce8 -0.00050 0.00011 -0.00157
Ce9 -0.00344 -0.00135 0.00019
Ce10 0.00012 0.00010 -0.00104
Ce11 -0.00037 -0.00102 -0.00003
Ce12 -0.00709 -0.00258 0.00483
Tl1 -0.00026 -0.00054 0.00030
Tl2 0.00337 0.00287 0.00028
Tl3 0.00148 0.00128 0.00177
Tl4 0.00587 -0.00430 0.00250
Tl5 -0.00069 0.00160 0.00037
Tl6 0.00008 -0.00116 0.00047
Tl7 -0.01113 -0.00435 0.00230
Tl8 -0.01378 0.00248 -0.01157

O5 moved by 0.00002 0.01500 -0.00001; energy -217817.729911
O1 0.00138 0.00130 0.00108
O2 0.00059 -0.00005 -0.00016
O3 -0.00333 -0.00846 0.00196
O4 0.00078 -0.00028 0.00233
O5 0.06754 -0.10147 0.00208
O6 0.00016 -0.00219 0.00102
O7 -0.00402 -0.00011 -0.00984
O8 0.00040 0.00039 -0.00030
O9 -0.00036 0.00003 0.00096
O10 -0.00044 0.00026 -0.00098
O11 0.00018 -0.00004 0.00009
O12 -0.00010 -0.00007 0.00040
O13 -0.00039 0.00047 -0.00016
O14 -0.00011 0.00022 0.00052
O15 -0.00006 -0.00090 0.00034
O16 0.00033 -0.00152 -0.00004
O17 -0.00002 0.00022 -0.00014
O18 0.00087 0.00061 0.00387
O19 -0.00016 0.00012 -0.00178
O20 -0.00051 -0.00085 -0.00085
O21 -0.00022 0.00996 0.00769
O22 0.00285 0.00399 -0.00802
O23 -0.00008 0.00175 -0.00159
O24 -0.00031 0.00247 -0.00069
O25 -0.00421 0.00925 -0.00134
O26 0.00063 -0.00029 -0.00036
O27 0.00023 -0.00006 -0.00104
O28 -0.00037 -0.00014 0.00127
O29 -0.00003 0.00043 -0.00006
O30 0.00019 -0.00005 0.00022
O31 0.00003 0.00005 0.00073
O32 0.00001 -0.00001 0.00036
O33 0.00017 0.00095 -0.00010
O34 -0.00001 0.00081 0.00001
O35 0.00020 -0.00122 -0.00008
O36 0.00059 0.00004 -0.00193
Zn1 0.00169 0.00215 -0.00040
Zn2 -0.01931 0.01036 0.02169
Zn3 -0.00062 -0.00062 0.00015
Zn4 0.00067 0.00092 0.00117
Zn5 -0.04422 0.05352 -0.00780
Zn6 -0.00127 -0.00302 -0.00108
Zn7 -0.00045 -0.00056 0.00046
Zn8 0.00000 0.00163 -0.00100
Ce1 0.00011 -0.00059 -0.00024
Ce2 0.00023 0.00064 -0.00024
Ce3 -0.00129 0.00053 0.00205
Ce4 0.00002 0.00042 0.00061
Ce5 -0.00013 -0.00004 0.00040
Ce6 0.00282 -0.00091 -0.00207
Ce7 0.00002 0.00043 -0.00064
Ce8 -0.00029 -0.00044 -0.00074
Ce9 -0.00260 -0.00174 -0.00251
Ce10 -0.00002 -0.00003 -0.00027
Ce11 -0.00029 -0.00092 -0.00017
Ce12 -0.00027 -0.00199 0.00464
Tl1 0.00033 0.00000 0.00188
Tl2 -0.00193 0.00190 0.00082
Tl3 0.00145 0.00069 0.00193
Tl4 -0.00085 0.00066 0.00054
Tl5 -0.00205 -0.00353 -0.00182
Tl6 0.00313 -0.00780 0.00059
Tl7 0.01003 0.02986 -0.00386
Tl8 -0.00734 0.00292 -0.00963

O5 moved by -0.00002 -0.01500 0.00001; energy -217817.729867
O1 -0.00101 -0.00073 -0.00205
O2 0.00103 -0.00010 0.00053
O3 0.00309 0.00761 -0.00229
O4 -0.00142 0.00015 -0.00160
O5 -0.07100 0.10457 -0.00502
O6 0.00095 0.00224 -0.00180
O7 0.00632 0.00130 0.00895
O8 0.00093 0.00003 0.00030
O9 -0.00042 -0.00002 0.00028
O10 0.00047 -0.00005 0.00209
O11 0.00017 0.00005 0.00135
O12 -0.00007 -0.00001 0.00133
O13 -0.00032 0.00034 0.00084
O14 -0.00011 0.00010 0.00151
O15 -0.00006 0.00100 0.00077
O16 0.00007 0.00135 0.00137
O17 0.00011 0.00023 0.00104
O18 0.00160 -0.00218 -0.00549
O19 -0.00058 -0.00041 -0.00034
O20 -0.00063 -0.00063 0.00033
O21 0.00116 -0.01006 -0.00819
O22 -0.00316 -0.00438 0.00958
O23 -0.00085 -0.00118 0.00088
O24 -0.00033 -0.00320 -0.00036
O25 0.00337 -0.01113 -0.00036
O26 0.00040 0.00015 0.00110
O27 -0.00027 0.00017 0.00240
O28 -0.00026 0.00005 -0.00035
O29 -0.00007 0.00049 0.00109
O30 0.00019 -0.00006 0.00123
O31 0.00003 0.00008 0.00159
O32 0.00001 -0.00011 0.00128
O33 0.00013 -0.00103 0.00096
O34 0.00003 -0.00101 0.00104
O35 -0.00030 -0.00017 0.00069
O36 -0.00221 0.00175 0.00131
Zn1 -0.00019 -0.00400 0.00122
Zn2 0.01751 -0.01017 -0.02023
Zn3 -0.00025 0.00003 0.00056
Zn4 0.00044 0.00106 -0.00056
Zn5 0.04715 -0.05484 0.00803
Zn6 0.00109 0.00300 -0.00178
Zn7 -0.00018 -0.00034 -0.00129
Zn8 -0.00244 -0.00052 0.00178
Ce1 0.00003 0.00050 -0.00238
Ce2 -0.00001 -0.00050 -0.00242
Ce3 0.00229 -0.00048 -0.00248
Ce4 0.00017 0.00038 -0.00169
Ce5 0.00000 0.00000 -0.00181
Ce6 -0.00065 0.00115 -0.00015
Ce7 0.00024 -0.00117 -0.00259
Ce8 -0.00021 0.00102 -0.00273
Ce9 0.00183 -0.00023 0.00160
Ce10 -0.00013 -0.00002 -0.00215
Ce11 0.00003 -0.00064 -0.00224
Ce12 -0.00035 0.00240 -0.00564
Tl1 0.00024 -0.00009 -0.00113
Tl2 0.00204 -0.00065 0.00127
Tl3 0.00162 0.00098 0.00164
Tl4 0.00208 -0.00309 0.00464
Tl5 -0.00157 0.00496 0.00435
Tl6 -0.00007 0.00337 -0.00212
Tl7 -0.01283 -0.02318 0.00323
Tl8 0.00506 -0.00406 0.00907

O5 moved by 0.00240 0.00181 0.01470; energy -217817.729458
O1 0.00263 0.00305 -0.00159
O2 0.00010 -0.00060 0.00305
O3 0.00158 -0.00024 -0.00640
O4 -0.00008 0.00089 -0.00309
O5 0.02008 0.00286 -0.16668
O6 0.00143 0.00109 0.00029
O7 0.01116 -0.00346 0.01173
O8 0.00030 0.00072 0.00236
O9 -0.00029 0.00006 0.00242
O10 0.00055 -0.00019 0.00401
O11 0.00024 0.00011 0.00365
O12 -0.00015 0.00002 0.00373
O13 -0.00070 0.00079 0.00256
O14 -0.00026 -0.00009 0.00376
O15 -0.00027 0.00061 0.00324
O16 0.00045 0.00065 0.00393
O17 0.00016 0.00020 0.00332
O18 -0.00232 0.00163 0.00514
O19 -0.00053 -0.00069 0.00178
O20 -0.00042 0.00052 0.00364
O21 -0.00142 0.01555 0.01239
O22 -0.00554 -0.01675 0.01917
O23 -0.00139 -0.00028 -0.00342
O24 0.00069 -0.00168 -0.00322
O25 0.00010 0.00319 -0.00548
O26 0.00134 -0.00009 0.00317
O27 -0.00034 0.00033 0.00473
O28 -0.00057 -0.00021 0.00362
O29 -0.00003 0.00068 0.00380
O30 0.00034 -0.00018 0.00342
O31 0.00001 0.00020 0.00418
O32 -0.00002 -0.00013 0.00371
O33 0.00047 -0.00057 0.00317
O34 -0.00034 -0.00068 0.00283
O35 -0.00079 -0.00125 0.00387
O36 -0.00004 -0.00006 -0.00167
Zn1 -0.00158 -0.00347 0.00510
Zn2 -0.05249 0.01880 0.08342
Zn3 0.00010 -0.00179 -0.00353
Zn4 -0.00111 0.00013 -0.00234
Zn5 0.01772 -0.01863 0.01541
Zn6 -0.00032 0.00001 0.00335
Zn7 -0.00106 0.00029 -0.00193
Zn8 0.00059 0.00193 0.00209
Ce1 -0.00016 0.00046 -0.00671
Ce2 0.00004 -0.00047 -0.00710
Ce3 0.00563 0.00212 -0.00534
Ce4 0.00027 -0.00026 -0.00629
Ce5 0.00039 0.00008 -0.00586
Ce6 0.00601 -0.00141 -0.00436
Ce7 0.00018 -0.00092 -0.00781
Ce8 -0.00001 0.00069 -0.00761
Ce9 -0.00634 -0.00286 -0.00502
Ce10 0.00030 0.00009 -0.00668
Ce11 -0.00024 0.00013 -0.00825
Ce12 -0.00212 0.00388 -0.00964
Tl1 0.00172 0.00124 -0.00213
Tl2 -0.00137 0.00144 0.00385
Tl3 0.00145 -0.00046 0.00003
Tl4 0.00057 -0.00047 0.00518
Tl5 -0.00181 -0.00149 0.00165
Tl6 0.00240 -0.00170 0.00450
Tl7 -0.00598 -0.00125 0.00433
Tl8 0.01103 -0.00208 0.02655

O5 moved by -0.00240 -0.00181 -0.01470; energy -217817.729499
O1 -0.00235 -0.00257 0.00067
O2 0.00154 0.00047 -0.00268
O3 -0.00192 -0.00062 0.00611
O4 -0.00055 -0.00099 0.00377
O5 -0.01208 -0.00121 0.16093
O6 -0.00015 -0.00100 -0.00110
O7 -0.00868 0.00451 -0.01250
O8 0.00104 -0.00032 -0.00236
O9 -0.00049 -0.00005 -0.00121
O10 -0.00052 0.00039 -0.00290
O11 0.00011 -0.00011 -0.00221
O12 -0.00003 -0.00011 -0.00200
O13 -0.00001 0.00001 -0.00186
O14 0.00004 0.00041 -0.00173
O15 0.00015 -0.00051 -0.00214
O16 -0.00005 -0.00081 -0.00261
O17 -0.00008 0.00024 -0.00243
O18 0.00487 -0.00330 -0.00690
O19 -0.00021 0.00042 -0.00389
O20 -0.00073 -0.00204 -0.00420
O21 0.00228 -0.01540 -0.01289
O22 0.00515 0.01600 -0.01744
O23 0.00047 0.00083 0.00265
O24 -0.00132 0.00093 0.00211
O25 -0.00123 -0.00502 0.00374
O26 -0.00034 -0.00004 -0.00245
O27 0.00028 -0.00021 -0.00338
O28 -0.00006 0.00012 -0.00272
O29 -0.00007 0.00023 -0.00278
O30 0.00004 0.00008 -0.00199
O31 0.00005 -0.00007 -0.00187
O32 0.00004 0.00001 -0.00208
O33 -0.00016 0.00049 -0.00232
O34 0.00036 0.00047 -0.00179
O35 0.00072 -0.00012 -0.00329
O36 -0.00163 0.00189 0.00115
Zn1 0.00304 0.00160 -0.00424
Zn2 0.04571 -0.01671 -0.07608
Zn3 -0.00101 0.00123 0.00427
Zn4 0.00228 0.00189 0.00295
Zn5 -0.01876 0.01906 -0.01638
Zn6 0.00017 -0.00001 -0.00611
Zn7 0.00047 -0.00121 0.00107
Zn8 -0.00306 -0.00084 -0.00136
Ce1 0.00031 -0.00056 0.00411
Ce2 0.00018 0.00060 0.00446
Ce3 -0.00463 -0.00207 0.00494
Ce4 -0.00008 0.00108 0.00521
Ce5 -0.00051 -0.00013 0.00445
Ce6 -0.00382 0.00167 0.00220
Ce7 0.00008 0.00017 0.00460
Ce8 -0.00049 -0.00011 0.00415
Ce9 0.00556 0.00087 0.00415
Ce10 -0.00045 -0.00015 0.00428
Ce11 -0.00002 -0.00170 0.00591
Ce12 0.00152 -0.00344 0.00865
Tl1 -0.00119 -0.00138 0.00286
Tl2 0.00157 -0.00023 -0.00183
Tl3 0.00161 0.00214 0.00352
Tl4 0.00066 -0.00198 0.00000
Tl5 -0.00178 0.00304 0.00083
Tl6 0.00063 -0.00278 -0.00588
Tl7 0.00196 0.00580 -0.00448
Tl8 -0.01447 0.00120 -0.02969

O6 moved by 0.01500 0.00000 0.00000; energy -217817.728533
O1 -0.00002 0.00063 -0.00025
O2 0.00082 -0.00008 0.00036
O3 0.00549 -0.00017 0.00909
O4 0.01938 -0.02707 -0.00567
O5 0.00800 0.00108 -0.00159
O6 -0.28419 0.03106 -0.03312
O7 0.02941 0.01458 -0.00670
O8 0.00068 0.00021 0.00010
O9 -0.00056 -0.00079 -0.00008
O10 -0.00090 0.00082 -0.00054
O11 0.00019 -0.00005 0.00073
O12 -0.00009 -0.00006 0.00100
O13 -0.00037 0.00041 0.00048
O14 -0.00029 0.00016 0.00117
O15 -0.00818 -0.00012 0.00060
O16 0.00110 -0.00075 0.00079
O17 0.00005 0.00031 0.00063
O18 0.00164 -0.00052 -0.00055
O19 -0.00045 -0.00023 -0.00091
O20 -0.00059 -0.00077 -0.00016
O21 0.02651 0.03147 0.01198
O22 0.02339 -0.03256 0.01480
O23 -0.00282 0.00052 -0.00155
O24 0.00496 -0.00048 -0.00193
O25 -0.00096 -0.00072 0.00017
O26 0.00047 -0.00005 0.00050
O27 -0.00047 -0.00019 0.00115
O28 -0.00094 0.00036 0.00178
O29 -0.00005 0.00045 0.00064
O30 0.00029 -0.00005 0.00088
O31 0.00004 -0.00007 0.00140
O32 0.00003 0.00001 0.00087
O33 0.00065 0.00035 0.00065
O34 -0.00028 0.00005 0.00087
O35 -0.00003 -0.00067 0.00043
O36 -0.00102 0.00016 0.00031
Zn1 0.09990 -0.01165 0.05985
Zn2 0.07803 -0.00251 -0.04902
Zn3 -0.00044 -0.00030 0.00020
Zn4 0.00064 0.00100 0.00016
Zn5 -0.00461 -0.00092 -0.00390
Zn6 0.00052 0.00330 -0.00192
Zn7 -0.00025 -0.00046 -0.00069
Zn8 -0.00120 0.00010 -0.00177
Ce1 0.00009 -0.00021 -0.00124
Ce2 0.00002 0.00029 -0.00007
Ce3 0.01679 -0.00223 -0.00032
Ce4 0.00006 0.00040 -0.00080
Ce5 0.00000 -0.00001 -0.00095
Ce6 0.01904 0.00209 0.00019
Ce7 0.00028 -0.00010 -0.00269
Ce8 -0.00004 0.00006 -0.00255
Ce9 -0.01542 -0.00160 -0.00140
Ce10 -0.00002 -0.00002 -0.00150
Ce11 -0.00017 -0.00075 -0.00145
Ce12 -0.01417 -0.00406 0.00317
Tl1 0.00026 -0.00005 0.00029
Tl2 0.00117 0.00185 0.00046
Tl3 0.00157 0.00084 0.00174
Tl4 0.00291 -0.00259 0.00192
Tl5 -0.00198 0.00056 0.00107
Tl6 0.00188 -0.00230 0.00184
Tl7 -0.00498 0.00265 -0.00010
Tl8 -0.00079 -0.00051 0.00112

O6 moved by -0.01500 0.00000 0.00000; energy -217817.728512
O1 0.00034 -0.00010 -0.00069
O2 0.00081 -0.00006 0.00002
O3 -0.00571 -0.00055 -0.00945
O4 -0.02023 0.02737 0.00632
O5 -0.00607 0.00189 -0.00100
O6 0.28621 -0.03245 0.04277
O7 -0.02749 -0.01364 0.00586
O8 0.00066 0.00020 -0.00008
O9 -0.00018 0.00080 0.00131
O10 0.00097 -0.00061 0.00169
O11 0.00016 0.00006 0.00073
O12 -0.00008 -0.00003 0.00074
O13 -0.00034 0.00040 0.00022
O14 0.00007 0.00017 0.00088
O15 0.00804 0.00022 0.00030
O16 -0.00070 0.00059 0.00058
O17 0.00003 0.00014 0.00029
O18 0.00083 -0.00108 -0.00103
O19 -0.00029 -0.00006 -0.00118
O20 -0.00056 -0.00072 -0.00036
O21 -0.02524 -0.03088 -0.01247
O22 -0.02340 0.03136 -0.01309
O23 0.00190 0.00004 0.00081
O24 -0.00558 -0.00027 0.00081
O25 -0.00005 -0.00110 -0.00188
O26 0.00055 -0.00008 0.00026
O27 0.00038 0.00031 0.00024
O28 0.00027 -0.00046 -0.00085
O29 -0.00005 0.00047 0.00041
O30 0.00009 -0.00006 0.00058
O31 0.00002 0.00020 0.00094
O32 0.00000 -0.00013 0.00079
O33 -0.00034 -0.00043 0.00025
O34 0.00030 -0.00024 0.00010
O35 -0.00006 -0.00071 0.00019
O36 -0.00062 0.00166 -0.00086
Zn1 -0.10702 0.01125 -0.06495
Zn2 -0.07228 0.00286 0.04645
Zn3 -0.00045 -0.00028 0.00050
Zn4 0.00050 0.00099 0.00044
Zn5 0.00373 0.00116 0.00331
Zn6 -0.00072 -0.00328 -0.00086
Zn7 -0.00037 -0.00044 -0.00018
Zn8 -0.00125 0.00101 0.00255
Ce1 0.00003 0.00012 -0.00141
Ce2 0.00015 -0.00016 -0.00264
Ce3 -0.01578 0.00246 -0.00032
Ce4 0.00013 0.00041 -0.00032
Ce5 -0.00013 -0.00003 -0.00050
Ce6 -0.01682 -0.00190 -0.00243
Ce7 0.00002 -0.00065 -0.00057
Ce8 -0.00044 0.00053 -0.00096
Ce9 0.01462 -0.00036 0.00049
Ce10 -0.00012 -0.00002 -0.00095
Ce11 -0.00009 -0.00082 -0.00098
Ce12 0.01354 0.00448 -0.00423
Tl1 0.00031 -0.00006 0.00043
Tl2 -0.00101 -0.00065 0.00160
Tl3 0.00149 0.00083 0.00181
Tl4 -0.00169 0.00017 0.00327
Tl5 -0.00162 0.00095 0.00144
Tl6 0.00117 -0.00218 -0.00323
Tl7 0.00102 0.00204 -0.00012
Tl8 -0.00157 -0.00051 -0.00182

O6 moved by 0.00002 0.01500 -0.00001; energy -217817.730019
O1 0.00124 -0.00046 0.00245
O2 0.00076 0.00015 0.00022
O3 -0.00105 -0.00164 -0.00085
O4 -0.02171 0.01628 0.00079
O5 0.00089 -0.00075 -0.00003
O6 0.03154 -0.08557 0.01528
O7 0.00939 0.00073 0.00005
O8 0.00094 0.00012 0.00044
O9 -0.00579 -0.00004 0.00778
O10 0.00721 -0.00014 -0.00651
O11 0.00011 -0.00001 0.00026
O12 -0.00011 -0.00014 0.00117
O13 -0.00037 0.00043 0.00042
O14 -0.00011 0.00019 0.00112
O15 0.00037 -0.01717 0.00205
O16 0.00027 -0.00612 0.00115
O17 0.00009 0.00016 0.00007
O18 0.00130 -0.00076 -0.00084
O19 -0.00026 0.00000 -0.00074
O20 -0.00068 -0.00088 -0.00002
O21 0.02672 0.01185 0.00197
O22 -0.03000 0.01468 -0.00238
O23 0.00030 0.02171 0.00166
O24 -0.00235 0.00951 -0.00032
O25 0.00016 0.00010 -0.00137
O26 0.00051 -0.00019 0.00062
O27 -0.00544 -0.00025 -0.00667
O28 0.00409 -0.00005 0.00773
O29 -0.00005 0.00026 0.00079
O30 0.00019 0.00016 0.00091
O31 -0.00006 0.00009 0.00202
O32 0.00008 -0.00002 0.00164
O33 0.00018 0.00452 0.00101
O34 0.00024 0.01949 0.00050
O35 -0.00004 -0.00072 0.00052
O36 -0.00187 0.00012 -0.00141
Zn1 -0.01211 0.00429 -0.00904
Zn2 -0.00479 0.01001 0.00141
Zn3 -0.00048 -0.00021 0.00029
Zn4 0.00077 0.00117 -0.00040
Zn5 -0.00044 0.00019 -0.00273
Zn6 -0.00117 -0.00620 -0.00003
Zn7 -0.00048 -0.00059 -0.00016
Zn8 -0.00168 0.00147 0.00056
Ce1 -0.00024 -0.00492 -0.00162
Ce2 0.00002 0.00524 -0.00177
Ce3 -0.00003 0.01044 0.00073
Ce4 0.00014 0.00046 -0.00071
Ce5 -0.00007 -0.00011 -0.00076
Ce6 0.00193 0.00380 -0.01165
Ce7 0.00016 0.00476 -0.00221
Ce8 0.00008 -0.00471 -0.00207
Ce9 -0.00154 -0.00363 -0.00827
Ce10 -0.00008 0.00003 -0.00181
Ce11 -0.00008 -0.00067 -0.00185
Ce12 0.00472 -0.00346 0.00499
Tl1 0.00045 -0.00021 0.00033
Tl2 0.00088 0.00153 0.00224
Tl3 0.00162 0.00060 0.00148
Tl4 -0.00199 0.00057 0.00080
Tl5 -0.00219 0.00032 0.00110
Tl6 0.00247 -0.00819 -0.00087
Tl7 -0.00178 0.00278 0.00121
Tl8 -0.00081 -0.00040 -0.00073

O6 moved by -0.00002 -0.01500 0.00001; energy -217817.730017
O1 -0.00092 0.00099 -0.00338
O2 0.00086 -0.00029 0.00020
O3 0.00100 0.00088 0.00070
O4 0.02079 -0.01650 -0.00028
O5 0.00086 0.00368 -0.00270
O6 -0.03116 0.08598 -0.01957
O7 -0.00686 0.00062 -0.00103
O8 0.00040 0.00029 -0.00040
O9 0.00484 0.00003 -0.00649
O10 -0.00738 0.00037 0.00770
O11 0.00024 0.00003 0.00123
O12 -0.00006 0.00005 0.00060
O13 -0.00035 0.00038 0.00031
O14 -0.00011 0.00013 0.00097
O15 -0.00048 0.01725 -0.00103
O16 0.00013 0.00595 0.00015
O17 -0.00001 0.00029 0.00087
O18 0.00117 -0.00082 -0.00072
O19 -0.00048 -0.00029 -0.00132
O20 -0.00047 -0.00061 -0.00047
O21 -0.02551 -0.01212 -0.00275
O22 0.03025 -0.01508 0.00376
O23 -0.00126 -0.02123 -0.00254
O24 0.00170 -0.01026 -0.00081
O25 -0.00118 -0.00189 -0.00035
O26 0.00050 0.00006 0.00016
O27 0.00553 0.00038 0.00811
O28 -0.00458 -0.00005 -0.00675
O29 -0.00005 0.00066 0.00028
O30 0.00019 -0.00027 0.00057
O31 0.00011 0.00003 0.00035
O32 -0.00005 -0.00011 0.00005
O33 0.00013 -0.00460 -0.00017
O34 -0.00021 -0.01969 0.00071
O35 -0.00005 -0.00065 0.00013
O36 0.00023 0.00168 0.00090
Zn1 0.01381 -0.00649 0.01030
Zn2 0.00272 -0.00924 0.00073
Zn3 -0.00041 -0.00037 0.00039
Zn4 0.00037 0.00082 0.00097
Zn5 -0.00045 0.00001 0.00214
Zn6 0.00108 0.00621 -0.00270
Zn7 -0.00013 -0.00031 -0.00074
Zn8 -0.00076 -0.00038 0.00015
Ce1 0.00042 0.00483 -0.00109
Ce2 0.00021 -0.00511 -0.00095
Ce3 0.00097 -0.01225 0.00049
Ce4 0.00005 0.00034 -0.00047
Ce5 -0.00005 0.00007 -0.00075
Ce6 0.00027 -0.00171 0.01067
Ce7 0.00009 -0.00551 -0.00107
Ce8 -0.00062 0.00530 -0.00150
Ce9 0.00078 0.00165 0.00753
Ce10 -0.00006 -0.00008 -0.00070
Ce11 -0.00018 -0.00089 -0.00063
Ce12 -0.00538 0.00385 -0.00584
Tl1 0.00012 0.00010 0.00038
Tl2 -0.00070 -0.00030 -0.00022
Tl3 0.00143 0.00106 0.00205
Tl4 0.00321 -0.00307 0.00439
Tl5 -0.00140 0.00119 0.00140
Tl6 0.00052 0.00372 -0.00051
Tl7 -0.00219 0.00196 -0.00143
Tl8 -0.00156 -0.00063 0.00000

O6 moved by 0.00240 0.00181 0.01470; energy -217817.729686
O1 0.00062 0.00004 0.00454
O2 0.00045 -0.00036 0.00318
O3 0.00626 0.00021 0.01250
O4 0.00408 -0.01051 -0.01193
O5 -0.00442 0.00251 0.00031
O6 -0.07633 0.01128 -0.12148
O7 0.01267 0.00703 -0.01052
O8 0.00102 0.00036 0.00255
O9 -0.00649 0.00120 0.00212
O10 -0.00634 -0.00083 0.00174
O11 0.00018 -0.00040 0.00345
O12 -0.00015 -0.00014 0.00506
O13 -0.00078 0.00041 0.00304
O14 -0.00016 0.00010 0.00339
O15 0.00030 0.00043 0.03971
O16 0.00005 -0.00060 -0.00201
O17 0.00025 -0.00022 0.00297
O18 0.00178 0.00009 0.00145
O19 -0.00056 -0.00040 0.00243
O20 -0.00082 -0.00110 0.00235
O21 0.00842 0.00070 -0.01089
O22 0.00777 -0.00070 -0.01076
O23 -0.00242 0.00084 -0.00894
O24 0.00021 0.00023 -0.00337
O25 0.00109 0.00046 -0.00334
O26 0.00026 0.00010 0.00268
O27 0.00424 -0.00147 0.00142
O28 0.00487 0.00122 0.00208
O29 -0.00012 0.00049 0.00309
O30 0.00023 0.00007 0.00260
O31 0.00009 0.00076 0.00374
O32 -0.00010 0.00048 0.00337
O33 0.00020 0.00037 -0.00115
O34 -0.00010 0.00052 0.00768
O35 -0.00014 -0.00042 0.00287
O36 0.00003 0.00052 0.00359
Zn1 0.05975 -0.00731 0.04196
Zn2 -0.00785 0.00080 0.01872
Zn3 -0.00046 -0.00042 -0.00208
Zn4 0.00089 0.00130 -0.00268
Zn5 -0.00160 -0.00260 0.00157
Zn6 0.00187 0.00009 0.00193
Zn7 0.00004 -0.00041 -0.00300
Zn8 -0.00152 -0.00004 -0.00336
Ce1 0.00199 -0.00032 -0.00520
Ce2 0.00678 0.00017 -0.00782
Ce3 -0.00073 -0.00300 0.02434
Ce4 0.00021 0.00056 -0.00588
Ce5 0.00048 0.00068 -0.00600
Ce6 0.00356 -0.00028 0.01853
Ce7 -0.00626 -0.00022 -0.00793
Ce8 -0.00209 -0.00005 -0.00563
Ce9 -0.00307 -0.00201 0.00737
Ce10 0.00012 -0.00055 -0.00641
Ce11 -0.00007 -0.00037 -0.00591
Ce12 -0.00342 -0.00153 0.00928
Tl1 0.00049 -0.00021 -0.00182
Tl2 -0.00022 0.00141 -0.00140
Tl3 0.00135 0.00027 -0.00074
Tl4 -0.00151 -0.00218 0.00118
Tl5 -0.00229 0.00042 0.00063
Tl6 0.00143 -0.00262 0.00313
Tl7 -0.00326 0.00554 0.00011
Tl8 -0.00077 -0.00033 -0.00247

O6 moved by -0.00240 -0.00181 -0.01470; energy -217817.729698
O1 -0.00031 0.00049 -0.00553
O2 0.00118 0.00022 -0.00280
O3 -0.00653 -0.00101 -0.01307
O4 -0.00459 0.01017 0.01258
O5 0.00635 0.00038 -0.00309
O6 0.08154 -0.01239 0.11943
O7 -0.01016 -0.00577 0.00971
O8 0.00032 0.00005 -0.00254
O9 0.00563 -0.00118 -0.00089
O10 0.00635 0.00101 -0.00065
O11 0.00017 0.00039 -0.00200
O12 -0.00003 0.00005 -0.00329
O13 0.00006 0.00039 -0.00235
O14 -0.00005 0.00023 -0.00136
O15 -0.00045 -0.00036 -0.03739
O16 0.00035 0.00043 0.00327
O17 -0.00016 0.00066 -0.00206
O18 0.00068 -0.00169 -0.00305
O19 -0.00018 0.00011 -0.00454
O20 -0.00033 -0.00039 -0.00288
O21 -0.00765 -0.00100 0.01011
O22 -0.00828 0.00049 0.01214
O23 0.00147 -0.00022 0.00811
O24 -0.00084 -0.00099 0.00228
O25 -0.00215 -0.00228 0.00169
O26 0.00076 -0.00023 -0.00193
O27 -0.00428 0.00156 -0.00010
O28 -0.00544 -0.00129 -0.00117
O29 0.00002 0.00043 -0.00205
O30 0.00015 -0.00017 -0.00117
O31 -0.00003 -0.00062 -0.00141
O32 0.00012 -0.00059 -0.00172
O33 0.00011 -0.00044 0.00197
O34 0.00012 -0.00066 -0.00662
O35 0.00005 -0.00095 -0.00226
O36 -0.00168 0.00130 -0.00416
Zn1 -0.06237 0.00630 -0.04198
Zn2 0.00595 -0.00001 -0.01665
Zn3 -0.00043 -0.00016 0.00279
Zn4 0.00024 0.00069 0.00330
Zn5 0.00072 0.00286 -0.00227
Zn6 -0.00199 -0.00004 -0.00475
Zn7 -0.00065 -0.00049 0.00215
Zn8 -0.00093 0.00115 0.00415
Ce1 -0.00183 0.00021 0.00260
Ce2 -0.00647 -0.00003 0.00516
Ce3 0.00173 0.00214 -0.02422
Ce4 -0.00003 0.00025 0.00478
Ce5 -0.00060 -0.00071 0.00457
Ce6 -0.00132 0.00170 -0.02002
Ce7 0.00643 -0.00051 0.00470
Ce8 0.00157 0.00062 0.00218
Ce9 0.00229 0.00001 -0.00808
Ce10 -0.00026 0.00048 0.00397
Ce11 -0.00019 -0.00120 0.00350
Ce12 0.00284 0.00196 -0.01014
Tl1 0.00008 0.00009 0.00255
Tl2 0.00041 -0.00022 0.00347
Tl3 0.00171 0.00140 0.00430
Tl4 0.00279 -0.00024 0.00404
Tl5 -0.00129 0.00109 0.00187
Tl6 0.00156 -0.00185 -0.00462
Tl7 -0.00068 -0.00087 -0.00035
Tl8 -0.00161 -0.00070 0.00178

O7 moved by 0.01500 0.00000 0.00000; energy -217817.729752
O1 0.00042 -0.00004 -0.00209
O2 0.00082 -0.00002 -0.00068
O3 -0.00129 0.00156 -0.01589
O4 -0.00287 0.01075 0.00327
O5 0.00811 -0.00371 0.00817
O6 0.02920 0.00825 0.00566
O7 -0.12263 -0.10824 0.06339
O8 0.00056 0.00021 -0.00067
O9 -0.00260 0.00012 0.00211
O10 -0.00836 -0.00264 0.00572
O11 0.00008 0.00001 0.00033
O12 0.00017 -0.00005 0.00040
O13 -0.00039 0.00040 -0.00046
O14 0.00030 0.00021 0.00048
O15 0.00066 -0.00094 0.00314
O16 -0.00140 -0.00805 -0.00532
O17 0.00009 0.00018 -0.00071
O18 0.00062 -0.00099 -0.00128
O19 -0.00018 -0.00001 -0.00212
O20 -0.00046 -0.00056 -0.00095
O21 0.00565 -0.00009 0.00013
O22 0.02620 0.00344 0.00078
O23 0.00449 -0.00149 0.00155
O24 -0.00437 0.01398 0.00449
O25 -0.00274 -0.00321 -0.00414
O26 0.00075 -0.00014 -0.00025
O27 0.00785 -0.00037 -0.00286
O28 0.00184 -0.00002 0.00141
O29 -0.00030 0.00046 -0.00068
O30 -0.00007 -0.00010 -0.00026
O31 0.00016 0.00009 0.00043
O32 -0.00011 -0.00007 0.00044
O33 -0.00078 0.00767 -0.00514
O34 0.00055 0.00076 0.00221
O35 -0.00017 -0.00084 -0.00035
O36 -0.00062 0.00198 -0.00197
Zn1 0.04284 0.04750 -0.02365
Zn2 -0.01087 0.00474 0.00125
Zn3 -0.00032 -0.00037 0.00096
Zn4 0.00028 0.00081 0.00114
Zn5 0.01456 0.00687 0.01929
Zn6 0.00286 0.00412 -0.00203
Zn7 -0.00057 -0.00036 0.00049
Zn8 -0.00052 0.00124 0.00314
Ce1 0.00227 -0.00005 -0.00060
Ce2 0.00291 0.00028 -0.00126
Ce3 -0.02196 0.00600 -0.01153
Ce4 0.00031 0.00033 0.00123
Ce5 -0.00041 -0.00008 0.00076
Ce6 -0.00192 -0.00430 -0.00821
Ce7 -0.00251 0.00135 0.00051
Ce8 -0.00255 -0.00136 0.00047
Ce9 0.00329 0.00013 -0.00243
Ce10 -0.00023 -0.00002 0.00001
Ce11 -0.00003 -0.00087 0.00022
Ce12 0.03772 0.01678 -0.04528
Tl1 0.00037 0.00014 0.00094
Tl2 -0.00097 -0.00069 0.00219
Tl3 0.00153 0.00095 0.00243
Tl4 -0.00202 -0.00008 0.00514
Tl5 -0.00147 0.00069 0.00187
Tl6 -0.00053 -0.00423 -0.00287
Tl7 0.00065 0.00274 -0.00070
Tl8 -0.00188 -0.00073 -0.00181

O7 moved by -0.01500 0.00000 0.00000; energy -217817.729726
O1 -0.00012 0.00058 0.00112
O2 0.00080 -0.00013 0.00108
O3 0.00106 -0.00235 0.01559
O4 0.00218 -0.01098 -0.00266
O5 -0.00626 0.00664 -0.01101
O6 -0.02771 -0.00792 -0.00637
O7 0.12313 0.10645 -0.06343
O8 0.00077 0.00020 0.00069
O9 0.00179 -0.00012 -0.00089
O10 0.00839 0.00282 -0.00454
O11 0.00027 -0.00001 0.00115
O12 -0.00035 -0.00003 0.00135
O13 -0.00033 0.00040 0.00116
O14 -0.00052 0.00011 0.00158
O15 -0.00077 0.00107 -0.00199
O16 0.00184 0.00794 0.00663
O17 -0.00001 0.00027 0.00163
O18 0.00185 -0.00061 -0.00030
O19 -0.00056 -0.00028 0.00003
O20 -0.00069 -0.00093 0.00044
O21 -0.00466 0.00009 -0.00070
O22 -0.02689 -0.00414 0.00087
O23 -0.00541 0.00193 -0.00233
O24 0.00384 -0.01470 -0.00565
O25 0.00160 0.00150 0.00250
O26 0.00027 0.00001 0.00100
O27 -0.00782 0.00047 0.00423
O28 -0.00244 -0.00007 -0.00049
O29 0.00020 0.00046 0.00174
O30 0.00046 -0.00001 0.00172
O31 -0.00011 0.00004 0.00191
O32 0.00013 -0.00005 0.00122
O33 0.00107 -0.00778 0.00600
O34 -0.00053 -0.00100 -0.00112
O35 0.00009 -0.00053 0.00098
O36 -0.00103 -0.00018 0.00143
Zn1 -0.03960 -0.04585 0.02258
Zn2 0.00882 -0.00408 0.00052
Zn3 -0.00057 -0.00021 -0.00026
Zn4 0.00085 0.00118 -0.00054
Zn5 -0.01512 -0.00671 -0.02033
Zn6 -0.00295 -0.00408 -0.00072
Zn7 -0.00004 -0.00054 -0.00136
Zn8 -0.00192 -0.00015 -0.00240
Ce1 -0.00211 -0.00003 -0.00205
Ce2 -0.00267 -0.00017 -0.00144
Ce3 0.02288 -0.00583 0.01091
Ce4 -0.00012 0.00047 -0.00236
Ce5 0.00029 0.00004 -0.00222
Ce6 0.00418 0.00451 0.00600
Ce7 0.00275 -0.00211 -0.00378
Ce8 0.00204 0.00196 -0.00398
Ce9 -0.00415 -0.00210 0.00162
Ce10 0.00009 -0.00003 -0.00247
Ce11 -0.00024 -0.00069 -0.00265
Ce12 -0.03847 -0.01702 0.04584
Tl1 0.00020 -0.00025 -0.00022
Tl2 0.00115 0.00191 -0.00014
Tl3 0.00153 0.00072 0.00112
Tl4 0.00330 -0.00237 0.00009
Tl5 -0.00212 0.00082 0.00061
Tl6 0.00353 -0.00022 0.00147
Tl7 -0.00461 0.00196 0.00047
Tl8 -0.00050 -0.00030 0.00112

O7 moved by 0.00002 0.01500 -0.00001; energy -217817.729671
O1 0.00054 -0.00069 -0.00125
O2 0.00091 0.00018 -0.00072
O3 0.00241 -0.00085 -0.01759
O4 0.00356 0.02761 0.00443
O5 -0.00281 0.00071 -0.00471
O6 0.01467 0.00006 0.00383
O7 -0.10830 -0.13298 0.06661
O8 0.00062 0.00004 -0.00042
O9 -0.00156 0.00072 0.00266
O10 -0.00682 -0.00209 -0.00488
O11 0.00015 -0.00025 -0.00036
O12 -0.00014 -0.00012 0.00055
O13 -0.00016 0.00043 -0.00023
O14 -0.00003 0.00028 0.00030
O15 0.00004 -0.00152 0.00203
O16 -0.00236 -0.00658 0.00505
O17 0.00000 -0.00002 -0.00042
O18 0.00104 -0.00151 -0.00169
O19 -0.00020 0.00005 -0.00199
O20 -0.00051 -0.00076 -0.00099
O21 0.00055 0.00441 0.00170
O22 0.00972 -0.00458 0.00533
O23 -0.00175 0.00560 -0.00030
O24 0.00665 0.02827 -0.00232
O25 -0.00476 0.00634 0.01008
O26 0.00060 -0.00016 -0.00027
O27 0.00683 -0.00076 -0.00405
O28 0.00078 0.00052 0.00164
O29 0.00001 0.00041 0.00020
O30 0.00012 0.00001 -0.00026
O31 0.00007 0.00039 0.00069
O32 -0.00001 0.00023 0.00041
O33 -0.00006 0.00522 -0.00254
O34 0.00002 0.00155 0.00113
O35 -0.00004 -0.00071 -0.00026
O36 -0.00079 0.00215 -0.00219
Zn1 0.05036 0.05711 -0.02866
Zn2 0.00106 0.00224 0.00002
Zn3 -0.00055 -0.00008 0.00099
Zn4 0.00060 0.00101 0.00102
Zn5 0.00650 0.01105 0.01416
Zn6 0.00397 -0.01166 -0.00196
Zn7 -0.00046 -0.00058 0.00052
Zn8 -0.00061 0.00157 0.00347
Ce1 0.00157 -0.00219 0.00073
Ce2 0.00028 0.00235 -0.00153
Ce3 0.00321 0.00530 -0.00181
Ce4 -0.00002 0.00063 0.00101
Ce5 -0.00012 -0.00007 0.00057
Ce6 -0.00228 -0.00473 -0.00727
Ce7 0.00015 0.00130 -0.00108
Ce8 -0.00177 -0.00137 0.00029
Ce9 0.00502 -0.01957 -0.00820
Ce10 -0.00009 -0.00004 -0.00008
Ce11 -0.00018 -0.00113 0.00004
Ce12 0.01656 0.03051 -0.03821
Tl1 0.00026 -0.00027 0.00091
Tl2 -0.00103 -0.00122 0.00215
Tl3 0.00153 0.00096 0.00238
Tl4 0.00109 0.00158 0.00186
Tl5 -0.00193 0.00087 -0.00020
Tl6 -0.00057 -0.00349 -0.00299
Tl7 -0.00057 -0.00125 0.00199
Tl8 -0.00103 -0.00036 0.00067

O7 moved by -0.00002 -0.01500 0.00001; energy -217817.729672
O1 -0.00021 0.00122 0.00028
O2 0.00071 -0.00032 0.00111
O3 -0.00257 0.00000 0.01724
O4 -0.00404 -0.02730 -0.00372
O5 0.00475 0.00211 0.00199
O6 -0.01363 -0.00004 -0.00464
O7 0.10680 0.13052 -0.06562
O8 0.00071 0.00038 0.00044
O9 0.00081 -0.00072 -0.00139
O10 0.00686 0.00233 0.00597
O11 0.00020 0.00025 0.00182
O12 -0.00003 0.00003 0.00120
O13 -0.00055 0.00038 0.00093
O14 -0.00019 0.00005 0.00175
O15 -0.00015 0.00160 -0.00092
O16 0.00274 0.00640 -0.00364
O17 0.00008 0.00047 0.00133
O18 0.00142 -0.00009 0.00011
O19 -0.00053 -0.00033 -0.00010
O20 -0.00064 -0.00073 0.00047
O21 0.00031 -0.00444 -0.00229
O22 -0.00994 0.00409 -0.00377
O23 0.00089 -0.00501 -0.00043
O24 -0.00757 -0.02956 0.00138
O25 0.00372 -0.00817 -0.01193
O26 0.00042 0.00003 0.00103
O27 -0.00686 0.00085 0.00539
O28 -0.00144 -0.00061 -0.00069
O29 -0.00011 0.00051 0.00086
O30 0.00026 -0.00012 0.00172
O31 -0.00001 -0.00026 0.00165
O32 0.00004 -0.00035 0.00125
O33 0.00035 -0.00521 0.00338
O34 0.00000 -0.00173 -0.00008
O35 -0.00004 -0.00066 0.00088
O36 -0.00086 -0.00035 0.00165
Zn1 -0.04473 -0.05582 0.02694
Zn2 -0.00306 -0.00148 0.00171
Zn3 -0.00034 -0.00050 -0.00029
Zn4 0.00054 0.00098 -0.00042
Zn5 -0.00738 -0.01045 -0.01474
Zn6 -0.00415 0.01168 -0.00077
Zn7 -0.00016 -0.00032 -0.00139
Zn8 -0.00182 -0.00048 -0.00272
Ce1 -0.00143 0.00207 -0.00338
Ce2 -0.00007 -0.00220 -0.00116
Ce3 -0.00214 -0.00529 0.00142
Ce4 0.00020 0.00018 -0.00212
Ce5 -0.00001 0.00003 -0.00201
Ce6 0.00447 0.00501 0.00506
Ce7 0.00013 -0.00203 -0.00218
Ce8 0.00127 0.00194 -0.00379
Ce9 -0.00576 0.01751 0.00715
Ce10 -0.00005 -0.00001 -0.00237
Ce11 -0.00008 -0.00043 -0.00247
Ce12 -0.01762 -0.02971 0.03796
Tl1 0.00030 0.00016 -0.00018
Tl2 0.00120 0.00244 -0.00009
Tl3 0.00153 0.00071 0.00117
Tl4 0.00017 -0.00403 0.00330
Tl5 -0.00166 0.00063 0.00270
Tl6 0.00361 -0.00101 0.00159
Tl7 -0.00338 0.00595 -0.00217
Tl8 -0.00135 -0.00067 -0.00137

O7 moved by 0.00240 0.00181 0.01470; energy -217817.729431
O1 -0.00091 0.00101 0.00210
O2 0.00026 -0.00038 0.00426
O3 -0.01009 -0.01067 0.02019
O4 0.00085 -0.00221 -0.00768
O5 0.01961 -0.00864 0.00998
O6 0.00054 0.00185 -0.00813
O7 0.03299 0.03399 -0.17585
O8 0.00067 0.00028 0.00300
O9 0.00132 0.00076 -0.00079
O10 0.01337 -0.00449 0.01688
O11 0.00043 0.00011 0.00544
O12 0.00013 0.00007 0.00416
O13 -0.00042 0.00046 0.00425
O14 0.00010 -0.00011 0.00417
O15 0.00079 0.00206 -0.00052
O16 -0.00360 0.01288 0.01308
O17 0.00008 0.00008 0.00408
O18 0.00147 -0.00034 0.00246
O19 -0.00086 -0.00067 0.00352
O20 -0.00078 -0.00091 0.00332
O21 -0.00080 -0.00085 -0.00575
O22 -0.00964 0.00155 -0.01325
O23 -0.00152 -0.00134 -0.00616
O24 0.00133 -0.01174 -0.01527
O25 -0.01032 0.01971 0.01340
O26 0.00015 0.00022 0.00327
O27 -0.01018 0.00056 0.00828
O28 -0.00204 0.00030 -0.00071
O29 -0.00021 0.00061 0.00496
O30 0.00015 -0.00004 0.00418
O31 -0.00019 0.00039 0.00415
O32 0.00021 -0.00011 0.00407
O33 0.00041 -0.00974 0.00740
O34 0.00043 -0.00222 -0.00042
O35 -0.00005 -0.00028 0.00412
O36 -0.00123 -0.00110 0.00359
Zn1 -0.00759 -0.01167 0.00920
Zn2 -0.00618 0.00050 0.00992
Zn3 -0.00055 -0.00051 -0.00322
Zn4 0.00069 0.00132 -0.00306
Zn5 0.01678 0.01174 0.04709
Zn6 0.00015 -0.00571 0.00801
Zn7 0.00018 -0.00054 -0.00356
Zn8 -0.00132 0.00014 -0.00504
Ce1 -0.00258 0.00422 -0.00837
Ce2 -0.00382 -0.00452 -0.01061
Ce3 -0.00883 0.00315 0.00735
Ce4 0.00023 0.00047 -0.00831
Ce5 0.00046 0.00040 -0.00797
Ce6 0.00075 -0.00048 0.00565
Ce7 0.00367 -0.00312 -0.00837
Ce8 0.00235 0.00285 -0.00777
Ce9 0.00129 -0.00566 0.00750
Ce10 0.00029 -0.00017 -0.00758
Ce11 -0.00023 -0.00022 -0.00807
Ce12 -0.02385 -0.01893 0.06632
Tl1 0.00084 -0.00054 -0.00281
Tl2 0.00198 0.00290 0.00042
Tl3 0.00128 0.00037 -0.00122
Tl4 0.00639 -0.00187 0.00227
Tl5 -0.00205 0.00051 -0.00271
Tl6 0.00166 -0.00242 0.00498
Tl7 -0.00272 0.00752 0.00006
Tl8 -0.00180 -0.00075 -0.00392

O7 moved by -0.00240 -0.00181 -0.01470; energy -217817.729403
O1 0.00123 -0.00049 -0.00305
O2 0.00136 0.00023 -0.00387
O3 0.01016 0.01013 -0.02073
O4 -0.00151 0.00187 0.00830
O5 -0.01795 0.01163 -0.01287
O6 0.00035 -0.00181 0.00728
O7 -0.02603 -0.02916 0.18022
O8 0.00066 0.00013 -0.00298
O9 -0.00209 -0.00075 0.00196
O10 -0.01310 0.00457 -0.01545
O11 -0.00008 -0.00011 -0.00396
O12 -0.00030 -0.00015 -0.00240
O13 -0.00030 0.00034 -0.00354
O14 -0.00031 0.00043 -0.00212
O15 -0.00090 -0.00194 0.00159
O16 0.00392 -0.01282 -0.01158
O17 0.00000 0.00037 -0.00315
O18 0.00100 -0.00126 -0.00403
O19 0.00012 0.00039 -0.00561
O20 -0.00037 -0.00058 -0.00384
O21 0.00174 0.00078 0.00518
O22 0.00935 -0.00201 0.01466
O23 0.00053 0.00190 0.00538
O24 -0.00185 0.01100 0.01398
O25 0.00938 -0.02179 -0.01527
O26 0.00086 -0.00035 -0.00252
O27 0.01005 -0.00044 -0.00687
O28 0.00140 -0.00038 0.00159
O29 0.00011 0.00031 -0.00390
O30 0.00023 -0.00008 -0.00272
O31 0.00025 -0.00026 -0.00181
O32 -0.00018 -0.00001 -0.00241
O33 -0.00010 0.00958 -0.00649
O34 -0.00041 0.00199 0.00143
O35 -0.00003 -0.00109 -0.00349
O36 -0.00041 0.00292 -0.00414
Zn1 0.00890 0.00953 -0.00795
Zn2 0.00412 0.00020 -0.00823
Zn3 -0.00034 -0.00007 0.00391
Zn4 0.00045 0.00068 0.00365
Zn5 -0.02021 -0.01324 -0.05510
Zn6 -0.00031 0.00567 -0.01083
Zn7 -0.00079 -0.00036 0.00269
Zn8 -0.00112 0.00096 0.00580
Ce1 0.00270 -0.00425 0.00572
Ce2 0.00399 0.00459 0.00790
Ce3 0.00988 -0.00306 -0.00756
Ce4 -0.00005 0.00034 0.00718
Ce5 -0.00058 -0.00043 0.00651
Ce6 0.00148 0.00074 -0.00773
Ce7 -0.00336 0.00235 0.00512
Ce8 -0.00283 -0.00225 0.00427
Ce9 -0.00211 0.00370 -0.00819
Ce10 -0.00043 0.00010 0.00513
Ce11 -0.00003 -0.00135 0.00563
Ce12 0.02127 0.01778 -0.06528
Tl1 -0.00027 0.00043 0.00354
Tl2 -0.00181 -0.00169 0.00161
Tl3 0.00177 0.00130 0.00477
Tl4 -0.00515 -0.00058 0.00288
Tl5 -0.00153 0.00099 0.00521
Tl6 0.00137 -0.00205 -0.00641
Tl7 -0.00123 -0.00283 -0.00029
Tl8 -0.00057 -0.00028 0.00322

O8 moved by 0.01500 0.00000 0.00000; energy -217817.729246
O1 0.00251 -0.00036 0.01831
O2 -0.00119 0.00089 -0.00132
O3 -0.00055 0.00001 0.00008
O4 -0.00039 -0.00001 0.00032
O5 0.00125 0.00120 -0.00177
O6 0.00056 0.00031 -0.00005
O7 0.00107 0.00052 -0.00038
O8 -0.18956 -0.03981 -0.04329
O9 -0.00040 0.00006 0.00088
O10 0.00004 0.00003 0.00089
O11 0.00051 0.00073 0.00164
O12 -0.00748 -0.00048 0.00602
O13 0.02583 0.02624 0.00575
O14 -0.00072 0.00085 0.00310
O15 -0.00018 0.00003 0.00099
O16 0.00028 -0.00007 0.00072
O17 -0.00098 -0.00219 -0.00195
O18 0.00369 -0.00333 -0.01134
O19 0.00412 -0.00035 -0.00163
O20 0.01910 -0.00039 -0.00390
O21 0.00055 -0.00014 -0.00022
O22 -0.00002 -0.00026 0.00093
O23 -0.00049 0.00003 -0.00006
O24 -0.00022 -0.00038 -0.00041
O25 -0.00072 -0.00114 -0.00128
O26 0.01338 0.02485 -0.00660
O27 -0.00003 0.00017 0.00059
O28 -0.00030 -0.00013 0.00038
O29 0.00077 -0.00026 -0.00026
O30 0.00118 0.00090 0.00060
O31 -0.00119 0.00088 -0.00043
O32 0.00073 -0.00033 0.00151
O33 0.00048 -0.00005 0.00053
O34 -0.00024 -0.00009 0.00075
O35 0.01983 -0.02120 0.00662
O36 -0.00203 0.00172 0.00044
Zn1 0.00086 -0.00111 0.00032
Zn2 -0.00125 0.00020 0.00092
Zn3 0.03324 -0.00430 -0.01837
Zn4 0.06591 0.01070 0.03830
Zn5 -0.00020 0.00012 0.00008
Zn6 0.00002 0.00010 -0.00134
Zn7 0.00202 -0.00282 -0.00250
Zn8 0.00319 -0.00069 0.00001
Ce1 -0.00018 -0.00028 -0.00240
Ce2 -0.00085 0.00024 -0.00263
Ce3 0.00065 0.00000 -0.00080
Ce4 -0.01250 0.00497 0.00028
Ce5 0.01813 0.00819 0.00549
Ce6 0.00119 0.00016 -0.00142
Ce7 0.00111 -0.00037 0.00039
Ce8 0.00021 0.00035 -0.00122
Ce9 -0.00051 -0.00096 -0.00060
Ce10 0.01992 -0.00258 0.00143
Ce11 -0.01507 -0.00442 0.00282
Ce12 -0.00045 0.00023 -0.00073
Tl1 0.00148 0.00040 0.00289
Tl2 -0.00016 0.00050 0.00091
Tl3 -0.00224 0.00216 0.00116
Tl4 0.00024 -0.00098 0.00037
Tl5 0.00088 0.00131 0.00112
Tl6 0.00131 -0.00210 -0.00092
Tl7 -0.00187 0.00245 0.00009
Tl8 -0.00430 0.00010 0.00014

O8 moved by -0.01500 0.00000 0.00000; energy -217817.729233
O1 -0.00217 0.00091 -0.01924
O2 0.00281 -0.00103 0.00166
O3 0.00041 -0.00077 -0.00045
O4 -0.00026 -0.00010 0.00037
O5 0.00061 0.00173 -0.00097
O6 0.00054 -0.00023 -0.00069
O7 0.00127 0.00061 -0.00042
O8 0.18961 0.03766 0.03591
O9 -0.00038 -0.00006 0.00035
O10 0.00000 0.00017 0.00024
O11 -0.00009 -0.00073 -0.00017
O12 0.00742 0.00040 -0.00406
O13 -0.02690 -0.02607 -0.00509
O14 0.00048 -0.00054 -0.00097
O15 0.00006 0.00007 0.00014
O16 0.00013 -0.00009 0.00061
O17 0.00103 0.00261 0.00281
O18 -0.00125 0.00176 0.00985
O19 -0.00486 0.00004 -0.00043
O20 -0.01990 -0.00105 0.00338
O21 0.00039 0.00011 -0.00033
O22 -0.00027 -0.00028 0.00066
O23 -0.00044 0.00053 -0.00068
O24 -0.00042 -0.00038 -0.00068
O25 -0.00032 -0.00069 -0.00042
O26 -0.01234 -0.02466 0.00733
O27 -0.00002 -0.00006 0.00078
O28 -0.00032 0.00004 0.00054
O29 -0.00085 0.00118 0.00126
O30 -0.00080 -0.00100 0.00081
O31 0.00119 -0.00074 0.00275
O32 -0.00065 0.00021 0.00015
O33 -0.00016 -0.00003 0.00033
O34 0.00025 -0.00011 0.00030
O35 -0.02012 0.02029 -0.00606
O36 0.00039 0.00009 -0.00100
Zn1 0.00062 -0.00078 0.00052
Zn2 -0.00079 0.00050 0.00078
Zn3 -0.03870 0.00418 0.02163
Zn4 -0.05914 -0.00694 -0.03345
Zn5 -0.00068 0.00015 -0.00069
Zn6 -0.00018 -0.00009 -0.00145
Zn7 -0.00261 0.00194 0.00164
Zn8 -0.00564 0.00182 0.00080
Ce1 0.00029 0.00018 -0.00024
Ce2 0.00103 -0.00011 -0.00005
Ce3 0.00038 0.00009 0.00032
Ce4 0.01266 -0.00414 -0.00131
Ce5 -0.01801 -0.00809 -0.00675
Ce6 0.00101 0.00007 -0.00080
Ce7 -0.00080 -0.00038 -0.00360
Ce8 -0.00068 0.00024 -0.00226
Ce9 -0.00028 -0.00103 -0.00030
Ce10 -0.01999 0.00242 -0.00380
Ce11 0.01484 0.00283 -0.00519
Ce12 -0.00017 0.00023 -0.00034
Tl1 -0.00096 -0.00051 -0.00216
Tl2 0.00032 0.00070 0.00114
Tl3 0.00530 -0.00050 0.00238
Tl4 0.00100 -0.00146 0.00482
Tl5 -0.00448 0.00019 0.00141
Tl6 0.00172 -0.00237 -0.00052
Tl7 -0.00208 0.00222 -0.00031
Tl8 0.00194 -0.00112 -0.00082

O8 moved by 0.00002 0.01500 -0.00001; energy -217817.729833
O1 0.00124 -0.00280 0.00248
O2 0.00103 0.02747 -0.00397
O3 0.00003 -0.00034 0.00024
O4 -0.00035 -0.00001 0.00030
O5 0.00115 0.00165 -0.00092
O6 0.00055 -0.00005 -0.00022
O7 0.00118 0.00040 -0.00033
O8 -0.03786 -0.11040 -0.02819
O9 -0.00029 0.00000 0.00000
O10 -0.00008 0.00011 0.00137
O11 0.01058 0.00033 0.01096
O12 -0.00091 -0.01824 0.00141
O13 0.02709 0.00796 -0.00460
O14 -0.00086 0.02281 0.00015
O15 -0.00008 -0.00003 0.00067
O16 0.00021 -0.00033 0.00060
O17 -0.01142 0.00124 0.01016
O18 -0.00078 -0.00202 0.00277
O19 -0.00127 0.00449 -0.00313
O20 -0.00106 -0.00934 -0.00034
O21 0.00049 0.00001 -0.00035
O22 -0.00015 -0.00033 0.00099
O23 -0.00057 0.00046 -0.00040
O24 -0.00022 -0.00018 -0.00061
O25 -0.00107 -0.00141 -0.00233
O26 0.02514 0.02238 -0.00090
O27 0.00006 0.00013 0.00160
O28 -0.00041 0.00002 -0.00026
O29 -0.00002 -0.00526 -0.00049
O30 0.00034 0.00662 -0.00047
O31 0.00561 -0.00019 -0.00725
O32 -0.00463 -0.00017 -0.00693
O33 0.00016 0.00025 0.00034
O34 0.00000 -0.00002 0.00055
O35 -0.02291 0.01025 0.00190
O36 -0.00121 0.00227 0.00069
Zn1 0.00081 -0.00090 0.00029
Zn2 -0.00102 0.00038 0.00074
Zn3 -0.00014 0.01168 0.00105
Zn4 0.01706 0.01247 0.01043
Zn5 -0.00061 0.00049 -0.00048
Zn6 -0.00003 -0.00027 -0.00120
Zn7 0.00145 -0.00817 -0.00232
Zn8 -0.00168 0.00016 -0.00157
Ce1 -0.00035 -0.00660 -0.00143
Ce2 -0.00048 0.00563 -0.00154
Ce3 0.00056 0.00008 -0.00070
Ce4 -0.00275 0.00141 -0.00224
Ce5 -0.00040 0.02222 0.00807
Ce6 0.00112 0.00004 -0.00090
Ce7 0.00086 0.00611 -0.00183
Ce8 0.00028 -0.00598 -0.00165
Ce9 -0.00043 -0.00110 -0.00008
Ce10 0.00074 0.00417 0.00562
Ce11 -0.00192 0.00309 0.00749
Ce12 -0.00032 0.00020 -0.00093
Tl1 -0.00060 -0.00578 0.00001
Tl2 -0.00009 0.00037 0.00069
Tl3 0.00083 0.00223 0.00342
Tl4 0.00079 -0.00098 0.00215
Tl5 -0.00130 0.00230 0.00334
Tl6 0.00144 -0.00223 -0.00073
Tl7 -0.00192 0.00201 -0.00024
Tl8 -0.00069 -0.00066 -0.00093

O8 moved by -0.00002 -0.01500 0.00001; energy -217817.729823
O1 -0.00102 0.00333 -0.00385
O2 0.00055 -0.02779 0.00453
O3 -0.00017 -0.00044 -0.00065
O4 -0.00029 -0.00010 0.00035
O5 0.00071 0.00128 -0.00186
O6 0.00054 0.00012 -0.00056
O7 0.00116 0.00074 -0.00052
O8 0.04010 0.11160 0.03187
O9 -0.00049 -0.00001 0.00119
O10 0.00012 0.00010 -0.00028
O11 -0.01047 -0.00031 -0.00963
O12 0.00081 0.01819 0.00054
O13 -0.02811 -0.00684 0.00561
O14 0.00065 -0.02250 0.00173
O15 -0.00004 0.00013 0.00043
O16 0.00020 0.00017 0.00071
O17 0.01177 -0.00076 -0.00936
O18 0.00337 0.00033 -0.00458
O19 0.00056 -0.00477 0.00111
O20 -0.00030 0.00784 -0.00004
O21 0.00045 -0.00003 -0.00024
O22 -0.00013 -0.00021 0.00056
O23 -0.00036 0.00011 -0.00039
O24 -0.00041 -0.00057 -0.00051
O25 0.00004 -0.00041 0.00060
O26 -0.02368 -0.02247 0.00179
O27 -0.00011 0.00000 -0.00027
O28 -0.00021 -0.00012 0.00114
O29 -0.00008 0.00618 0.00157
O30 0.00005 -0.00673 0.00195
O31 -0.00541 0.00029 0.00952
O32 0.00453 0.00002 0.00852
O33 0.00014 -0.00033 0.00048
O34 0.00002 -0.00018 0.00044
O35 0.02252 -0.01180 -0.00107
O36 -0.00044 -0.00047 -0.00120
Zn1 0.00067 -0.00098 0.00058
Zn2 -0.00103 0.00032 0.00099
Zn3 -0.00115 -0.01230 -0.00040
Zn4 -0.01542 -0.01058 -0.00961
Zn5 -0.00027 -0.00023 -0.00009
Zn6 -0.00013 0.00027 -0.00156
Zn7 -0.00212 0.00728 0.00139
Zn8 -0.00076 0.00105 0.00240
Ce1 0.00054 0.00653 -0.00110
Ce2 0.00068 -0.00551 -0.00108
Ce3 0.00045 0.00000 0.00031
Ce4 0.00292 -0.00071 0.00094
Ce5 -0.00019 -0.02516 -0.01174
Ce6 0.00108 0.00018 -0.00125
Ce7 -0.00059 -0.00687 -0.00138
Ce8 -0.00083 0.00658 -0.00175
Ce9 -0.00036 -0.00089 -0.00075
Ce10 -0.00121 -0.00187 -0.00959
Ce11 0.00167 -0.00453 -0.01005
Ce12 -0.00030 0.00026 -0.00005
Tl1 0.00123 0.00566 0.00064
Tl2 0.00025 0.00083 0.00137
Tl3 0.00226 -0.00063 0.00011
Tl4 0.00046 -0.00147 0.00310
Tl5 -0.00231 -0.00089 -0.00077
Tl6 0.00159 -0.00225 -0.00067
Tl7 -0.00202 0.00266 0.00004
Tl8 -0.00171 -0.00034 0.00027

O8 moved by 0.00240 0.00181 0.01470; energy -217817.729492
O1 0.00757 -0.00129 0.02584
O2 0.00059 0.00678 -0.01049
O3 -0.00017 0.00059 0.00259
O4 -0.00042 0.00008 0.00253
O5 0.00067 0.00115 0.00106
O6 0.00064 0.00049 0.00218
O7 0.00049 0.00012 0.00277
O8 -0.07468 -0.04853 -0.14104
O9 -0.00034 -0.00067 0.00295
O10 0.00014 0.00075 0.00313
O11 0.00734 0.00136 0.00401
O12 0.00459 -0.00433 0.03912
O13 0.00760 -0.00214 -0.01255
O14 -0.00070 0.00397 0.00761
O15 -0.00028 -0.00003 0.00457
O16 0.00030 -0.00011 0.00288
O17 -0.00934 0.00216 0.00396
O18 -0.00687 0.00230 0.00942
O19 0.00098 -0.00010 -0.00580
O20 0.00601 -0.00166 -0.00611
O21 0.00057 0.00003 0.00207
O22 -0.00030 -0.00035 0.00328
O23 -0.00021 -0.00005 0.00245
O24 -0.00030 -0.00052 0.00181
O25 -0.00046 -0.00084 0.00251
O26 0.00732 0.01498 -0.01207
O27 -0.00015 0.00074 0.00331
O28 -0.00043 -0.00056 0.00274
O29 0.00005 -0.00081 -0.00253
O30 0.00032 0.00134 -0.00157
O31 -0.00412 -0.00158 0.00060
O32 0.00343 -0.00133 0.00008
O33 0.00016 0.00001 0.00217
O34 -0.00001 -0.00009 0.00278
O35 0.00187 0.00188 -0.00827
O36 -0.00057 0.00251 -0.00169
Zn1 0.00067 -0.00126 -0.00191
Zn2 -0.00062 0.00000 -0.00138
Zn3 0.00070 0.00293 0.01252
Zn4 0.04371 0.00697 0.03016
Zn5 -0.00033 -0.00009 -0.00267
Zn6 -0.00007 0.00083 -0.00374
Zn7 0.00151 -0.00250 0.00199
Zn8 -0.00077 -0.00470 -0.00350
Ce1 -0.00200 -0.00140 -0.00483
Ce2 -0.00673 0.00134 -0.00727
Ce3 0.00108 -0.00056 -0.00568
Ce4 -0.00109 0.00179 0.00902
Ce5 0.00408 0.02109 0.03537
Ce6 0.00111 0.00063 -0.00600
Ce7 0.00672 0.00096 -0.00800
Ce8 0.00207 -0.00104 -0.00502
Ce9 -0.00039 -0.00032 -0.00484
Ce10 0.00478 -0.00532 0.02644
Ce11 -0.00312 -0.00136 0.00910
Ce12 -0.00010 0.00006 -0.00542
Tl1 -0.00104 -0.00065 0.00435
Tl2 0.00003 0.00042 0.00037
Tl3 -0.00059 0.00330 0.00398
Tl4 -0.00040 -0.00081 -0.00177
Tl5 -0.00028 0.00473 -0.00274
Tl6 0.00116 -0.00205 -0.00280
Tl7 -0.00170 0.00233 -0.00085
Tl8 0.00029 -0.00160 -0.00118

O8 moved by -0.00240 -0.00181 -0.01470; energy -217817.729486
O1 -0.00706 0.00176 -0.02644
O2 0.00104 -0.00709 0.01100
O3 0.00004 -0.00135 -0.00296
O4 -0.00023 -0.00018 -0.00185
O5 0.00118 0.00177 -0.00382
O6 0.00046 -0.00041 -0.00292
O7 0.00185 0.00101 -0.00357
O8 0.07287 0.04943 0.14180
O9 -0.00045 0.00069 -0.00172
O10 -0.00010 -0.00056 -0.00201
O11 -0.00708 -0.00138 -0.00260
O12 -0.00487 0.00442 -0.03859
O13 -0.00818 0.00324 0.01344
O14 0.00049 -0.00377 -0.00557
O15 0.00017 0.00013 -0.00347
O16 0.00010 -0.00004 -0.00154
O17 0.00957 -0.00173 -0.00309
O18 0.00920 -0.00386 -0.01091
O19 -0.00173 -0.00019 0.00368
O20 -0.00728 0.00023 0.00567
O21 0.00038 -0.00005 -0.00262
O22 0.00002 -0.00020 -0.00169
O23 -0.00071 0.00060 -0.00319
O24 -0.00034 -0.00024 -0.00290
O25 -0.00057 -0.00098 -0.00419
O26 -0.00640 -0.01529 0.01275
O27 0.00010 -0.00064 -0.00193
O28 -0.00019 0.00048 -0.00181
O29 -0.00016 0.00175 0.00366
O30 0.00006 -0.00148 0.00306
O31 0.00418 0.00171 0.00180
O32 -0.00340 0.00124 0.00164
O33 0.00014 -0.00010 -0.00130
O34 0.00003 -0.00012 -0.00172
O35 -0.00175 -0.00352 0.00895
O36 -0.00107 -0.00069 0.00111
Zn1 0.00081 -0.00064 0.00275
Zn2 -0.00143 0.00070 0.00308
Zn3 -0.00198 -0.00354 -0.01181
Zn4 -0.03870 -0.00404 -0.02827
Zn5 -0.00055 0.00035 0.00207
Zn6 -0.00009 -0.00082 0.00095
Zn7 -0.00217 0.00164 -0.00281
Zn8 -0.00167 0.00577 0.00426
Ce1 0.00215 0.00134 0.00217
Ce2 0.00705 -0.00124 0.00460
Ce3 -0.00006 0.00066 0.00522
Ce4 0.00126 -0.00104 -0.01028
Ce5 -0.00458 -0.02334 -0.03780
Ce6 0.00109 -0.00043 0.00379
Ce7 -0.00655 -0.00174 0.00475
Ce8 -0.00258 0.00165 0.00150
Ce9 -0.00040 -0.00168 0.00394
Ce10 -0.00506 0.00625 -0.02937
Ce11 0.00288 -0.00016 -0.01172
Ce12 -0.00051 0.00040 0.00437
Tl1 0.00165 0.00056 -0.00359
Tl2 0.00014 0.00077 0.00169
Tl3 0.00365 -0.00164 -0.00037
Tl4 0.00163 -0.00163 0.00693
Tl5 -0.00330 -0.00321 0.00521
Tl6 0.00187 -0.00242 0.00138
Tl7 -0.00225 0.00234 0.00064
Tl8 -0.00265 0.00058 0.00052

O9 moved by 0.01500 0.00000 0.00000; energy -217817.729625
O1 0.00002 0.00031 -0.00084
O2 0.00085 -0.00017 0.00025
O3 -0.00030 -0.00042 -0.00007
O4 -0.01618 -0.00009 0.00616
O5 0.00136 0.00149 -0.00136
O6 0.00034 -0.00536 -0.00590
O7 -0.00102 -0.00061 0.00185
O8 0.00065 0.00031 0.00003
O9 -0.13767 0.00054 0.00075
O10 -0.00668 0.00025 0.00162
O11 -0.00042 0.00007 0.00028
O12 -0.00082 -0.00045 0.00230
O13 -0.00055 0.00040 0.00024
O14 -0.00074 0.00041 0.00248
O15 0.01509 -0.02634 0.00631
O16 0.01407 0.02312 -0.00400
O17 0.00046 0.00018 0.00064
O18 0.00122 -0.00083 -0.00085
O19 -0.00029 -0.00013 -0.00130
O20 -0.00053 -0.00079 -0.00048
O21 0.02715 0.00093 0.00405
O22 0.00622 -0.00081 0.00088
O23 -0.00311 0.00813 -0.00603
O24 -0.00203 -0.01175 0.00620
O25 -0.00133 -0.00094 -0.00021
O26 0.00058 -0.00007 0.00029
O27 0.00630 0.00001 0.00120
O28 0.01983 0.00070 0.00079
O29 0.00020 0.00080 -0.00109
O30 0.00026 -0.00019 -0.00057
O31 0.00056 0.00017 0.00138
O32 -0.00876 -0.00033 -0.00064
O33 0.01576 -0.02237 -0.00733
O34 0.01575 0.02612 0.00710
O35 -0.00014 -0.00070 0.00012
O36 -0.00080 0.00091 -0.00033
Zn1 0.00372 -0.00181 0.00086
Zn2 -0.00357 -0.00019 0.00134
Zn3 -0.00040 -0.00031 0.00043
Zn4 0.00048 0.00097 0.00044
Zn5 -0.00069 0.00037 -0.00117
Zn6 0.00496 0.00085 -0.00197
Zn7 -0.00037 -0.00046 -0.00037
Zn8 -0.00119 0.00052 0.00038
Ce1 0.02777 0.00236 -0.00079
Ce2 0.02778 -0.00178 -0.00092
Ce3 -0.00099 -0.00107 0.00208
Ce4 0.00004 0.00040 0.00020
Ce5 0.00028 -0.00001 -0.00109
Ce6 0.01591 0.00170 -0.00268
Ce7 -0.01128 -0.00039 -0.00264
Ce8 -0.01252 0.00025 -0.00222
Ce9 0.01025 0.00285 -0.00595
Ce10 0.00042 0.00001 -0.00221
Ce11 -0.00033 -0.00071 0.00024
Ce12 -0.00205 0.00320 -0.00412
Tl1 0.00030 -0.00002 0.00044
Tl2 0.00017 0.00059 0.00110
Tl3 0.00155 0.00088 0.00189
Tl4 0.00116 -0.00139 0.00320
Tl5 -0.00176 0.00077 0.00117
Tl6 -0.00165 -0.00173 -0.00096
Tl7 -0.00212 0.00220 -0.00037
Tl8 -0.00123 -0.00051 -0.00025

O9 moved by -0.01500 0.00000 0.00000; energy -217817.729636
O1 0.00030 0.00021 -0.00018
O2 0.00079 0.00003 0.00008
O3 0.00017 -0.00033 -0.00033
O4 0.01564 -0.00003 -0.00532
O5 0.00050 0.00143 -0.00143
O6 0.00073 0.00527 0.00511
O7 0.00336 0.00175 -0.00264
O8 0.00067 0.00011 -0.00006
O9 0.13704 -0.00067 0.00388
O10 0.00670 -0.00004 -0.00028
O11 0.00076 -0.00007 0.00101
O12 0.00047 0.00038 -0.00058
O13 -0.00016 0.00040 0.00041
O14 0.00035 -0.00010 -0.00046
O15 -0.01519 0.02586 -0.00497
O16 -0.01370 -0.02386 0.00555
O17 -0.00038 0.00027 0.00032
O18 0.00124 -0.00078 -0.00078
O19 -0.00044 -0.00015 -0.00085
O20 -0.00061 -0.00068 -0.00009
O21 -0.02625 -0.00100 -0.00475
O22 -0.00650 0.00026 0.00072
O23 0.00213 -0.00737 0.00525
O24 0.00144 0.01128 -0.00737
O25 0.00031 -0.00088 -0.00152
O26 0.00044 -0.00007 0.00043
O27 -0.00635 0.00010 0.00023
O28 -0.02045 -0.00080 0.00037
O29 -0.00015 0.00014 0.00211
O30 0.00022 0.00006 0.00200
O31 -0.00050 -0.00005 0.00102
O32 0.00882 0.00022 0.00181
O33 -0.01549 0.02283 0.00847
O34 -0.01570 -0.02576 -0.00581
O35 0.00006 -0.00069 0.00042
O36 -0.00085 0.00091 -0.00028
Zn1 -0.00221 -0.00008 0.00000
Zn2 0.00151 0.00093 0.00039
Zn3 -0.00049 -0.00028 0.00032
Zn4 0.00065 0.00101 0.00021
Zn5 -0.00020 -0.00011 0.00058
Zn6 -0.00513 -0.00083 -0.00079
Zn7 -0.00025 -0.00044 -0.00045
Zn8 -0.00125 0.00059 0.00043
Ce1 -0.02765 -0.00177 -0.00163
Ce2 -0.02760 0.00123 -0.00158
Ce3 0.00210 0.00115 -0.00271
Ce4 0.00010 0.00041 -0.00123
Ce5 -0.00036 -0.00004 -0.00027
Ce6 -0.01110 -0.00150 -0.00170
Ce7 0.01157 -0.00032 -0.00085
Ce8 0.01205 0.00030 -0.00150
Ce9 -0.01372 -0.00489 0.00325
Ce10 -0.00045 -0.00006 -0.00014
Ce11 -0.00005 -0.00087 -0.00256
Ce12 0.00133 -0.00279 0.00292
Tl1 0.00026 -0.00008 0.00033
Tl2 0.00000 0.00061 0.00098
Tl3 0.00151 0.00080 0.00170
Tl4 0.00008 -0.00105 0.00201
Tl5 -0.00182 0.00074 0.00136
Tl6 0.00468 -0.00277 -0.00041
Tl7 -0.00184 0.00247 0.00019
Tl8 -0.00114 -0.00052 -0.00040

O9 moved by 0.00002 0.01500 -0.00001; energy -217817.729821
O1 0.00016 0.00027 -0.00069
O2 0.00071 0.00003 0.00076
O3 -0.00008 -0.00048 -0.00020
O4 0.00030 -0.00684 0.00215
O5 0.00089 0.00149 -0.00130
O6 -0.00024 0.00007 0.00097
O7 0.00129 0.00129 0.00025
O8 0.00073 0.00022 -0.00068
O9 -0.00008 -0.11198 -0.00161
O10 -0.00015 0.01550 0.00128
O11 0.00013 0.01954 0.00087
O12 -0.00659 -0.00040 -0.00598
O13 -0.00032 0.00046 0.00034
O14 0.00593 -0.00055 0.00722
O15 -0.02575 0.01563 0.00385
O16 0.02162 0.01137 0.00459
O17 0.00004 0.00367 0.00048
O18 0.00125 -0.00083 -0.00092
O19 -0.00032 0.00011 -0.00103
O20 -0.00062 -0.00067 -0.00085
O21 0.00008 -0.00022 -0.00064
O22 -0.00007 0.00035 0.00081
O23 0.00059 0.00095 -0.00209
O24 -0.00157 0.00032 -0.00236
O25 -0.00051 -0.00089 -0.00105
O26 0.00054 -0.00024 0.00034
O27 -0.00015 0.00669 0.00062
O28 -0.00098 -0.00544 0.00083
O29 0.00546 -0.00021 -0.00619
O30 -0.00264 -0.00071 0.00606
O31 0.00011 -0.00443 0.00119
O32 -0.00006 -0.01854 0.00027
O33 -0.02329 0.01187 -0.00055
O34 0.02483 0.01542 -0.00201
O35 -0.00007 -0.00077 0.00027
O36 -0.00082 0.00088 -0.00029
Zn1 0.00042 -0.00088 -0.00116
Zn2 -0.00065 0.00029 0.00063
Zn3 -0.00052 -0.00027 0.00052
Zn4 0.00059 0.00109 0.00053
Zn5 -0.00050 -0.00006 -0.00050
Zn6 0.00022 0.00037 0.00057
Zn7 -0.00038 -0.00039 -0.00052
Zn8 -0.00119 0.00059 0.00045
Ce1 -0.00215 0.00868 -0.01208
Ce2 0.00123 0.00935 0.00996
Ce3 0.00062 -0.01231 -0.00054
Ce4 0.00015 -0.00373 -0.00005
Ce5 -0.00017 -0.00475 -0.00039
Ce6 0.00150 0.02673 -0.00162
Ce7 0.00125 0.00044 0.00181
Ce8 -0.00002 0.00097 -0.00630
Ce9 0.00022 0.02305 -0.00008
Ce10 -0.00005 0.00489 -0.00125
Ce11 -0.00009 0.00379 -0.00055
Ce12 -0.00001 -0.01125 -0.00053
Tl1 0.00035 -0.00001 0.00035
Tl2 0.00008 0.00060 0.00101
Tl3 0.00153 0.00077 0.00186
Tl4 0.00065 -0.00132 0.00267
Tl5 -0.00180 0.00071 0.00132
Tl6 0.00153 -0.00221 -0.00040
Tl7 -0.00199 0.00241 -0.00013
Tl8 -0.00122 -0.00050 -0.00033

O9 moved by -0.00002 -0.01500 0.00001; energy -217817.729819
O1 0.00016 0.00026 -0.00024
O2 0.00090 -0.00019 -0.00034
O3 -0.00005 -0.00027 -0.00013
O4 -0.00094 0.00675 -0.00111
O5 0.00097 0.00144 -0.00142
O6 0.00134 0.00015 -0.00171
O7 0.00106 -0.00014 -0.00108
O8 0.00061 0.00021 0.00073
O9 -0.00091 0.11225 -0.00006
O10 0.00020 -0.01532 -0.00032
O11 0.00023 -0.01955 0.00073
O12 0.00660 0.00033 0.00780
O13 -0.00040 0.00034 0.00041
O14 -0.00599 0.00084 -0.00512
O15 0.02623 -0.01559 -0.00289
O16 -0.02171 -0.01155 -0.00343
O17 0.00005 -0.00323 0.00042
O18 0.00121 -0.00077 -0.00065
O19 -0.00042 -0.00040 -0.00102
O20 -0.00053 -0.00081 0.00036
O21 0.00089 0.00025 0.00024
O22 -0.00022 -0.00089 0.00074
O23 -0.00152 -0.00057 0.00135
O24 0.00093 -0.00127 0.00128
O25 -0.00052 -0.00095 -0.00060
O26 0.00047 0.00011 0.00043
O27 0.00009 -0.00659 0.00071
O28 0.00034 0.00535 -0.00014
O29 -0.00571 0.00116 0.00731
O30 0.00293 0.00058 -0.00457
O31 -0.00005 0.00457 0.00111
O32 0.00010 0.01843 0.00111
O33 0.02307 -0.01193 0.00129
O34 -0.02427 -0.01558 0.00291
O35 -0.00002 -0.00060 0.00037
O36 -0.00082 0.00093 -0.00022
Zn1 0.00106 -0.00109 0.00196
Zn2 -0.00138 0.00036 0.00105
Zn3 -0.00037 -0.00032 0.00015
Zn4 0.00054 0.00091 0.00004
Zn5 -0.00038 0.00032 -0.00011
Zn6 -0.00038 -0.00028 -0.00340
Zn7 -0.00023 -0.00051 -0.00037
Zn8 -0.00125 0.00051 0.00030
Ce1 0.00221 -0.00699 0.01092
Ce2 -0.00114 -0.01128 -0.01110
Ce3 0.00035 0.01243 0.00027
Ce4 0.00007 0.00455 -0.00115
Ce5 0.00002 0.00473 -0.00114
Ce6 0.00122 -0.02651 -0.00062
Ce7 -0.00100 -0.00128 -0.00492
Ce8 -0.00047 -0.00030 0.00293
Ce9 -0.00140 -0.02496 -0.00077
Ce10 -0.00007 -0.00496 -0.00125
Ce11 -0.00019 -0.00538 -0.00193
Ce12 -0.00057 0.01176 -0.00033
Tl1 0.00024 -0.00010 0.00036
Tl2 0.00008 0.00060 0.00101
Tl3 0.00153 0.00090 0.00167
Tl4 0.00058 -0.00112 0.00248
Tl5 -0.00179 0.00080 0.00116
Tl6 0.00149 -0.00224 -0.00106
Tl7 -0.00196 0.00226 -0.00012
Tl8 -0.00114 -0.00054 -0.00037

O9 moved by 0.00240 0.00181 0.01470; energy -217817.729667
O1 -0.00021 0.00036 0.00249
O2 0.00019 0.00030 0.00361
O3 -0.00032 0.00013 0.00301
O4 -0.00031 -0.00077 0.03343
O5 0.00113 0.00180 0.00040
O6 -0.00025 0.00619 -0.00031
O7 0.00230 0.00244 -0.00180
O8 0.00093 -0.00037 0.00229
O9 -0.02329 -0.01457 -0.13026
O10 -0.00021 0.00113 -0.01029
O11 0.00054 0.00315 0.00852
O12 0.00664 -0.00145 0.00161
O13 -0.00064 0.00013 0.00326
O14 0.00815 0.00128 0.00303
O15 0.00400 0.00164 -0.01411
O16 0.00113 0.00990 -0.01417
O17 0.00039 0.00052 -0.00135
O18 0.00113 -0.00041 0.00144
O19 -0.00064 -0.00034 0.00232
O20 -0.00090 -0.00177 0.00253
O21 0.00449 0.00256 0.00759
O22 0.00045 -0.00003 -0.00100
O23 -0.00214 -0.00770 -0.00060
O24 0.00069 -0.01153 0.00109
O25 -0.00075 -0.00207 0.00243
O26 0.00006 0.00020 0.00254
O27 0.00055 0.00105 -0.00260
O28 0.00249 -0.00022 -0.01248
O29 -0.00596 -0.00081 0.00092
O30 -0.00475 0.00135 0.00221
O31 0.00031 -0.00036 -0.00236
O32 -0.00171 -0.00312 0.04261
O33 -0.00852 -0.00275 -0.01495
O34 0.01064 0.00281 -0.01471
O35 -0.00002 -0.00023 0.00496
O36 -0.00020 0.00087 0.00294
Zn1 0.00158 -0.00606 -0.00313
Zn2 -0.00038 -0.00203 -0.00050
Zn3 -0.00062 -0.00001 -0.00236
Zn4 0.00071 0.00136 -0.00238
Zn5 -0.00056 0.00033 -0.00134
Zn6 0.00071 0.00555 -0.00459
Zn7 -0.00002 -0.00055 -0.00292
Zn8 -0.00139 0.00025 -0.00174
Ce1 0.00204 -0.00816 0.01998
Ce2 0.00277 0.00907 0.02353
Ce3 -0.00144 -0.00053 0.01125
Ce4 0.00226 0.00020 -0.00513
Ce5 -0.00180 -0.00010 -0.00510
Ce6 0.00306 0.00324 0.03044
Ce7 -0.00203 -0.00181 0.00971
Ce8 -0.00221 0.00198 0.00734
Ce9 0.00306 0.00473 0.02901
Ce10 -0.00699 0.00022 -0.00800
Ce11 0.00706 0.00074 -0.00760
Ce12 0.00050 0.00170 0.00999
Tl1 0.00083 -0.00073 -0.00232
Tl2 -0.00017 0.00050 -0.00106
Tl3 0.00127 0.00047 -0.00076
Tl4 0.00093 -0.00121 0.00105
Tl5 -0.00182 0.00092 -0.00045
Tl6 0.00071 -0.00083 -0.00260
Tl7 -0.00239 0.00214 -0.00240
Tl8 -0.00109 -0.00064 -0.00222

O9 moved by -0.00240 -0.00181 -0.01470; energy -217817.729652
O1 0.00053 0.00016 -0.00346
O2 0.00143 -0.00042 -0.00324
O3 0.00018 -0.00091 -0.00338
O4 -0.00034 0.00068 -0.03374
O5 0.00072 0.00112 -0.00313
O6 0.00136 -0.00609 -0.00039
O7 0.00003 -0.00132 0.00104
O8 0.00040 0.00077 -0.00228
O9 0.02357 0.01386 0.13119
O10 0.00026 -0.00087 0.01133
O11 -0.00019 -0.00304 -0.00706
O12 -0.00681 0.00135 0.00008
O13 -0.00007 0.00067 -0.00258
O14 -0.00829 -0.00093 -0.00098
O15 -0.00436 -0.00130 0.01518
O16 -0.00054 -0.00993 0.01559
O17 -0.00031 -0.00007 0.00222
O18 0.00133 -0.00119 -0.00303
O19 -0.00009 0.00006 -0.00443
O20 -0.00025 0.00026 -0.00306
O21 -0.00362 -0.00258 -0.00813
O22 -0.00075 -0.00051 0.00262
O23 0.00122 0.00824 -0.00010
O24 -0.00132 0.01085 -0.00219
O25 -0.00029 0.00026 -0.00412
O26 0.00095 -0.00033 -0.00179
O27 -0.00061 -0.00093 0.00397
O28 -0.00320 0.00011 0.01347
O29 0.00586 0.00172 0.00007
O30 0.00509 -0.00144 -0.00076
O31 -0.00025 0.00048 0.00464
O32 0.00164 0.00285 -0.03972
O33 0.00897 0.00250 0.01572
O34 -0.01077 -0.00319 0.01559
O35 -0.00007 -0.00115 -0.00432
O36 -0.00145 0.00094 -0.00350
Zn1 -0.00013 0.00422 0.00394
Zn2 -0.00164 0.00274 0.00218
Zn3 -0.00027 -0.00056 0.00306
Zn4 0.00042 0.00063 0.00298
Zn5 -0.00032 -0.00007 0.00072
Zn6 -0.00090 -0.00559 0.00176
Zn7 -0.00060 -0.00035 0.00206
Zn8 -0.00105 0.00086 0.00252
Ce1 -0.00195 0.00945 -0.02141
Ce2 -0.00262 -0.00987 -0.02539
Ce3 0.00245 0.00060 -0.01180
Ce4 -0.00206 0.00059 0.00405
Ce5 0.00167 0.00004 0.00369
Ce6 0.00028 -0.00299 -0.03338
Ce7 0.00231 0.00108 -0.01282
Ce8 0.00169 -0.00142 -0.01069
Ce9 -0.00567 -0.00660 -0.03090
Ce10 0.00676 -0.00027 0.00555
Ce11 -0.00723 -0.00228 0.00519
Ce12 -0.00109 -0.00129 -0.01113
Tl1 -0.00027 0.00062 0.00305
Tl2 0.00033 0.00070 0.00312
Tl3 0.00179 0.00120 0.00431
Tl4 0.00030 -0.00123 0.00412
Tl5 -0.00177 0.00059 0.00296
Tl6 0.00233 -0.00364 0.00116
Tl7 -0.00154 0.00254 0.00220
Tl8 -0.00127 -0.00039 0.00153

O10 moved by 0.01500 0.00000 0.00000; energy -217817.729553
O1 0.00003 0.00034 -0.00068
O2 0.00084 0.00007 0.00034
O3 -0.00076 -0.00105 0.00093
O4 -0.00572 -0.00043 0.00096
O5 0.00225 0.00101 -0.00101
O6 -0.00040 0.00742 -0.00762
O7 -0.00707 -0.00620 0.01523
O8 0.00068 0.00010 0.00012
O9 -0.00709 -0.00017 0.00159
O10 -0.14775 0.00200 -0.00009
O11 -0.00753 0.00012 -0.00063
O12 -0.00090 0.00040 0.00236
O13 -0.00047 0.00040 0.00031
O14 -0.00089 -0.00023 0.00259
O15 0.01209 0.02411 0.00646
O16 0.01155 -0.02218 -0.00397
O17 0.00057 0.00018 0.00074
O18 0.00127 -0.00082 -0.00077
O19 -0.00033 -0.00017 -0.00113
O20 -0.00052 -0.00066 -0.00041
O21 0.00594 0.00073 0.00043
O22 0.03344 -0.00016 0.00170
O23 -0.00318 -0.01144 -0.00874
O24 -0.00103 0.01257 0.00704
O25 -0.00169 0.00002 0.00008
O26 0.00073 -0.00006 0.00037
O27 0.02024 -0.00074 0.00118
O28 0.00668 -0.00014 0.00092
O29 0.00020 -0.00005 -0.00093
O30 0.00031 0.00021 -0.00042
O31 0.00046 0.00010 0.00149
O32 -0.00062 -0.00008 0.00046
O33 0.01305 0.02027 -0.00684
O34 0.01380 -0.02615 0.00781
O35 -0.00032 -0.00069 0.00030
O36 -0.00094 0.00073 -0.00030
Zn1 0.00562 0.00116 0.00032
Zn2 -0.00422 0.00030 0.00180
Zn3 -0.00040 -0.00028 0.00034
Zn4 0.00050 0.00099 0.00033
Zn5 -0.00154 -0.00038 -0.00372
Zn6 0.00580 -0.00053 -0.00157
Zn7 -0.00035 -0.00047 -0.00043
Zn8 -0.00123 0.00055 0.00015
Ce1 0.02809 -0.00284 -0.00084
Ce2 0.02745 0.00246 -0.00073
Ce3 0.01480 0.00067 -0.00267
Ce4 -0.00018 0.00037 0.00081
Ce5 0.00034 -0.00002 -0.00200
Ce6 0.00111 0.00203 0.00104
Ce7 -0.01097 -0.00038 -0.00280
Ce8 -0.01250 0.00033 -0.00254
Ce9 -0.00141 -0.00356 -0.00369
Ce10 0.00023 0.00002 -0.00190
Ce11 -0.00024 -0.00078 -0.00058
Ce12 0.01556 0.00007 -0.00728
Tl1 0.00032 -0.00006 0.00037
Tl2 0.00040 0.00083 0.00122
Tl3 0.00156 0.00087 0.00184
Tl4 0.00134 -0.00144 0.00319
Tl5 -0.00180 0.00075 0.00108
Tl6 -0.00191 -0.00201 -0.00090
Tl7 -0.00209 0.00254 -0.00034
Tl8 -0.00125 -0.00053 -0.00038

O10 moved by -0.01500 0.00000 0.00000; energy -217817.729552
O1 0.00030 0.00019 -0.00034
O2 0.00080 -0.00019 -0.00002
O3 0.00063 0.00030 -0.00135
O4 0.00506 0.00031 -0.00025
O5 -0.00039 0.00193 -0.00178
O6 0.00148 -0.00716 0.00681
O7 0.00968 0.00745 -0.01620
O8 0.00065 0.00030 -0.00015
O9 0.00630 0.00017 -0.00016
O10 0.14787 -0.00161 0.00497
O11 0.00788 -0.00013 0.00162
O12 0.00056 -0.00051 -0.00065
O13 -0.00024 0.00040 0.00032
O14 0.00049 0.00057 -0.00057
O15 -0.01223 -0.02350 -0.00513
O16 -0.01113 0.02252 0.00550
O17 -0.00050 0.00027 0.00023
O18 0.00119 -0.00079 -0.00086
O19 -0.00040 -0.00010 -0.00103
O20 -0.00062 -0.00083 -0.00016
O21 -0.00498 -0.00075 -0.00097
O22 -0.03374 -0.00036 -0.00025
O23 0.00217 0.01176 0.00791
O24 0.00045 -0.01360 -0.00823
O25 0.00067 -0.00185 -0.00182
O26 0.00029 -0.00008 0.00035
O27 -0.02029 0.00087 0.00043
O28 -0.00731 0.00006 0.00005
O29 -0.00015 0.00096 0.00196
O30 0.00018 -0.00031 0.00185
O31 -0.00041 0.00002 0.00090
O32 0.00064 -0.00002 0.00102
O33 -0.01273 -0.02083 0.00795
O34 -0.01377 0.02539 -0.00652
O35 0.00023 -0.00070 0.00027
O36 -0.00071 0.00109 -0.00031
Zn1 -0.00413 -0.00308 0.00054
Zn2 0.00215 0.00037 -0.00007
Zn3 -0.00048 -0.00029 0.00041
Zn4 0.00063 0.00100 0.00032
Zn5 0.00066 0.00064 0.00316
Zn6 -0.00596 0.00054 -0.00121
Zn7 -0.00027 -0.00043 -0.00039
Zn8 -0.00121 0.00056 0.00067
Ce1 -0.02798 0.00206 -0.00156
Ce2 -0.02725 -0.00164 -0.00175
Ce3 -0.01092 -0.00054 0.00003
Ce4 0.00025 0.00044 -0.00180
Ce5 -0.00035 -0.00002 0.00069
Ce6 0.00118 -0.00179 -0.00343
Ce7 0.01125 -0.00044 -0.00067
Ce8 0.01203 0.00031 -0.00117
Ce9 0.00053 0.00162 0.00263
Ce10 -0.00032 -0.00007 -0.00047
Ce11 -0.00008 -0.00079 -0.00177
Ce12 -0.01930 0.00028 0.00456
Tl1 0.00024 -0.00004 0.00041
Tl2 -0.00023 0.00036 0.00086
Tl3 0.00151 0.00081 0.00176
Tl4 -0.00010 -0.00099 0.00202
Tl5 -0.00179 0.00076 0.00145
Tl6 0.00495 -0.00244 -0.00047
Tl7 -0.00186 0.00213 0.00015
Tl8 -0.00112 -0.00049 -0.00027

O10 moved by 0.00002 0.01500 -0.00001; energy -217817.729888
O1 0.00017 0.00024 -0.00027
O2 0.00090 -0.00022 -0.00032
O3 -0.00002 -0.00031 -0.00044
O4 -0.00021 0.00083 0.00000
O5 0.00073 0.00161 -0.00163
O6 0.00125 -0.00028 -0.00139
O7 -0.00158 -0.00171 -0.00419
O8 0.00060 0.00020 0.00070
O9 -0.00025 0.01543 -0.00037
O10 0.00151 -0.10318 0.00269
O11 0.00008 -0.01529 0.00109
O12 0.00657 0.00009 0.00758
O13 -0.00041 0.00033 0.00042
O14 -0.00601 0.00051 -0.00498
O15 0.02320 0.01418 -0.00304
O16 -0.01937 0.01098 -0.00355
O17 0.00002 -0.00313 0.00037
O18 0.00119 -0.00077 -0.00067
O19 -0.00043 -0.00039 -0.00101
O20 -0.00052 -0.00081 0.00033
O21 0.00050 0.00064 -0.00029
O22 0.00005 -0.00040 0.00128
O23 -0.00244 0.00101 0.00150
O24 0.00142 0.00069 0.00122
O25 -0.00037 -0.00134 -0.00059
O26 0.00047 0.00011 0.00041
O27 0.00072 -0.00562 0.00007
O28 -0.00022 0.00594 0.00051
O29 -0.00559 0.00087 0.00711
O30 0.00293 0.00025 -0.00442
O31 0.00000 0.00440 0.00116
O32 0.00028 0.02167 0.00100
O33 0.02093 0.01101 0.00168
O34 -0.02274 0.01411 0.00304
O35 -0.00003 -0.00062 0.00034
O36 -0.00081 0.00096 -0.00024
Zn1 0.00057 -0.00175 0.00176
Zn2 -0.00129 0.00041 0.00095
Zn3 -0.00037 -0.00033 0.00017
Zn4 0.00054 0.00090 0.00006
Zn5 -0.00036 0.00051 0.00055
Zn6 -0.00029 -0.00063 -0.00292
Zn7 -0.00024 -0.00050 -0.00036
Zn8 -0.00125 0.00051 0.00038
Ce1 0.00194 0.00193 0.01210
Ce2 -0.00108 0.00326 -0.01380
Ce3 0.00109 0.02528 0.00063
Ce4 0.00011 0.00439 -0.00119
Ce5 0.00003 0.00456 -0.00113
Ce6 0.00094 -0.01176 -0.00038
Ce7 -0.00097 -0.00017 -0.00474
Ce8 -0.00046 0.00039 0.00279
Ce9 -0.00072 -0.01253 0.00013
Ce10 -0.00009 -0.00495 -0.00125
Ce11 -0.00023 -0.00536 -0.00182
Ce12 0.00051 0.02345 -0.00218
Tl1 0.00025 -0.00009 0.00036
Tl2 0.00005 0.00055 0.00101
Tl3 0.00152 0.00090 0.00168
Tl4 0.00055 -0.00108 0.00248
Tl5 -0.00179 0.00080 0.00115
Tl6 0.00154 -0.00217 -0.00116
Tl7 -0.00195 0.00210 -0.00007
Tl8 -0.00113 -0.00053 -0.00033

O10 moved by -0.00002 -0.01500 0.00001; energy -217817.729886
O1 0.00015 0.00028 -0.00066
O2 0.00072 0.00009 0.00074
O3 -0.00012 -0.00046 0.00012
O4 -0.00042 -0.00093 0.00065
O5 0.00114 0.00129 -0.00107
O6 -0.00017 0.00021 0.00068
O7 0.00391 0.00273 0.00359
O8 0.00073 0.00020 -0.00065
O9 -0.00051 -0.01540 0.00141
O10 -0.00170 0.10323 -0.00406
O11 0.00027 0.01529 0.00012
O12 -0.00656 -0.00020 -0.00576
O13 -0.00031 0.00047 0.00030
O14 0.00595 -0.00017 0.00707
O15 -0.02275 -0.01400 0.00400
O16 0.01931 -0.01111 0.00471
O17 0.00006 0.00357 0.00052
O18 0.00127 -0.00082 -0.00089
O19 -0.00031 0.00011 -0.00105
O20 -0.00062 -0.00070 -0.00082
O21 0.00043 -0.00068 -0.00029
O22 -0.00035 -0.00017 0.00048
O23 0.00152 -0.00025 -0.00219
O24 -0.00206 -0.00125 -0.00229
O25 -0.00067 -0.00047 -0.00104
O26 0.00054 -0.00024 0.00037
O27 -0.00079 0.00572 0.00106
O28 -0.00042 -0.00603 0.00036
O29 0.00534 0.00003 -0.00599
O30 -0.00264 -0.00034 0.00591
O31 0.00006 -0.00427 0.00115
O32 -0.00025 -0.02177 0.00079
O33 -0.02113 -0.01114 -0.00093
O34 0.02329 -0.01435 -0.00216
O35 -0.00006 -0.00075 0.00032
O36 -0.00083 0.00086 -0.00028
Zn1 0.00093 -0.00009 -0.00097
Zn2 -0.00074 0.00034 0.00072
Zn3 -0.00052 -0.00024 0.00050
Zn4 0.00059 0.00109 0.00051
Zn5 -0.00053 -0.00025 -0.00124
Zn6 0.00011 0.00061 0.00010
Zn7 -0.00037 -0.00040 -0.00053
Zn8 -0.00119 0.00059 0.00037
Ce1 -0.00185 -0.00367 -0.01343
Ce2 0.00119 -0.00134 0.01245
Ce3 0.00028 -0.02517 -0.00109
Ce4 0.00007 -0.00356 0.00002
Ce5 -0.00013 -0.00459 -0.00035
Ce6 0.00122 0.01196 -0.00162
Ce7 0.00123 -0.00048 0.00163
Ce8 -0.00002 0.00009 -0.00615
Ce9 -0.00002 0.01048 -0.00081
Ce10 -0.00008 0.00488 -0.00128
Ce11 0.00000 0.00379 -0.00069
Ce12 -0.00131 -0.02305 0.00118
Tl1 0.00033 -0.00002 0.00034
Tl2 0.00011 0.00065 0.00103
Tl3 0.00153 0.00077 0.00185
Tl4 0.00069 -0.00136 0.00268
Tl5 -0.00181 0.00071 0.00133
Tl6 0.00149 -0.00233 -0.00030
Tl7 -0.00199 0.00258 -0.00015
Tl8 -0.00124 -0.00050 -0.00038

O10 moved by 0.00240 0.00181 0.01470; energy -217817.729843
O1 -0.00012 0.00038 0.00253
O2 0.00030 -0.00123 0.00352
O3 -0.00097 -0.00124 0.00332
O4 -0.00034 0.00004 -0.00151
O5 0.00230 -0.00009 0.00210
O6 -0.00061 -0.00580 0.00060
O7 0.00447 -0.00603 0.01748
O8 0.00098 0.00100 0.00252
O9 -0.00050 0.00264 -0.01045
O10 -0.02528 -0.00907 -0.10677
O11 -0.00021 -0.00131 0.04077
O12 0.00805 0.00149 0.00311
O13 -0.00074 0.00062 0.00477
O14 0.00654 -0.00130 0.00150
O15 0.00918 0.00144 -0.01396
O16 -0.00414 -0.00702 -0.01430
O17 0.00056 -0.00031 -0.00277
O18 0.00116 -0.00031 0.00141
O19 -0.00097 -0.00071 0.00288
O20 -0.00088 -0.00033 0.00256
O21 0.00046 -0.00057 -0.00186
O22 0.00337 -0.00134 0.00875
O23 -0.00317 0.00876 0.00246
O24 0.00183 0.01144 0.00259
O25 -0.00146 -0.00011 0.00297
O26 0.00031 0.00021 0.00200
O27 0.00267 -0.00128 -0.01329
O28 0.00033 0.00042 -0.00289
O29 -0.00704 0.00179 0.00247
O30 -0.00392 -0.00123 0.00096
O31 0.00028 0.00066 -0.00109
O32 0.00012 0.00179 0.00814
O33 -0.00301 0.00503 -0.01360
O34 0.00455 0.00151 -0.01397
O35 -0.00019 -0.00016 0.00300
O36 -0.00032 0.00068 0.00284
Zn1 0.00256 0.00273 -0.00303
Zn2 -0.00091 0.00257 -0.00080
Zn3 -0.00059 -0.00084 -0.00230
Zn4 0.00066 0.00115 -0.00233
Zn5 -0.00105 -0.00055 -0.00606
Zn6 0.00015 -0.00233 -0.00472
Zn7 -0.00002 -0.00029 -0.00278
Zn8 -0.00139 0.00032 -0.00178
Ce1 0.00257 0.01136 0.02119
Ce2 0.00249 -0.00978 0.01878
Ce3 -0.00473 0.00276 0.02784
Ce4 0.00704 0.00064 -0.00795
Ce5 -0.00726 0.00086 -0.00880
Ce6 0.00003 -0.00224 0.01028
Ce7 -0.00217 0.00194 0.00893
Ce8 -0.00218 -0.00182 0.00848
Ce9 0.00046 -0.00530 0.00990
Ce10 -0.00209 -0.00076 -0.00489
Ce11 0.00198 -0.00111 -0.00491
Ce12 0.01137 0.00085 0.02678
Tl1 0.00077 -0.00025 -0.00220
Tl2 -0.00002 0.00076 -0.00061
Tl3 0.00136 0.00035 -0.00087
Tl4 0.00106 -0.00111 0.00052
Tl5 -0.00187 0.00081 -0.00065
Tl6 0.00107 -0.00350 -0.00310
Tl7 -0.00182 0.00296 -0.00119
Tl8 -0.00115 -0.00064 -0.00247

O10 moved by -0.00240 -0.00181 -0.01470; energy -217817.729831
O1 0.00044 0.00014 -0.00350
O2 0.00132 0.00107 -0.00314
O3 0.00084 0.00049 -0.00369
O4 -0.00029 -0.00014 0.00221
O5 -0.00047 0.00303 -0.00485
O6 0.00170 0.00585 -0.00130
O7 -0.00225 0.00732 -0.01860
O8 0.00036 -0.00058 -0.00251
O9 -0.00026 -0.00258 0.01160
O10 0.02651 0.00866 0.10685
O11 0.00049 0.00124 -0.03820
O12 -0.00815 -0.00155 -0.00135
O13 0.00002 0.00019 -0.00406
O14 -0.00675 0.00161 0.00049
O15 -0.00942 -0.00150 0.01494
O16 0.00470 0.00673 0.01565
O17 -0.00048 0.00075 0.00363
O18 0.00131 -0.00129 -0.00299
O19 0.00023 0.00041 -0.00498
O20 -0.00027 -0.00114 -0.00309
O21 0.00047 0.00054 0.00134
O22 -0.00377 0.00077 -0.00711
O23 0.00230 -0.00820 -0.00317
O24 -0.00250 -0.01231 -0.00370
O25 0.00044 -0.00172 -0.00466
O26 0.00070 -0.00034 -0.00126
O27 -0.00280 0.00139 0.01474
O28 -0.00097 -0.00050 0.00380
O29 0.00688 -0.00086 -0.00142
O30 0.00429 0.00111 0.00045
O31 -0.00022 -0.00052 0.00339
O32 -0.00009 -0.00184 -0.00650
O33 0.00349 -0.00497 0.01449
O34 -0.00475 -0.00150 0.01495
O35 0.00010 -0.00121 -0.00239
O36 -0.00132 0.00114 -0.00340
Zn1 -0.00112 -0.00466 0.00385
Zn2 -0.00111 -0.00187 0.00248
Zn3 -0.00030 0.00026 0.00300
Zn4 0.00047 0.00084 0.00293
Zn5 0.00017 0.00083 0.00549
Zn6 -0.00033 0.00236 0.00192
Zn7 -0.00060 -0.00061 0.00192
Zn8 -0.00105 0.00079 0.00257
Ce1 -0.00245 -0.01231 -0.02306
Ce2 -0.00235 0.01117 -0.02045
Ce3 0.00672 -0.00262 -0.02877
Ce4 -0.00677 0.00018 0.00684
Ce5 0.00704 -0.00089 0.00734
Ce6 0.00216 0.00245 -0.01259
Ce7 0.00244 -0.00271 -0.01204
Ce8 0.00168 0.00242 -0.01183
Ce9 -0.00123 0.00334 -0.01090
Ce10 0.00194 0.00068 0.00248
Ce11 -0.00224 -0.00048 0.00252
Ce12 -0.01372 -0.00043 -0.02862
Tl1 -0.00020 0.00014 0.00293
Tl2 0.00018 0.00043 0.00266
Tl3 0.00170 0.00132 0.00442
Tl4 0.00017 -0.00133 0.00465
Tl5 -0.00171 0.00070 0.00315
Tl6 0.00197 -0.00097 0.00167
Tl7 -0.00213 0.00170 0.00097
Tl8 -0.00121 -0.00039 0.00178

O11 moved by 0.01500 0.00000 0.00000; energy -217817.729673
O1 0.00076 0.00008 -0.00014
O2 0.00029 -0.01171 0.00818
O3 0.00000 -0.00038 -0.00003
O4 -0.00046 -0.00006 0.00058
O5 0.00090 0.00146 -0.00128
O6 0.00057 -0.00002 -0.00034
O7 0.00107 0.00053 -0.00008
O8 0.00097 0.01085 0.00605
O9 -0.00098 -0.00004 0.00116
O10 -0.00769 0.00002 0.00168
O11 -0.13202 0.00115 -0.00689
O12 0.01304 0.02453 -0.00442
O13 -0.02065 0.00065 0.00053
O14 0.01375 -0.02339 -0.00296
O15 -0.00077 0.00034 -0.00060
O16 0.00080 -0.00056 0.00216
O17 0.02315 0.00089 -0.00143
O18 0.00079 -0.00080 -0.00027
O19 0.00631 0.00591 -0.01319
O20 -0.00053 -0.00897 -0.00671
O21 0.00072 0.00000 -0.00009
O22 0.00001 -0.00028 0.00091
O23 -0.00046 0.00038 -0.00031
O24 -0.00033 -0.00046 -0.00019
O25 -0.00054 -0.00087 -0.00050
O26 0.00625 -0.00011 -0.00009
O27 0.00107 0.00011 0.00023
O28 0.00017 -0.00007 0.00014
O29 0.01472 -0.02344 0.00355
O30 0.01357 0.02323 0.00000
O31 0.00610 -0.00020 0.00116
O32 -0.00523 0.00009 0.00000
O33 0.00101 0.00099 0.00220
O34 -0.00075 -0.00046 -0.00066
O35 -0.00604 -0.00107 -0.00020
O36 -0.00009 0.00111 0.00035
Zn1 0.00077 -0.00095 0.00026
Zn2 -0.00102 0.00034 0.00070
Zn3 0.00290 -0.00055 -0.00055
Zn4 -0.00384 0.00091 -0.00006
Zn5 -0.00043 0.00009 -0.00049
Zn6 -0.00003 0.00007 -0.00161
Zn7 -0.00425 -0.00114 -0.00183
Zn8 -0.00129 0.00047 0.00005
Ce1 0.02480 -0.00310 -0.00176
Ce2 0.02610 0.00344 -0.00232
Ce3 0.00086 -0.00004 0.00098
Ce4 0.01159 0.00087 0.00881
Ce5 0.03471 -0.00067 0.00863
Ce6 0.00140 0.00011 -0.00086
Ce7 -0.01165 -0.00084 -0.00058
Ce8 -0.01194 0.00058 -0.00006
Ce9 -0.00060 -0.00097 -0.00143
Ce10 0.00062 0.00051 -0.00285
Ce11 0.00054 0.00003 0.00432
Ce12 -0.00103 0.00028 -0.00298
Tl1 0.00248 0.00016 -0.00129
Tl2 -0.00004 0.00045 0.00092
Tl3 0.00259 0.00106 0.00348
Tl4 0.00058 -0.00121 0.00253
Tl5 -0.00185 0.00081 0.00083
Tl6 0.00148 -0.00224 -0.00084
Tl7 -0.00198 0.00240 -0.00023
Tl8 -0.00100 -0.00031 -0.00032

O11 moved by -0.01500 0.00000 0.00000; energy -217817.729672
O1 -0.00044 0.00045 -0.00078
O2 0.00129 0.01130 -0.00771
O3 -0.00014 -0.00038 -0.00030
O4 -0.00019 -0.00005 0.00015
O5 0.00096 0.00146 -0.00142
O6 0.00053 0.00010 -0.00036
O7 0.00126 0.00058 -0.00065
O8 0.00037 -0.01020 -0.00598
O9 0.00019 0.00005 0.00023
O10 0.00772 0.00018 -0.00013
O11 0.13165 -0.00133 0.00466
O12 -0.01323 -0.02413 0.00597
O13 0.01991 0.00013 -0.00004
O14 -0.01395 0.02321 0.00483
O15 0.00054 -0.00026 0.00175
O16 -0.00028 0.00039 -0.00081
O17 -0.02303 -0.00045 0.00212
O18 0.00167 -0.00079 -0.00131
O19 -0.00711 -0.00629 0.01128
O20 -0.00061 0.00768 0.00626
O21 0.00022 -0.00002 -0.00042
O22 -0.00029 -0.00027 0.00072
O23 -0.00047 0.00019 -0.00039
O24 -0.00030 -0.00029 -0.00085
O25 -0.00050 -0.00096 -0.00115
O26 -0.00523 -0.00002 0.00081
O27 -0.00113 -0.00001 0.00108
O28 -0.00080 -0.00001 0.00073
O29 -0.01485 0.02485 -0.00269
O30 -0.01320 -0.02384 0.00134
O31 -0.00604 0.00033 0.00111
O32 0.00526 -0.00017 0.00143
O33 -0.00054 -0.00107 -0.00132
O34 0.00063 0.00028 0.00174
O35 0.00594 -0.00030 0.00079
O36 -0.00155 0.00069 -0.00086
Zn1 0.00071 -0.00094 0.00053
Zn2 -0.00101 0.00036 0.00096
Zn3 -0.00377 -0.00004 0.00124
Zn4 0.00498 0.00106 0.00063
Zn5 -0.00046 0.00017 -0.00016
Zn6 -0.00013 -0.00005 -0.00123
Zn7 0.00364 0.00028 0.00094
Zn8 -0.00115 0.00063 0.00070
Ce1 -0.02468 0.00244 -0.00097
Ce2 -0.02590 -0.00271 -0.00050
Ce3 0.00029 0.00013 -0.00154
Ce4 -0.01331 -0.00001 -0.00838
Ce5 -0.03208 0.00064 -0.00767
Ce6 0.00085 0.00010 -0.00143
Ce7 0.01194 0.00004 -0.00246
Ce8 0.01144 0.00006 -0.00321
Ce9 -0.00024 -0.00102 0.00046
Ce10 -0.00067 -0.00056 0.00060
Ce11 -0.00091 -0.00162 -0.00657
Ce12 0.00030 0.00018 0.00184
Tl1 -0.00189 -0.00026 0.00200
Tl2 0.00020 0.00074 0.00111
Tl3 0.00045 0.00059 0.00002
Tl4 0.00065 -0.00123 0.00262
Tl5 -0.00174 0.00070 0.00165
Tl6 0.00155 -0.00223 -0.00062
Tl7 -0.00196 0.00227 -0.00001
Tl8 -0.00137 -0.00072 -0.00039

O11 moved by 0.00002 0.01500 -0.00001; energy -217817.729722
O1 0.00011 0.00028 -0.00006
O2 -0.00006 -0.00089 -0.00173
O3 -0.00010 -0.00039 -0.00014
O4 -0.00032 0.00000 0.00049
O5 0.00097 0.00142 -0.00128
O6 0.00049 0.00001 -0.00079
O7 0.00118 0.00032 -0.00028
O8 0.00139 0.00043 0.00124
O9 -0.00032 0.01954 0.00128
O10 0.00013 -0.01517 0.00123
O11 0.00116 -0.12518 -0.00603
O12 0.02618 0.01744 0.00405
O13 -0.00050 -0.00647 0.00510
O14 -0.02565 0.01533 -0.00362
O15 0.00568 0.00005 -0.00608
O16 -0.00490 -0.00001 -0.00568
O17 -0.00044 -0.00459 -0.00009
O18 0.00114 -0.00084 -0.00069
O19 -0.00085 -0.00097 -0.00045
O20 -0.00116 -0.00047 0.00087
O21 0.00047 0.00022 -0.00016
O22 -0.00018 -0.00047 0.00093
O23 -0.00031 0.00025 0.00032
O24 -0.00044 -0.00039 0.00020
O25 -0.00054 -0.00098 -0.00056
O26 0.00053 0.00057 0.00011
O27 0.00010 -0.00517 0.00049
O28 -0.00021 0.00456 0.00036
O29 -0.02364 0.01728 0.00488
O30 0.02096 0.01474 -0.00626
O31 -0.00009 0.00688 0.00147
O32 0.00012 0.02113 -0.00048
O33 0.00890 0.00011 0.00773
O34 -0.00663 -0.00027 0.00790
O35 -0.00020 0.00000 -0.00011
O36 -0.00077 0.00099 -0.00044
Zn1 0.00083 -0.00101 0.00039
Zn2 -0.00109 0.00038 0.00089
Zn3 -0.00022 -0.00088 -0.00074
Zn4 0.00050 0.00055 -0.00012
Zn5 -0.00043 0.00018 -0.00039
Zn6 -0.00010 -0.00003 -0.00166
Zn7 -0.00008 -0.00053 0.00000
Zn8 -0.00123 0.00043 0.00030
Ce1 0.00000 0.01133 -0.00516
Ce2 -0.00126 0.00271 0.00773
Ce3 0.00074 0.00532 -0.00067
Ce4 0.00227 0.02434 -0.00185
Ce5 -0.00181 0.02863 -0.00093
Ce6 0.00124 -0.00504 -0.00146
Ce7 -0.00079 -0.00022 0.00342
Ce8 0.00101 0.00059 -0.00502
Ce9 -0.00051 -0.00607 -0.00105
Ce10 0.00067 -0.01213 -0.00030
Ce11 -0.00034 -0.01423 -0.00155
Ce12 -0.00055 0.00533 -0.00124
Tl1 -0.00010 0.00026 0.00107
Tl2 0.00011 0.00061 0.00102
Tl3 0.00169 0.00100 0.00154
Tl4 0.00062 -0.00118 0.00246
Tl5 -0.00180 0.00082 0.00107
Tl6 0.00150 -0.00224 -0.00093
Tl7 -0.00197 0.00231 -0.00015
Tl8 -0.00117 -0.00052 -0.00043

O11 moved by -0.00002 -0.01500 0.00001; energy -217817.729719
O1 0.00022 0.00024 -0.00096
O2 0.00169 0.00098 0.00205
O3 -0.00002 -0.00037 -0.00027
O4 -0.00032 -0.00011 0.00014
O5 0.00089 0.00151 -0.00150
O6 0.00060 0.00005 0.00000
O7 0.00116 0.00082 -0.00056
O8 -0.00007 -0.00023 -0.00126
O9 -0.00045 -0.01955 -0.00021
O10 -0.00010 0.01540 0.00014
O11 -0.00096 0.12576 0.01045
O12 -0.02572 -0.01743 -0.00212
O13 -0.00018 0.00717 -0.00473
O14 0.02604 -0.01509 0.00586
O15 -0.00564 0.00003 0.00714
O16 0.00517 -0.00017 0.00696
O17 0.00048 0.00504 0.00127
O18 0.00132 -0.00078 -0.00094
O19 0.00018 0.00079 -0.00184
O20 0.00003 -0.00121 -0.00143
O21 0.00048 -0.00024 -0.00044
O22 -0.00011 -0.00008 0.00063
O23 -0.00062 0.00033 -0.00111
O24 -0.00020 -0.00035 -0.00133
O25 -0.00048 -0.00084 -0.00118
O26 0.00046 -0.00071 0.00069
O27 -0.00015 0.00529 0.00093
O28 -0.00042 -0.00466 0.00058
O29 0.02298 -0.01629 -0.00365
O30 -0.02101 -0.01487 0.00793
O31 0.00014 -0.00674 0.00092
O32 -0.00008 -0.02131 0.00235
O33 -0.00881 -0.00016 -0.00694
O34 0.00681 0.00010 -0.00693
O35 0.00013 -0.00139 0.00077
O36 -0.00088 0.00084 -0.00017
Zn1 0.00065 -0.00087 0.00049
Zn2 -0.00096 0.00033 0.00084
Zn3 -0.00067 0.00039 0.00149
Zn4 0.00063 0.00147 0.00076
Zn5 -0.00045 0.00008 -0.00019
Zn6 -0.00006 0.00003 -0.00109
Zn7 -0.00055 -0.00042 -0.00083
Zn8 -0.00121 0.00068 0.00051
Ce1 0.00015 -0.01397 0.00065
Ce2 0.00141 -0.00064 -0.01189
Ce3 0.00029 -0.00524 0.00025
Ce4 -0.00258 -0.02350 0.00090
Ce5 0.00216 -0.02869 -0.00046
Ce6 0.00092 0.00527 -0.00066
Ce7 0.00105 -0.00043 -0.00680
Ce8 -0.00152 -0.00011 0.00137
Ce9 -0.00025 0.00407 0.00025
Ce10 -0.00087 0.01205 -0.00241
Ce11 0.00013 0.01270 -0.00110
Ce12 -0.00008 -0.00489 0.00023
Tl1 0.00065 -0.00041 -0.00030
Tl2 0.00006 0.00059 0.00107
Tl3 0.00137 0.00069 0.00207
Tl4 0.00061 -0.00126 0.00275
Tl5 -0.00179 0.00069 0.00146
Tl6 0.00154 -0.00223 -0.00046
Tl7 -0.00198 0.00236 -0.00004
Tl8 -0.00121 -0.00051 -0.00023

O11 moved by 0.00240 0.00181 0.01470; energy -217817.729635
O1 -0.00015 0.00072 0.00240
O2 0.00050 -0.01335 0.00488
O3 -0.00058 -0.00071 0.00292
O4 -0.00025 0.00007 0.00327
O5 0.00113 0.00084 0.00162
O6 0.00055 -0.00044 0.00236
O7 0.00075 -0.00053 0.00455
O8 0.00170 0.01208 0.00306
O9 -0.00083 0.00238 0.00863
O10 -0.00225 -0.00122 0.03984
O11 -0.02724 -0.02269 -0.13324
O12 -0.00014 0.00906 -0.01615
O13 -0.00575 0.00407 0.03335
O14 -0.00600 -0.00504 -0.01571
O15 -0.00613 -0.00148 0.00047
O16 0.00557 -0.00155 0.00120
O17 0.00593 -0.00061 -0.01514
O18 0.00126 0.00033 0.00160
O19 -0.00173 -0.00349 0.00529
O20 -0.00126 0.00626 0.00034
O21 0.00062 0.00001 0.00214
O22 -0.00033 -0.00024 0.00362
O23 -0.00046 0.00118 0.00306
O24 -0.00011 0.00040 0.00264
O25 -0.00103 -0.00092 0.00292
O26 0.00246 0.00029 -0.00219
O27 -0.00009 -0.00093 -0.00339
O28 -0.00035 0.00086 -0.00201
O29 0.00392 0.00152 -0.01380
O30 0.00442 -0.00226 -0.01368
O31 0.00095 0.00058 -0.00249
O32 -0.00108 0.00415 -0.01220
O33 0.00999 0.00166 0.00312
O34 -0.00790 0.00144 0.00261
O35 -0.00185 0.00049 -0.00249
O36 0.00011 0.00055 0.00271
Zn1 0.00070 -0.00078 -0.00277
Zn2 -0.00029 0.00037 -0.00176
Zn3 -0.00061 -0.00608 -0.00254
Zn4 -0.00040 -0.00045 -0.00165
Zn5 -0.00042 0.00000 -0.00324
Zn6 -0.00022 0.00048 -0.00453
Zn7 -0.00082 0.00163 -0.00223
Zn8 -0.00162 0.00024 -0.00164
Ce1 0.00568 -0.00397 0.02537
Ce2 0.00598 0.01016 0.02337
Ce3 0.00945 0.00060 -0.00781
Ce4 0.00594 0.00413 0.02528
Ce5 0.01259 0.00440 0.03767
Ce6 0.00371 -0.00077 -0.00538
Ce7 -0.00134 -0.00191 0.01039
Ce8 -0.00192 0.00198 0.01058
Ce9 -0.00295 -0.00149 -0.00500
Ce10 0.00245 -0.00107 0.01139
Ce11 -0.00301 -0.00367 0.00984
Ce12 -0.00803 0.00064 -0.00876
Tl1 0.00122 0.00246 -0.00262
Tl2 -0.00009 0.00064 -0.00081
Tl3 0.00239 -0.00021 -0.00144
Tl4 0.00076 -0.00113 0.00062
Tl5 -0.00209 0.00070 -0.00101
Tl6 0.00124 -0.00236 -0.00346
Tl7 -0.00174 0.00269 -0.00164
Tl8 -0.00097 -0.00071 -0.00235

O11 moved by -0.00240 -0.00181 -0.01470; energy -217817.729617
O1 0.00047 -0.00019 -0.00338
O2 0.00112 0.01304 -0.00443
O3 0.00044 -0.00005 -0.00329
O4 -0.00040 -0.00018 -0.00257
O5 0.00073 0.00208 -0.00437
O6 0.00056 0.00053 -0.00310
O7 0.00158 0.00167 -0.00536
O8 -0.00035 -0.01154 -0.00301
O9 0.00005 -0.00245 -0.00738
O10 0.00238 0.00150 -0.03979
O11 0.02594 0.02335 0.13409
O12 -0.00027 -0.00934 0.01775
O13 0.00483 -0.00315 -0.03163
O14 0.00559 0.00555 0.01773
O15 0.00600 0.00160 0.00071
O16 -0.00515 0.00141 0.00020
O17 -0.00568 0.00107 0.01590
O18 0.00121 -0.00192 -0.00318
O19 0.00105 0.00325 -0.00748
O20 0.00011 -0.00778 -0.00094
O21 0.00033 -0.00003 -0.00268
O22 0.00005 -0.00030 -0.00202
O23 -0.00046 -0.00064 -0.00381
O24 -0.00052 -0.00117 -0.00372
O25 0.00000 -0.00090 -0.00461
O26 -0.00140 -0.00042 0.00290
O27 0.00003 0.00106 0.00482
O28 -0.00028 -0.00096 0.00296
O29 -0.00377 -0.00086 0.01486
O30 -0.00384 0.00239 0.01516
O31 -0.00087 -0.00047 0.00482
O32 0.00108 -0.00437 0.01395
O33 -0.00976 -0.00177 -0.00227
O34 0.00797 -0.00166 -0.00156
O35 0.00172 -0.00187 0.00307
O36 -0.00175 0.00127 -0.00328
Zn1 0.00078 -0.00112 0.00360
Zn2 -0.00175 0.00033 0.00345
Zn3 -0.00027 0.00543 0.00326
Zn4 0.00149 0.00243 0.00227
Zn5 -0.00046 0.00026 0.00263
Zn6 0.00005 -0.00047 0.00174
Zn7 0.00017 -0.00252 0.00137
Zn8 -0.00082 0.00086 0.00243
Ce1 -0.00552 0.00222 -0.02909
Ce2 -0.00573 -0.00901 -0.02683
Ce3 -0.00852 -0.00053 0.00733
Ce4 -0.00667 -0.00331 -0.02551
Ce5 -0.01036 -0.00446 -0.03727
Ce6 -0.00152 0.00102 0.00312
Ce7 0.00159 0.00113 -0.01375
Ce8 0.00143 -0.00137 -0.01420
Ce9 0.00217 -0.00047 0.00406
Ce10 -0.00261 0.00104 -0.01368
Ce11 0.00276 0.00211 -0.01212
Ce12 0.00750 -0.00020 0.00770
Tl1 -0.00065 -0.00254 0.00335
Tl2 0.00025 0.00055 0.00287
Tl3 0.00070 0.00187 0.00501
Tl4 0.00048 -0.00131 0.00456
Tl5 -0.00150 0.00080 0.00351
Tl6 0.00179 -0.00210 0.00203
Tl7 -0.00221 0.00199 0.00143
Tl8 -0.00139 -0.00031 0.00167

O12 moved by 0.01500 0.00000 0.00000; energy -217817.729618
O1 0.00017 0.00014 -0.00041
O2 0.00057 0.00074 0.00007
O3 -0.00007 -0.00036 -0.00008
O4 -0.00026 -0.00001 0.00084
O5 0.00102 0.00145 -0.00147
O6 0.00054 0.00001 -0.00044
O7 0.00143 0.00051 -0.00024
O8 -0.00685 -0.00065 0.00594
O9 -0.00102 -0.00651 0.00836
O10 -0.00070 0.00659 0.00812
O11 0.01331 0.02566 -0.00443
O12 -0.13894 0.00149 -0.00935
O13 -0.00005 0.00080 -0.00135
O14 -0.00695 0.00083 0.00111
O15 -0.02060 -0.00012 -0.00155
O16 0.02176 -0.00007 0.00040
O17 0.01394 -0.02209 0.00841
O18 0.00095 -0.00071 -0.00070
O19 0.00010 -0.00005 -0.00063
O20 -0.00003 -0.00073 -0.00026
O21 0.00060 -0.00017 -0.00080
O22 -0.00007 -0.00014 0.00016
O23 -0.00071 0.00029 -0.00033
O24 -0.00009 -0.00037 -0.00054
O25 -0.00051 -0.00094 -0.00079
O26 0.00071 0.00033 0.00178
O27 -0.00023 -0.00912 -0.00731
O28 -0.00042 0.00698 -0.00745
O29 0.02088 0.00042 0.00043
O30 0.00599 0.00000 0.00045
O31 0.01596 0.02680 0.00667
O32 0.01581 -0.02954 -0.00288
O33 0.00581 -0.00014 0.00062
O34 -0.00511 -0.00019 0.00073
O35 -0.00026 -0.00145 -0.00134
O36 -0.00097 0.00094 -0.00014
Zn1 0.00084 -0.00102 0.00030
Zn2 -0.00098 0.00035 0.00098
Zn3 0.00050 -0.00025 0.00157
Zn4 0.00020 0.00133 -0.00075
Zn5 -0.00052 0.00013 -0.00038
Zn6 -0.00010 0.00010 -0.00158
Zn7 -0.00001 -0.00071 -0.00077
Zn8 -0.00118 0.00054 0.00028
Ce1 0.00123 0.00077 -0.00659
Ce2 0.02021 0.00208 -0.00261
Ce3 0.00645 0.00035 0.00018
Ce4 -0.01184 -0.00022 -0.00013
Ce5 0.02632 -0.00024 0.00100
Ce6 0.00695 -0.00020 -0.00089
Ce7 0.01439 -0.00018 0.00425
Ce8 0.00049 -0.00087 0.00163
Ce9 -0.00629 -0.00099 -0.00035
Ce10 0.02741 -0.00204 -0.00278
Ce11 -0.01270 -0.00033 -0.00078
Ce12 -0.00613 0.00026 -0.00020
Tl1 0.00047 0.00002 0.00065
Tl2 0.00007 0.00059 0.00098
Tl3 0.00130 0.00083 0.00170
Tl4 0.00065 -0.00122 0.00256
Tl5 -0.00177 0.00081 0.00116
Tl6 0.00152 -0.00222 -0.00062
Tl7 -0.00203 0.00231 -0.00010
Tl8 -0.00119 -0.00055 -0.00029

O12 moved by -0.01500 0.00000 0.00000; energy -217817.729620
O1 0.00014 0.00038 -0.00062
O2 0.00106 -0.00084 0.00015
O3 -0.00006 -0.00039 -0.00033
O4 -0.00038 -0.00010 -0.00020
O5 0.00084 0.00148 -0.00132
O6 0.00056 0.00006 -0.00032
O7 0.00091 0.00062 -0.00061
O8 0.00806 0.00104 -0.00634
O9 0.00027 0.00667 -0.00719
O10 0.00076 -0.00654 -0.00704
O11 -0.01296 -0.02620 0.00610
O12 0.13894 -0.00169 0.01472
O13 -0.00049 0.00001 0.00201
O14 0.00672 -0.00052 0.00114
O15 0.02045 0.00022 0.00291
O16 -0.02133 -0.00009 0.00078
O17 -0.01386 0.02203 -0.00724
O18 0.00153 -0.00090 -0.00093
O19 -0.00086 -0.00025 -0.00145
O20 -0.00112 -0.00076 -0.00023
O21 0.00033 0.00014 0.00021
O22 -0.00022 -0.00041 0.00139
O23 -0.00021 0.00027 -0.00044
O24 -0.00055 -0.00038 -0.00059
O25 -0.00052 -0.00088 -0.00095
O26 0.00015 -0.00049 -0.00103
O27 0.00015 0.00902 0.00861
O28 -0.00023 -0.00690 0.00829
O29 -0.02098 0.00052 0.00084
O30 -0.00559 -0.00010 0.00105
O31 -0.01583 -0.02602 -0.00411
O32 -0.01581 0.03003 0.00472
O33 -0.00549 0.00006 0.00027
O34 0.00512 -0.00002 0.00035
O35 0.00036 0.00007 0.00194
O36 -0.00069 0.00088 -0.00047
Zn1 0.00064 -0.00087 0.00057
Zn2 -0.00107 0.00035 0.00076
Zn3 -0.00147 -0.00033 -0.00080
Zn4 0.00101 0.00068 0.00141
Zn5 -0.00036 0.00013 -0.00019
Zn6 -0.00006 -0.00010 -0.00117
Zn7 -0.00057 -0.00019 -0.00005
Zn8 -0.00126 0.00058 0.00054
Ce1 -0.00118 -0.00087 0.00381
Ce2 -0.02275 -0.00205 -0.00235
Ce3 -0.00542 -0.00027 -0.00060
Ce4 0.01198 0.00106 -0.00116
Ce5 -0.02658 -0.00048 -0.00227
Ce6 -0.00474 0.00042 -0.00128
Ce7 -0.01154 -0.00055 -0.00932
Ce8 -0.00088 0.00145 -0.00528
Ce9 0.00549 -0.00105 -0.00046
Ce10 -0.02749 0.00272 0.00052
Ce11 0.01241 -0.00128 -0.00187
Ce12 0.00551 0.00023 -0.00076
Tl1 0.00008 -0.00012 0.00014
Tl2 0.00010 0.00060 0.00110
Tl3 0.00176 0.00085 0.00188
Tl4 0.00058 -0.00122 0.00264
Tl5 -0.00182 0.00070 0.00138
Tl6 0.00152 -0.00225 -0.00077
Tl7 -0.00192 0.00235 -0.00010
Tl8 -0.00118 -0.00048 -0.00037

O12 moved by 0.00002 0.01500 -0.00001; energy -217817.729803
O1 0.00026 0.00001 -0.00043
O2 0.00068 0.02272 -0.00213
O3 0.00000 -0.00038 -0.00018
O4 -0.00026 -0.00005 0.00016
O5 0.00098 0.00143 -0.00129
O6 0.00054 -0.00005 -0.00042
O7 0.00115 0.00049 -0.00025
O8 0.00020 -0.01798 -0.00228
O9 -0.00080 -0.00044 -0.00068
O10 0.00048 0.00032 0.00205
O11 0.02420 0.01738 0.00391
O12 0.00143 -0.11430 0.00495
O13 0.00613 -0.00154 -0.00513
O14 -0.00061 0.01432 0.00001
O15 -0.00013 -0.00920 0.00075
O16 0.00038 -0.00069 0.00087
O17 -0.02353 0.01296 0.00112
O18 0.00123 -0.00119 -0.00062
O19 0.00043 0.00135 -0.00323
O20 -0.00002 -0.00581 -0.00029
O21 0.00036 -0.00003 -0.00048
O22 0.00001 -0.00027 0.00092
O23 -0.00046 0.00038 -0.00043
O24 -0.00031 -0.00006 -0.00059
O25 -0.00048 -0.00088 -0.00088
O26 0.00453 -0.00033 0.00457
O27 -0.00084 0.00037 0.00234
O28 0.00008 -0.00020 -0.00107
O29 0.00007 -0.00488 0.00009
O30 0.00032 0.00679 0.00084
O31 0.02389 0.01323 -0.00209
O32 -0.02645 0.01804 -0.00349
O33 0.00015 0.00049 0.00017
O34 -0.00001 0.00065 0.00022
O35 -0.00626 -0.00156 0.00522
O36 -0.00102 0.00115 -0.00008
Zn1 0.00075 -0.00087 0.00045
Zn2 -0.00101 0.00041 0.00086
Zn3 -0.00072 0.00350 0.00014
Zn4 0.00100 0.00295 -0.00028
Zn5 -0.00048 0.00013 -0.00033
Zn6 -0.00009 -0.00006 -0.00136
Zn7 -0.00010 -0.00261 -0.00096
Zn8 -0.00115 0.00059 0.00027
Ce1 0.00030 -0.01313 -0.00077
Ce2 -0.00060 0.02633 -0.00139
Ce3 0.00047 -0.00006 -0.00189
Ce4 -0.00165 0.00171 0.00385
Ce5 -0.00246 0.00736 0.00898
Ce6 0.00116 0.00038 0.00039
Ce7 -0.00001 0.02588 -0.00068
Ce8 -0.00046 -0.01063 -0.00091
Ce9 -0.00043 -0.00093 0.00027
Ce10 0.00041 0.00621 -0.01032
Ce11 0.00071 0.00153 -0.00366
Ce12 -0.00032 0.00006 -0.00118
Tl1 -0.00002 -0.00208 0.00015
Tl2 0.00000 0.00057 0.00098
Tl3 0.00113 0.00129 0.00252
Tl4 0.00055 -0.00121 0.00256
Tl5 -0.00170 0.00079 0.00147
Tl6 0.00153 -0.00227 -0.00066
Tl7 -0.00197 0.00235 -0.00012
Tl8 -0.00119 -0.00039 -0.00052

O12 moved by -0.00002 -0.01500 0.00001; energy -217817.729804
O1 0.00006 0.00052 -0.00052
O2 0.00094 -0.02290 0.00264
O3 -0.00014 -0.00038 -0.00015
O4 -0.00038 -0.00006 0.00056
O5 0.00087 0.00149 -0.00141
O6 0.00057 0.00014 -0.00026
O7 0.00117 0.00063 -0.00049
O8 0.00111 0.01847 0.00205
O9 0.00003 0.00030 0.00194
O10 -0.00043 0.00002 -0.00090
O11 -0.02450 -0.01749 -0.00265
O12 -0.00138 0.11428 -0.00605
O13 -0.00703 0.00238 0.00591
O14 0.00039 -0.01399 0.00185
O15 -0.00002 0.00929 0.00080
O16 0.00005 0.00053 0.00062
O17 0.02418 -0.01256 -0.00034
O18 0.00124 -0.00041 -0.00094
O19 -0.00116 -0.00162 0.00114
O20 -0.00115 0.00431 -0.00025
O21 0.00058 0.00000 -0.00004
O22 -0.00030 -0.00027 0.00071
O23 -0.00046 0.00018 -0.00027
O24 -0.00032 -0.00070 -0.00046
O25 -0.00056 -0.00094 -0.00077
O26 -0.00337 0.00019 -0.00379
O27 0.00078 -0.00011 -0.00095
O28 -0.00072 -0.00002 0.00200
O29 -0.00013 0.00579 0.00072
O30 0.00006 -0.00690 0.00057
O31 -0.02329 -0.01309 0.00425
O32 0.02586 -0.01809 0.00497
O33 0.00015 -0.00058 0.00064
O34 0.00004 -0.00086 0.00076
O35 0.00599 0.00016 -0.00456
O36 -0.00062 0.00066 -0.00044
Zn1 0.00072 -0.00102 0.00034
Zn2 -0.00102 0.00028 0.00080
Zn3 -0.00019 -0.00408 0.00055
Zn4 0.00014 -0.00093 0.00087
Zn5 -0.00040 0.00013 -0.00031
Zn6 -0.00008 0.00008 -0.00147
Zn7 -0.00052 0.00170 0.00006
Zn8 -0.00130 0.00052 0.00049
Ce1 -0.00010 0.01306 -0.00165
Ce2 0.00036 -0.02621 -0.00130
Ce3 0.00057 0.00003 0.00135
Ce4 0.00186 -0.00098 -0.00484
Ce5 0.00238 -0.00932 -0.00889
Ce6 0.00105 -0.00004 -0.00269
Ce7 0.00074 -0.02657 -0.00253
Ce8 -0.00010 0.01121 -0.00236
Ce9 -0.00037 -0.00100 -0.00123
Ce10 -0.00047 -0.00449 0.00934
Ce11 -0.00098 -0.00300 0.00141
Ce12 -0.00030 0.00034 0.00007
Tl1 0.00060 0.00196 0.00053
Tl2 0.00016 0.00063 0.00105
Tl3 0.00194 0.00037 0.00101
Tl4 0.00068 -0.00123 0.00260
Tl5 -0.00189 0.00071 0.00101
Tl6 0.00150 -0.00220 -0.00080
Tl7 -0.00197 0.00233 -0.00012
Tl8 -0.00117 -0.00063 -0.00019

O12 moved by 0.00240 0.00181 0.01470; energy -217817.729592
O1 0.00085 0.00012 0.00403
O2 0.00061 0.00118 0.00771
O3 -0.00032 -0.00051 0.00275
O4 0.00012 -0.00002 0.00315
O5 0.00094 0.00100 0.00155
O6 0.00068 0.00030 0.00372
O7 0.00074 0.00023 0.00305
O8 0.00442 -0.00177 0.03933
O9 0.00086 -0.00780 0.00305
O10 0.00142 0.00766 0.00313
O11 0.00021 0.00934 -0.01614
O12 -0.03335 -0.00847 -0.13979
O13 -0.00789 -0.00115 0.00159
O14 -0.00086 0.00275 -0.01031
O15 -0.00550 -0.00144 0.04166
O16 0.00472 -0.00035 0.00828
O17 0.00829 -0.00169 -0.01260
O18 0.00029 -0.00009 0.00236
O19 0.00139 0.00074 -0.00183
O20 0.00033 -0.00153 -0.00238
O21 -0.00009 -0.00013 0.00226
O22 -0.00112 -0.00005 0.00344
O23 -0.00027 0.00033 0.00236
O24 -0.00023 -0.00050 0.00157
O25 -0.00083 -0.00090 0.00244
O26 0.00806 0.00103 0.00102
O27 -0.00174 0.00652 0.00039
O28 -0.00183 -0.00543 -0.00026
O29 0.00356 -0.00090 -0.01263
O30 0.00134 0.00058 -0.00258
O31 0.01035 0.00168 -0.01397
O32 -0.00385 -0.00720 -0.01662
O33 0.00089 -0.00012 -0.00229
O34 -0.00050 0.00001 -0.00331
O35 -0.00977 0.00070 0.00177
O36 0.00006 0.00104 0.00270
Zn1 0.00018 -0.00102 -0.00254
Zn2 0.00003 0.00016 -0.00189
Zn3 0.00455 -0.00043 -0.00366
Zn4 -0.00491 0.00005 -0.00378
Zn5 -0.00036 -0.00001 -0.00274
Zn6 -0.00029 0.00073 -0.00399
Zn7 -0.00150 -0.00121 -0.00280
Zn8 -0.00146 -0.00017 -0.00208
Ce1 0.00209 -0.00085 0.00893
Ce2 0.00643 0.00486 0.03345
Ce3 0.00251 -0.00782 -0.00711
Ce4 -0.00042 -0.00050 0.00910
Ce5 0.00796 0.01151 0.02416
Ce6 0.00219 0.00773 -0.00759
Ce7 0.00150 0.00395 0.03156
Ce8 -0.00205 -0.00109 0.01117
Ce9 -0.00131 0.00221 -0.00412
Ce10 0.00507 -0.01224 0.01955
Ce11 -0.00158 0.00096 0.01031
Ce12 -0.00087 -0.00245 -0.00448
Tl1 0.00138 -0.00054 -0.00215
Tl2 -0.00023 0.00052 -0.00074
Tl3 0.00164 0.00062 0.00040
Tl4 0.00048 -0.00113 0.00050
Tl5 -0.00180 0.00124 -0.00101
Tl6 0.00133 -0.00227 -0.00312
Tl7 -0.00171 0.00267 -0.00158
Tl8 -0.00088 -0.00061 -0.00232

O12 moved by -0.00240 -0.00181 -0.01470; energy -217817.729564
O1 -0.00051 0.00041 -0.00497
O2 0.00102 -0.00121 -0.00734
O3 0.00019 -0.00025 -0.00311
O4 -0.00078 -0.00008 -0.00247
O5 0.00092 0.00192 -0.00429
O6 0.00042 -0.00022 -0.00448
O7 0.00159 0.00090 -0.00383
O8 -0.00296 0.00203 -0.03810
O9 -0.00165 0.00789 -0.00185
O10 -0.00140 -0.00753 -0.00202
O11 0.00033 -0.00918 0.01772
O12 0.03429 0.00786 0.14204
O13 0.00717 0.00194 -0.00093
O14 0.00066 -0.00237 0.01227
O15 0.00563 0.00161 -0.04179
O16 -0.00446 0.00019 -0.00693
O17 -0.00843 0.00234 0.01339
O18 0.00216 -0.00150 -0.00393
O19 -0.00211 -0.00101 -0.00032
O20 -0.00146 0.00002 0.00182
O21 0.00106 0.00011 -0.00280
O22 0.00085 -0.00050 -0.00184
O23 -0.00065 0.00023 -0.00310
O24 -0.00041 -0.00025 -0.00265
O25 -0.00020 -0.00092 -0.00413
O26 -0.00700 -0.00116 -0.00028
O27 0.00171 -0.00636 0.00106
O28 0.00122 0.00530 0.00126
O29 -0.00379 0.00181 0.01377
O30 -0.00097 -0.00068 0.00402
O31 -0.01045 -0.00175 0.01612
O32 0.00412 0.00688 0.01832
O33 -0.00060 0.00004 0.00318
O34 0.00054 -0.00022 0.00441
O35 0.00959 -0.00208 -0.00114
O36 -0.00170 0.00077 -0.00327
Zn1 0.00131 -0.00087 0.00337
Zn2 -0.00207 0.00054 0.00359
Zn3 -0.00539 -0.00014 0.00438
Zn4 0.00599 0.00192 0.00438
Zn5 -0.00053 0.00027 0.00213
Zn6 0.00013 -0.00073 0.00120
Zn7 0.00088 0.00030 0.00195
Zn8 -0.00099 0.00127 0.00286
Ce1 -0.00193 0.00075 -0.01168
Ce2 -0.00857 -0.00472 -0.03762
Ce3 -0.00154 0.00799 0.00662
Ce4 0.00065 0.00133 -0.01009
Ce5 -0.00827 -0.01246 -0.02477
Ce6 -0.00003 -0.00759 0.00535
Ce7 -0.00012 -0.00459 -0.03550
Ce8 0.00153 0.00167 -0.01475
Ce9 0.00056 -0.00420 0.00318
Ce10 -0.00523 0.01350 -0.02091
Ce11 0.00135 -0.00255 -0.01260
Ce12 0.00029 0.00292 0.00339
Tl1 -0.00081 0.00043 0.00288
Tl2 0.00040 0.00067 0.00280
Tl3 0.00142 0.00105 0.00317
Tl4 0.00076 -0.00131 0.00467
Tl5 -0.00179 0.00027 0.00351
Tl6 0.00169 -0.00220 0.00169
Tl7 -0.00223 0.00200 0.00136
Tl8 -0.00148 -0.00042 0.00164

O13 moved by 0.01500 0.00000 0.00000; energy -217817.729638
O1 0.00323 -0.00094 -0.00014
O2 0.01029 -0.02471 0.00716
O3 0.00079 0.00000 -0.00046
O4 -0.00032 -0.00011 0.00007
O5 0.00067 0.00143 -0.00170
O6 0.00054 0.00003 -0.00081
O7 0.00114 0.00076 -0.00050
O8 0.02708 0.02806 0.00047
O9 -0.00059 0.00004 0.00033
O10 -0.00009 0.00005 0.00018
O11 -0.02014 -0.00008 -0.00133
O12 0.00013 0.00660 -0.00769
O13 -0.13594 -0.00768 -0.00634
O14 0.00026 -0.00663 -0.00621
O15 0.00006 -0.00003 -0.00042
O16 0.00018 0.00000 0.00115
O17 0.03029 0.00020 0.00049
O18 0.00008 0.00072 0.00125
O19 0.01798 0.00831 -0.01420
O20 0.02132 -0.02980 -0.00370
O21 0.00051 0.00002 -0.00051
O22 0.00001 -0.00033 0.00045
O23 -0.00028 0.00021 -0.00070
O24 -0.00054 -0.00041 -0.00056
O25 0.00018 -0.00019 0.00141
O26 0.00954 -0.00007 0.00104
O27 0.00008 0.00002 0.00048
O28 -0.00010 -0.00001 0.00024
O29 -0.00011 -0.00725 0.00915
O30 0.00055 0.01142 0.00872
O31 0.00512 0.00014 0.00095
O32 -0.00487 0.00006 0.00086
O33 0.00010 -0.00013 0.00100
O34 0.00009 0.00000 -0.00033
O35 -0.00782 -0.00018 0.00014
O36 -0.00023 0.00102 0.00003
Zn1 0.00069 -0.00097 0.00088
Zn2 -0.00103 0.00037 0.00105
Zn3 0.01121 0.01128 0.00492
Zn4 -0.01034 0.00115 -0.00123
Zn5 -0.00039 -0.00040 -0.00021
Zn6 -0.00017 0.00033 -0.00156
Zn7 -0.00838 -0.00366 -0.00247
Zn8 -0.00190 0.00017 -0.00012
Ce1 0.00549 0.00048 -0.00105
Ce2 0.00655 -0.00044 -0.00059
Ce3 0.00029 0.00003 0.00063
Ce4 0.02082 0.00303 0.00279
Ce5 0.02184 0.00331 0.00063
Ce6 0.00108 0.00014 -0.00028
Ce7 -0.00599 -0.00027 -0.00122
Ce8 -0.00627 0.00030 -0.00167
Ce9 -0.00040 -0.00100 -0.00035
Ce10 0.00096 -0.00300 0.00393
Ce11 0.00191 0.00415 -0.00389
Ce12 -0.00022 0.00023 -0.00039
Tl1 0.00719 0.00140 -0.00341
Tl2 -0.00047 0.00029 0.00098
Tl3 0.00106 0.00392 0.00994
Tl4 -0.00018 -0.00138 0.00286
Tl5 -0.00211 -0.00012 -0.00006
Tl6 0.00171 -0.00225 -0.00027
Tl7 -0.00204 0.00262 0.00011
Tl8 -0.00019 -0.00017 0.00006

O13 moved by -0.01500 0.00000 0.00000; energy -217817.729644
O1 -0.00292 0.00143 -0.00078
O2 -0.00870 0.02414 -0.00663
O3 -0.00092 -0.00076 0.00005
O4 -0.00033 0.00000 0.00057
O5 0.00119 0.00150 -0.00109
O6 0.00056 0.00005 0.00004
O7 0.00120 0.00038 -0.00035
O8 -0.02565 -0.02708 -0.00027
O9 -0.00019 -0.00004 0.00086
O10 0.00013 0.00015 0.00092
O11 0.02042 0.00018 0.00282
O12 -0.00032 -0.00656 0.00938
O13 0.13606 0.00876 0.01086
O14 -0.00049 0.00681 0.00819
O15 -0.00018 0.00013 0.00151
O16 0.00023 -0.00016 0.00015
O17 -0.03019 0.00027 0.00033
O18 0.00233 -0.00239 -0.00295
O19 -0.01908 -0.00881 0.01245
O20 -0.02262 0.02892 0.00337
O21 0.00043 -0.00005 -0.00008
O22 -0.00029 -0.00021 0.00110
O23 -0.00065 0.00035 -0.00008
O24 -0.00010 -0.00035 -0.00056
O25 -0.00120 -0.00164 -0.00315
O26 -0.00854 -0.00006 -0.00027
O27 -0.00013 0.00010 0.00085
O28 -0.00053 -0.00008 0.00063
O29 0.00003 0.00831 -0.00817
O30 -0.00016 -0.01173 -0.00735
O31 -0.00507 -0.00002 0.00139
O32 0.00490 -0.00018 0.00080
O33 0.00021 0.00005 -0.00017
O34 -0.00008 -0.00020 0.00134
O35 0.00777 -0.00134 0.00064
O36 -0.00149 0.00078 -0.00054
Zn1 0.00079 -0.00092 -0.00001
Zn2 -0.00102 0.00034 0.00068
Zn3 -0.01219 -0.01140 -0.00418
Zn4 0.01148 0.00086 0.00176
Zn5 -0.00050 0.00067 -0.00036
Zn6 0.00001 -0.00034 -0.00120
Zn7 0.00780 0.00283 0.00151
Zn8 -0.00048 0.00096 0.00092
Ce1 -0.00535 -0.00057 -0.00152
Ce2 -0.00633 0.00057 -0.00204
Ce3 0.00073 0.00006 -0.00102
Ce4 -0.02314 -0.00277 -0.00622
Ce5 -0.01956 -0.00376 -0.00418
Ce6 0.00112 0.00008 -0.00188
Ce7 0.00625 -0.00050 -0.00194
Ce8 0.00577 0.00031 -0.00173
Ce9 -0.00040 -0.00100 -0.00048
Ce10 -0.00097 0.00297 -0.00646
Ce11 -0.00232 -0.00565 0.00136
Ce12 -0.00040 0.00023 -0.00060
Tl1 -0.00654 -0.00174 0.00415
Tl2 0.00063 0.00091 0.00108
Tl3 0.00176 -0.00228 -0.00631
Tl4 0.00141 -0.00106 0.00233
Tl5 -0.00144 0.00162 0.00260
Tl6 0.00132 -0.00222 -0.00113
Tl7 -0.00191 0.00205 -0.00030
Tl8 -0.00222 -0.00086 -0.00070

O13 moved by 0.00002 0.01500 -0.00001; energy -217817.729739
O1 0.00058 0.00032 0.00183
O2 -0.01254 0.01378 0.00190
O3 0.00016 0.00019 0.00062
O4 -0.00052 -0.00002 0.00003
O5 0.00067 0.00153 -0.00094
O6 0.00055 0.00006 -0.00036
O7 0.00117 0.00059 -0.00034
O8 0.02699 0.00756 -0.00793
O9 -0.00039 0.00006 0.00034
O10 0.00002 0.00003 0.00080
O11 0.00041 -0.00677 0.00527
O12 0.00031 -0.00202 -0.00054
O13 -0.00979 -0.12454 -0.03813
O14 -0.00073 0.00122 0.00162
O15 -0.00015 0.00006 0.00031
O16 0.00029 -0.00007 0.00043
O17 -0.00009 -0.00020 0.00185
O18 0.00374 0.00810 0.00610
O19 0.00467 -0.00084 -0.00317
O20 -0.02258 0.00489 -0.00532
O21 0.00057 0.00000 -0.00047
O22 -0.00015 -0.00035 0.00074
O23 -0.00044 0.00026 -0.00046
O24 -0.00033 -0.00042 -0.00065
O25 -0.00007 -0.00094 -0.00047
O26 -0.00069 0.00517 0.00102
O27 -0.00003 -0.00013 0.00064
O28 -0.00031 0.00012 0.00019
O29 -0.00080 -0.00235 -0.00073
O30 0.00159 0.00223 0.00152
O31 -0.00019 0.00063 -0.00009
O32 0.00033 0.00046 -0.00082
O33 0.00014 0.00000 0.00044
O34 0.00002 -0.00007 0.00053
O35 0.00042 0.01154 -0.00010
O36 -0.00350 0.00163 -0.00156
Zn1 0.00083 -0.00109 0.00034
Zn2 -0.00106 0.00027 0.00082
Zn3 0.00801 0.06130 0.02910
Zn4 -0.00003 -0.00127 -0.00474
Zn5 -0.00049 0.00021 -0.00071
Zn6 -0.00003 0.00013 -0.00136
Zn7 0.00157 -0.00232 0.00043
Zn8 -0.00288 -0.00168 0.00005
Ce1 0.00005 -0.00156 -0.00232
Ce2 0.00019 0.00149 0.00016
Ce3 0.00057 0.00015 -0.00014
Ce4 -0.00064 0.01936 0.00377
Ce5 0.00204 0.02398 0.00185
Ce6 0.00114 0.00002 -0.00081
Ce7 0.00011 0.00045 -0.00066
Ce8 -0.00023 -0.00032 -0.00190
Ce9 -0.00044 -0.00108 -0.00006
Ce10 -0.00169 -0.01169 0.00254
Ce11 0.00151 -0.00880 0.00508
Ce12 -0.00036 0.00034 -0.00046
Tl1 0.00206 -0.00391 0.00046
Tl2 0.00030 0.00087 0.00173
Tl3 0.00205 0.00440 0.00156
Tl4 0.00018 -0.00110 0.00197
Tl5 -0.00214 0.00286 0.00010
Tl6 0.00148 -0.00215 -0.00060
Tl7 -0.00186 0.00177 0.00031
Tl8 0.00037 -0.00225 -0.00065

O13 moved by -0.00002 -0.01500 0.00001; energy -217817.729760
O1 -0.00025 0.00018 -0.00282
O2 0.01456 -0.01404 -0.00160
O3 -0.00028 -0.00096 -0.00098
O4 -0.00012 -0.00008 0.00068
O5 0.00119 0.00140 -0.00180
O6 0.00055 0.00001 -0.00037
O7 0.00116 0.00053 -0.00044
O8 -0.02538 -0.00724 0.00788
O9 -0.00039 -0.00006 0.00090
O10 0.00002 0.00017 0.00035
O11 -0.00005 0.00687 -0.00365
O12 -0.00049 0.00189 0.00229
O13 0.00708 0.11863 0.03466
O14 0.00051 -0.00085 0.00043
O15 0.00004 0.00004 0.00082
O16 0.00012 -0.00009 0.00091
O17 0.00017 0.00064 -0.00085
O18 -0.00120 -0.00963 -0.00768
O19 -0.00540 0.00063 0.00100
O20 0.02114 -0.00642 0.00473
O21 0.00037 -0.00002 -0.00006
O22 -0.00014 -0.00019 0.00086
O23 -0.00048 0.00030 -0.00027
O24 -0.00031 -0.00034 -0.00042
O25 -0.00098 -0.00088 -0.00123
O26 0.00171 -0.00533 -0.00026
O27 -0.00002 0.00025 0.00075
O28 -0.00031 -0.00021 0.00074
O29 0.00070 0.00324 0.00176
O30 -0.00122 -0.00229 -0.00009
O31 0.00025 -0.00050 0.00241
O32 -0.00031 -0.00058 0.00244
O33 0.00017 -0.00008 0.00044
O34 0.00000 -0.00013 0.00053
O35 -0.00049 -0.01268 0.00070
O36 0.00191 0.00020 0.00099
Zn1 0.00065 -0.00080 0.00049
Zn2 -0.00098 0.00044 0.00087
Zn3 -0.00745 -0.05527 -0.02485
Zn4 0.00117 0.00326 0.00538
Zn5 -0.00040 0.00006 0.00009
Zn6 -0.00013 -0.00013 -0.00144
Zn7 -0.00221 0.00141 -0.00128
Zn8 0.00040 0.00281 0.00074
Ce1 0.00009 0.00142 -0.00032
Ce2 0.00002 -0.00132 -0.00285
Ce3 0.00046 -0.00006 -0.00036
Ce4 0.00099 -0.01852 -0.00454
Ce5 -0.00225 -0.02407 -0.00313
Ce6 0.00106 0.00020 -0.00144
Ce7 0.00015 -0.00118 -0.00261
Ce8 -0.00026 0.00089 -0.00161
Ce9 -0.00035 -0.00090 -0.00087
Ce10 0.00149 0.01169 -0.00494
Ce11 -0.00170 0.00727 -0.00745
Ce12 -0.00026 0.00012 -0.00063
Tl1 -0.00159 0.00355 0.00044
Tl2 -0.00014 0.00031 0.00032
Tl3 0.00100 -0.00269 0.00204
Tl4 0.00107 -0.00133 0.00321
Tl5 -0.00146 -0.00133 0.00242
Tl6 0.00155 -0.00232 -0.00084
Tl7 -0.00209 0.00290 -0.00054
Tl8 -0.00272 0.00126 -0.00006

O13 moved by 0.00240 0.00181 0.01470; energy -217817.729826
O1 0.00002 0.00330 -0.00311
O2 0.00207 0.00426 -0.01057
O3 -0.00034 -0.00050 0.00222
O4 -0.00031 0.00005 0.00333
O5 0.00038 0.00097 0.00098
O6 0.00067 0.00009 0.00224
O7 0.00037 0.00003 0.00370
O8 0.01319 0.00041 -0.01415
O9 -0.00051 -0.00002 0.00348
O10 -0.00001 0.00015 0.00493
O11 -0.00268 0.00394 0.03226
O12 -0.00164 -0.00463 0.00158
O13 -0.03115 -0.05204 -0.10208
O14 -0.00155 0.00480 0.00142
O15 -0.00049 -0.00015 0.00337
O16 0.00062 -0.00021 0.00363
O17 0.00426 -0.00009 0.00850
O18 0.00453 0.00557 0.00722
O19 0.00387 0.00305 -0.01888
O20 -0.00423 -0.00818 -0.01582
O21 0.00054 0.00009 0.00261
O22 -0.00036 -0.00022 0.00366
O23 -0.00012 0.00037 0.00281
O24 -0.00048 -0.00044 0.00253
O25 -0.00064 -0.00034 0.00475
O26 0.00175 0.00063 -0.00173
O27 -0.00001 0.00009 0.00357
O28 -0.00027 -0.00002 0.00291
O29 0.00141 -0.00698 0.00348
O30 0.00156 0.00966 0.00374
O31 0.00084 0.00018 -0.00013
O32 -0.00078 0.00026 -0.00113
O33 0.00081 0.00013 0.00362
O34 -0.00051 0.00004 0.00349
O35 -0.00160 0.00094 -0.00697
O36 0.00216 0.00178 -0.00288
Zn1 0.00051 -0.00099 -0.00244
Zn2 -0.00037 0.00025 -0.00176
Zn3 0.00273 0.02532 0.02223
Zn4 -0.00159 0.00025 0.00406
Zn5 -0.00014 -0.00037 -0.00317
Zn6 -0.00026 0.00095 -0.00455
Zn7 -0.00206 -0.00184 0.00389
Zn8 -0.00439 -0.00088 -0.00026
Ce1 0.00091 -0.00675 -0.00874
Ce2 0.00105 0.00579 -0.00866
Ce3 0.00153 -0.00008 -0.00629
Ce4 0.01107 0.00749 0.04120
Ce5 -0.00541 0.00623 0.03447
Ce6 0.00113 0.00011 -0.00663
Ce7 -0.00062 0.00164 -0.00621
Ce8 -0.00100 -0.00177 -0.00657
Ce9 -0.00039 -0.00043 -0.00621
Ce10 -0.00111 -0.00316 0.00692
Ce11 0.00144 -0.00265 0.00740
Ce12 -0.00041 0.00020 -0.00702
Tl1 -0.00211 0.00502 0.00870
Tl2 0.00066 0.00103 0.00093
Tl3 0.00909 0.00003 0.00568
Tl4 0.00043 -0.00144 0.00151
Tl5 -0.00300 -0.00029 -0.00075
Tl6 0.00134 -0.00231 -0.00328
Tl7 -0.00177 0.00279 -0.00132
Tl8 0.00130 -0.00110 -0.00174

O13 moved by -0.00240 -0.00181 -0.01470; energy -217817.729806
O1 0.00027 -0.00271 0.00208
O2 -0.00062 -0.00423 0.01094
O3 0.00020 -0.00026 -0.00259
O4 -0.00034 -0.00015 -0.00264
O5 0.00147 0.00195 -0.00373
O6 0.00043 -0.00002 -0.00297
O7 0.00196 0.00110 -0.00448
O8 -0.01214 -0.00015 0.01414
O9 -0.00028 0.00002 -0.00224
O10 0.00004 0.00006 -0.00382
O11 0.00318 -0.00403 -0.03185
O12 0.00148 0.00454 0.00024
O13 0.03120 0.05114 0.10500
O14 0.00135 -0.00449 0.00069
O15 0.00039 0.00025 -0.00223
O16 -0.00022 0.00005 -0.00228
O17 -0.00432 0.00053 -0.00761
O18 -0.00201 -0.00708 -0.00866
O19 -0.00457 -0.00336 0.01685
O20 0.00336 0.00661 0.01540
O21 0.00041 -0.00011 -0.00315
O22 0.00007 -0.00032 -0.00206
O23 -0.00080 0.00019 -0.00354
O24 -0.00016 -0.00032 -0.00361
O25 -0.00039 -0.00146 -0.00639
O26 -0.00079 -0.00080 0.00248
O27 -0.00004 0.00003 -0.00218
O28 -0.00036 -0.00008 -0.00197
O29 -0.00153 0.00798 -0.00245
O30 -0.00119 -0.00988 -0.00231
O31 -0.00082 -0.00006 0.00251
O32 0.00083 -0.00039 0.00284
O33 -0.00051 -0.00022 -0.00275
O34 0.00054 -0.00025 -0.00242
O35 0.00159 -0.00247 0.00762
O36 -0.00384 0.00003 0.00227
Zn1 0.00097 -0.00090 0.00327
Zn2 -0.00167 0.00045 0.00345
Zn3 -0.00327 -0.02348 -0.02118
Zn4 0.00276 0.00175 -0.00333
Zn5 -0.00074 0.00062 0.00256
Zn6 0.00009 -0.00094 0.00175
Zn7 0.00148 0.00095 -0.00468
Zn8 0.00194 0.00198 0.00107
Ce1 -0.00079 0.00676 0.00610
Ce2 -0.00086 -0.00575 0.00596
Ce3 -0.00052 0.00017 0.00580
Ce4 -0.01314 -0.00696 -0.04370
Ce5 0.00643 -0.00645 -0.03664
Ce6 0.00107 0.00011 0.00439
Ce7 0.00091 -0.00240 0.00292
Ce8 0.00054 0.00236 0.00303
Ce9 -0.00040 -0.00155 0.00529
Ce10 0.00097 0.00316 -0.00953
Ce11 -0.00171 0.00116 -0.00996
Ce12 -0.00019 0.00025 0.00594
Tl1 0.00270 -0.00527 -0.00773
Tl2 -0.00048 0.00019 0.00114
Tl3 -0.00603 0.00161 -0.00200
Tl4 0.00080 -0.00101 0.00366
Tl5 -0.00057 0.00176 0.00325
Tl6 0.00168 -0.00216 0.00185
Tl7 -0.00218 0.00188 0.00110
Tl8 -0.00366 0.00007 0.00108

O14 moved by 0.01500 0.00000 0.00000; energy -217817.729578
O1 0.00005 0.00017 -0.00049
O2 -0.00932 0.00020 -0.00057
O3 -0.00006 -0.00035 -0.00028
O4 -0.00019 -0.00018 0.00076
O5 0.00102 0.00147 -0.00157
O6 0.00037 0.00004 -0.00041
O7 0.00158 0.00065 -0.00029
O8 0.00004 -0.00054 -0.00048
O9 -0.00092 0.00589 0.00832
O10 -0.00065 -0.00580 0.00816
O11 0.01402 -0.02556 -0.00416
O12 -0.00692 -0.00053 0.00138
O13 0.00010 -0.00023 -0.00113
O14 -0.14440 0.00025 0.00500
O15 -0.00498 0.00012 0.00077
O16 0.00459 -0.00008 0.00086
O17 0.01164 0.02283 0.00833
O18 0.00121 -0.00084 -0.00113
O19 -0.00027 -0.00021 -0.00038
O20 -0.00003 -0.00073 -0.00020
O21 0.00062 -0.00002 -0.00110
O22 -0.00010 -0.00035 -0.00002
O23 -0.00059 0.00035 -0.00060
O24 -0.00024 -0.00034 -0.00069
O25 -0.00053 -0.00095 -0.00097
O26 0.00029 -0.00056 0.00200
O27 -0.00060 0.00930 -0.00775
O28 -0.00079 -0.00702 -0.00796
O29 0.00679 0.00032 0.00030
O30 0.01657 -0.00029 0.00245
O31 0.01222 -0.02576 0.00688
O32 0.01486 0.02738 -0.00312
O33 0.02969 -0.00029 -0.00064
O34 -0.02074 -0.00007 -0.00057
O35 -0.00003 0.00010 -0.00132
O36 -0.00102 0.00108 -0.00073
Zn1 0.00085 -0.00099 0.00034
Zn2 -0.00096 0.00039 0.00116
Zn3 -0.00020 -0.00026 0.00081
Zn4 0.00070 0.00135 0.00005
Zn5 -0.00053 0.00013 -0.00029
Zn6 -0.00008 0.00007 -0.00137
Zn7 0.00061 -0.00093 -0.00117
Zn8 -0.00112 0.00052 0.00046
Ce1 0.01751 -0.00141 -0.00622
Ce2 0.00106 -0.00056 -0.00655
Ce3 0.00644 -0.00020 0.00018
Ce4 -0.01217 0.00030 -0.00065
Ce5 0.02666 0.00320 0.00115
Ce6 0.00704 0.00034 -0.00087
Ce7 0.00125 0.00052 0.00116
Ce8 0.02673 0.00025 -0.00123
Ce9 -0.00642 -0.00090 -0.00017
Ce10 0.02882 -0.00173 -0.00146
Ce11 -0.01225 -0.00032 -0.00125
Ce12 -0.00627 0.00011 0.00007
Tl1 0.00041 0.00014 0.00110
Tl2 0.00014 0.00061 0.00113
Tl3 0.00134 0.00081 0.00181
Tl4 0.00071 -0.00122 0.00265
Tl5 -0.00175 0.00076 0.00136
Tl6 0.00152 -0.00223 -0.00060
Tl7 -0.00208 0.00233 -0.00004
Tl8 -0.00128 -0.00048 -0.00023

O14 moved by -0.01500 0.00000 0.00000; energy -217817.729583
O1 0.00027 0.00036 -0.00052
O2 0.01098 -0.00037 0.00037
O3 -0.00007 -0.00040 -0.00013
O4 -0.00044 0.00007 -0.00013
O5 0.00083 0.00146 -0.00122
O6 0.00072 0.00004 -0.00036
O7 0.00077 0.00050 -0.00057
O8 0.00124 0.00097 0.00035
O9 0.00017 -0.00604 -0.00717
O10 0.00072 0.00615 -0.00710
O11 -0.01369 0.02616 0.00582
O12 0.00675 0.00046 0.00059
O13 -0.00064 0.00102 0.00179
O14 0.14378 0.00016 0.00117
O15 0.00486 -0.00002 0.00038
O16 -0.00418 -0.00008 0.00050
O17 -0.01160 -0.02190 -0.00718
O18 0.00126 -0.00077 -0.00049
O19 -0.00051 -0.00010 -0.00169
O20 -0.00112 -0.00075 -0.00028
O21 0.00032 -0.00001 0.00050
O22 -0.00019 -0.00020 0.00157
O23 -0.00034 0.00021 -0.00017
O24 -0.00039 -0.00041 -0.00045
O25 -0.00049 -0.00088 -0.00077
O26 0.00055 0.00043 -0.00126
O27 0.00051 -0.00896 0.00903
O28 0.00013 0.00675 0.00878
O29 -0.00689 0.00060 0.00080
O30 -0.01615 0.00016 -0.00079
O31 -0.01216 0.02529 -0.00431
O32 -0.01487 -0.02814 0.00496
O33 -0.02936 0.00020 0.00137
O34 0.02071 -0.00013 0.00192
O35 0.00017 -0.00146 0.00191
O36 -0.00064 0.00074 0.00010
Zn1 0.00063 -0.00090 0.00054
Zn2 -0.00109 0.00032 0.00058
Zn3 -0.00072 -0.00032 -0.00007
Zn4 0.00047 0.00063 0.00058
Zn5 -0.00035 0.00014 -0.00028
Zn6 -0.00008 -0.00007 -0.00138
Zn7 -0.00115 0.00003 0.00036
Zn8 -0.00131 0.00058 0.00036
Ce1 -0.02013 0.00136 0.00142
Ce2 -0.00094 0.00070 0.00373
Ce3 -0.00541 0.00031 -0.00060
Ce4 0.01232 0.00045 -0.00067
Ce5 -0.02692 -0.00258 -0.00249
Ce6 -0.00483 -0.00014 -0.00129
Ce7 -0.00089 -0.00127 -0.00457
Ce8 -0.02398 0.00036 -0.00449
Ce9 0.00563 -0.00107 -0.00063
Ce10 -0.02894 0.00100 -0.00088
Ce11 0.01197 -0.00119 -0.00142
Ce12 0.00564 0.00031 -0.00102
Tl1 0.00008 -0.00025 -0.00029
Tl2 0.00003 0.00059 0.00095
Tl3 0.00171 0.00087 0.00176
Tl4 0.00052 -0.00122 0.00255
Tl5 -0.00184 0.00075 0.00118
Tl6 0.00152 -0.00224 -0.00080
Tl7 -0.00187 0.00233 -0.00015
Tl8 -0.00109 -0.00055 -0.00042

O14 moved by 0.00002 0.01500 -0.00001; energy -217817.729769
O1 0.00005 0.00054 -0.00083
O2 0.00054 -0.02137 0.00449
O3 -0.00012 -0.00038 -0.00031
O4 -0.00041 -0.00005 0.00037
O5 0.00086 0.00152 -0.00160
O6 0.00055 0.00007 -0.00043
O7 0.00121 0.00067 -0.00067
O8 0.00138 0.02288 0.00111
O9 -0.00013 -0.00062 0.00181
O10 -0.00038 0.00037 -0.00088
O11 -0.02342 0.01524 -0.00286
O12 0.00057 0.01412 0.00153
O13 -0.00718 0.00144 0.00610
O14 -0.00018 -0.11901 0.00160
O15 0.00000 0.00060 0.00088
O16 0.00019 0.00035 0.00095
O17 0.02264 0.01422 -0.00008
O18 0.00125 -0.00043 -0.00116
O19 -0.00132 -0.00162 0.00103
O20 -0.00110 0.00427 -0.00006
O21 0.00061 0.00000 -0.00023
O22 -0.00024 -0.00023 0.00056
O23 -0.00049 0.00023 -0.00052
O24 -0.00033 -0.00066 -0.00064
O25 -0.00053 -0.00092 -0.00097
O26 -0.00423 -0.00049 -0.00414
O27 0.00078 0.00055 -0.00102
O28 -0.00070 -0.00075 0.00189
O29 -0.00024 0.00649 0.00070
O30 0.00025 -0.00644 0.00166
O31 -0.02224 0.01315 0.00570
O32 0.02321 0.01403 0.00620
O33 0.00014 -0.00048 0.00013
O34 -0.00005 -0.00971 -0.00038
O35 0.00783 -0.00033 -0.00515
O36 -0.00063 0.00060 -0.00058
Zn1 0.00074 -0.00099 0.00050
Zn2 -0.00106 0.00030 0.00096
Zn3 -0.00035 -0.00419 0.00075
Zn4 0.00041 -0.00090 0.00107
Zn5 -0.00041 0.00012 -0.00018
Zn6 -0.00006 0.00003 -0.00129
Zn7 -0.00080 0.00190 0.00025
Zn8 -0.00129 0.00058 0.00063
Ce1 0.00299 0.02710 -0.00038
Ce2 0.00004 -0.01103 -0.00204
Ce3 0.00060 -0.00022 0.00159
Ce4 0.00186 -0.00055 -0.00560
Ce5 0.00231 0.00666 -0.01074
Ce6 0.00102 0.00062 -0.00215
Ce7 0.00012 -0.01123 -0.00300
Ce8 -0.00232 0.02621 -0.00154
Ce9 -0.00037 -0.00061 -0.00086
Ce10 -0.00057 0.01802 0.00142
Ce11 -0.00077 -0.00189 0.00015
Ce12 -0.00036 0.00024 0.00025
Tl1 0.00083 0.00214 0.00055
Tl2 0.00018 0.00062 0.00115
Tl3 0.00197 0.00035 0.00113
Tl4 0.00069 -0.00124 0.00273
Tl5 -0.00191 0.00065 0.00117
Tl6 0.00151 -0.00220 -0.00065
Tl7 -0.00199 0.00232 -0.00003
Tl8 -0.00118 -0.00062 -0.00006

O14 moved by -0.00002 -0.01500 0.00001; energy -217817.729762
O1 0.00028 -0.00002 -0.00009
O2 0.00108 0.02111 -0.00442
O3 -0.00001 -0.00038 -0.00002
O4 -0.00023 -0.00005 0.00036
O5 0.00100 0.00140 -0.00110
O6 0.00056 0.00001 -0.00028
O7 0.00111 0.00044 -0.00007
O8 -0.00001 -0.02243 -0.00098
O9 -0.00064 0.00076 -0.00056
O10 0.00043 -0.00030 0.00202
O11 0.02315 -0.01518 0.00410
O12 -0.00075 -0.01419 0.00000
O13 0.00626 -0.00065 -0.00532
O14 0.00014 0.11982 -0.00281
O15 -0.00011 -0.00049 0.00017
O16 0.00021 -0.00050 0.00034
O17 -0.02197 -0.01370 0.00086
O18 0.00121 -0.00117 -0.00039
O19 0.00059 0.00133 -0.00313
O20 -0.00005 -0.00577 -0.00047
O21 0.00033 -0.00002 -0.00028
O22 -0.00005 -0.00031 0.00108
O23 -0.00043 0.00032 -0.00016
O24 -0.00031 -0.00011 -0.00040
O25 -0.00050 -0.00090 -0.00067
O26 0.00540 0.00038 0.00492
O27 -0.00083 -0.00060 0.00240
O28 0.00005 0.00081 -0.00095
O29 0.00014 -0.00557 0.00029
O30 0.00011 0.00635 -0.00043
O31 0.02289 -0.01310 -0.00356
O32 -0.02375 -0.01419 -0.00475
O33 0.00016 0.00040 0.00090
O34 0.00005 0.00949 0.00191
O35 -0.00814 -0.00103 0.00583
O36 -0.00101 0.00123 0.00006
Zn1 0.00074 -0.00090 0.00029
Zn2 -0.00097 0.00040 0.00071
Zn3 -0.00052 0.00361 -0.00010
Zn4 0.00070 0.00291 -0.00051
Zn5 -0.00048 0.00014 -0.00047
Zn6 -0.00011 -0.00002 -0.00155
Zn7 0.00020 -0.00283 -0.00113
Zn8 -0.00116 0.00051 0.00012
Ce1 -0.00328 -0.02715 -0.00222
Ce2 0.00023 0.01115 -0.00040
Ce3 0.00043 0.00043 -0.00214
Ce4 -0.00165 0.00146 0.00459
Ce5 -0.00240 -0.00485 0.01069
Ce6 0.00118 -0.00052 -0.00015
Ce7 0.00009 0.01049 0.00001
Ce8 0.00221 -0.02562 -0.00188
Ce9 -0.00041 -0.00142 -0.00011
Ce10 0.00048 -0.02041 -0.00190
Ce11 0.00051 0.00022 -0.00239
Ce12 -0.00025 0.00027 -0.00137
Tl1 -0.00028 -0.00226 0.00015
Tl2 -0.00001 0.00057 0.00088
Tl3 0.00110 0.00132 0.00240
Tl4 0.00054 -0.00120 0.00242
Tl5 -0.00169 0.00087 0.00130
Tl6 0.00152 -0.00227 -0.00082
Tl7 -0.00195 0.00236 -0.00021
Tl8 -0.00118 -0.00041 -0.00066

O14 moved by 0.00240 0.00181 0.01470; energy -217817.729482
O1 0.00014 0.00025 0.00196
O2 -0.00233 0.00024 0.04933
O3 -0.00041 -0.00074 0.00254
O4 0.00020 0.00020 0.00320
O5 0.00106 0.00098 0.00136
O6 0.00066 0.00012 0.00196
O7 0.00070 -0.00012 0.00292
O8 0.00265 0.00209 0.00643
O9 0.00098 0.00688 0.00301
O10 0.00140 -0.00668 0.00257
O11 -0.00414 -0.00702 -0.01600
O12 -0.00110 0.00071 -0.01019
O13 -0.00819 0.00102 0.00224
O14 -0.02061 -0.01241 -0.15649
O15 -0.00061 0.00010 -0.00284
O16 0.00073 0.00011 -0.00142
O17 0.01158 0.00449 -0.01206
O18 0.00102 -0.00046 0.00088
O19 0.00223 0.00127 -0.00204
O20 -0.00059 -0.00079 -0.00197
O21 -0.00011 0.00023 0.00238
O22 -0.00127 -0.00035 0.00350
O23 0.00007 0.00023 0.00416
O24 -0.00025 -0.00056 0.00207
O25 -0.00091 -0.00106 0.00246
O26 0.00741 -0.00090 0.00049
O27 -0.00135 -0.00630 0.00039
O28 -0.00175 0.00530 0.00044
O29 0.00128 0.00098 -0.00307
O30 0.00162 0.00008 -0.00968
O31 0.00414 0.00213 -0.01282
O32 0.00218 0.01171 -0.01485
O33 0.00517 0.00021 0.00821
O34 -0.00491 -0.00119 0.04382
O35 -0.00852 -0.00109 0.00075
O36 0.00042 0.00039 0.00417
Zn1 0.00050 -0.00111 -0.00226
Zn2 -0.00035 0.00026 -0.00159
Zn3 0.00077 -0.00063 -0.00156
Zn4 -0.00116 0.00154 -0.00147
Zn5 -0.00033 0.00013 -0.00259
Zn6 -0.00062 0.00055 -0.00424
Zn7 -0.00488 0.00018 -0.00451
Zn8 -0.00136 0.00067 -0.00157
Ce1 0.00931 0.00143 0.03102
Ce2 0.00181 -0.00156 0.00793
Ce3 0.00238 0.00762 -0.00684
Ce4 -0.00068 0.00230 0.00789
Ce5 0.00662 -0.00724 0.02286
Ce6 0.00195 -0.00727 -0.00778
Ce7 -0.00100 -0.00105 0.01008
Ce8 -0.00555 0.00169 0.03151
Ce9 -0.00109 -0.00265 -0.00448
Ce10 0.00424 0.00508 0.02558
Ce11 -0.00215 -0.00293 0.01021
Ce12 -0.00070 0.00245 -0.00462
Tl1 0.00479 0.00047 -0.00409
Tl2 -0.00031 0.00043 -0.00091
Tl3 0.00194 0.00015 0.00057
Tl4 0.00067 -0.00106 0.00081
Tl5 -0.00200 0.00053 -0.00054
Tl6 0.00151 -0.00231 -0.00331
Tl7 -0.00176 0.00265 -0.00164
Tl8 -0.00114 -0.00031 -0.00229

O14 moved by -0.00240 -0.00181 -0.01470; energy -217817.729451
O1 0.00019 0.00028 -0.00295
O2 0.00382 -0.00045 -0.04748
O3 0.00027 -0.00002 -0.00291
O4 -0.00086 -0.00031 -0.00252
O5 0.00080 0.00194 -0.00410
O6 0.00044 -0.00004 -0.00270
O7 0.00163 0.00124 -0.00370
O8 -0.00131 -0.00158 -0.00642
O9 -0.00178 -0.00694 -0.00180
O10 -0.00138 0.00695 -0.00146
O11 0.00467 0.00686 0.01749
O12 0.00095 -0.00073 0.01187
O13 0.00741 -0.00022 -0.00154
O14 0.02170 0.01213 0.15865
O15 0.00051 0.00000 0.00401
O16 -0.00034 -0.00027 0.00279
O17 -0.01158 -0.00419 0.01279
O18 0.00145 -0.00115 -0.00248
O19 -0.00295 -0.00154 -0.00011
O20 -0.00056 -0.00070 0.00141
O21 0.00107 -0.00025 -0.00291
O22 0.00101 -0.00019 -0.00190
O23 -0.00100 0.00033 -0.00492
O24 -0.00039 -0.00019 -0.00315
O25 -0.00013 -0.00076 -0.00415
O26 -0.00640 0.00076 0.00022
O27 0.00131 0.00637 0.00107
O28 0.00115 -0.00536 0.00055
O29 -0.00139 -0.00006 0.00412
O30 -0.00132 -0.00020 0.01119
O31 -0.00428 -0.00178 0.01511
O32 -0.00197 -0.01173 0.01666
O33 -0.00504 -0.00029 -0.00731
O34 0.00515 0.00104 -0.04410
O35 0.00844 -0.00029 -0.00017
O36 -0.00205 0.00142 -0.00472
Zn1 0.00098 -0.00078 0.00309
Zn2 -0.00169 0.00044 0.00329
Zn3 -0.00165 0.00004 0.00228
Zn4 0.00229 0.00044 0.00210
Zn5 -0.00055 0.00013 0.00198
Zn6 0.00047 -0.00054 0.00145
Zn7 0.00422 -0.00106 0.00367
Zn8 -0.00108 0.00044 0.00237
Ce1 -0.01146 -0.00145 -0.03498
Ce2 -0.00157 0.00169 -0.01072
Ce3 -0.00140 -0.00761 0.00635
Ce4 0.00090 -0.00150 -0.00889
Ce5 -0.00688 0.00860 -0.02332
Ce6 0.00022 0.00757 0.00554
Ce7 0.00124 0.00027 -0.01342
Ce8 0.00628 -0.00104 -0.03559
Ce9 0.00033 0.00066 0.00354
Ce10 -0.00448 -0.00623 -0.02727
Ce11 0.00192 0.00136 -0.01253
Ce12 0.00012 -0.00199 0.00353
Tl1 -0.00416 -0.00056 0.00482
Tl2 0.00048 0.00076 0.00297
Tl3 0.00113 0.00152 0.00300
Tl4 0.00057 -0.00137 0.00437
Tl5 -0.00160 0.00097 0.00305
Tl6 0.00151 -0.00216 0.00188
Tl7 -0.00219 0.00203 0.00143
Tl8 -0.00123 -0.00071 0.00160

O15 moved by 0.01500 0.00000 0.00000; energy -217817.729737
O1 0.00013 0.00021 -0.00043
O2 0.00069 -0.00002 0.00017
O3 -0.00019 -0.00040 -0.00017
O4 -0.00020 -0.00048 0.00155
O5 0.00093 0.00146 -0.00157
O6 -0.00755 0.00048 0.00150
O7 0.00190 0.00067 0.00033
O8 0.00054 0.00019 -0.00020
O9 0.01474 -0.02572 0.00550
O10 0.01218 0.02280 0.00516
O11 -0.00047 0.00558 -0.00602
O12 -0.02058 -0.00007 -0.00159
O13 -0.00023 0.00031 -0.00009
O14 -0.00503 0.00022 0.00123
O15 -0.12319 0.00082 -0.00346
O16 0.01772 -0.00015 0.00121
O17 -0.00060 -0.00401 0.00686
O18 0.00121 -0.00081 -0.00092
O19 -0.00012 -0.00007 -0.00086
O20 -0.00052 -0.00072 -0.00031
O21 0.00091 0.00058 -0.00191
O22 0.00019 -0.00130 -0.00099
O23 -0.00073 0.00007 -0.00056
O24 0.00026 -0.00034 -0.00057
O25 -0.00050 -0.00094 -0.00074
O26 0.00053 -0.00018 0.00102
O27 0.01253 -0.02572 -0.00164
O28 0.01451 0.02585 -0.00331
O29 0.02122 0.00044 -0.00036
O30 0.00368 -0.00007 0.00089
O31 -0.00060 0.00717 0.00839
O32 -0.00032 -0.00691 -0.00610
O33 0.00707 -0.00019 0.00023
O34 -0.00563 -0.00052 0.00067
O35 0.00001 -0.00062 -0.00029
O36 -0.00086 0.00092 -0.00024
Zn1 0.00099 -0.00115 -0.00102
Zn2 -0.00046 0.00047 0.00275
Zn3 -0.00039 -0.00030 0.00047
Zn4 0.00062 0.00113 0.00020
Zn5 -0.00063 0.00009 -0.00053
Zn6 -0.00015 0.00028 -0.00164
Zn7 -0.00020 -0.00053 -0.00058
Zn8 -0.00117 0.00058 0.00040
Ce1 0.00096 0.00061 0.00176
Ce2 0.01225 0.00136 0.00851
Ce3 0.02640 0.00022 0.00005
Ce4 -0.00443 0.00028 -0.00039
Ce5 0.00480 -0.00046 -0.00008
Ce6 0.02817 0.00084 -0.00152
Ce7 0.01531 -0.00255 -0.00793
Ce8 0.00066 0.00058 -0.00612
Ce9 -0.01294 -0.00090 -0.00053
Ce10 0.00521 0.00048 -0.00116
Ce11 -0.00527 -0.00066 -0.00113
Ce12 -0.01238 0.00053 -0.00008
Tl1 0.00034 -0.00001 0.00047
Tl2 0.00007 0.00059 0.00098
Tl3 0.00145 0.00081 0.00174
Tl4 0.00068 -0.00120 0.00256
Tl5 -0.00178 0.00074 0.00124
Tl6 0.00160 -0.00219 -0.00043
Tl7 -0.00212 0.00235 -0.00011
Tl8 -0.00120 -0.00051 -0.00029

O15 moved by -0.01500 0.00000 0.00000; energy -217817.729737
O1 0.00018 0.00031 -0.00049
O2 0.00092 -0.00013 0.00024
O3 0.00007 -0.00036 -0.00015
O4 -0.00034 0.00036 -0.00086
O5 0.00092 0.00146 -0.00114
O6 0.00867 -0.00039 -0.00181
O7 0.00047 0.00048 -0.00115
O8 0.00079 0.00022 0.00022
O9 -0.01554 0.02630 -0.00447
O10 -0.01214 -0.02311 -0.00422
O11 0.00084 -0.00573 0.00755
O12 0.02047 -0.00001 0.00306
O13 -0.00048 0.00050 0.00082
O14 0.00482 0.00010 0.00078
O15 0.12325 -0.00086 0.00126
O16 -0.01733 0.00001 -0.00007
O17 0.00066 0.00434 -0.00589
O18 0.00125 -0.00079 -0.00064
O19 -0.00062 -0.00022 -0.00119
O20 -0.00063 -0.00078 -0.00016
O21 -0.00012 -0.00061 0.00136
O22 -0.00066 0.00076 0.00260
O23 -0.00014 0.00050 -0.00004
O24 -0.00090 -0.00042 -0.00055
O25 -0.00052 -0.00089 -0.00092
O26 0.00047 0.00004 -0.00023
O27 -0.01258 0.02528 0.00287
O28 -0.01513 -0.02540 0.00405
O29 -0.02134 0.00048 0.00155
O30 -0.00330 -0.00003 0.00054
O31 0.00063 -0.00686 -0.00600
O32 0.00038 0.00697 0.00782
O33 -0.00676 0.00010 0.00059
O34 0.00565 0.00032 0.00016
O35 -0.00008 -0.00075 0.00095
O36 -0.00077 0.00089 -0.00027
Zn1 0.00041 -0.00074 0.00182
Zn2 -0.00150 0.00023 -0.00109
Zn3 -0.00050 -0.00028 0.00020
Zn4 0.00052 0.00086 0.00037
Zn5 -0.00025 0.00017 -0.00009
Zn6 -0.00006 -0.00026 -0.00118
Zn7 -0.00041 -0.00038 -0.00032
Zn8 -0.00127 0.00051 0.00036
Ce1 -0.00091 -0.00071 -0.00424
Ce2 -0.01443 -0.00130 -0.00943
Ce3 -0.02531 -0.00067 -0.00052
Ce4 0.00461 0.00056 -0.00081
Ce5 -0.00492 0.00042 -0.00140
Ce6 -0.02596 0.00001 -0.00079
Ce7 -0.01286 0.00177 0.00655
Ce8 -0.00107 0.00002 0.00278
Ce9 0.01218 -0.00114 -0.00018
Ce10 -0.00535 -0.00053 -0.00132
Ce11 0.00501 -0.00093 -0.00137
Ce12 0.01181 -0.00002 -0.00077
Tl1 0.00024 -0.00010 0.00023
Tl2 0.00009 0.00061 0.00104
Tl3 0.00160 0.00085 0.00178
Tl4 0.00055 -0.00124 0.00258
Tl5 -0.00181 0.00077 0.00125
Tl6 0.00145 -0.00229 -0.00103
Tl7 -0.00182 0.00233 -0.00013
Tl8 -0.00116 -0.00052 -0.00042

O15 moved by 0.00002 0.01500 -0.00001; energy -217817.729713
O1 0.00019 0.00027 -0.00057
O2 0.00087 0.00002 0.00006
O3 -0.00020 -0.00059 -0.00014
O4 -0.00296 -0.00019 -0.00380
O5 0.00098 0.00052 -0.00071
O6 0.00037 -0.01715 0.00227
O7 0.00017 -0.00099 0.00200
O8 0.00065 0.00012 -0.00009
O9 -0.02678 0.01564 0.00456
O10 0.02353 0.01416 -0.00343
O11 0.00048 0.00009 -0.00090
O12 -0.00027 -0.00928 0.00023
O13 -0.00044 0.00041 0.00013
O14 -0.00005 0.00070 0.00103
O15 0.00055 -0.12637 -0.00013
O16 0.00025 -0.00654 0.00133
O17 -0.00019 0.00017 -0.00091
O18 0.00123 -0.00080 -0.00080
O19 -0.00033 -0.00006 -0.00125
O20 -0.00058 -0.00096 -0.00033
O21 0.00633 -0.00221 -0.00504
O22 -0.00993 -0.00213 0.00719
O23 -0.00002 0.02506 0.00240
O24 -0.00066 0.00578 -0.00041
O25 -0.00061 -0.00052 -0.00080
O26 0.00042 -0.00004 0.00047
O27 -0.02344 0.01648 -0.00602
O28 0.02573 0.01684 0.00570
O29 0.00002 -0.00008 0.00023
O30 0.00018 0.00038 0.00078
O31 0.00045 -0.00035 0.00257
O32 -0.00043 -0.00037 0.00231
O33 0.00015 0.00590 0.00091
O34 0.00048 0.01722 0.00018
O35 0.00007 -0.00073 0.00037
O36 -0.00081 0.00090 -0.00030
Zn1 0.00050 0.00132 0.00064
Zn2 -0.00081 0.00483 0.00028
Zn3 -0.00044 -0.00023 0.00039
Zn4 0.00056 0.00102 0.00036
Zn5 -0.00029 -0.00003 -0.00132
Zn6 -0.00046 -0.00190 -0.00108
Zn7 -0.00034 -0.00051 -0.00039
Zn8 -0.00120 0.00055 0.00040
Ce1 -0.00007 -0.01088 -0.00169
Ce2 -0.00063 0.02738 -0.00128
Ce3 0.00427 0.00803 -0.00681
Ce4 0.00011 0.00048 0.00017
Ce5 0.00000 -0.00005 0.00079
Ce6 0.00205 0.00909 0.00305
Ce7 0.00135 0.02768 -0.00130
Ce8 -0.00017 -0.01143 -0.00192
Ce9 -0.00126 -0.00275 0.00279
Ce10 -0.00006 0.00021 -0.00230
Ce11 -0.00011 -0.00050 -0.00160
Ce12 0.00227 -0.00159 -0.00450
Tl1 0.00023 -0.00006 0.00042
Tl2 0.00008 0.00064 0.00114
Tl3 0.00155 0.00085 0.00184
Tl4 0.00062 -0.00123 0.00242
Tl5 -0.00180 0.00073 0.00123
Tl6 0.00185 -0.00496 -0.00100
Tl7 -0.00199 0.00255 0.00055
Tl8 -0.00122 -0.00049 -0.00040

O15 moved by -0.00002 -0.01500 0.00001; energy -217817.729711
O1 0.00013 0.00025 -0.00045
O2 0.00077 -0.00016 0.00027
O3 0.00008 -0.00017 -0.00025
O4 0.00220 0.00007 0.00445
O5 0.00087 0.00242 -0.00208
O6 0.00073 0.01727 -0.00279
O7 0.00217 0.00214 -0.00280
O8 0.00068 0.00028 0.00004
O9 0.02537 -0.01558 -0.00314
O10 -0.02410 -0.01401 0.00476
O11 -0.00012 0.00005 0.00235
O12 0.00012 0.00921 0.00105
O13 -0.00027 0.00039 0.00051
O14 -0.00018 -0.00039 0.00109
O15 -0.00080 0.12673 0.00429
O16 0.00016 0.00638 0.00023
O17 0.00025 0.00040 0.00179
O18 0.00124 -0.00080 -0.00082
O19 -0.00040 -0.00022 -0.00090
O20 -0.00057 -0.00052 -0.00024
O21 -0.00522 0.00214 0.00445
O22 0.00991 0.00163 -0.00568
O23 -0.00096 -0.02454 -0.00328
O24 0.00002 -0.00653 -0.00067
O25 -0.00042 -0.00129 -0.00093
O26 0.00059 -0.00010 0.00024
O27 0.02398 -0.01643 0.00766
O28 -0.02575 -0.01686 -0.00456
O29 -0.00012 0.00099 0.00064
O30 0.00021 -0.00050 0.00072
O31 -0.00040 0.00031 -0.00027
O32 0.00047 0.00008 -0.00068
O33 0.00015 -0.00598 0.00001
O34 -0.00046 -0.01744 0.00109
O35 -0.00015 -0.00066 0.00020
O36 -0.00084 0.00092 -0.00030
Zn1 0.00097 -0.00319 0.00022
Zn2 -0.00121 -0.00414 0.00145
Zn3 -0.00045 -0.00034 0.00036
Zn4 0.00057 0.00096 0.00029
Zn5 -0.00060 0.00029 0.00073
Zn6 0.00033 0.00189 -0.00168
Zn7 -0.00028 -0.00039 -0.00043
Zn8 -0.00124 0.00056 0.00042
Ce1 0.00026 0.01081 -0.00119
Ce2 0.00026 -0.02726 -0.00132
Ce3 -0.00334 -0.01033 0.00467
Ce4 0.00008 0.00027 -0.00119
Ce5 -0.00014 -0.00012 -0.00213
Ce6 0.00016 -0.00669 -0.00709
Ce7 -0.00049 -0.02841 -0.00180
Ce8 -0.00036 0.01204 -0.00180
Ce9 0.00046 0.00085 -0.00384
Ce10 -0.00009 -0.00014 -0.00005
Ce11 -0.00015 -0.00102 -0.00074
Ce12 -0.00293 0.00195 0.00331
Tl1 0.00033 -0.00004 0.00035
Tl2 0.00009 0.00055 0.00094
Tl3 0.00151 0.00083 0.00175
Tl4 0.00062 -0.00121 0.00279
Tl5 -0.00179 0.00078 0.00130
Tl6 0.00115 0.00050 -0.00038
Tl7 -0.00196 0.00212 -0.00074
Tl8 -0.00115 -0.00053 -0.00026

O15 moved by 0.00240 0.00181 0.01470; energy -217817.729606
O1 0.00008 0.00021 0.00305
O2 0.00024 -0.00050 0.00318
O3 0.00028 -0.00039 0.00304
O4 0.00475 -0.00096 0.00028
O5 0.00001 0.00113 0.00154
O6 -0.00059 -0.00042 0.03795
O7 0.00367 0.00183 -0.00161
O8 0.00107 0.00031 0.00391
O9 0.00454 0.00089 -0.01406
O10 0.01058 0.00210 -0.01407
O11 -0.00105 -0.00556 0.00028
O12 -0.00570 -0.00120 0.04317
O13 -0.00130 0.00014 0.00323
O14 -0.00070 0.00058 -0.00247
O15 -0.02252 -0.01689 -0.13841
O16 0.00244 -0.00029 -0.01080
O17 0.00135 -0.00577 0.00273
O18 0.00109 -0.00028 0.00143
O19 -0.00041 -0.00047 0.00240
O20 -0.00071 -0.00115 0.00242
O21 -0.00701 -0.00168 -0.00113
O22 -0.01051 0.00073 0.00230
O23 0.00201 0.00308 0.00700
O24 -0.00016 -0.00004 -0.00218
O25 -0.00030 -0.00098 0.00126
O26 0.00079 0.00028 0.00280
O27 -0.00239 -0.00980 -0.01557
O28 0.00132 0.01070 -0.01572
O29 0.00382 0.00072 0.00847
O30 0.00057 0.00043 -0.00114
O31 0.00115 0.00887 0.00390
O32 -0.00121 0.00637 0.00057
O33 0.00159 0.00028 -0.00289
O34 -0.00062 0.00217 -0.01150
O35 -0.00076 -0.00008 0.00303
O36 -0.00020 0.00091 0.00300
Zn1 -0.00493 -0.00035 -0.00334
Zn2 0.00501 0.00074 -0.00209
Zn3 -0.00014 -0.00045 -0.00242
Zn4 0.00035 0.00125 -0.00271
Zn5 -0.00006 -0.00020 -0.00149
Zn6 -0.00220 0.00064 -0.00289
Zn7 0.00003 -0.00057 -0.00291
Zn8 -0.00136 0.00023 -0.00173
Ce1 -0.00136 -0.00169 0.01078
Ce2 0.00537 0.00219 0.02849
Ce3 0.00763 -0.00367 0.02657
Ce4 -0.00056 0.00269 -0.00516
Ce5 0.00185 0.00760 -0.00730
Ce6 0.00553 0.00836 0.02641
Ce7 0.00008 0.00119 0.02591
Ce8 0.00146 -0.00110 0.00759
Ce9 -0.00149 -0.00287 0.01032
Ce10 0.00120 -0.00746 -0.00764
Ce11 -0.00117 -0.00271 -0.00526
Ce12 -0.00010 0.00137 0.00974
Tl1 0.00077 -0.00043 -0.00206
Tl2 -0.00035 0.00059 -0.00100
Tl3 0.00126 0.00040 -0.00081
Tl4 0.00005 -0.00137 0.00019
Tl5 -0.00187 0.00088 -0.00032
Tl6 0.00260 -0.00277 -0.00252
Tl7 -0.00173 0.00292 -0.00127
Tl8 -0.00110 -0.00060 -0.00247

O15 moved by -0.00240 -0.00181 -0.01470; energy -217817.729592
O1 0.00024 0.00032 -0.00401
O2 0.00138 0.00036 -0.00280
O3 -0.00043 -0.00037 -0.00342
O4 -0.00540 0.00087 0.00044
O5 0.00187 0.00179 -0.00429
O6 0.00174 0.00053 -0.03986
O7 -0.00134 -0.00071 0.00085
O8 0.00027 0.00010 -0.00388
O9 -0.00508 -0.00114 0.01532
O10 -0.01041 -0.00171 0.01532
O11 0.00138 0.00557 0.00111
O12 0.00528 0.00105 -0.04015
O13 0.00057 0.00066 -0.00254
O14 0.00047 -0.00026 0.00446
O15 0.02132 0.01774 0.13914
O16 -0.00194 0.00015 0.01205
O17 -0.00126 0.00615 -0.00180
O18 0.00137 -0.00132 -0.00302
O19 -0.00032 0.00019 -0.00450
O20 -0.00044 -0.00034 -0.00295
O21 0.00796 0.00166 0.00062
O22 0.01029 -0.00127 -0.00071
O23 -0.00294 -0.00257 -0.00774
O24 -0.00047 -0.00073 0.00112
O25 -0.00074 -0.00084 -0.00293
O26 0.00024 -0.00041 -0.00205
O27 0.00216 0.01006 0.01684
O28 -0.00213 -0.01094 0.01648
O29 -0.00378 0.00020 -0.00744
O30 -0.00017 -0.00054 0.00256
O31 -0.00107 -0.00864 -0.00153
O32 0.00123 -0.00650 0.00101
O33 -0.00127 -0.00038 0.00375
O34 0.00062 -0.00243 0.01263
O35 0.00066 -0.00129 -0.00242
O36 -0.00145 0.00090 -0.00356
Zn1 0.00647 -0.00156 0.00416
Zn2 -0.00710 -0.00005 0.00374
Zn3 -0.00074 -0.00013 0.00312
Zn4 0.00077 0.00074 0.00331
Zn5 -0.00083 0.00046 0.00087
Zn6 0.00204 -0.00063 0.00008
Zn7 -0.00064 -0.00033 0.00205
Zn8 -0.00108 0.00087 0.00251
Ce1 0.00152 0.00161 -0.01329
Ce2 -0.00619 -0.00209 -0.03035
Ce3 -0.00650 0.00218 -0.02798
Ce4 0.00072 -0.00187 0.00408
Ce5 -0.00194 -0.00755 0.00587
Ce6 -0.00325 -0.00707 -0.02944
Ce7 0.00205 -0.00194 -0.02774
Ce8 -0.00198 0.00167 -0.01095
Ce9 0.00066 0.00088 -0.01131
Ce10 -0.00131 0.00729 0.00521
Ce11 0.00087 0.00113 0.00287
Ce12 -0.00057 -0.00089 -0.01090
Tl1 -0.00020 0.00032 0.00279
Tl2 0.00052 0.00060 0.00305
Tl3 0.00180 0.00127 0.00436
Tl4 0.00119 -0.00106 0.00499
Tl5 -0.00173 0.00063 0.00282
Tl6 0.00042 -0.00169 0.00108
Tl7 -0.00221 0.00174 0.00105
Tl8 -0.00126 -0.00043 0.00179

O16 moved by 0.01500 0.00000 0.00000; energy -217817.729894
O1 0.00019 0.00029 -0.00044
O2 0.00090 -0.00011 0.00024
O3 -0.00001 -0.00034 -0.00050
O4 -0.00069 0.00061 -0.00052
O5 0.00054 0.00159 -0.00105
O6 0.00145 0.00012 -0.00071
O7 -0.00052 -0.00199 -0.00357
O8 0.00074 0.00021 0.00011
O9 0.01353 0.02191 -0.00354
O10 0.01137 -0.01949 -0.00351
O11 0.00070 -0.00510 0.00676
O12 0.02147 0.00009 0.00209
O13 -0.00039 0.00049 0.00079
O14 0.00428 0.00014 0.00085
O15 0.01748 0.00008 -0.00016
O16 -0.10244 0.00153 0.00188
O17 0.00016 0.00376 -0.00507
O18 0.00124 -0.00079 -0.00065
O19 -0.00061 -0.00022 -0.00109
O20 -0.00065 -0.00078 -0.00005
O21 0.00104 -0.00218 0.00160
O22 0.00090 0.00150 0.00248
O23 0.00019 0.00030 -0.00037
O24 -0.00051 -0.00021 -0.00008
O25 -0.00039 -0.00110 -0.00114
O26 0.00039 0.00004 -0.00011
O27 0.01115 0.02089 0.00227
O28 0.01343 -0.02221 0.00311
O29 -0.01522 0.00045 0.00231
O30 -0.00295 -0.00003 0.00049
O31 0.00013 -0.00591 -0.00506
O32 0.00027 0.00629 0.00698
O33 -0.00536 0.00058 0.00001
O34 0.00590 -0.00002 0.00062
O35 0.00000 -0.00075 0.00090
O36 -0.00075 0.00093 -0.00024
Zn1 -0.00004 -0.00125 0.00172
Zn2 -0.00173 0.00016 -0.00068
Zn3 -0.00055 -0.00027 0.00021
Zn4 0.00057 0.00089 0.00034
Zn5 0.00004 0.00015 0.00048
Zn6 -0.00007 -0.00018 -0.00130
Zn7 -0.00038 -0.00038 -0.00035
Zn8 -0.00127 0.00052 0.00042
Ce1 0.00008 -0.00072 -0.00398
Ce2 0.00220 -0.00099 -0.01371
Ce3 -0.01150 -0.00025 0.00026
Ce4 0.00401 0.00081 -0.00104
Ce5 -0.00446 0.00008 -0.00117
Ce6 -0.01119 0.00012 -0.00051
Ce7 0.00136 0.00127 0.01110
Ce8 -0.00025 0.00004 0.00258
Ce9 0.02426 -0.00035 0.00032
Ce10 -0.00483 -0.00022 -0.00124
Ce11 0.00435 -0.00121 -0.00162
Ce12 0.02337 0.00083 -0.00251
Tl1 0.00024 -0.00010 0.00023
Tl2 0.00004 0.00056 0.00102
Tl3 0.00159 0.00085 0.00173
Tl4 0.00039 -0.00122 0.00258
Tl5 -0.00179 0.00078 0.00128
Tl6 0.00151 -0.00220 -0.00115
Tl7 -0.00173 0.00230 -0.00017
Tl8 -0.00117 -0.00052 -0.00048

O16 moved by -0.01500 0.00000 0.00000; energy -217817.729889
O1 0.00013 0.00024 -0.00048
O2 0.00071 -0.00003 0.00019
O3 -0.00013 -0.00043 0.00018
O4 -0.00009 -0.00073 0.00126
O5 0.00133 0.00133 -0.00166
O6 -0.00035 -0.00003 -0.00009
O7 0.00272 0.00311 0.00295
O8 0.00059 0.00020 -0.00006
O9 -0.01424 -0.02138 0.00460
O10 -0.01131 0.01923 0.00447
O11 -0.00037 0.00497 -0.00524
O12 -0.02162 -0.00018 -0.00021
O13 -0.00034 0.00032 -0.00005
O14 -0.00449 0.00018 0.00118
O15 -0.01758 0.00004 0.00109
O16 0.10271 -0.00186 -0.00301
O17 -0.00006 -0.00342 0.00603
O18 0.00122 -0.00081 -0.00091
O19 -0.00012 -0.00007 -0.00096
O20 -0.00049 -0.00071 -0.00045
O21 0.00010 0.00217 -0.00209
O22 -0.00099 -0.00205 -0.00086
O23 -0.00113 0.00024 -0.00041
O24 -0.00015 -0.00055 -0.00084
O25 -0.00066 -0.00071 -0.00050
O26 0.00063 -0.00017 0.00090
O27 -0.01124 -0.02128 -0.00101
O28 -0.01409 0.02263 -0.00234
O29 0.01508 0.00048 -0.00147
O30 0.00333 -0.00007 0.00093
O31 -0.00005 0.00619 0.00745
O32 -0.00026 -0.00624 -0.00527
O33 0.00566 -0.00068 0.00061
O34 -0.00587 -0.00019 0.00038
O35 -0.00010 -0.00062 -0.00025
O36 -0.00088 0.00088 -0.00028
Zn1 0.00157 -0.00063 -0.00092
Zn2 -0.00034 0.00053 0.00235
Zn3 -0.00034 -0.00031 0.00046
Zn4 0.00055 0.00111 0.00023
Zn5 -0.00093 0.00011 -0.00116
Zn6 -0.00004 0.00020 -0.00152
Zn7 -0.00023 -0.00052 -0.00054
Zn8 -0.00117 0.00058 0.00033
Ce1 0.00017 0.00062 0.00149
Ce2 -0.00021 0.00105 0.01234
Ce3 0.01247 0.00039 -0.00051
Ce4 -0.00381 0.00000 -0.00012
Ce5 0.00434 -0.00009 -0.00034
Ce6 0.01337 0.00008 -0.00150
Ce7 -0.00277 -0.00203 -0.01297
Ce8 -0.00035 0.00056 -0.00595
Ce9 -0.02504 -0.00131 -0.00127
Ce10 0.00470 0.00014 -0.00128
Ce11 -0.00461 -0.00034 -0.00083
Ce12 -0.02403 -0.00059 0.00147
Tl1 0.00034 -0.00001 0.00048
Tl2 0.00012 0.00063 0.00101
Tl3 0.00147 0.00082 0.00179
Tl4 0.00085 -0.00122 0.00257
Tl5 -0.00180 0.00074 0.00121
Tl6 0.00149 -0.00226 -0.00031
Tl7 -0.00221 0.00237 -0.00008
Tl8 -0.00119 -0.00052 -0.00023

O16 moved by 0.00002 0.01500 -0.00001; energy -217817.729572
O1 0.00019 0.00029 -0.00047
O2 0.00087 0.00021 0.00013
O3 -0.00068 -0.00117 0.00080
O4 0.00697 -0.00103 -0.00780
O5 0.00180 0.00003 -0.00062
O6 -0.00012 -0.00600 -0.00002
O7 -0.00675 -0.00580 0.01471
O8 0.00067 -0.00004 -0.00002
O9 0.02337 0.01145 0.00560
O10 -0.02207 0.01116 -0.00407
O11 -0.00031 0.00014 -0.00071
O12 -0.00005 -0.00066 0.00059
O13 -0.00028 0.00042 0.00018
O14 -0.00011 0.00058 0.00119
O15 -0.00011 -0.00641 0.00125
O16 0.00184 -0.14505 0.00008
O17 0.00035 0.00028 -0.00085
O18 0.00128 -0.00081 -0.00076
O19 -0.00038 -0.00008 -0.00113
O20 -0.00057 -0.00090 -0.00030
O21 -0.01143 -0.00267 -0.00935
O22 0.01216 -0.00111 0.00834
O23 0.00010 0.00588 0.00012
O24 -0.00023 0.03333 0.00064
O25 -0.00098 0.00045 -0.00030
O26 0.00060 -0.00004 0.00052
O27 0.02078 0.01262 -0.00645
O28 -0.02550 0.01361 0.00716
O29 -0.00003 -0.00684 -0.00037
O30 0.00018 0.00047 0.00087
O31 -0.00043 -0.00053 0.00267
O32 0.00050 -0.00053 0.00237
O33 -0.00042 0.01871 0.00065
O34 -0.00006 0.00690 0.00087
O35 -0.00015 -0.00072 0.00045
O36 -0.00095 0.00073 -0.00030
Zn1 0.00258 0.00427 0.00010
Zn2 -0.00128 0.00630 0.00075
Zn3 -0.00045 -0.00022 0.00034
Zn4 0.00057 0.00103 0.00030
Zn5 -0.00124 -0.00060 -0.00381
Zn6 -0.00010 -0.00354 -0.00067
Zn7 -0.00033 -0.00052 -0.00042
Zn8 -0.00123 0.00057 0.00020
Ce1 0.00006 -0.01054 -0.00196
Ce2 0.00166 0.02698 -0.00107
Ce3 -0.00156 -0.00081 -0.00369
Ce4 0.00011 0.00029 0.00087
Ce5 -0.00009 -0.00007 0.00000
Ce6 0.00278 0.00010 0.00207
Ce7 -0.00178 0.02789 -0.00111
Ce8 -0.00027 -0.01149 -0.00226
Ce9 0.00027 0.01141 0.00116
Ce10 -0.00004 0.00017 -0.00186
Ce11 -0.00012 -0.00053 -0.00255
Ce12 0.00079 0.01469 -0.00830
Tl1 0.00024 -0.00008 0.00038
Tl2 0.00031 0.00087 0.00128
Tl3 0.00155 0.00084 0.00183
Tl4 0.00086 -0.00120 0.00232
Tl5 -0.00182 0.00071 0.00112
Tl6 0.00174 -0.00567 -0.00092
Tl7 -0.00207 0.00279 0.00073
Tl8 -0.00123 -0.00051 -0.00045

O16 moved by -0.00002 -0.01500 0.00001; energy -217817.729574
O1 0.00014 0.00023 -0.00055
O2 0.00077 -0.00035 0.00020
O3 0.00056 0.00041 -0.00122
O4 -0.00745 0.00091 0.00838
O5 0.00005 0.00290 -0.00218
O6 0.00121 0.00607 -0.00068
O7 0.00924 0.00716 -0.01571
O8 0.00066 0.00045 -0.00001
O9 -0.02365 -0.01147 -0.00417
O10 0.02260 -0.01094 0.00539
O11 0.00064 -0.00001 0.00215
O12 -0.00013 0.00057 0.00099
O13 -0.00044 0.00039 0.00047
O14 -0.00012 -0.00026 0.00090
O15 0.00000 0.00651 0.00008
O16 -0.00127 0.14509 0.00478
O17 -0.00025 0.00028 0.00173
O18 0.00119 -0.00080 -0.00087
O19 -0.00035 -0.00020 -0.00103
O20 -0.00057 -0.00058 -0.00030
O21 0.01212 0.00255 0.00869
O22 -0.01271 0.00062 -0.00684
O23 -0.00102 -0.00531 -0.00085
O24 -0.00038 -0.03410 -0.00187
O25 -0.00004 -0.00228 -0.00144
O26 0.00043 -0.00010 0.00019
O27 -0.02131 -0.01249 0.00808
O28 0.02433 -0.01369 -0.00601
O29 -0.00008 0.00776 0.00097
O30 0.00021 -0.00059 0.00064
O31 0.00050 0.00050 -0.00036
O32 -0.00049 0.00024 -0.00074
O33 0.00073 -0.01879 0.00044
O34 0.00008 -0.00710 0.00023
O35 0.00005 -0.00067 0.00011
O36 -0.00070 0.00109 -0.00031
Zn1 -0.00113 -0.00615 0.00076
Zn2 -0.00076 -0.00559 0.00096
Zn3 -0.00044 -0.00036 0.00041
Zn4 0.00056 0.00095 0.00035
Zn5 0.00037 0.00087 0.00326
Zn6 -0.00010 0.00353 -0.00208
Zn7 -0.00030 -0.00038 -0.00040
Zn8 -0.00121 0.00053 0.00062
Ce1 0.00001 0.01046 -0.00089
Ce2 -0.00076 -0.02685 -0.00141
Ce3 0.00262 0.00080 0.00306
Ce4 0.00008 0.00042 -0.00186
Ce5 -0.00004 -0.00003 -0.00135
Ce6 -0.00056 0.00020 -0.00445
Ce7 0.00137 -0.02864 -0.00190
Ce8 -0.00017 0.01210 -0.00144
Ce9 -0.00096 -0.01066 -0.00401
Ce10 -0.00011 -0.00016 -0.00051
Ce11 -0.00014 -0.00093 0.00025
Ce12 -0.00153 -0.01732 0.00563
Tl1 0.00032 -0.00002 0.00039
Tl2 -0.00014 0.00032 0.00081
Tl3 0.00151 0.00083 0.00178
Tl4 0.00037 -0.00124 0.00288
Tl5 -0.00176 0.00080 0.00141
Tl6 0.00131 0.00120 -0.00046
Tl7 -0.00187 0.00187 -0.00091
Tl8 -0.00114 -0.00051 -0.00020

O16 moved by 0.00240 0.00181 0.01470; energy -217817.729902
O1 -0.00027 0.00035 0.00256
O2 0.00024 -0.00028 0.00271
O3 -0.00097 -0.00103 0.00327
O4 -0.00561 -0.00107 0.00274
O5 0.00178 0.00062 0.00200
O6 0.00072 -0.00018 -0.00309
O7 -0.00585 0.00360 0.01358
O8 0.00073 0.00012 0.00222
O9 -0.00011 0.00871 -0.01411
O10 -0.00557 -0.00564 -0.01438
O11 0.00167 -0.00702 0.00254
O12 0.00322 0.00003 0.00865
O13 0.00015 0.00018 0.00330
O14 0.00078 0.00051 -0.00117
O15 0.00341 -0.00018 -0.01110
O16 -0.01401 -0.01919 -0.09960
O17 -0.00120 -0.00415 0.00077
O18 0.00116 -0.00037 0.00140
O19 -0.00093 -0.00078 0.00288
O20 -0.00098 -0.00122 0.00401
O21 0.00927 -0.00310 0.00329
O22 0.01121 0.00212 0.00370
O23 -0.00112 0.00024 -0.00193
O24 -0.00121 0.00237 0.00717
O25 -0.00173 0.00001 0.00287
O26 -0.00054 0.00031 0.00269
O27 0.00529 -0.00253 -0.01335
O28 0.00262 0.00314 -0.01378
O29 -0.00117 0.00030 0.03910
O30 -0.00059 0.00058 -0.00235
O31 -0.00147 0.00629 0.00161
O32 0.00166 0.00832 0.00281
O33 -0.00117 0.00202 -0.01332
O34 0.00066 0.00039 -0.00275
O35 0.00079 -0.00010 0.00331
O36 -0.00041 0.00074 0.00285
Zn1 0.00412 0.00062 -0.00292
Zn2 -0.00346 0.00015 -0.00242
Zn3 -0.00077 -0.00040 -0.00231
Zn4 0.00108 0.00125 -0.00256
Zn5 -0.00108 -0.00030 -0.00535
Zn6 0.00224 0.00019 -0.00323
Zn7 0.00025 -0.00053 -0.00277
Zn8 -0.00134 0.00027 -0.00179
Ce1 0.00222 -0.00183 0.00942
Ce2 -0.01027 0.00179 0.01930
Ce3 -0.00395 0.00098 0.01029
Ce4 0.00057 0.00725 -0.00815
Ce5 -0.00036 0.00269 -0.00476
Ce6 -0.00213 -0.00073 0.00984
Ce7 0.01140 0.00187 0.02231
Ce8 -0.00241 -0.00117 0.00872
Ce9 0.00357 -0.00503 0.02494
Ce10 -0.00044 -0.00270 -0.00488
Ce11 0.00039 -0.00795 -0.00893
Ce12 0.00169 0.00909 0.02472
Tl1 0.00065 -0.00050 -0.00203
Tl2 0.00000 0.00074 -0.00063
Tl3 0.00121 0.00052 -0.00094
Tl4 0.00111 -0.00128 0.00097
Tl5 -0.00182 0.00090 -0.00054
Tl6 -0.00004 -0.00223 -0.00310
Tl7 -0.00169 0.00290 -0.00177
Tl8 -0.00124 -0.00064 -0.00252

O16 moved by -0.00240 -0.00181 -0.01470; energy -217817.729888
O1 0.00059 0.00018 -0.00352
O2 0.00138 0.00014 -0.00234
O3 0.00085 0.00028 -0.00364
O4 0.00494 0.00097 -0.00201
O5 0.00007 0.00231 -0.00474
O6 0.00038 0.00027 0.00237
O7 0.00831 -0.00256 -0.01457
O8 0.00060 0.00029 -0.00222
O9 -0.00084 -0.00882 0.01522
O10 0.00546 0.00598 0.01548
O11 -0.00131 0.00696 -0.00107
O12 -0.00329 -0.00012 -0.00690
O13 -0.00085 0.00062 -0.00260
O14 -0.00097 -0.00018 0.00318
O15 -0.00343 0.00030 0.01214
O16 0.01361 0.01989 0.09956
O17 0.00127 0.00460 0.00009
O18 0.00131 -0.00123 -0.00299
O19 0.00019 0.00049 -0.00497
O20 -0.00016 -0.00028 -0.00451
O21 -0.00834 0.00314 -0.00382
O22 -0.01158 -0.00271 -0.00212
O23 0.00020 0.00031 0.00121
O24 0.00055 -0.00322 -0.00821
O25 0.00070 -0.00184 -0.00456
O26 0.00154 -0.00044 -0.00194
O27 -0.00519 0.00282 0.01476
O28 -0.00303 -0.00345 0.01468
O29 0.00099 0.00058 -0.03698
O30 0.00095 -0.00068 0.00376
O31 0.00151 -0.00617 0.00067
O32 -0.00161 -0.00836 -0.00115
O33 0.00146 -0.00216 0.01424
O34 -0.00063 -0.00061 0.00380
O35 -0.00085 -0.00127 -0.00269
O36 -0.00123 0.00107 -0.00340
Zn1 -0.00267 -0.00255 0.00375
Zn2 0.00145 0.00053 0.00412
Zn3 -0.00012 -0.00018 0.00301
Zn4 0.00005 0.00074 0.00316
Zn5 0.00021 0.00057 0.00477
Zn6 -0.00240 -0.00016 0.00042
Zn7 -0.00087 -0.00037 0.00191
Zn8 -0.00110 0.00083 0.00257
Ce1 -0.00209 0.00173 -0.01191
Ce2 0.01184 -0.00171 -0.02090
Ce3 0.00500 -0.00088 -0.01085
Ce4 -0.00036 -0.00635 0.00703
Ce5 0.00021 -0.00272 0.00335
Ce6 0.00432 0.00094 -0.01216
Ce7 -0.01197 -0.00260 -0.02479
Ce8 0.00192 0.00175 -0.01208
Ce9 -0.00431 0.00395 -0.02634
Ce10 0.00028 0.00261 0.00247
Ce11 -0.00063 0.00629 0.00649
Ce12 -0.00230 -0.01010 -0.02648
Tl1 -0.00008 0.00039 0.00276
Tl2 0.00016 0.00045 0.00268
Tl3 0.00184 0.00115 0.00450
Tl4 0.00012 -0.00116 0.00420
Tl5 -0.00177 0.00061 0.00305
Tl6 0.00307 -0.00223 0.00166
Tl7 -0.00226 0.00176 0.00155
Tl8 -0.00113 -0.00039 0.00183

O17 moved by 0.01500 0.00000 0.00000; energy -217817.729553
O1 -0.00067 0.00056 -0.00067
O2 -0.00013 0.01355 -0.01001
O3 -0.00021 -0.00040 -0.00007
O4 -0.00020 -0.00004 0.00037
O5 0.00097 0.00139 -0.00122
O6 0.00056 0.00009 -0.00015
O7 0.00121 0.00052 -0.00033
O8 -0.00030 -0.01127 -0.00802
O9 0.00003 0.00000 0.00088
O10 0.00056 0.00008 0.00098
O11 0.02323 -0.00050 0.00281
O12 0.01382 -0.02365 0.00994
O13 0.02987 0.00025 -0.00009
O14 0.01155 0.02222 0.00809
O15 -0.00062 -0.00018 0.00204
O16 0.00025 0.00021 -0.00063
O17 -0.14780 0.00056 -0.00599
O18 0.00181 -0.00069 -0.00143
O19 -0.00835 -0.00626 0.01470
O20 -0.00176 0.01020 0.00811
O21 0.00026 -0.00003 -0.00026
O22 -0.00031 -0.00025 0.00092
O23 -0.00045 0.00024 -0.00017
O24 -0.00025 -0.00028 -0.00062
O25 -0.00052 -0.00097 -0.00090
O26 -0.00643 0.00009 0.00044
O27 -0.00784 0.00036 0.00068
O28 -0.00096 -0.00019 0.00023
O29 0.01521 0.02394 -0.00683
O30 0.01166 -0.02478 -0.00358
O31 -0.00625 -0.00017 0.00139
O32 0.00656 -0.00004 0.00033
O33 0.00042 -0.00057 -0.00112
O34 -0.00061 0.00012 0.00183
O35 0.00667 -0.00032 0.00055
O36 -0.00177 0.00051 -0.00078
Zn1 0.00070 -0.00096 0.00031
Zn2 -0.00095 0.00035 0.00078
Zn3 -0.00471 -0.00029 0.00141
Zn4 0.00636 0.00081 0.00065
Zn5 -0.00046 0.00017 -0.00034
Zn6 -0.00013 0.00000 -0.00143
Zn7 0.00530 0.00164 0.00113
Zn8 -0.00112 0.00067 0.00065
Ce1 -0.01069 -0.00064 -0.00243
Ce2 -0.01251 0.00066 -0.00218
Ce3 0.00087 0.00001 -0.00151
Ce4 0.01747 -0.00252 -0.00500
Ce5 0.01164 -0.00019 0.00062
Ce6 0.00136 0.00016 -0.00176
Ce7 0.02769 -0.00137 -0.00161
Ce8 0.02669 0.00105 -0.00127
Ce9 -0.00044 -0.00099 0.00007
Ce10 0.00034 -0.00021 0.00071
Ce11 -0.00084 -0.00202 -0.00563
Ce12 -0.00038 0.00017 0.00073
Tl1 -0.00247 -0.00018 0.00239
Tl2 0.00019 0.00079 0.00097
Tl3 -0.00020 0.00002 -0.00127
Tl4 0.00068 -0.00123 0.00247
Tl5 -0.00175 0.00061 0.00156
Tl6 0.00152 -0.00223 -0.00083
Tl7 -0.00194 0.00229 -0.00010
Tl8 -0.00144 -0.00082 -0.00052

O17 moved by -0.01500 0.00000 0.00000; energy -217817.729550
O1 0.00099 -0.00003 -0.00025
O2 0.00177 -0.01401 0.01051
O3 0.00007 -0.00036 -0.00025
O4 -0.00044 -0.00006 0.00035
O5 0.00088 0.00152 -0.00148
O6 0.00054 -0.00001 -0.00055
O7 0.00110 0.00060 -0.00040
O8 0.00172 0.01193 0.00811
O9 -0.00081 0.00001 0.00030
O10 -0.00051 0.00012 0.00009
O11 -0.02295 0.00049 -0.00163
O12 -0.01398 0.02409 -0.00847
O13 -0.03061 0.00059 0.00097
O14 -0.01169 -0.02235 -0.00628
O15 0.00064 0.00026 -0.00089
O16 0.00003 -0.00039 0.00199
O17 0.14814 -0.00028 0.00326
O18 0.00066 -0.00089 -0.00013
O19 0.00739 0.00587 -0.01662
O20 0.00055 -0.01146 -0.00854
O21 0.00069 0.00000 -0.00024
O22 0.00003 -0.00030 0.00075
O23 -0.00047 0.00033 -0.00052
O24 -0.00039 -0.00047 -0.00042
O25 -0.00052 -0.00086 -0.00073
O26 0.00745 -0.00021 0.00025
O27 0.00780 -0.00022 0.00117
O28 0.00034 0.00009 0.00085
O29 -0.01529 -0.02252 0.00762
O30 -0.01131 0.02417 0.00484
O31 0.00631 0.00028 0.00074
O32 -0.00652 -0.00008 0.00127
O33 -0.00028 0.00050 0.00200
O34 0.00077 -0.00031 -0.00075
O35 -0.00677 -0.00105 0.00005
O36 0.00014 0.00129 0.00027
Zn1 0.00077 -0.00093 0.00049
Zn2 -0.00108 0.00036 0.00087
Zn3 0.00383 -0.00033 -0.00073
Zn4 -0.00523 0.00117 -0.00006
Zn5 -0.00042 0.00009 -0.00031
Zn6 -0.00003 0.00002 -0.00141
Zn7 -0.00592 -0.00250 -0.00200
Zn8 -0.00132 0.00044 0.00011
Ce1 0.01084 0.00062 0.00002
Ce2 0.01272 -0.00058 -0.00028
Ce3 0.00004 0.00007 0.00093
Ce4 -0.01422 0.00337 0.00574
Ce5 -0.01489 0.00010 0.00011
Ce6 0.00079 0.00006 -0.00053
Ce7 -0.02744 0.00140 -0.00197
Ce8 -0.02719 -0.00122 -0.00249
Ce9 -0.00030 -0.00100 -0.00105
Ce10 -0.00058 0.00016 -0.00294
Ce11 0.00067 0.00043 0.00337
Ce12 -0.00012 0.00028 -0.00190
Tl1 0.00307 0.00009 -0.00171
Tl2 -0.00003 0.00040 0.00106
Tl3 0.00325 0.00164 0.00477
Tl4 0.00055 -0.00121 0.00268
Tl5 -0.00184 0.00090 0.00092
Tl6 0.00151 -0.00224 -0.00064
Tl7 -0.00200 0.00238 -0.00014
Tl8 -0.00092 -0.00021 -0.00019

O17 moved by 0.00002 0.01500 -0.00001; energy -217817.729984
O1 0.00020 0.00018 0.00000
O2 0.00221 -0.00020 -0.00138
O3 -0.00005 -0.00035 -0.00025
O4 -0.00034 0.00007 0.00027
O5 0.00095 0.00146 -0.00141
O6 0.00064 -0.00003 -0.00084
O7 0.00113 0.00032 -0.00053
O8 -0.00174 0.00111 0.00223
O9 -0.00044 0.00345 0.00050
O10 -0.00003 -0.00324 0.00046
O11 0.00089 -0.00480 0.00049
O12 -0.02238 0.01273 0.00091
O13 -0.00035 -0.00004 -0.00001
O14 0.02199 0.01407 0.00016
O15 -0.00430 -0.00007 -0.00485
O16 0.00384 -0.00009 -0.00441
O17 0.00030 -0.09045 0.00403
O18 0.00104 -0.00073 -0.00040
O19 -0.00247 -0.00171 -0.00415
O20 0.00096 -0.00009 0.00182
O21 0.00044 0.00005 -0.00029
O22 -0.00017 -0.00034 0.00085
O23 -0.00046 0.00024 0.00009
O24 -0.00028 -0.00037 -0.00010
O25 -0.00048 -0.00095 -0.00078
O26 0.00058 0.00105 0.00013
O27 0.00001 -0.01541 0.00199
O28 -0.00013 0.01592 0.00086
O29 0.02109 0.01326 0.00192
O30 -0.01814 0.01267 -0.00345
O31 0.00010 0.01637 0.00121
O32 0.00024 0.00613 0.00098
O33 -0.00552 0.00009 0.00594
O34 0.00389 -0.00021 0.00596
O35 -0.00006 0.00021 0.00013
O36 -0.00080 0.00109 -0.00052
Zn1 0.00081 -0.00100 0.00059
Zn2 -0.00111 0.00038 0.00095
Zn3 0.00011 -0.00030 -0.00020
Zn4 0.00043 -0.00004 -0.00122
Zn5 -0.00044 0.00018 -0.00025
Zn6 -0.00011 -0.00005 -0.00151
Zn7 -0.00054 -0.00129 0.00089
Zn8 -0.00124 0.00035 0.00033
Ce1 -0.00126 -0.00001 -0.00460
Ce2 0.00069 0.00030 0.00295
Ce3 0.00038 0.00404 -0.00031
Ce4 0.00070 0.02284 -0.00164
Ce5 -0.00038 0.02406 -0.00001
Ce6 0.00105 -0.00386 -0.00101
Ce7 0.00124 -0.00048 0.01279
Ce8 -0.00019 -0.00202 -0.01804
Ce9 -0.00043 -0.00483 -0.00053
Ce10 -0.00007 -0.01183 -0.00042
Ce11 -0.00083 -0.01305 -0.00159
Ce12 -0.00014 0.00406 -0.00089
Tl1 -0.00005 -0.00015 0.00067
Tl2 0.00010 0.00060 0.00111
Tl3 0.00164 0.00151 0.00183
Tl4 0.00054 -0.00118 0.00253
Tl5 -0.00176 0.00093 0.00113
Tl6 0.00152 -0.00224 -0.00069
Tl7 -0.00197 0.00227 -0.00006
Tl8 -0.00109 -0.00052 -0.00038

O17 moved by -0.00002 -0.01500 0.00001; energy -217817.729977
O1 0.00013 0.00033 -0.00101
O2 -0.00057 0.00025 0.00172
O3 -0.00008 -0.00040 -0.00016
O4 -0.00031 -0.00017 0.00038
O5 0.00091 0.00147 -0.00137
O6 0.00046 0.00010 0.00007
O7 0.00121 0.00081 -0.00031
O8 0.00306 -0.00086 -0.00224
O9 -0.00034 -0.00345 0.00074
O10 0.00006 0.00345 0.00070
O11 -0.00051 0.00483 0.00122
O12 0.02171 -0.01278 0.00093
O13 -0.00037 0.00080 0.00053
O14 -0.02276 -0.01385 0.00199
O15 0.00406 0.00015 0.00592
O16 -0.00333 -0.00008 0.00570
O17 -0.00013 0.09104 -0.00107
O18 0.00142 -0.00088 -0.00121
O19 0.00174 0.00152 0.00186
O20 -0.00209 -0.00156 -0.00237
O21 0.00050 -0.00008 -0.00031
O22 -0.00011 -0.00021 0.00072
O23 -0.00047 0.00033 -0.00087
O24 -0.00036 -0.00037 -0.00102
O25 -0.00054 -0.00087 -0.00095
O26 0.00042 -0.00120 0.00068
O27 -0.00005 0.01555 -0.00038
O28 -0.00050 -0.01602 -0.00008
O29 -0.02073 -0.01230 -0.00077
O30 0.01895 -0.01281 0.00506
O31 -0.00005 -0.01624 0.00129
O32 -0.00022 -0.00626 0.00072
O33 0.00598 -0.00015 -0.00513
O34 -0.00399 0.00002 -0.00497
O35 -0.00002 -0.00160 0.00052
O36 -0.00085 0.00074 -0.00008
Zn1 0.00068 -0.00089 0.00028
Zn2 -0.00094 0.00033 0.00078
Zn3 -0.00100 -0.00023 0.00093
Zn4 0.00070 0.00206 0.00185
Zn5 -0.00045 0.00008 -0.00033
Zn6 -0.00005 0.00004 -0.00125
Zn7 -0.00010 0.00033 -0.00173
Zn8 -0.00119 0.00075 0.00048
Ce1 0.00141 -0.00018 0.00185
Ce2 -0.00047 -0.00008 -0.00574
Ce3 0.00063 -0.00396 -0.00012
Ce4 -0.00036 -0.02197 0.00052
Ce5 0.00002 -0.02413 -0.00147
Ce6 0.00119 0.00408 -0.00113
Ce7 -0.00097 0.00105 -0.01706
Ce8 -0.00023 0.00118 0.01357
Ce9 -0.00039 0.00284 -0.00029
Ce10 -0.00002 0.01177 -0.00223
Ce11 0.00053 0.01152 -0.00101
Ce12 -0.00047 -0.00361 -0.00013
Tl1 0.00060 0.00002 0.00009
Tl2 0.00006 0.00060 0.00097
Tl3 0.00143 0.00019 0.00179
Tl4 0.00069 -0.00126 0.00267
Tl5 -0.00183 0.00058 0.00140
Tl6 0.00151 -0.00223 -0.00071
Tl7 -0.00198 0.00239 -0.00014
Tl8 -0.00127 -0.00051 -0.00028

O17 moved by 0.00240 0.00181 0.01470; energy -217817.729901
O1 -0.00042 0.00069 0.00247
O2 -0.00099 -0.00769 0.00127
O3 -0.00062 -0.00067 0.00260
O4 -0.00035 0.00012 0.00264
O5 0.00101 0.00088 0.00157
O6 0.00073 -0.00035 0.00214
O7 0.00003 -0.00032 0.00349
O8 -0.00213 0.00804 0.00170
O9 -0.00017 0.00044 -0.00115
O10 0.00035 -0.00037 -0.00258
O11 0.00225 -0.00132 -0.01415
O12 0.00724 -0.00171 -0.01193
O13 0.00462 0.00165 0.00808
O14 0.01208 0.00498 -0.01145
O15 0.00558 -0.00132 0.00158
O16 -0.00478 -0.00128 0.00125
O17 -0.02870 -0.00792 -0.09806
O18 0.00120 0.00002 0.00078
O19 0.00219 -0.00575 0.01567
O20 0.00078 0.00994 0.00374
O21 0.00045 -0.00001 0.00239
O22 -0.00043 -0.00033 0.00531
O23 -0.00018 0.00090 0.00272
O24 -0.00034 0.00031 0.00231
O25 -0.00098 -0.00098 0.00225
O26 0.00004 0.00015 -0.00301
O27 -0.00048 0.00015 0.03956
O28 -0.00018 0.00122 0.00776
O29 -0.00156 0.00591 -0.01452
O30 -0.00305 -0.00816 -0.01428
O31 -0.00054 0.00193 -0.00993
O32 0.00140 0.00038 -0.00263
O33 -0.00781 0.00123 0.00192
O34 0.00632 0.00125 0.00245
O35 0.00023 0.00061 -0.00165
O36 -0.00057 0.00028 0.00256
Zn1 0.00054 -0.00088 -0.00227
Zn2 -0.00043 0.00058 -0.00186
Zn3 -0.00057 -0.00255 -0.00123
Zn4 0.00144 -0.00160 -0.00257
Zn5 -0.00031 0.00009 -0.00276
Zn6 -0.00015 0.00046 -0.00395
Zn7 0.00216 0.00359 -0.00252
Zn8 -0.00134 0.00035 -0.00145
Ce1 -0.00227 0.00204 0.00843
Ce2 -0.00236 -0.00166 0.00804
Ce3 -0.00606 0.00017 -0.00770
Ce4 0.01407 0.00046 0.02835
Ce5 -0.00833 0.00359 0.02912
Ce6 -0.00121 -0.00027 -0.00536
Ce7 0.00329 0.01821 0.01529
Ce8 0.00324 -0.01770 0.01285
Ce9 0.00190 -0.00108 -0.00455
Ce10 -0.00119 -0.00194 0.01234
Ce11 0.00021 -0.00432 0.00888
Ce12 0.00710 0.00023 -0.00809
Tl1 0.00053 0.00091 -0.00108
Tl2 -0.00008 0.00070 -0.00077
Tl3 0.00035 -0.00107 -0.00301
Tl4 0.00071 -0.00112 0.00067
Tl5 -0.00183 0.00077 -0.00056
Tl6 0.00124 -0.00250 -0.00338
Tl7 -0.00166 0.00260 -0.00151
Tl8 -0.00127 -0.00090 -0.00226

O17 moved by -0.00240 -0.00181 -0.01470; energy -217817.729882
O1 0.00074 -0.00016 -0.00345
O2 0.00262 0.00761 -0.00096
O3 0.00049 -0.00009 -0.00298
O4 -0.00030 -0.00023 -0.00195
O5 0.00085 0.00205 -0.00433
O6 0.00037 0.00043 -0.00288
O7 0.00231 0.00146 -0.00430
O8 0.00343 -0.00763 -0.00172
O9 -0.00061 -0.00045 0.00241
O10 -0.00031 0.00059 0.00376
O11 -0.00181 0.00133 0.01554
O12 -0.00722 0.00144 0.01381
O13 -0.00520 -0.00085 -0.00744
O14 -0.01222 -0.00454 0.01368
O15 -0.00571 0.00144 -0.00041
O16 0.00520 0.00114 0.00013
O17 0.02758 0.00886 0.10004
O18 0.00127 -0.00162 -0.00238
O19 -0.00285 0.00534 -0.01750
O20 -0.00190 -0.01131 -0.00423
O21 0.00050 -0.00002 -0.00293
O22 0.00015 -0.00022 -0.00375
O23 -0.00075 -0.00035 -0.00347
O24 -0.00030 -0.00108 -0.00340
O25 -0.00005 -0.00084 -0.00395
O26 0.00095 -0.00028 0.00374
O27 0.00048 0.00001 -0.03930
O28 -0.00045 -0.00136 -0.00685
O29 0.00127 -0.00514 0.01552
O30 0.00326 0.00818 0.01568
O31 0.00058 -0.00187 0.01236
O32 -0.00136 -0.00052 0.00429
O33 0.00819 -0.00133 -0.00106
O34 -0.00635 -0.00147 -0.00139
O35 -0.00030 -0.00198 0.00224
O36 -0.00108 0.00153 -0.00314
Zn1 0.00094 -0.00101 0.00311
Zn2 -0.00161 0.00012 0.00356
Zn3 -0.00033 0.00197 0.00196
Zn4 -0.00028 0.00357 0.00319
Zn5 -0.00058 0.00018 0.00215
Zn6 -0.00001 -0.00045 0.00116
Zn7 -0.00273 -0.00446 0.00169
Zn8 -0.00109 0.00075 0.00224
Ce1 0.00239 -0.00212 -0.01119
Ce2 0.00256 0.00178 -0.01086
Ce3 0.00717 -0.00010 0.00725
Ce4 -0.01208 0.00035 -0.02850
Ce5 0.00728 -0.00370 -0.03011
Ce6 0.00342 0.00051 0.00312
Ce7 -0.00301 -0.01821 -0.01932
Ce8 -0.00366 0.01727 -0.01726
Ce9 -0.00270 -0.00089 0.00363
Ce10 0.00105 0.00189 -0.01473
Ce11 -0.00050 0.00273 -0.01119
Ce12 -0.00781 0.00022 0.00704
Tl1 0.00002 -0.00101 0.00184
Tl2 0.00025 0.00050 0.00283
Tl3 0.00269 0.00272 0.00654
Tl4 0.00052 -0.00132 0.00451
Tl5 -0.00176 0.00074 0.00308
Tl6 0.00179 -0.00196 0.00196
Tl7 -0.00229 0.00207 0.00129
Tl8 -0.00109 -0.00014 0.00159

O18 moved by 0.01500 0.00000 0.00000; energy -217817.729510
O1 0.02926 -0.01311 -0.00038
O2 -0.00071 -0.00025 0.00079
O3 0.00477 0.00452 0.00958
O4 -0.00001 0.00054 0.00036
O5 -0.00257 0.00108 -0.00442
O6 0.00095 0.00010 0.00012
O7 0.00055 0.00037 -0.00003
O8 0.00308 -0.00187 -0.00832
O9 -0.00040 0.00003 0.00052
O10 0.00006 0.00006 0.00050
O11 -0.00026 -0.00009 0.00084
O12 -0.00038 -0.00005 -0.00003
O13 -0.00146 0.00290 0.00360
O14 -0.00014 0.00018 0.00081
O15 -0.00008 0.00005 0.00043
O16 0.00021 -0.00004 0.00059
O17 0.00061 0.00004 0.00036
O18 -0.15543 -0.02114 -0.02404
O19 0.00118 0.00123 0.00173
O20 0.00198 -0.00091 -0.00013
O21 0.00038 -0.00031 -0.00057
O22 -0.00011 -0.00006 0.00034
O23 -0.00041 0.00022 -0.00081
O24 -0.00046 -0.00042 -0.00065
O25 0.00233 -0.00111 0.00111
O26 0.00186 0.00057 -0.00080
O27 -0.00005 0.00002 0.00055
O28 -0.00030 -0.00001 0.00029
O29 -0.00005 0.00033 0.00076
O30 0.00026 0.00016 0.00093
O31 0.00029 0.00014 0.00086
O32 -0.00024 0.00010 0.00100
O33 0.00018 -0.00007 0.00037
O34 -0.00001 -0.00009 0.00037
O35 -0.00177 -0.00476 0.00485
O36 0.01251 0.00780 0.00359
Zn1 0.00081 -0.00142 -0.00138
Zn2 -0.00169 0.00044 0.00206
Zn3 0.01020 0.00512 0.01348
Zn4 -0.00380 -0.00032 0.00487
Zn5 0.00168 0.00073 -0.00147
Zn6 -0.00066 0.00029 -0.00112
Zn7 -0.00237 -0.00109 0.00244
Zn8 0.05973 0.04228 0.01143
Ce1 0.00018 -0.00005 -0.00126
Ce2 0.00043 0.00005 -0.00116
Ce3 0.00039 0.00036 0.00004
Ce4 -0.00050 0.00064 -0.00213
Ce5 0.00200 0.00279 0.00029
Ce6 0.00106 -0.00022 -0.00076
Ce7 -0.00016 -0.00031 -0.00122
Ce8 -0.00036 0.00023 -0.00153
Ce9 -0.00029 -0.00100 -0.00026
Ce10 0.00203 -0.00244 0.00043
Ce11 -0.00184 -0.00063 -0.00177
Ce12 -0.00011 0.00033 -0.00039
Tl1 0.00337 -0.00063 0.00236
Tl2 -0.00734 0.00046 -0.00223
Tl3 -0.00046 0.00417 -0.00078
Tl4 -0.00407 -0.00095 0.00008
Tl5 0.00321 0.00007 -0.00027
Tl6 0.00191 -0.00244 -0.00026
Tl7 0.00006 0.00278 -0.00097
Tl8 0.04092 -0.02537 -0.01366

O18 moved by -0.01500 0.00000 0.00000; energy -217817.729494
O1 -0.02838 0.01343 -0.00060
O2 0.00234 0.00011 -0.00045
O3 -0.00491 -0.00529 -0.00992
O4 -0.00065 -0.00065 0.00036
O5 0.00449 0.00180 0.00168
O6 0.00015 -0.00003 -0.00085
O7 0.00178 0.00075 -0.00076
O8 -0.00186 0.00229 0.00838
O9 -0.00038 -0.00002 0.00073
O10 -0.00002 0.00014 0.00065
O11 0.00062 0.00010 0.00063
O12 0.00020 -0.00004 0.00179
O13 0.00079 -0.00205 -0.00283
O14 -0.00008 0.00014 0.00124
O15 -0.00004 0.00005 0.00071
O16 0.00020 -0.00012 0.00076
O17 -0.00054 0.00042 0.00056
O18 0.15366 0.01404 0.01854
O19 -0.00193 -0.00153 -0.00394
O20 -0.00312 -0.00057 -0.00045
O21 0.00057 0.00028 0.00003
O22 -0.00018 -0.00048 0.00127
O23 -0.00051 0.00034 0.00009
O24 -0.00017 -0.00033 -0.00043
O25 -0.00339 -0.00070 -0.00284
O26 -0.00085 -0.00071 0.00154
O27 0.00000 0.00010 0.00084
O28 -0.00033 -0.00008 0.00064
O29 -0.00005 0.00060 0.00029
O30 0.00013 -0.00028 0.00053
O31 -0.00023 -0.00002 0.00149
O32 0.00027 -0.00022 0.00068
O33 0.00013 -0.00001 0.00051
O34 0.00003 -0.00012 0.00070
O35 0.00177 0.00326 -0.00408
O36 -0.01416 -0.00600 -0.00414
Zn1 0.00068 -0.00045 0.00220
Zn2 -0.00035 0.00026 -0.00038
Zn3 -0.01088 -0.00551 -0.01235
Zn4 0.00495 0.00230 -0.00424
Zn5 -0.00256 -0.00046 0.00089
Zn6 0.00051 -0.00030 -0.00169
Zn7 0.00178 0.00019 -0.00330
Zn8 -0.05599 -0.03698 -0.00862
Ce1 -0.00004 -0.00004 -0.00141
Ce2 -0.00022 0.00007 -0.00155
Ce3 0.00063 -0.00028 -0.00054
Ce4 0.00063 0.00015 0.00104
Ce5 -0.00209 -0.00289 -0.00178
Ce6 0.00113 0.00044 -0.00151
Ce7 0.00043 -0.00045 -0.00206
Ce8 -0.00013 0.00036 -0.00199
Ce9 -0.00050 -0.00099 -0.00068
Ce10 -0.00211 0.00244 -0.00293
Ce11 0.00150 -0.00094 -0.00068
Ce12 -0.00051 0.00012 -0.00070
Tl1 -0.00281 0.00060 -0.00162
Tl2 0.00766 0.00070 0.00431
Tl3 0.00350 -0.00255 0.00447
Tl4 0.00535 -0.00146 0.00508
Tl5 -0.00670 0.00116 0.00288
Tl6 0.00110 -0.00204 -0.00119
Tl7 -0.00401 0.00192 0.00077
Tl8 -0.04631 0.02607 0.01415

O18 moved by 0.00002 0.01500 -0.00001; energy -217817.730079
O1 -0.00114 -0.00669 -0.00243
O2 0.00189 0.00158 -0.00088
O3 0.00338 0.00121 0.00538
O4 -0.00066 0.00025 0.00095
O5 0.00109 0.00284 0.00093
O6 0.00083 0.00007 0.00049
O7 0.00098 -0.00014 0.00019
O8 -0.00190 -0.00094 0.00373
O9 -0.00042 -0.00003 0.00102
O10 0.00000 0.00012 0.00107
O11 0.00017 -0.00003 0.00188
O12 0.00001 -0.00043 0.00163
O13 0.00120 0.00927 0.00542
O14 -0.00014 0.00053 0.00133
O15 -0.00007 0.00005 0.00109
O16 0.00021 -0.00008 0.00111
O17 0.00014 0.00030 0.00126
O18 -0.01739 -0.07665 -0.04706
O19 -0.00019 0.00180 0.00156
O20 -0.00001 -0.00180 -0.00001
O21 0.00068 0.00025 0.00003
O22 -0.00014 -0.00062 0.00149
O23 -0.00061 0.00020 -0.00005
O24 -0.00006 -0.00036 -0.00045
O25 -0.00236 -0.00360 -0.00469
O26 0.00037 -0.00041 0.00019
O27 -0.00001 0.00009 0.00121
O28 -0.00029 -0.00007 0.00087
O29 -0.00004 -0.00014 0.00099
O30 0.00016 0.00073 0.00114
O31 -0.00005 -0.00001 0.00128
O32 0.00007 -0.00013 0.00048
O33 0.00015 -0.00003 0.00085
O34 0.00001 -0.00011 0.00096
O35 -0.00158 0.00072 -0.00543
O36 0.00462 0.02014 -0.00058
Zn1 0.00100 -0.00095 -0.00128
Zn2 -0.00092 0.00014 0.00001
Zn3 0.00388 0.01011 0.02550
Zn4 0.00120 0.00220 0.00123
Zn5 -0.00030 0.00226 -0.00099
Zn6 0.00032 -0.00050 -0.00096
Zn7 -0.00058 -0.00244 0.00097
Zn8 0.02810 0.02140 0.01067
Ce1 0.00009 -0.00047 -0.00215
Ce2 0.00005 0.00046 -0.00231
Ce3 0.00069 0.00026 -0.00128
Ce4 -0.00117 0.00053 -0.00282
Ce5 0.00138 -0.00180 -0.00323
Ce6 0.00098 -0.00008 -0.00207
Ce7 0.00018 -0.00020 -0.00264
Ce8 -0.00027 0.00010 -0.00261
Ce9 -0.00028 -0.00102 -0.00120
Ce10 -0.00147 0.00149 -0.00063
Ce11 0.00143 -0.00003 -0.00056
Ce12 -0.00037 0.00037 -0.00147
Tl1 -0.00251 -0.00595 0.00181
Tl2 0.00198 -0.00309 0.00057
Tl3 0.00228 0.00158 -0.00060
Tl4 0.00257 0.00065 0.00305
Tl5 -0.00883 0.01683 0.00126
Tl6 0.00110 -0.00207 -0.00086
Tl7 -0.00188 -0.00183 -0.00096
Tl8 -0.01757 0.01423 0.00655

O18 moved by -0.00002 -0.01500 0.00001; energy -217817.730100
O1 0.00129 0.00738 0.00147
O2 -0.00026 -0.00174 0.00123
O3 -0.00354 -0.00199 -0.00575
O4 0.00002 -0.00035 -0.00027
O5 0.00075 0.00005 -0.00368
O6 0.00026 0.00001 -0.00123
O7 0.00135 0.00127 -0.00099
O8 0.00317 0.00140 -0.00364
O9 -0.00036 0.00003 0.00021
O10 0.00004 0.00008 0.00006
O11 0.00018 0.00003 -0.00043
O12 -0.00018 0.00035 0.00013
O13 -0.00191 -0.00846 -0.00481
O14 -0.00008 -0.00021 0.00071
O15 -0.00005 0.00005 0.00004
O16 0.00019 -0.00008 0.00023
O17 -0.00006 0.00015 -0.00036
O18 0.01814 0.07570 0.04452
O19 -0.00055 -0.00208 -0.00374
O20 -0.00112 0.00034 -0.00052
O21 0.00026 -0.00028 -0.00058
O22 -0.00014 0.00008 0.00011
O23 -0.00032 0.00035 -0.00069
O24 -0.00058 -0.00040 -0.00063
O25 0.00129 0.00181 0.00301
O26 0.00065 0.00027 0.00055
O27 -0.00005 0.00003 0.00017
O28 -0.00034 -0.00003 0.00005
O29 -0.00005 0.00107 0.00005
O30 0.00023 -0.00085 0.00031
O31 0.00010 0.00013 0.00106
O32 -0.00005 0.00001 0.00119
O33 0.00016 -0.00005 0.00002
O34 0.00001 -0.00009 0.00009
O35 0.00152 -0.00226 0.00614
O36 -0.00619 -0.01834 -0.00003
Zn1 0.00049 -0.00094 0.00212
Zn2 -0.00113 0.00057 0.00169
Zn3 -0.00483 -0.01018 -0.02503
Zn4 -0.00004 -0.00021 -0.00062
Zn5 -0.00058 -0.00200 0.00042
Zn6 -0.00048 0.00051 -0.00184
Zn7 -0.00003 0.00158 -0.00180
Zn8 -0.02875 -0.02028 -0.00931
Ce1 0.00005 0.00039 -0.00048
Ce2 0.00016 -0.00034 -0.00037
Ce3 0.00033 -0.00017 0.00081
Ce4 0.00135 0.00025 0.00176
Ce5 -0.00152 0.00170 0.00179
Ce6 0.00122 0.00030 -0.00016
Ce7 0.00009 -0.00056 -0.00061
Ce8 -0.00023 0.00049 -0.00089
Ce9 -0.00052 -0.00096 0.00029
Ce10 0.00137 -0.00149 -0.00185
Ce11 -0.00174 -0.00152 -0.00187
Ce12 -0.00025 0.00008 0.00040
Tl1 0.00307 0.00587 -0.00101
Tl2 -0.00184 0.00435 0.00146
Tl3 0.00078 0.00005 0.00422
Tl4 -0.00132 -0.00310 0.00213
Tl5 0.00604 -0.01662 0.00151
Tl6 0.00193 -0.00240 -0.00058
Tl7 -0.00205 0.00655 0.00072
Tl8 0.01457 -0.01525 -0.00696

O18 moved by 0.00240 0.00181 0.01470; energy -217817.729388
O1 0.00646 -0.00541 -0.00654
O2 0.00047 -0.00002 -0.00353
O3 0.00672 0.00432 0.01165
O4 -0.00056 0.00044 0.00250
O5 -0.00527 0.00624 0.00488
O6 0.00088 -0.00001 0.00203
O7 0.00057 -0.00043 0.00317
O8 -0.00955 0.00333 0.01045
O9 -0.00043 -0.00013 0.00290
O10 0.00007 0.00021 0.00279
O11 0.00061 0.00011 0.00317
O12 -0.00001 0.00007 0.00392
O13 0.00170 0.00857 0.00817
O14 -0.00043 -0.00017 0.00280
O15 -0.00020 0.00006 0.00284
O16 0.00033 -0.00002 0.00287
O17 -0.00049 0.00060 0.00217
O18 -0.04634 -0.05655 -0.15617
O19 0.00040 0.00100 -0.00396
O20 0.00273 0.00013 -0.00087
O21 0.00058 0.00086 0.00220
O22 -0.00057 -0.00093 0.00325
O23 -0.00033 0.00038 0.00143
O24 -0.00033 -0.00060 0.00110
O25 0.00095 -0.00395 -0.00132
O26 0.00041 -0.00140 -0.00230
O27 -0.00005 0.00017 0.00286
O28 -0.00032 -0.00013 0.00261
O29 0.00017 0.00095 0.00263
O30 0.00062 -0.00076 0.00238
O31 -0.00021 -0.00012 0.00303
O32 0.00011 0.00003 0.00424
O33 0.00028 -0.00007 0.00258
O34 -0.00010 -0.00015 0.00262
O35 0.00509 -0.01709 0.01870
O36 0.00193 0.00283 -0.00404
Zn1 0.00062 -0.00127 -0.00361
Zn2 0.00020 0.00019 -0.00239
Zn3 0.01351 0.02867 0.09087
Zn4 0.00240 0.00168 0.00644
Zn5 -0.00159 0.00214 -0.00820
Zn6 -0.00015 0.00023 -0.00336
Zn7 -0.00084 -0.00062 0.00409
Zn8 0.02702 0.02396 0.01604
Ce1 -0.00005 0.00028 -0.00579
Ce2 -0.00016 -0.00024 -0.00617
Ce3 0.00118 0.00030 -0.00441
Ce4 -0.00379 -0.00165 -0.00232
Ce5 0.00269 -0.00562 -0.00535
Ce6 0.00123 -0.00018 -0.00524
Ce7 0.00038 -0.00057 -0.00608
Ce8 -0.00010 0.00043 -0.00567
Ce9 -0.00050 -0.00069 -0.00466
Ce10 0.00579 0.00452 -0.00672
Ce11 -0.00672 0.00009 -0.00520
Ce12 -0.00014 0.00053 -0.00526
Tl1 0.00053 0.00277 0.00575
Tl2 -0.00050 -0.00141 0.00056
Tl3 -0.00015 0.00139 0.00453
Tl4 -0.00078 0.00021 0.00175
Tl5 -0.00149 0.00227 0.00599
Tl6 0.00158 -0.00204 -0.00199
Tl7 -0.00138 -0.00155 -0.00103
Tl8 -0.00469 0.00391 0.01017

O18 moved by -0.00240 -0.00181 -0.01470; energy -217817.729352
O1 -0.00624 0.00601 0.00557
O2 0.00115 -0.00012 0.00396
O3 -0.00670 -0.00498 -0.01189
O4 -0.00008 -0.00054 -0.00183
O5 0.00697 -0.00318 -0.00743
O6 0.00022 0.00008 -0.00277
O7 0.00177 0.00156 -0.00397
O8 0.01103 -0.00296 -0.01060
O9 -0.00035 0.00014 -0.00168
O10 -0.00003 0.00000 -0.00167
O11 -0.00027 -0.00010 -0.00172
O12 -0.00017 -0.00015 -0.00218
O13 -0.00243 -0.00786 -0.00763
O14 0.00022 0.00049 -0.00076
O15 0.00009 0.00004 -0.00173
O16 0.00007 -0.00014 -0.00154
O17 0.00058 -0.00016 -0.00126
O18 0.04903 0.05728 0.16584
O19 -0.00114 -0.00130 0.00192
O20 -0.00393 -0.00163 0.00031
O21 0.00036 -0.00087 -0.00274
O22 0.00028 0.00037 -0.00165
O23 -0.00060 0.00018 -0.00218
O24 -0.00031 -0.00017 -0.00219
O25 -0.00190 0.00204 -0.00034
O26 0.00059 0.00129 0.00309
O27 0.00000 -0.00005 -0.00149
O28 -0.00030 0.00004 -0.00169
O29 -0.00027 -0.00003 -0.00159
O30 -0.00024 0.00066 -0.00093
O31 0.00027 0.00024 -0.00071
O32 -0.00008 -0.00015 -0.00260
O33 0.00003 -0.00001 -0.00172
O34 0.00012 -0.00005 -0.00158
O35 -0.00523 0.01599 -0.01838
O36 -0.00362 -0.00108 0.00347
Zn1 0.00086 -0.00062 0.00445
Zn2 -0.00223 0.00051 0.00407
Zn3 -0.01585 -0.03251 -0.10043
Zn4 -0.00125 0.00031 -0.00591
Zn5 0.00068 -0.00185 0.00743
Zn6 -0.00002 -0.00022 0.00057
Zn7 0.00024 -0.00028 -0.00502
Zn8 -0.02825 -0.02222 -0.01551
Ce1 0.00019 -0.00038 0.00318
Ce2 0.00037 0.00037 0.00351
Ce3 -0.00015 -0.00021 0.00395
Ce4 0.00400 0.00249 0.00119
Ce5 -0.00282 0.00560 0.00389
Ce6 0.00097 0.00040 0.00303
Ce7 -0.00012 -0.00018 0.00285
Ce8 -0.00040 0.00016 0.00219
Ce9 -0.00030 -0.00130 0.00376
Ce10 -0.00594 -0.00457 0.00426
Ce11 0.00648 -0.00167 0.00278
Ce12 -0.00048 -0.00007 0.00420
Tl1 0.00004 -0.00288 -0.00507
Tl2 0.00065 0.00259 0.00154
Tl3 0.00326 0.00031 -0.00101
Tl4 0.00198 -0.00266 0.00347
Tl5 -0.00222 -0.00062 -0.00352
Tl6 0.00145 -0.00242 0.00058
Tl7 -0.00258 0.00616 0.00083
Tl8 0.00250 -0.00508 -0.01102

O19 moved by 0.01500 0.00000 0.00000; energy -217817.729650
O1 -0.00145 0.00128 -0.00233
O2 0.02432 0.00689 0.00890
O3 -0.00065 0.00014 -0.00228
O4 -0.00030 -0.00013 0.00004
O5 0.00112 0.00167 -0.00160
O6 0.00047 0.00015 -0.00057
O7 0.00135 0.00073 -0.00095
O8 0.00516 -0.00067 0.00078
O9 -0.00031 0.00005 0.00031
O10 0.00005 0.00004 -0.00005
O11 0.00684 -0.00051 -0.00172
O12 0.00039 0.00076 0.00247
O13 0.01832 0.00550 0.00099
O14 0.00002 -0.00081 0.00375
O15 0.00020 0.00009 0.00046
O16 -0.00004 -0.00009 0.00014
O17 -0.00783 -0.00187 0.00454
O18 0.00278 -0.00063 -0.00028
O19 -0.13381 -0.12197 0.05293
O20 -0.00537 0.01033 0.00344
O21 0.00047 -0.00009 -0.00053
O22 -0.00013 -0.00026 0.00061
O23 -0.00059 0.00021 -0.00051
O24 -0.00027 -0.00038 -0.00085
O25 -0.00114 -0.00112 -0.00189
O26 -0.00158 0.01310 0.00693
O27 -0.00003 0.00008 0.00073
O28 -0.00037 -0.00007 0.00048
O29 -0.00048 0.00750 -0.00433
O30 -0.00123 -0.00727 -0.00457
O31 -0.00175 0.00009 0.00292
O32 0.00176 -0.00005 0.00184
O33 -0.00010 -0.00005 -0.00023
O34 0.00021 -0.00014 0.00051
O35 0.00299 0.00048 0.00027
O36 0.00692 0.00893 -0.00499
Zn1 0.00082 -0.00094 0.00088
Zn2 -0.00112 0.00027 0.00109
Zn3 -0.00264 -0.00297 -0.00046
Zn4 0.00321 0.00292 0.00065
Zn5 -0.00059 0.00009 -0.00002
Zn6 -0.00004 -0.00009 -0.00108
Zn7 0.05987 0.04899 -0.03730
Zn8 -0.00206 -0.00197 0.00147
Ce1 -0.00213 0.00128 -0.00039
Ce2 -0.00173 -0.00115 -0.00014
Ce3 0.00032 0.00005 0.00015
Ce4 0.03241 0.01312 -0.03487
Ce5 -0.01750 0.00800 -0.01198
Ce6 0.00101 0.00011 -0.00075
Ce7 0.00176 -0.00061 -0.00164
Ce8 0.00220 0.00064 -0.00217
Ce9 -0.00031 -0.00101 0.00018
Ce10 -0.00321 -0.00472 -0.00784
Ce11 0.00367 0.00112 -0.00375
Ce12 -0.00021 0.00018 0.00022
Tl1 -0.00576 0.00102 0.00221
Tl2 0.00162 0.00110 0.00388
Tl3 0.01766 0.01301 0.02133
Tl4 0.00182 -0.00145 0.00319
Tl5 -0.00267 0.00206 0.00277
Tl6 0.00136 -0.00210 -0.00072
Tl7 -0.00239 0.00237 0.00020
Tl8 -0.00133 -0.00120 -0.00049

O19 moved by -0.01500 0.00000 0.00000; energy -217817.729644
O1 0.00175 -0.00074 0.00138
O2 -0.02301 -0.00724 -0.00861
O3 0.00052 -0.00090 0.00190
O4 -0.00035 0.00003 0.00064
O5 0.00074 0.00125 -0.00115
O6 0.00063 -0.00007 -0.00018
O7 0.00098 0.00040 0.00014
O8 -0.00382 0.00117 -0.00076
O9 -0.00047 -0.00005 0.00091
O10 -0.00002 0.00016 0.00117
O11 -0.00657 0.00053 0.00318
O12 -0.00057 -0.00083 -0.00075
O13 -0.01873 -0.00453 -0.00035
O14 -0.00023 0.00111 -0.00173
O15 -0.00031 0.00001 0.00065
O16 0.00045 -0.00007 0.00120
O17 0.00791 0.00232 -0.00368
O18 -0.00033 -0.00098 -0.00130
O19 0.13657 0.12590 -0.05666
O20 0.00412 -0.01189 -0.00391
O21 0.00048 0.00006 -0.00003
O22 -0.00015 -0.00029 0.00097
O23 -0.00034 0.00035 -0.00023
O24 -0.00037 -0.00038 -0.00025
O25 0.00012 -0.00070 0.00019
O26 0.00265 -0.01314 -0.00611
O27 -0.00002 0.00003 0.00064
O28 -0.00025 -0.00003 0.00043
O29 0.00040 -0.00657 0.00539
O30 0.00157 0.00712 0.00605
O31 0.00183 0.00004 -0.00057
O32 -0.00174 -0.00007 -0.00019
O33 0.00041 -0.00003 0.00109
O34 -0.00019 -0.00007 0.00053
O35 -0.00311 -0.00186 0.00036
O36 -0.00853 -0.00720 0.00440
Zn1 0.00066 -0.00095 -0.00004
Zn2 -0.00092 0.00044 0.00062
Zn3 0.00178 0.00236 0.00113
Zn4 -0.00213 -0.00099 -0.00004
Zn5 -0.00030 0.00017 -0.00058
Zn6 -0.00012 0.00010 -0.00171
Zn7 -0.06393 -0.05485 0.03876
Zn8 -0.00039 0.00306 -0.00067
Ce1 0.00229 -0.00137 -0.00223
Ce2 0.00196 0.00128 -0.00252
Ce3 0.00070 0.00004 -0.00061
Ce4 -0.03216 -0.01175 0.03261
Ce5 0.01745 -0.00806 0.01070
Ce6 0.00120 0.00011 -0.00146
Ce7 -0.00152 -0.00015 -0.00160
Ce8 -0.00271 -0.00005 -0.00131
Ce9 -0.00048 -0.00098 -0.00108
Ce10 0.00300 0.00464 0.00538
Ce11 -0.00385 -0.00270 0.00125
Ce12 -0.00041 0.00027 -0.00127
Tl1 0.00634 -0.00112 -0.00151
Tl2 -0.00144 0.00010 -0.00181
Tl3 -0.01463 -0.01100 -0.01726
Tl4 -0.00059 -0.00099 0.00199
Tl5 -0.00091 -0.00055 -0.00029
Tl6 0.00167 -0.00236 -0.00070
Tl7 -0.00156 0.00230 -0.00041
Tl8 -0.00103 0.00019 -0.00019

O19 moved by 0.00002 0.01500 -0.00001; energy -217817.729570
O1 -0.00050 0.00206 0.00058
O2 0.01188 -0.00077 0.00649
O3 -0.00067 0.00041 -0.00162
O4 -0.00041 -0.00011 -0.00015
O5 0.00083 0.00173 -0.00196
O6 0.00047 0.00018 -0.00064
O7 0.00130 0.00076 -0.00099
O8 0.00047 0.00482 -0.00048
O9 -0.00038 0.00026 0.00037
O10 -0.00002 -0.00015 0.00003
O11 0.00628 -0.00088 -0.00359
O12 0.00001 0.00143 0.00157
O13 0.00822 -0.00036 0.00232
O14 -0.00016 -0.00130 0.00265
O15 0.00002 0.00013 0.00020
O16 0.00013 -0.00002 0.00002
O17 -0.00605 -0.00140 -0.00399
O18 0.00261 0.00113 -0.00008
O19 -0.12252 -0.14463 0.04824
O20 0.00458 0.02788 -0.00326
O21 0.00055 -0.00021 -0.00053
O22 -0.00008 -0.00016 0.00055
O23 -0.00064 0.00015 -0.00048
O24 -0.00018 -0.00044 -0.00073
O25 -0.00066 -0.00111 -0.00131
O26 0.00649 0.02752 0.01169
O27 -0.00001 -0.00024 0.00008
O28 -0.00032 0.00016 0.00040
O29 -0.00014 0.00551 -0.00185
O30 -0.00181 -0.00572 0.00534
O31 -0.00118 0.00062 0.00350
O32 0.00107 0.00047 0.00176
O33 0.00013 -0.00009 0.00051
O34 0.00003 -0.00018 0.00055
O35 0.00132 0.00192 0.00004
O36 0.00520 0.00681 -0.00523
Zn1 0.00084 -0.00104 0.00085
Zn2 -0.00120 0.00025 0.00125
Zn3 -0.00221 -0.00228 -0.00051
Zn4 0.00382 -0.00719 0.00020
Zn5 -0.00049 -0.00007 -0.00008
Zn6 0.00000 0.00010 -0.00105
Zn7 0.05285 0.05528 -0.03855
Zn8 -0.00133 -0.00316 0.00134
Ce1 0.00010 0.00138 -0.00134
Ce2 -0.00112 -0.00131 0.00001
Ce3 0.00049 0.00011 0.00031
Ce4 0.01610 0.02927 -0.03330
Ce5 0.00138 0.00600 -0.00254
Ce6 0.00112 0.00007 -0.00064
Ce7 0.00124 -0.00235 -0.00043
Ce8 -0.00014 0.00232 -0.00239
Ce9 -0.00044 -0.00117 0.00013
Ce10 -0.00566 -0.00425 -0.00705
Ce11 0.00657 -0.01691 -0.00784
Ce12 -0.00042 0.00038 0.00023
Tl1 0.00174 0.00114 -0.00003
Tl2 0.00166 0.00141 0.00461
Tl3 0.01215 0.01820 0.02345
Tl4 0.00133 -0.00153 0.00244
Tl5 -0.00216 0.00161 0.00092
Tl6 0.00137 -0.00212 -0.00078
Tl7 -0.00242 0.00234 0.00061
Tl8 -0.00105 -0.00258 0.00015

O19 moved by -0.00002 -0.01500 0.00001; energy -217817.729560
O1 0.00084 -0.00153 -0.00152
O2 -0.01019 0.00068 -0.00605
O3 0.00054 -0.00117 0.00123
O4 -0.00024 0.00001 0.00083
O5 0.00103 0.00120 -0.00079
O6 0.00063 -0.00011 -0.00011
O7 0.00104 0.00038 0.00018
O8 0.00084 -0.00443 0.00049
O9 -0.00041 -0.00025 0.00085
O10 0.00005 0.00035 0.00110
O11 -0.00595 0.00090 0.00507
O12 -0.00019 -0.00154 0.00018
O13 -0.00895 0.00111 -0.00162
O14 -0.00005 0.00164 -0.00060
O15 -0.00013 -0.00003 0.00092
O16 0.00028 -0.00014 0.00131
O17 0.00612 0.00182 0.00496
O18 -0.00015 -0.00274 -0.00150
O19 0.12576 0.14730 -0.05226
O20 -0.00553 -0.02880 0.00258
O21 0.00039 0.00018 -0.00002
O22 -0.00021 -0.00039 0.00103
O23 -0.00029 0.00041 -0.00027
O24 -0.00045 -0.00031 -0.00036
O25 -0.00037 -0.00071 -0.00039
O26 -0.00569 -0.02804 -0.01106
O27 -0.00004 0.00035 0.00130
O28 -0.00031 -0.00025 0.00051
O29 0.00006 -0.00468 0.00293
O30 0.00221 0.00564 -0.00397
O31 0.00121 -0.00049 -0.00119
O32 -0.00102 -0.00059 -0.00013
O33 0.00017 0.00001 0.00035
O34 -0.00002 -0.00002 0.00049
O35 -0.00134 -0.00329 0.00060
O36 -0.00689 -0.00496 0.00458
Zn1 0.00064 -0.00085 -0.00001
Zn2 -0.00084 0.00046 0.00045
Zn3 0.00131 0.00173 0.00119
Zn4 -0.00266 0.00918 0.00036
Zn5 -0.00040 0.00033 -0.00053
Zn6 -0.00016 -0.00009 -0.00174
Zn7 -0.05828 -0.05931 0.03994
Zn8 -0.00111 0.00423 -0.00054
Ce1 0.00004 -0.00149 -0.00129
Ce2 0.00133 0.00146 -0.00269
Ce3 0.00053 -0.00002 -0.00078
Ce4 -0.01538 -0.02864 0.03125
Ce5 -0.00156 -0.00596 0.00103
Ce6 0.00108 0.00015 -0.00157
Ce7 -0.00097 0.00163 -0.00281
Ce8 -0.00035 -0.00176 -0.00110
Ce9 -0.00035 -0.00082 -0.00103
Ce10 0.00553 0.00411 0.00460
Ce11 -0.00687 0.01540 0.00556
Ce12 -0.00020 0.00007 -0.00129
Tl1 -0.00124 -0.00128 0.00077
Tl2 -0.00148 -0.00020 -0.00254
Tl3 -0.00869 -0.01635 -0.01905
Tl4 -0.00009 -0.00091 0.00274
Tl5 -0.00144 -0.00010 0.00160
Tl6 0.00166 -0.00235 -0.00064
Tl7 -0.00153 0.00233 -0.00082
Tl8 -0.00132 0.00156 -0.00083

O19 moved by 0.00240 0.00181 0.01470; energy -217817.729910
O1 -0.00085 0.00340 -0.00332
O2 0.00728 0.00442 -0.00864
O3 -0.00191 -0.00050 0.00323
O4 -0.00062 0.00009 0.00370
O5 0.00096 0.00083 0.00144
O6 0.00066 0.00036 0.00300
O7 0.00016 -0.00031 0.00429
O8 0.00080 -0.00146 -0.00432
O9 -0.00060 0.00004 0.00396
O10 -0.00003 0.00008 0.00434
O11 -0.00997 0.00051 0.00806
O12 0.00040 -0.00186 0.00068
O13 -0.00944 -0.00095 -0.01474
O14 0.00054 0.00185 0.00036
O15 0.00015 -0.00010 0.00395
O16 0.00009 -0.00012 0.00445
O17 0.01330 -0.00321 0.01491
O18 0.00448 0.00208 -0.00435
O19 0.01499 0.00974 -0.10489
O20 0.00026 -0.00985 -0.01736
O21 0.00088 -0.00021 0.00339
O22 -0.00027 0.00019 0.00489
O23 -0.00068 0.00031 0.00364
O24 0.00015 -0.00051 0.00330
O25 -0.00158 -0.00159 0.00140
O26 0.00402 0.00264 -0.00573
O27 0.00008 0.00006 0.00541
O28 -0.00015 0.00001 0.00407
O29 0.00003 -0.00965 0.00783
O30 -0.00297 0.01330 0.01334
O31 0.00170 0.00055 0.00079
O32 -0.00175 0.00046 0.00052
O33 -0.00001 0.00006 0.00495
O34 0.00014 0.00000 0.00412
O35 -0.00200 -0.00225 -0.00566
O36 -0.00566 -0.00441 0.00481
Zn1 0.00075 -0.00124 -0.00326
Zn2 -0.00043 0.00005 -0.00216
Zn3 -0.00040 0.00137 0.00893
Zn4 -0.00081 -0.00105 0.00891
Zn5 -0.00041 0.00019 -0.00325
Zn6 0.00002 0.00070 -0.00442
Zn7 -0.00527 -0.00511 0.01004
Zn8 -0.00172 0.00197 -0.00024
Ce1 0.00329 -0.00235 -0.00862
Ce2 0.00233 0.00221 -0.00797
Ce3 0.00121 -0.00010 -0.00781
Ce4 -0.00919 -0.00548 0.04384
Ce5 -0.00962 0.00095 0.00557
Ce6 0.00102 0.00011 -0.00806
Ce7 -0.00195 0.00330 -0.00927
Ce8 -0.00385 -0.00354 -0.01121
Ce9 -0.00034 -0.00031 -0.00771
Ce10 -0.00187 -0.00042 0.00342
Ce11 0.00253 -0.00789 0.00520
Ce12 -0.00003 0.00024 -0.00859
Tl1 -0.00138 -0.00043 0.00951
Tl2 0.00040 0.00140 -0.00121
Tl3 0.01613 0.01729 0.04412
Tl4 0.00288 -0.00132 0.00085
Tl5 -0.00281 -0.00023 0.00108
Tl6 0.00080 -0.00208 -0.00469
Tl7 -0.00156 0.00251 -0.00182
Tl8 -0.00234 -0.00468 -0.00107

O19 moved by -0.00240 -0.00181 -0.01470; energy -217817.729948
O1 0.00114 -0.00285 0.00232
O2 -0.00544 -0.00452 0.00913
O3 0.00177 -0.00024 -0.00362
O4 -0.00003 -0.00020 -0.00302
O5 0.00090 0.00210 -0.00418
O6 0.00044 -0.00028 -0.00374
O7 0.00217 0.00144 -0.00509
O8 0.00059 0.00186 0.00433
O9 -0.00018 -0.00003 -0.00272
O10 0.00007 0.00012 -0.00321
O11 0.01038 -0.00051 -0.00662
O12 -0.00058 0.00180 0.00111
O13 0.00869 0.00169 0.01554
O14 -0.00077 -0.00155 0.00174
O15 -0.00027 0.00020 -0.00282
O16 0.00031 -0.00004 -0.00311
O17 -0.01341 0.00376 -0.01420
O18 -0.00191 -0.00362 0.00274
O19 -0.01926 -0.01373 0.10291
O20 -0.00153 0.00821 0.01698
O21 0.00007 0.00018 -0.00393
O22 -0.00001 -0.00074 -0.00330
O23 -0.00025 0.00025 -0.00438
O24 -0.00078 -0.00024 -0.00438
O25 0.00054 -0.00024 -0.00311
O26 -0.00296 -0.00253 0.00665
O27 -0.00013 0.00005 -0.00404
O28 -0.00048 -0.00010 -0.00315
O29 -0.00014 0.01064 -0.00681
O30 0.00346 -0.01361 -0.01203
O31 -0.00165 -0.00042 0.00160
O32 0.00179 -0.00059 0.00117
O33 0.00032 -0.00014 -0.00409
O34 -0.00012 -0.00020 -0.00307
O35 0.00192 0.00089 0.00625
O36 0.00404 0.00628 -0.00542
Zn1 0.00073 -0.00066 0.00410
Zn2 -0.00162 0.00065 0.00385
Zn3 -0.00052 -0.00195 -0.00813
Zn4 0.00194 0.00306 -0.00822
Zn5 -0.00048 0.00008 0.00264
Zn6 -0.00018 -0.00069 0.00163
Zn7 0.00500 0.00455 -0.01145
Zn8 -0.00074 -0.00091 0.00104
Ce1 -0.00318 0.00227 0.00597
Ce2 -0.00212 -0.00209 0.00528
Ce3 -0.00018 0.00019 0.00733
Ce4 0.01099 0.00773 -0.04708
Ce5 0.00948 -0.00097 -0.00722
Ce6 0.00118 0.00011 0.00583
Ce7 0.00222 -0.00409 0.00601
Ce8 0.00338 0.00417 0.00772
Ce9 -0.00045 -0.00168 0.00679
Ce10 0.00166 0.00034 -0.00599
Ce11 -0.00273 0.00631 -0.00784
Ce12 -0.00059 0.00022 0.00753
Tl1 0.00198 0.00030 -0.00872
Tl2 -0.00020 -0.00019 0.00332
Tl3 -0.01167 -0.01370 -0.03786
Tl4 -0.00161 -0.00113 0.00432
Tl5 -0.00082 0.00175 0.00145
Tl6 0.00223 -0.00238 0.00324
Tl7 -0.00239 0.00215 0.00161
Tl8 -0.00004 0.00354 0.00038

O20 moved by 0.01500 0.00000 0.00000; energy -217817.729585
O1 0.00775 0.00038 -0.01368
O2 0.00495 -0.00190 0.00061
O3 0.00003 -0.00108 -0.00101
O4 -0.00029 -0.00011 0.00016
O5 0.00102 0.00152 -0.00124
O6 0.00053 -0.00007 -0.00061
O7 0.00128 0.00063 -0.00063
O8 0.02001 -0.00017 0.00364
O9 -0.00035 -0.00005 0.00028
O10 0.00007 0.00015 0.00024
O11 0.00018 -0.00060 0.00010
O12 0.00045 0.00052 0.00160
O13 0.02179 -0.02185 -0.00449
O14 0.00044 -0.00036 0.00096
O15 0.00000 0.00004 0.00041
O16 0.00012 -0.00008 0.00027
O17 -0.00109 0.00175 0.00182
O18 0.00381 -0.00024 0.00216
O19 -0.00506 0.00496 -0.00002
O20 -0.14175 0.03975 0.05739
O21 0.00042 0.00006 -0.00047
O22 -0.00019 -0.00028 0.00059
O23 -0.00046 0.00037 -0.00061
O24 -0.00035 -0.00037 -0.00081
O25 -0.00046 -0.00074 -0.00115
O26 0.00992 -0.02877 0.00937
O27 -0.00004 -0.00002 0.00063
O28 -0.00032 0.00001 0.00039
O29 -0.00639 0.00055 -0.00259
O30 -0.00013 -0.00038 -0.00054
O31 -0.00161 -0.00034 0.00236
O32 0.00060 0.00035 0.00006
O33 -0.00007 -0.00005 0.00019
O34 0.00018 -0.00010 0.00030
O35 0.01625 0.01602 -0.00487
O36 -0.00011 0.00012 -0.00101
Zn1 0.00074 -0.00089 0.00067
Zn2 -0.00096 0.00042 0.00094
Zn3 -0.01613 0.00005 -0.00146
Zn4 0.07126 -0.00653 -0.03643
Zn5 -0.00062 0.00020 -0.00025
Zn6 -0.00006 -0.00009 -0.00123
Zn7 -0.00243 0.00190 0.00169
Zn8 -0.00443 0.00244 0.00152
Ce1 0.00001 -0.00003 -0.00036
Ce2 -0.00070 0.00005 0.00002
Ce3 0.00040 0.00003 0.00025
Ce4 0.01790 -0.00191 -0.00778
Ce5 -0.00958 -0.00465 0.00011
Ce6 0.00104 0.00013 -0.00073
Ce7 0.00095 -0.00040 -0.00278
Ce8 -0.00003 0.00029 -0.00186
Ce9 -0.00033 -0.00110 -0.00002
Ce10 -0.01222 0.00350 -0.00389
Ce11 0.02103 -0.00147 -0.00468
Ce12 -0.00024 0.00028 -0.00007
Tl1 -0.00034 -0.00043 -0.00227
Tl2 0.00050 0.00089 0.00151
Tl3 0.00601 -0.00007 0.00292
Tl4 0.00139 -0.00143 0.00464
Tl5 -0.00369 -0.00036 0.00143
Tl6 0.00156 -0.00226 -0.00054
Tl7 -0.00211 0.00225 -0.00012
Tl8 -0.00007 -0.00040 -0.00108

O20 moved by -0.01500 0.00000 0.00000; energy -217817.729569
O1 -0.00752 0.00020 0.01278
O2 -0.00328 0.00174 -0.00020
O3 -0.00015 0.00033 0.00066
O4 -0.00036 0.00001 0.00053
O5 0.00083 0.00140 -0.00151
O6 0.00057 0.00015 -0.00014
O7 0.00105 0.00050 -0.00016
O8 -0.01899 0.00064 -0.00367
O9 -0.00043 0.00005 0.00095
O10 -0.00003 0.00005 0.00089
O11 0.00010 0.00059 0.00136
O12 -0.00063 -0.00061 0.00010
O13 -0.02215 0.02193 0.00505
O14 -0.00066 0.00069 0.00105
O15 -0.00012 0.00006 0.00071
O16 0.00028 -0.00008 0.00108
O17 0.00122 -0.00131 -0.00092
O18 -0.00129 -0.00134 -0.00368
O19 0.00442 -0.00517 -0.00214
O20 0.14735 -0.04364 -0.06277
O21 0.00053 -0.00008 -0.00008
O22 -0.00009 -0.00027 0.00100
O23 -0.00046 0.00019 -0.00012
O24 -0.00028 -0.00039 -0.00027
O25 -0.00057 -0.00108 -0.00053
O26 -0.00887 0.02899 -0.00868
O27 -0.00001 0.00013 0.00074
O28 -0.00031 -0.00010 0.00052
O29 0.00620 0.00038 0.00378
O30 0.00052 0.00028 0.00206
O31 0.00172 0.00046 -0.00003
O32 -0.00062 -0.00047 0.00159
O33 0.00038 -0.00004 0.00068
O34 -0.00016 -0.00011 0.00074
O35 -0.01615 -0.01689 0.00537
O36 -0.00152 0.00169 0.00044
Zn1 0.00074 -0.00101 0.00016
Zn2 -0.00108 0.00028 0.00075
Zn3 0.01522 -0.00060 0.00218
Zn4 -0.07693 0.01040 0.04142
Zn5 -0.00026 0.00006 -0.00036
Zn6 -0.00010 0.00010 -0.00157
Zn7 0.00177 -0.00279 -0.00253
Zn8 0.00196 -0.00135 -0.00073
Ce1 0.00016 -0.00007 -0.00227
Ce2 0.00096 0.00008 -0.00269
Ce3 0.00062 0.00006 -0.00072
Ce4 -0.01778 0.00293 0.00695
Ce5 0.00943 0.00464 -0.00145
Ce6 0.00116 0.00009 -0.00150
Ce7 -0.00073 -0.00035 -0.00045
Ce8 -0.00049 0.00030 -0.00162
Ce9 -0.00046 -0.00088 -0.00089
Ce10 0.01198 -0.00358 0.00151
Ce11 -0.02125 -0.00018 0.00239
Ce12 -0.00038 0.00017 -0.00100
Tl1 0.00091 0.00032 0.00297
Tl2 -0.00034 0.00030 0.00054
Tl3 -0.00295 0.00175 0.00064
Tl4 -0.00016 -0.00100 0.00053
Tl5 0.00010 0.00188 0.00106
Tl6 0.00147 -0.00221 -0.00089
Tl7 -0.00184 0.00242 -0.00009
Tl8 -0.00227 -0.00063 0.00040

O20 moved by 0.00002 0.01500 -0.00001; energy -217817.729591
O1 -0.00084 -0.00211 0.00153
O2 -0.00051 0.00906 0.00126
O3 0.00079 0.00001 -0.00046
O4 -0.00023 -0.00006 -0.00010
O5 0.00175 0.00136 -0.00021
O6 0.00052 -0.00010 -0.00073
O7 0.00135 0.00055 -0.00062
O8 0.00114 -0.00839 0.00012
O9 -0.00045 0.00007 -0.00044
O10 0.00010 0.00005 0.00095
O11 -0.00807 0.00040 0.00917
O12 -0.00008 -0.00511 0.00071
O13 -0.02949 0.00616 -0.00300
O14 -0.00010 0.00519 0.00036
O15 -0.00003 -0.00017 0.00016
O16 0.00017 -0.00024 0.00020
O17 0.01077 0.00096 0.00942
O18 0.00107 -0.00188 0.00025
O19 0.01055 0.02789 -0.01533
O20 0.04049 -0.14181 -0.01654
O21 0.00036 0.00013 -0.00072
O22 -0.00017 -0.00048 0.00058
O23 -0.00040 0.00040 -0.00082
O24 -0.00040 -0.00018 -0.00095
O25 -0.00054 -0.00086 -0.00118
O26 -0.03072 0.03145 0.00142
O27 -0.00012 0.00005 0.00125
O28 -0.00024 0.00007 -0.00063
O29 0.00053 -0.01962 -0.00140
O30 0.00032 0.03049 0.00045
O31 -0.00672 0.00016 -0.00697
O32 0.00652 0.00047 -0.00732
O33 0.00012 0.00011 0.00011
O34 0.00004 0.00015 0.00014
O35 0.02445 0.00790 0.00327
O36 -0.00093 0.00241 0.00062
Zn1 0.00067 -0.00090 0.00091
Zn2 -0.00083 0.00036 0.00083
Zn3 -0.00310 0.00950 -0.00046
Zn4 -0.01593 0.01187 0.01043
Zn5 -0.00084 0.00023 -0.00007
Zn6 -0.00014 -0.00011 -0.00113
Zn7 -0.00384 -0.01136 -0.00364
Zn8 -0.00108 0.00024 -0.00027
Ce1 0.00024 -0.00657 -0.00069
Ce2 -0.00033 0.00565 -0.00051
Ce3 0.00042 0.00008 0.00011
Ce4 0.00068 0.03046 0.00527
Ce5 0.00249 -0.00054 -0.00307
Ce6 0.00112 0.00007 -0.00003
Ce7 0.00056 0.00610 -0.00097
Ce8 -0.00041 -0.00595 -0.00117
Ce9 -0.00042 -0.00124 0.00059
Ce10 0.00171 0.00082 0.00477
Ce11 -0.00142 0.01643 0.00445
Ce12 -0.00025 0.00029 -0.00020
Tl1 0.00060 -0.00536 -0.00156
Tl2 -0.00038 -0.00001 0.00079
Tl3 0.00291 0.00451 0.00888
Tl4 0.00026 -0.00109 0.00250
Tl5 -0.00139 0.00161 0.00174
Tl6 0.00167 -0.00221 -0.00015
Tl7 -0.00212 0.00207 0.00004
Tl8 -0.00192 0.00062 -0.00198

O20 moved by -0.00002 -0.01500 0.00001; energy -217817.729606
O1 0.00129 0.00263 -0.00276
O2 0.00208 -0.00918 -0.00084
O3 -0.00091 -0.00078 0.00006
O4 -0.00041 -0.00005 0.00075
O5 0.00010 0.00157 -0.00258
O6 0.00058 0.00017 -0.00004
O7 0.00099 0.00059 -0.00022
O8 0.00043 0.00879 0.00004
O9 -0.00033 -0.00007 0.00164
O10 -0.00006 0.00016 0.00014
O11 0.00857 -0.00038 -0.00778
O12 -0.00010 0.00501 0.00106
O13 0.02916 -0.00517 0.00392
O14 -0.00012 -0.00486 0.00169
O15 -0.00009 0.00027 0.00094
O16 0.00024 0.00008 0.00111
O17 -0.01087 -0.00049 -0.00857
O18 0.00140 0.00026 -0.00187
O19 -0.01166 -0.02878 0.01368
O20 -0.04239 0.14171 0.01959
O21 0.00058 -0.00015 0.00014
O22 -0.00012 -0.00007 0.00098
O23 -0.00052 0.00016 0.00004
O24 -0.00023 -0.00058 -0.00017
O25 -0.00048 -0.00096 -0.00054
O26 0.03107 -0.03149 -0.00047
O27 0.00007 0.00007 0.00010
O28 -0.00039 -0.00017 0.00151
O29 -0.00070 0.02050 0.00248
O30 0.00005 -0.03057 0.00092
O31 0.00665 -0.00004 0.00925
O32 -0.00636 -0.00060 0.00890
O33 0.00019 -0.00019 0.00071
O34 -0.00002 -0.00035 0.00087
O35 -0.02417 -0.00935 -0.00246
O36 -0.00073 -0.00062 -0.00114
Zn1 0.00081 -0.00099 -0.00004
Zn2 -0.00122 0.00034 0.00090
Zn3 0.00252 -0.01007 0.00115
Zn4 0.01662 -0.01004 -0.00968
Zn5 -0.00005 0.00003 -0.00051
Zn6 -0.00003 0.00011 -0.00163
Zn7 0.00330 0.01049 0.00271
Zn8 -0.00139 0.00093 0.00108
Ce1 -0.00012 0.00647 -0.00186
Ce2 0.00054 -0.00551 -0.00212
Ce3 0.00059 0.00001 -0.00051
Ce4 -0.00004 -0.03234 -0.00898
Ce5 -0.00260 0.00038 0.00148
Ce6 0.00108 0.00015 -0.00213
Ce7 -0.00028 -0.00685 -0.00223
Ce8 -0.00006 0.00654 -0.00225
Ce9 -0.00038 -0.00075 -0.00143
Ce10 -0.00186 -0.00075 -0.00732
Ce11 0.00156 -0.01583 -0.00882
Ce12 -0.00037 0.00016 -0.00079
Tl1 -0.00004 0.00523 0.00225
Tl2 0.00053 0.00120 0.00125
Tl3 0.00019 -0.00319 -0.00502
Tl4 0.00099 -0.00136 0.00273
Tl5 -0.00223 -0.00015 0.00078
Tl6 0.00137 -0.00226 -0.00125
Tl7 -0.00183 0.00260 -0.00025
Tl8 -0.00043 -0.00164 0.00133

O20 moved by 0.00240 0.00181 0.01470; energy -217817.730024
O1 -0.00762 0.00036 0.01257
O2 0.00286 0.00121 -0.00409
O3 -0.00132 -0.00067 0.00237
O4 -0.00065 0.00009 0.00306
O5 0.00194 0.00088 0.00266
O6 0.00064 0.00023 0.00213
O7 0.00053 -0.00014 0.00333
O8 0.00036 -0.00100 -0.00465
O9 -0.00058 -0.00058 0.00334
O10 -0.00009 0.00066 0.00335
O11 -0.00715 0.00108 0.00318
O12 -0.00001 -0.00056 -0.00108
O13 -0.00393 -0.00723 -0.01526
O14 0.00002 0.00085 -0.00076
O15 -0.00012 -0.00002 0.00321
O16 0.00038 -0.00010 0.00478
O17 0.00927 0.00258 0.00415
O18 0.00180 -0.00058 -0.00084
O19 0.00378 0.00125 -0.02004
O20 0.04011 -0.02843 -0.08886
O21 0.00080 0.00004 0.00253
O22 -0.00023 -0.00023 0.00371
O23 -0.00048 0.00028 0.00250
O24 -0.00014 -0.00050 0.00217
O25 -0.00132 -0.00155 0.00104
O26 0.00207 0.00613 -0.01420
O27 0.00013 0.00061 0.00368
O28 -0.00016 -0.00047 0.00320
O29 -0.00556 -0.00221 0.03112
O30 0.00077 0.00333 0.00777
O31 0.00491 -0.00189 0.00181
O32 -0.00471 -0.00127 0.00139
O33 0.00010 -0.00001 0.00310
O34 0.00007 -0.00009 0.00272
O35 0.00025 0.00494 -0.01227
O36 0.00001 0.00213 -0.00260
Zn1 0.00068 -0.00102 -0.00243
Zn2 -0.00032 0.00009 -0.00180
Zn3 -0.01301 0.00210 0.00544
Zn4 -0.01809 0.00267 0.01577
Zn5 -0.00060 0.00051 -0.00261
Zn6 0.00001 0.00045 -0.00377
Zn7 -0.00149 -0.00164 0.00204
Zn8 -0.00009 -0.00237 0.00014
Ce1 0.00203 -0.00068 -0.00558
Ce2 0.00628 0.00071 -0.00786
Ce3 0.00107 -0.00020 -0.00567
Ce4 -0.00031 0.01404 0.04169
Ce5 -0.00267 -0.00104 0.00807
Ce6 0.00106 0.00025 -0.00631
Ce7 -0.00582 0.00053 -0.00937
Ce8 -0.00232 -0.00058 -0.00602
Ce9 -0.00037 0.00000 -0.00606
Ce10 -0.00162 0.00116 0.00692
Ce11 0.00106 -0.00399 0.03104
Ce12 -0.00014 -0.00020 -0.00657
Tl1 -0.00093 -0.00063 0.00394
Tl2 0.00148 0.00160 0.00183
Tl3 0.00147 0.00818 0.00401
Tl4 0.00055 -0.00103 -0.00044
Tl5 -0.00069 0.00256 0.00108
Tl6 0.00101 -0.00226 -0.00331
Tl7 -0.00193 0.00207 -0.00101
Tl8 -0.00307 -0.00041 -0.00343

O20 moved by -0.00240 -0.00181 -0.01470; energy -217817.730024
O1 0.00790 0.00015 -0.01352
O2 -0.00120 -0.00140 0.00442
O3 0.00116 -0.00011 -0.00273
O4 0.00000 -0.00020 -0.00236
O5 -0.00007 0.00204 -0.00536
O6 0.00046 -0.00015 -0.00286
O7 0.00181 0.00126 -0.00410
O8 0.00119 0.00147 0.00476
O9 -0.00020 0.00060 -0.00209
O10 0.00013 -0.00047 -0.00220
O11 0.00755 -0.00109 -0.00173
O12 -0.00016 0.00050 0.00291
O13 0.00304 0.00824 0.01598
O14 -0.00024 -0.00057 0.00285
O15 0.00000 0.00012 -0.00207
O16 0.00002 -0.00006 -0.00344
O17 -0.00928 -0.00217 -0.00326
O18 0.00072 -0.00100 -0.00074
O19 -0.00457 -0.00144 0.01791
O20 -0.04135 0.02804 0.09087
O21 0.00014 -0.00006 -0.00306
O22 -0.00006 -0.00031 -0.00210
O23 -0.00044 0.00028 -0.00322
O24 -0.00049 -0.00026 -0.00325
O25 0.00029 -0.00028 -0.00273
O26 -0.00084 -0.00665 0.01495
O27 -0.00018 -0.00051 -0.00229
O28 -0.00047 0.00039 -0.00226
O29 0.00566 0.00328 -0.03103
O30 -0.00040 -0.00357 -0.00632
O31 -0.00486 0.00204 0.00060
O32 0.00473 0.00117 0.00034
O33 0.00020 -0.00008 -0.00220
O34 -0.00005 -0.00011 -0.00165
O35 -0.00049 -0.00648 0.01281
O36 -0.00165 -0.00032 0.00198
Zn1 0.00080 -0.00087 0.00325
Zn2 -0.00172 0.00062 0.00348
Zn3 0.01212 -0.00268 -0.00455
Zn4 0.01843 -0.00051 -0.01531
Zn5 -0.00029 -0.00023 0.00199
Zn6 -0.00017 -0.00045 0.00096
Zn7 0.00085 0.00080 -0.00279
Zn8 -0.00237 0.00347 0.00069
Ce1 -0.00189 0.00061 0.00289
Ce2 -0.00615 -0.00060 0.00515
Ce3 -0.00005 0.00029 0.00517
Ce4 0.00094 -0.01532 -0.04399
Ce5 0.00258 0.00094 -0.00966
Ce6 0.00114 -0.00004 0.00406
Ce7 0.00616 -0.00132 0.00610
Ce8 0.00183 0.00120 0.00247
Ce9 -0.00042 -0.00200 0.00513
Ce10 0.00143 -0.00119 -0.00954
Ce11 -0.00105 0.00350 -0.03420
Ce12 -0.00048 0.00066 0.00548
Tl1 0.00148 0.00053 -0.00312
Tl2 -0.00127 -0.00037 0.00025
Tl3 0.00162 -0.00660 -0.00015
Tl4 0.00070 -0.00141 0.00562
Tl5 -0.00292 -0.00106 0.00146
Tl6 0.00201 -0.00221 0.00186
Tl7 -0.00201 0.00259 0.00079
Tl8 0.00067 -0.00060 0.00270

O21 moved by 0.01500 0.00000 0.00000; energy -217817.729945
O1 0.00059 0.00037 0.00035
O2 0.00100 -0.00009 0.00012
O3 0.00127 -0.00105 0.00009
O4 0.02141 0.00007 -0.00452
O5 -0.00104 0.00083 -0.00273
O6 0.02643 0.02585 0.00030
O7 0.00632 0.00068 -0.00260
O8 0.00075 0.00023 0.00011
O9 0.02629 -0.00045 0.00052
O10 0.00547 0.00013 -0.00034
O11 0.00043 0.00000 0.00086
O12 0.00006 -0.00016 0.00030
O13 -0.00032 0.00050 0.00042
O14 0.00005 0.00030 0.00040
O15 0.00047 0.00574 -0.00783
O16 0.00064 -0.01195 0.01106
O17 -0.00017 0.00019 0.00049
O18 0.00114 -0.00059 -0.00068
O19 -0.00037 -0.00006 -0.00062
O20 -0.00063 -0.00085 0.00012
O21 -0.09613 -0.04097 -0.03398
O22 -0.00804 -0.00006 -0.00018
O23 0.00579 -0.01046 0.00343
O24 0.00604 0.02348 -0.00614
O25 0.00034 -0.00035 -0.00187
O26 0.00033 -0.00009 0.00054
O27 -0.00473 -0.00010 -0.00005
O28 -0.02219 -0.00152 -0.00231
O29 -0.00008 0.00055 0.00159
O30 0.00012 -0.00011 0.00147
O31 -0.00004 0.00013 0.00119
O32 0.00010 -0.00006 0.00111
O33 -0.00037 0.00902 0.01013
O34 -0.00008 -0.00542 -0.00714
O35 0.00014 -0.00079 0.00038
O36 0.00021 0.00126 0.00038
Zn1 -0.00762 0.00190 -0.00108
Zn2 0.00884 0.00581 0.00648
Zn3 -0.00048 -0.00030 0.00020
Zn4 0.00065 0.00106 0.00005
Zn5 0.00005 0.00066 0.00115
Zn6 -0.00777 -0.00207 0.00008
Zn7 -0.00026 -0.00044 -0.00069
Zn8 -0.00141 0.00055 0.00043
Ce1 -0.00605 -0.00079 -0.00176
Ce2 -0.00646 0.00082 -0.00183
Ce3 0.00306 -0.00282 0.00606
Ce4 0.00018 0.00045 -0.00126
Ce5 -0.00018 -0.00008 -0.00058
Ce6 -0.00472 0.00378 0.01708
Ce7 0.00660 -0.00012 -0.00184
Ce8 0.00546 0.00015 -0.00169
Ce9 0.03292 -0.00164 0.01291
Ce10 -0.00020 0.00000 -0.00118
Ce11 0.00002 -0.00075 -0.00189
Ce12 0.00242 -0.00325 -0.00214
Tl1 0.00009 0.00007 0.00033
Tl2 -0.00106 -0.00004 0.00013
Tl3 0.00151 0.00066 0.00140
Tl4 -0.00059 -0.00114 0.00141
Tl5 -0.00191 0.00046 0.00102
Tl6 0.00925 0.00035 -0.00011
Tl7 -0.00277 0.00290 0.00325
Tl8 -0.00076 -0.00035 -0.00036

O21 moved by -0.01500 0.00000 0.00000; energy -217817.729936
O1 -0.00028 0.00015 -0.00128
O2 0.00062 -0.00005 0.00031
O3 -0.00142 0.00027 -0.00049
O4 -0.02190 -0.00019 0.00503
O5 0.00281 0.00221 0.00025
O6 -0.02532 -0.02630 -0.00125
O7 -0.00399 0.00047 0.00170
O8 0.00059 0.00019 -0.00006
O9 -0.02711 0.00044 0.00085
O10 -0.00545 0.00008 0.00146
O11 -0.00008 0.00001 0.00064
O12 -0.00022 0.00007 0.00149
O13 -0.00040 0.00030 0.00032
O14 -0.00025 0.00002 0.00169
O15 -0.00056 -0.00580 0.00903
O16 -0.00029 0.01159 -0.00966
O17 0.00026 0.00025 0.00046
O18 0.00132 -0.00101 -0.00088
O19 -0.00037 -0.00023 -0.00143
O20 -0.00052 -0.00064 -0.00060
O21 0.09609 0.03988 0.02999
O22 0.00782 -0.00032 0.00156
O23 -0.00675 0.01131 -0.00429
O24 -0.00669 -0.02386 0.00491
O25 -0.00140 -0.00143 0.00012
O26 0.00068 -0.00004 0.00024
O27 0.00469 0.00021 0.00141
O28 0.02161 0.00132 0.00304
O29 -0.00003 0.00037 -0.00050
O30 0.00026 0.00000 0.00002
O31 0.00009 0.00001 0.00117
O32 -0.00007 -0.00007 0.00059
O33 0.00066 -0.00894 -0.00916
O34 0.00013 0.00539 0.00829
O35 -0.00023 -0.00058 0.00028
O36 -0.00185 0.00056 -0.00091
Zn1 0.00910 -0.00372 0.00200
Zn2 -0.01092 -0.00539 -0.00488
Zn3 -0.00041 -0.00028 0.00047
Zn4 0.00048 0.00094 0.00052
Zn5 -0.00082 -0.00042 -0.00169
Zn6 0.00764 0.00202 -0.00277
Zn7 -0.00035 -0.00046 -0.00020
Zn8 -0.00102 0.00055 0.00034
Ce1 0.00620 0.00066 -0.00098
Ce2 0.00668 -0.00065 -0.00095
Ce3 -0.00221 0.00281 -0.00639
Ce4 0.00001 0.00036 0.00007
Ce5 0.00006 0.00004 -0.00093
Ce6 0.00506 -0.00321 -0.01832
Ce7 -0.00634 -0.00064 -0.00145
Ce8 -0.00597 0.00044 -0.00186
Ce9 -0.03085 0.00023 -0.01122
Ce10 0.00005 -0.00005 -0.00134
Ce11 -0.00028 -0.00081 -0.00061
Ce12 -0.00291 0.00362 0.00123
Tl1 0.00048 -0.00019 0.00037
Tl2 0.00123 0.00123 0.00193
Tl3 0.00154 0.00100 0.00212
Tl4 0.00179 -0.00132 0.00378
Tl5 -0.00167 0.00106 0.00148
Tl6 -0.00632 -0.00458 -0.00127
Tl7 -0.00106 0.00180 -0.00350
Tl8 -0.00163 -0.00067 -0.00041

O21 moved by 0.00002 0.01500 -0.00001; energy -217817.729773
O1 0.00010 0.00046 -0.00123
O2 0.00074 -0.00011 0.00039
O3 -0.00180 0.00059 0.00097
O4 0.00106 -0.00307 -0.00141
O5 -0.00398 0.01146 0.01393
O6 0.03157 0.01201 -0.00603
O7 0.00110 0.00499 -0.00176
O8 0.00054 0.00023 0.00006
O9 0.00059 -0.00023 0.00305
O10 0.00076 0.00076 -0.00019
O11 0.00018 0.00023 0.00072
O12 -0.00024 -0.00006 0.00077
O13 -0.00032 0.00041 0.00044
O14 -0.00011 0.00017 0.00126
O15 0.00054 -0.00209 -0.00099
O16 -0.00196 -0.00267 -0.00181
O17 0.00003 0.00029 0.00045
O18 0.00094 -0.00054 0.00009
O19 -0.00045 -0.00034 -0.00122
O20 -0.00050 -0.00060 -0.00025
O21 -0.03933 -0.11742 -0.04326
O22 0.00114 0.01422 0.00010
O23 -0.00363 0.00610 0.00056
O24 0.01042 0.01226 0.00160
O25 0.00003 -0.00064 -0.00196
O26 0.00054 -0.00004 0.00057
O27 -0.00064 0.00059 -0.00055
O28 -0.00127 -0.00796 0.00632
O29 0.00008 0.00045 0.00037
O30 0.00020 -0.00004 0.00096
O31 0.00002 -0.00008 0.00164
O32 0.00003 -0.00033 0.00100
O33 0.00069 0.00063 0.00119
O34 -0.00054 0.00142 0.00097
O35 -0.00006 -0.00075 0.00053
O36 -0.00065 0.00092 -0.00003
Zn1 -0.00215 0.00136 -0.00245
Zn2 -0.00370 0.04920 0.02110
Zn3 -0.00045 -0.00042 0.00003
Zn4 0.00049 0.00082 0.00032
Zn5 0.00172 -0.00396 -0.00013
Zn6 -0.00122 0.00081 0.00060
Zn7 -0.00027 -0.00032 -0.00064
Zn8 -0.00072 0.00036 0.00036
Ce1 -0.00019 -0.00056 -0.00204
Ce2 0.00018 0.00086 -0.00079
Ce3 -0.00236 -0.01000 0.00538
Ce4 0.00001 0.00027 -0.00058
Ce5 -0.00001 -0.00007 -0.00086
Ce6 0.00255 0.01890 0.00141
Ce7 0.00006 0.00108 -0.00002
Ce8 0.00003 -0.00098 -0.00303
Ce9 0.00519 0.01832 0.00630
Ce10 0.00004 0.00003 -0.00154
Ce11 -0.00023 -0.00066 -0.00157
Ce12 0.00312 -0.01044 0.00228
Tl1 0.00032 0.00009 0.00021
Tl2 0.00008 0.00077 0.00100
Tl3 0.00153 0.00096 0.00204
Tl4 0.00081 -0.00172 0.00242
Tl5 -0.00181 0.00070 0.00170
Tl6 0.00393 -0.00244 -0.00425
Tl7 -0.00026 0.00635 -0.00187
Tl8 -0.00250 -0.00052 -0.00271

O21 moved by -0.00002 -0.01500 0.00001; energy -217817.729743
O1 0.00022 0.00007 0.00025
O2 0.00089 -0.00004 -0.00002
O3 0.00165 -0.00132 -0.00133
O4 -0.00175 0.00295 0.00213
O5 0.00582 -0.00858 -0.01677
O6 -0.03084 -0.01195 0.00533
O7 0.00126 -0.00386 0.00096
O8 0.00079 0.00019 -0.00005
O9 -0.00141 0.00025 -0.00192
O10 -0.00073 -0.00056 0.00134
O11 0.00017 -0.00023 0.00074
O12 0.00007 -0.00003 0.00097
O13 -0.00039 0.00039 0.00025
O14 -0.00011 0.00015 0.00078
O15 -0.00066 0.00223 0.00211
O16 0.00238 0.00257 0.00318
O17 0.00005 0.00016 0.00046
O18 0.00153 -0.00107 -0.00169
O19 -0.00029 0.00005 -0.00089
O20 -0.00064 -0.00088 -0.00029
O21 0.04180 0.12345 0.04698
O22 -0.00150 -0.01502 0.00150
O23 0.00259 -0.00552 -0.00129
O24 -0.01074 -0.01289 -0.00260
O25 -0.00104 -0.00120 0.00026
O26 0.00048 -0.00009 0.00017
O27 0.00059 -0.00048 0.00196
O28 0.00069 0.00775 -0.00562
O29 -0.00017 0.00047 0.00067
O30 0.00018 -0.00007 0.00047
O31 0.00004 0.00021 0.00068
O32 0.00000 0.00021 0.00064
O33 -0.00037 -0.00078 -0.00034
O34 0.00056 -0.00167 0.00009
O35 -0.00002 -0.00063 0.00008
O36 -0.00099 0.00090 -0.00052
Zn1 0.00360 -0.00329 0.00327
Zn2 0.00061 -0.05465 -0.02285
Zn3 -0.00044 -0.00016 0.00069
Zn4 0.00064 0.00117 0.00030
Zn5 -0.00263 0.00418 -0.00047
Zn6 0.00105 -0.00075 -0.00338
Zn7 -0.00035 -0.00058 -0.00022
Zn8 -0.00172 0.00073 0.00043
Ce1 0.00034 0.00049 -0.00057
Ce2 0.00003 -0.00076 -0.00188
Ce3 0.00342 0.01003 -0.00591
Ce4 0.00018 0.00054 -0.00050
Ce5 -0.00012 0.00003 -0.00056
Ce6 -0.00038 -0.01858 -0.00370
Ce7 0.00020 -0.00188 -0.00323
Ce8 -0.00054 0.00161 -0.00044
Ce9 -0.00609 -0.02042 -0.00740
Ce10 -0.00018 -0.00008 -0.00088
Ce11 -0.00004 -0.00091 -0.00082
Ce12 -0.00377 0.01090 -0.00345
Tl1 0.00025 -0.00020 0.00053
Tl2 0.00008 0.00042 0.00105
Tl3 0.00153 0.00072 0.00154
Tl4 0.00045 -0.00073 0.00278
Tl5 -0.00178 0.00081 0.00082
Tl6 -0.00094 -0.00153 0.00253
Tl7 -0.00366 -0.00168 0.00162
Tl8 0.00013 -0.00051 0.00203

O21 moved by 0.00240 0.00181 0.01470; energy -217817.729642
O1 -0.00029 0.00012 0.00190
O2 0.00010 -0.00028 0.00367
O3 -0.00105 -0.00096 -0.00214
O4 0.00625 -0.00174 -0.01017
O5 -0.00539 0.01029 0.01279
O6 0.02055 0.00802 -0.01361
O7 0.00240 0.00309 -0.00669
O8 0.00072 0.00016 0.00237
O9 0.00839 -0.00053 0.00810
O10 0.00168 0.00018 -0.00140
O11 0.00038 0.00017 0.00311
O12 -0.00059 -0.00028 0.00340
O13 -0.00056 0.00022 0.00330
O14 -0.00088 0.00021 0.00372
O15 -0.00150 -0.00392 -0.00106
O16 0.00183 -0.01118 0.00640
O17 -0.00001 0.00024 0.00312
O18 0.00089 -0.00043 0.00181
O19 -0.00062 -0.00040 0.00273
O20 -0.00077 -0.00116 0.00268
O21 -0.05203 -0.06441 -0.12246
O22 -0.00120 0.00183 -0.00817
O23 0.00129 0.00296 -0.00494
O24 0.00186 0.01425 -0.01146
O25 -0.00148 0.00075 -0.00370
O26 0.00017 0.00026 0.00299
O27 -0.00153 0.00018 -0.00200
O28 -0.01001 0.00441 0.03942
O29 0.00040 0.00039 0.00381
O30 0.00071 0.00015 0.00365
O31 -0.00006 -0.00002 0.00553
O32 0.00006 -0.00017 0.00347
O33 0.00146 0.00766 0.00517
O34 -0.00127 0.00361 -0.00047
O35 0.00000 -0.00028 0.00332
O36 -0.00049 0.00124 0.00309
Zn1 -0.00200 0.00181 0.00299
Zn2 -0.00188 0.02138 0.02029
Zn3 -0.00052 -0.00044 -0.00230
Zn4 0.00061 0.00132 -0.00242
Zn5 0.00517 -0.00128 0.00370
Zn6 -0.00180 -0.00208 0.00391
Zn7 0.00011 -0.00041 -0.00306
Zn8 -0.00103 0.00017 -0.00068
Ce1 -0.00198 -0.00228 -0.00575
Ce2 -0.00217 0.00235 -0.00560
Ce3 -0.00108 -0.00454 0.01052
Ce4 -0.00002 0.00044 -0.00654
Ce5 0.00068 0.00036 -0.00607
Ce6 0.00153 0.00570 0.02660
Ce7 0.00251 0.00614 -0.00872
Ce8 0.00182 -0.00608 -0.00855
Ce9 0.02638 0.00248 0.04357
Ce10 0.00072 -0.00019 -0.00688
Ce11 -0.00064 -0.00012 -0.00705
Ce12 0.00194 -0.00379 0.00813
Tl1 0.00074 -0.00045 -0.00230
Tl2 -0.00071 -0.00001 0.00001
Tl3 0.00114 0.00035 -0.00088
Tl4 -0.00091 -0.00202 0.00242
Tl5 -0.00142 0.00134 0.00084
Tl6 0.00199 0.00199 0.01000
Tl7 0.00371 0.00389 -0.00290
Tl8 -0.00231 -0.00060 -0.00466

O21 moved by -0.00240 -0.00181 -0.01470; energy -217817.729661
O1 0.00063 0.00041 -0.00284
O2 0.00153 0.00014 -0.00330
O3 0.00094 0.00016 0.00181
O4 -0.00678 0.00162 0.01075
O5 0.00734 -0.00749 -0.01558
O6 -0.01918 -0.00777 0.01298
O7 -0.00004 -0.00192 0.00587
O8 0.00062 0.00025 -0.00235
O9 -0.00900 0.00054 -0.00687
O10 -0.00161 0.00002 0.00249
O11 -0.00003 -0.00016 -0.00166
O12 0.00040 0.00019 -0.00167
O13 -0.00016 0.00059 -0.00261
O14 0.00064 0.00011 -0.00168
O15 0.00139 0.00405 0.00209
O16 -0.00141 0.01088 -0.00500
O17 0.00009 0.00021 -0.00221
O18 0.00157 -0.00116 -0.00340
O19 -0.00011 0.00011 -0.00482
O20 -0.00038 -0.00033 -0.00320
O21 0.05113 0.06584 0.11948
O22 0.00088 -0.00219 0.00966
O23 -0.00215 -0.00247 0.00422
O24 -0.00258 -0.01493 0.01021
O25 0.00046 -0.00256 0.00202
O26 0.00085 -0.00040 -0.00224
O27 0.00145 -0.00006 0.00332
O28 0.00909 -0.00440 -0.03740
O29 -0.00049 0.00053 -0.00276
O30 -0.00031 -0.00025 -0.00220
O31 0.00012 0.00014 -0.00317
O32 -0.00003 0.00004 -0.00183
O33 -0.00113 -0.00768 -0.00427
O34 0.00127 -0.00384 0.00145
O35 -0.00008 -0.00110 -0.00270
O36 -0.00116 0.00056 -0.00367
Zn1 0.00341 -0.00366 -0.00221
Zn2 -0.00055 -0.02319 -0.01916
Zn3 -0.00037 -0.00014 0.00300
Zn4 0.00052 0.00068 0.00302
Zn5 -0.00605 0.00153 -0.00433
Zn6 0.00160 0.00206 -0.00672
Zn7 -0.00072 -0.00049 0.00220
Zn8 -0.00142 0.00095 0.00146
Ce1 0.00209 0.00219 0.00315
Ce2 0.00234 -0.00221 0.00296
Ce3 0.00206 0.00456 -0.01082
Ce4 0.00020 0.00037 0.00543
Ce5 -0.00080 -0.00040 0.00463
Ce6 -0.00027 -0.00528 -0.02833
Ce7 -0.00220 -0.00681 0.00550
Ce8 -0.00229 0.00660 0.00506
Ce9 -0.02422 -0.00396 -0.04278
Ce10 -0.00085 0.00014 0.00444
Ce11 0.00037 -0.00145 0.00463
Ce12 -0.00251 0.00422 -0.00906
Tl1 -0.00018 0.00034 0.00303
Tl2 0.00087 0.00122 0.00204
Tl3 0.00192 0.00131 0.00444
Tl4 0.00214 -0.00042 0.00274
Tl5 -0.00217 0.00015 0.00165
Tl6 0.00103 -0.00629 -0.01161
Tl7 -0.00769 0.00080 0.00270
Tl8 -0.00005 -0.00043 0.00397

O22 moved by 0.01500 0.00000 0.00000; energy -217817.729481
O1 0.00064 -0.00003 0.00070
O2 0.00083 -0.00003 -0.00021
O3 0.00195 0.00082 -0.00204
O4 0.00821 -0.00050 -0.00026
O5 -0.00114 0.00442 -0.00671
O6 0.02401 -0.02985 0.00757
O7 0.02798 0.01051 -0.01583
O8 0.00079 0.00020 -0.00016
O9 0.00596 0.00007 0.00017
O10 0.03358 0.00026 -0.00123
O11 0.00032 -0.00003 0.00055
O12 -0.00001 0.00011 -0.00014
O13 -0.00021 0.00040 0.00012
O14 -0.00006 0.00007 -0.00012
O15 0.00038 -0.00977 -0.00886
O16 0.00113 0.01246 0.01065
O17 -0.00013 0.00020 0.00020
O18 0.00126 -0.00080 -0.00122
O19 -0.00036 -0.00008 -0.00116
O20 -0.00062 -0.00077 -0.00031
O21 -0.00746 0.00124 -0.00031
O22 -0.15724 0.02539 -0.00993
O23 0.01091 0.02182 0.00784
O24 0.01037 -0.02961 -0.00584
O25 0.00201 -0.00237 -0.00268
O26 0.00033 -0.00013 0.00023
O27 -0.02248 0.00042 -0.00120
O28 -0.00649 0.00017 0.00030
O29 -0.00001 0.00038 0.00127
O30 0.00019 0.00001 0.00127
O31 -0.00025 0.00008 0.00095
O32 0.00033 -0.00001 0.00061
O33 0.00022 -0.00956 0.01025
O34 0.00025 0.00955 -0.00946
O35 0.00017 -0.00071 0.00003
O36 -0.00071 0.00112 -0.00061
Zn1 -0.00942 -0.00512 -0.00020
Zn2 0.00962 -0.00788 0.00584
Zn3 -0.00050 -0.00025 0.00067
Zn4 0.00075 0.00107 0.00028
Zn5 -0.00201 0.00115 0.00854
Zn6 -0.00982 0.00114 -0.00125
Zn7 -0.00029 -0.00045 -0.00018
Zn8 -0.00146 0.00074 0.00096
Ce1 -0.00755 0.00014 -0.00085
Ce2 -0.00738 -0.00016 -0.00114
Ce3 0.03488 0.00115 -0.00457
Ce4 0.00011 0.00042 -0.00056
Ce5 -0.00023 -0.00007 0.00001
Ce6 0.00384 -0.00061 0.00321
Ce7 0.00754 -0.00048 -0.00154
Ce8 0.00711 0.00026 -0.00119
Ce9 0.00016 0.00368 -0.00365
Ce10 -0.00013 -0.00003 -0.00041
Ce11 -0.00009 -0.00083 -0.00130
Ce12 0.03463 0.00133 0.01609
Tl1 0.00021 -0.00006 0.00064
Tl2 -0.00043 0.00032 0.00079
Tl3 0.00154 0.00076 0.00188
Tl4 -0.00142 -0.00053 0.00114
Tl5 -0.00196 0.00065 0.00172
Tl6 0.01052 -0.00270 -0.00047
Tl7 -0.00232 0.00137 0.00056
Tl8 -0.00059 -0.00041 0.00052

O22 moved by -0.01500 0.00000 0.00000; energy -217817.729484
O1 -0.00032 0.00056 -0.00165
O2 0.00079 -0.00012 0.00064
O3 -0.00212 -0.00153 0.00159
O4 -0.00887 0.00038 0.00089
O5 0.00285 -0.00159 0.00429
O6 -0.02278 0.03045 -0.00859
O7 -0.02511 -0.00908 0.01461
O8 0.00054 0.00021 0.00020
O9 -0.00675 -0.00007 0.00104
O10 -0.03360 -0.00005 0.00248
O11 0.00003 0.00004 0.00097
O12 -0.00016 -0.00020 0.00193
O13 -0.00051 0.00041 0.00062
O14 -0.00015 0.00026 0.00220
O15 -0.00047 0.01007 0.01006
O16 -0.00076 -0.01242 -0.00925
O17 0.00021 0.00025 0.00074
O18 0.00119 -0.00080 -0.00033
O19 -0.00038 -0.00021 -0.00088
O20 -0.00052 -0.00072 -0.00017
O21 0.00839 -0.00143 -0.00044
O22 0.15705 -0.02504 0.00652
O23 -0.01193 -0.02170 -0.00878
O24 -0.01099 0.02836 0.00459
O25 -0.00305 0.00055 0.00092
O26 0.00068 0.00000 0.00056
O27 0.02247 -0.00022 0.00244
O28 0.00588 -0.00026 0.00059
O29 -0.00010 0.00054 -0.00017
O30 0.00019 -0.00012 0.00022
O31 0.00031 0.00005 0.00142
O32 -0.00030 -0.00011 0.00109
O33 0.00006 0.00932 -0.00931
O34 -0.00021 -0.00996 0.01061
O35 -0.00025 -0.00066 0.00063
O36 -0.00093 0.00070 0.00010
Zn1 0.01087 0.00317 0.00114
Zn2 -0.01167 0.00881 -0.00424
Zn3 -0.00038 -0.00034 0.00000
Zn4 0.00038 0.00093 0.00029
Zn5 0.00127 -0.00091 -0.00905
Zn6 0.00969 -0.00113 -0.00146
Zn7 -0.00032 -0.00045 -0.00072
Zn8 -0.00097 0.00035 -0.00019
Ce1 0.00770 -0.00019 -0.00189
Ce2 0.00760 0.00025 -0.00164
Ce3 -0.03755 -0.00140 0.00683
Ce4 0.00009 0.00039 -0.00064
Ce5 0.00011 0.00004 -0.00153
Ce6 -0.00178 0.00093 -0.00530
Ce7 -0.00728 -0.00027 -0.00174
Ce8 -0.00761 0.00031 -0.00236
Ce9 -0.00078 -0.00562 0.00290
Ce10 -0.00001 -0.00002 -0.00211
Ce11 -0.00017 -0.00073 -0.00120
Ce12 -0.03213 -0.00118 -0.01419
Tl1 0.00036 -0.00005 0.00006
Tl2 0.00058 0.00087 0.00125
Tl3 0.00151 0.00090 0.00163
Tl4 0.00259 -0.00191 0.00404
Tl5 -0.00162 0.00088 0.00078
Tl6 -0.00749 -0.00212 -0.00105
Tl7 -0.00156 0.00331 -0.00076
Tl8 -0.00180 -0.00062 -0.00128

O22 moved by 0.00002 0.01500 -0.00001; energy -217817.729779
O1 -0.00004 0.00012 -0.00078
O2 0.00086 -0.00008 0.00034
O3 -0.00050 0.00175 -0.00159
O4 -0.00210 0.00489 0.00032
O5 0.00801 0.00563 -0.01981
O6 -0.03162 0.01495 0.00244
O7 0.00495 -0.00381 0.00135
O8 0.00068 0.00014 -0.00007
O9 -0.00092 0.00062 0.00088
O10 0.00017 -0.00001 -0.00058
O11 0.00017 -0.00019 0.00077
O12 0.00005 -0.00004 0.00107
O13 -0.00042 0.00032 0.00041
O14 -0.00018 0.00020 0.00094
O15 -0.00109 -0.00187 0.00197
O16 0.00198 -0.00096 0.00297
O17 0.00006 0.00015 0.00039
O18 0.00144 -0.00115 -0.00146
O19 -0.00035 -0.00003 -0.00061
O20 -0.00058 -0.00095 -0.00021
O21 0.00056 0.01473 -0.00004
O22 0.02533 -0.11812 0.04444
O23 0.00930 0.00752 -0.00082
O24 -0.01334 0.01049 -0.00234
O25 -0.00087 -0.00160 0.00026
O26 0.00042 0.00004 0.00042
O27 -0.00006 -0.00885 -0.00159
O28 0.00013 0.00069 0.00121
O29 -0.00017 0.00044 0.00081
O30 0.00023 0.00002 0.00071
O31 0.00001 0.00014 0.00127
O32 0.00003 0.00018 0.00091
O33 -0.00037 -0.00034 0.00020
O34 0.00100 0.00084 -0.00046
O35 -0.00001 -0.00058 0.00028
O36 -0.00061 0.00118 0.00071
Zn1 0.00411 -0.00228 0.00365
Zn2 0.00132 0.05379 -0.02320
Zn3 -0.00042 -0.00018 0.00053
Zn4 0.00059 0.00108 0.00042
Zn5 -0.00347 0.00283 0.00066
Zn6 -0.00024 -0.00088 -0.00423
Zn7 -0.00024 -0.00051 -0.00068
Zn8 -0.00149 0.00010 0.00041
Ce1 -0.00009 -0.00028 -0.00082
Ce2 -0.00016 0.00046 -0.00205
Ce3 0.00193 0.02016 -0.00261
Ce4 0.00021 0.00058 -0.00080
Ce5 -0.00009 0.00015 -0.00079
Ce6 0.00332 -0.01096 -0.00480
Ce7 0.00030 0.00033 -0.00370
Ce8 -0.00004 -0.00032 -0.00051
Ce9 -0.00453 -0.00979 -0.00093
Ce10 -0.00009 -0.00018 -0.00132
Ce11 -0.00010 -0.00086 -0.00125
Ce12 -0.00335 0.01834 -0.00751
Tl1 0.00014 -0.00015 0.00027
Tl2 0.00016 0.00009 0.00091
Tl3 0.00144 0.00087 0.00145
Tl4 0.00058 -0.00016 0.00234
Tl5 -0.00160 0.00111 0.00096
Tl6 0.00250 0.00308 0.00549
Tl7 -0.00285 -0.00254 0.00117
Tl8 -0.00005 -0.00029 0.00218

O22 moved by -0.00002 -0.01500 0.00001; energy -217817.729811
O1 0.00036 0.00040 -0.00018
O2 0.00077 -0.00005 0.00002
O3 0.00038 -0.00256 0.00126
O4 0.00146 -0.00503 0.00036
O5 -0.00615 -0.00273 0.01698
O6 0.03225 -0.01481 -0.00314
O7 -0.00270 0.00485 -0.00207
O8 0.00066 0.00027 0.00007
O9 0.00014 -0.00062 0.00037
O10 -0.00013 0.00021 0.00159
O11 0.00018 0.00020 0.00067
O12 -0.00022 -0.00005 0.00066
O13 -0.00030 0.00048 0.00027
O14 -0.00004 0.00012 0.00109
O15 0.00097 0.00191 -0.00085
O16 -0.00156 0.00075 -0.00161
O17 0.00002 0.00029 0.00049
O18 0.00102 -0.00045 -0.00015
O19 -0.00038 -0.00026 -0.00152
O20 -0.00057 -0.00054 -0.00034
O21 0.00033 -0.01451 -0.00052
O22 -0.02470 0.11282 -0.03765
O23 -0.01046 -0.00695 0.00010
O24 0.01306 -0.01132 0.00132
O25 -0.00015 -0.00021 -0.00194
O26 0.00059 -0.00018 0.00032
O27 0.00000 0.00903 0.00271
O28 -0.00076 -0.00078 -0.00026
O29 0.00007 0.00048 0.00022
O30 0.00015 -0.00013 0.00072
O31 0.00005 -0.00001 0.00105
O32 0.00000 -0.00030 0.00073
O33 0.00068 0.00032 0.00067
O34 -0.00099 -0.00099 0.00151
O35 -0.00008 -0.00080 0.00032
O36 -0.00104 0.00063 -0.00130
Zn1 -0.00265 0.00042 -0.00286
Zn2 -0.00383 -0.04791 0.02135
Zn3 -0.00048 -0.00040 0.00019
Zn4 0.00055 0.00091 0.00019
Zn5 0.00262 -0.00257 -0.00132
Zn6 0.00008 0.00088 0.00146
Zn7 -0.00038 -0.00039 -0.00016
Zn8 -0.00096 0.00101 0.00039
Ce1 0.00024 0.00016 -0.00178
Ce2 0.00037 -0.00031 -0.00060
Ce3 -0.00062 -0.02009 0.00189
Ce4 -0.00002 0.00023 -0.00026
Ce5 -0.00004 -0.00019 -0.00061
Ce6 -0.00106 0.01124 0.00252
Ce7 -0.00002 -0.00103 0.00046
Ce8 -0.00046 0.00085 -0.00296
Ce9 0.00368 0.00782 -0.00005
Ce10 -0.00006 0.00014 -0.00109
Ce11 -0.00016 -0.00071 -0.00113
Ce12 0.00246 -0.01783 0.00605
Tl1 0.00042 0.00004 0.00048
Tl2 0.00002 0.00112 0.00116
Tl3 0.00162 0.00080 0.00212
Tl4 0.00064 -0.00228 0.00282
Tl5 -0.00200 0.00039 0.00155
Tl6 0.00055 -0.00829 -0.00754
Tl7 -0.00112 0.00728 -0.00139
Tl8 -0.00232 -0.00074 -0.00286

O22 moved by 0.00240 0.00181 0.01470; energy -217817.729687
O1 0.00025 0.00017 0.00251
O2 0.00026 -0.00051 0.00350
O3 -0.00188 0.00174 -0.00320
O4 0.00108 -0.00072 -0.00274
O5 -0.00618 -0.00607 0.01608
O6 0.01427 -0.00613 -0.01199
O7 0.00582 0.00609 -0.01718
O8 0.00082 0.00041 0.00240
O9 0.00066 0.00012 -0.00127
O10 0.00645 0.00051 0.00785
O11 0.00029 0.00012 0.00348
O12 -0.00067 0.00008 0.00345
O13 -0.00066 0.00033 0.00323
O14 -0.00090 -0.00010 0.00368
O15 -0.00188 0.00452 0.00020
O16 0.00222 0.00929 0.00428
O17 0.00010 0.00028 0.00492
O18 0.00081 -0.00017 0.00150
O19 -0.00054 -0.00035 0.00313
O20 -0.00078 -0.00096 0.00269
O21 -0.00166 0.00117 -0.00894
O22 -0.03117 0.03010 -0.13230
O23 0.00452 -0.00091 -0.00855
O24 -0.00170 -0.00955 -0.01183
O25 -0.00001 -0.00070 -0.00365
O26 0.00023 0.00022 0.00276
O27 -0.00520 -0.00322 0.04074
O28 -0.00126 -0.00013 -0.00220
O29 0.00046 0.00065 0.00366
O30 0.00071 -0.00012 0.00352
O31 -0.00011 0.00016 0.00367
O32 0.00008 -0.00014 0.00288
O33 0.00160 -0.00730 0.00361
O34 -0.00139 -0.00444 0.00022
O35 -0.00008 -0.00027 0.00310
O36 -0.00027 0.00113 0.00323
Zn1 -0.00131 -0.00212 0.00385
Zn2 -0.00301 -0.01391 0.01419
Zn3 -0.00046 -0.00050 -0.00217
Zn4 0.00060 0.00129 -0.00250
Zn5 0.00589 -0.00079 0.00278
Zn6 -0.00117 -0.00001 0.00219
Zn7 -0.00003 -0.00038 -0.00299
Zn8 -0.00117 0.00023 -0.00067
Ce1 -0.00133 0.00196 -0.00541
Ce2 -0.00120 -0.00201 -0.00540
Ce3 -0.01677 0.00115 0.03760
Ce4 -0.00024 0.00042 -0.00695
Ce5 0.00102 0.00030 -0.00645
Ce6 0.00083 0.00153 0.00863
Ce7 0.00161 -0.00794 -0.00905
Ce8 0.00133 0.00741 -0.00849
Ce9 0.00144 -0.00052 0.00776
Ce10 0.00034 -0.00012 -0.00626
Ce11 -0.00030 -0.00022 -0.00648
Ce12 0.02894 -0.00045 0.05078
Tl1 0.00076 -0.00022 -0.00222
Tl2 -0.00034 0.00031 -0.00003
Tl3 0.00119 0.00029 -0.00107
Tl4 -0.00243 -0.00045 0.00210
Tl5 -0.00155 0.00116 0.00057
Tl6 0.00463 -0.00315 0.01209
Tl7 0.00049 0.00229 0.00096
Tl8 -0.00209 -0.00080 -0.00381

O22 moved by -0.00240 -0.00181 -0.01470; energy -217817.729676
O1 0.00006 0.00036 -0.00351
O2 0.00136 0.00037 -0.00313
O3 0.00176 -0.00252 0.00288
O4 -0.00167 0.00061 0.00344
O5 0.00810 0.00918 -0.01897
O6 -0.01284 0.00598 0.01137
O7 -0.00349 -0.00489 0.01627
O8 0.00051 0.00001 -0.00240
O9 -0.00141 -0.00011 0.00246
O10 -0.00623 -0.00030 -0.00675
O11 0.00005 -0.00012 -0.00204
O12 0.00048 -0.00017 -0.00173
O13 -0.00006 0.00047 -0.00255
O14 0.00066 0.00042 -0.00165
O15 0.00175 -0.00446 0.00084
O16 -0.00178 -0.00935 -0.00291
O17 -0.00002 0.00017 -0.00399
O18 0.00166 -0.00144 -0.00309
O19 -0.00020 0.00007 -0.00524
O20 -0.00036 -0.00052 -0.00322
O21 0.00255 -0.00140 0.00837
O22 0.02915 -0.03045 0.13191
O23 -0.00535 0.00157 0.00791
O24 0.00092 0.00882 0.01065
O25 -0.00104 -0.00113 0.00200
O26 0.00078 -0.00035 -0.00202
O27 0.00494 0.00321 -0.03811
O28 0.00061 0.00004 0.00305
O29 -0.00054 0.00027 -0.00262
O30 -0.00031 0.00000 -0.00208
O31 0.00016 -0.00003 -0.00135
O32 -0.00005 0.00002 -0.00125
O33 -0.00127 0.00717 -0.00273
O34 0.00140 0.00428 0.00074
O35 -0.00001 -0.00111 -0.00249
O36 -0.00137 0.00069 -0.00381
Zn1 0.00271 0.00023 -0.00309
Zn2 0.00092 0.01571 -0.01274
Zn3 -0.00043 -0.00008 0.00289
Zn4 0.00053 0.00070 0.00312
Zn5 -0.00678 0.00104 -0.00341
Zn6 0.00098 0.00002 -0.00505
Zn7 -0.00058 -0.00052 0.00214
Zn8 -0.00127 0.00087 0.00145
Ce1 0.00144 -0.00205 0.00284
Ce2 0.00138 0.00214 0.00278
Ce3 0.01660 -0.00126 -0.03765
Ce4 0.00041 0.00039 0.00586
Ce5 -0.00113 -0.00035 0.00504
Ce6 0.00135 -0.00128 -0.01072
Ce7 -0.00130 0.00710 0.00583
Ce8 -0.00180 -0.00673 0.00503
Ce9 -0.00220 -0.00150 -0.00855
Ce10 -0.00048 0.00007 0.00384
Ce11 0.00003 -0.00135 0.00408
Ce12 -0.02686 0.00048 -0.05040
Tl1 -0.00020 0.00012 0.00297
Tl2 0.00051 0.00089 0.00208
Tl3 0.00187 0.00139 0.00464
Tl4 0.00367 -0.00200 0.00303
Tl5 -0.00204 0.00034 0.00193
Tl6 -0.00155 -0.00194 -0.01412
Tl7 -0.00446 0.00244 -0.00120
Tl8 -0.00028 -0.00023 0.00312

O23 moved by 0.01500 0.00000 0.00000; energy -217817.729773
O1 -0.00004 0.00033 -0.00045
O2 0.00080 0.00004 0.00044
O3 0.00087 -0.00186 0.00131
O4 0.01269 0.02795 -0.00319
O5 0.00136 0.00185 -0.00245
O6 -0.00182 0.00081 -0.00205
O7 0.00611 -0.00074 -0.00209
O8 0.00064 0.00010 0.00028
O9 -0.00299 0.00106 -0.00080
O10 -0.00263 -0.00187 -0.00153
O11 0.00018 0.00016 0.00071
O12 -0.00033 -0.00004 0.00110
O13 -0.00017 0.00042 0.00066
O14 -0.00023 0.00013 0.00158
O15 -0.00035 0.00051 0.00303
O16 0.00086 0.00048 -0.00017
O17 0.00005 0.00023 0.00074
O18 0.00128 -0.00094 -0.00065
O19 -0.00049 -0.00032 -0.00123
O20 -0.00057 -0.00068 -0.00029
O21 0.00675 -0.00319 0.00085
O22 0.01133 0.00973 0.00279
O23 -0.11699 -0.03079 -0.04477
O24 0.01479 0.00056 -0.00156
O25 0.00902 -0.00511 0.01227
O26 0.00048 -0.00010 0.00045
O27 0.00082 0.00065 0.00138
O28 0.00139 -0.00072 0.00108
O29 0.00015 0.00046 0.00053
O30 0.00024 -0.00006 0.00078
O31 0.00004 0.00007 0.00145
O32 0.00001 -0.00025 0.00082
O33 0.00063 -0.00051 -0.00092
O34 -0.00819 -0.00063 0.00722
O35 -0.00005 -0.00065 0.00057
O36 -0.00047 0.00100 -0.00054
Zn1 0.00398 -0.00361 -0.00215
Zn2 -0.00038 -0.00070 0.00273
Zn3 -0.00058 -0.00021 0.00013
Zn4 0.00070 0.00104 0.00017
Zn5 -0.00419 0.00168 -0.00063
Zn6 0.04919 -0.00367 0.02102
Zn7 -0.00017 -0.00054 -0.00054
Zn8 -0.00122 0.00091 0.00034
Ce1 0.00161 -0.00011 0.00018
Ce2 0.00095 0.00011 -0.00092
Ce3 0.01951 0.00413 0.00433
Ce4 -0.00014 0.00036 -0.00070
Ce5 0.00011 -0.00012 -0.00129
Ce6 0.01914 0.00064 0.00114
Ce7 -0.00042 -0.00051 -0.00238
Ce8 -0.00165 0.00043 -0.00313
Ce9 -0.01060 -0.00400 0.00545
Ce10 0.00007 0.00011 -0.00164
Ce11 -0.00029 -0.00076 -0.00143
Ce12 -0.01071 0.00358 0.00315
Tl1 0.00027 -0.00032 0.00023
Tl2 0.00001 0.00052 0.00082
Tl3 0.00163 0.00100 0.00198
Tl4 0.00396 0.00026 0.00125
Tl5 -0.00216 0.00029 -0.00048
Tl6 0.00073 -0.00110 -0.00385
Tl7 -0.00369 0.00313 -0.00144
Tl8 -0.00089 -0.00053 0.00027

O23 moved by -0.01500 0.00000 0.00000; energy -217817.729756
O1 0.00037 0.00019 -0.00050
O2 0.00083 -0.00018 -0.00007
O3 -0.00097 0.00107 -0.00168
O4 -0.01338 -0.02840 0.00390
O5 0.00047 0.00109 -0.00031
O6 0.00291 -0.00075 0.00135
O7 -0.00379 0.00191 0.00129
O8 0.00069 0.00031 -0.00027
O9 0.00225 -0.00105 0.00204
O10 0.00272 0.00208 0.00269
O11 0.00017 -0.00015 0.00074
O12 0.00016 -0.00005 0.00064
O13 -0.00054 0.00038 0.00003
O14 0.00002 0.00019 0.00044
O15 0.00024 -0.00044 -0.00200
O16 -0.00046 -0.00063 0.00153
O17 0.00003 0.00022 0.00016
O18 0.00118 -0.00065 -0.00095
O19 -0.00024 0.00003 -0.00088
O20 -0.00057 -0.00080 -0.00024
O21 -0.00578 0.00305 -0.00138
O22 -0.01151 -0.01000 -0.00113
O23 0.12223 0.03251 0.04850
O24 -0.01568 -0.00138 0.00049
O25 -0.01009 0.00326 -0.01404
O26 0.00053 -0.00003 0.00029
O27 -0.00093 -0.00053 -0.00001
O28 -0.00207 0.00062 -0.00016
O29 -0.00025 0.00046 0.00051
O30 0.00015 -0.00005 0.00067
O31 0.00002 0.00006 0.00088
O32 0.00002 0.00012 0.00082
O33 -0.00033 0.00042 0.00182
O34 0.00807 0.00045 -0.00641
O35 -0.00004 -0.00073 0.00004
O36 -0.00116 0.00081 -0.00003
Zn1 -0.00253 0.00170 0.00298
Zn2 -0.00160 0.00140 -0.00102
Zn3 -0.00031 -0.00037 0.00059
Zn4 0.00044 0.00095 0.00044
Zn5 0.00327 -0.00144 0.00003
Zn6 -0.05556 0.00290 -0.02750
Zn7 -0.00045 -0.00036 -0.00031
Zn8 -0.00123 0.00020 0.00045
Ce1 -0.00151 0.00002 -0.00282
Ce2 -0.00075 0.00001 -0.00175
Ce3 -0.01856 -0.00410 -0.00496
Ce4 0.00032 0.00045 -0.00039
Ce5 -0.00024 0.00008 -0.00012
Ce6 -0.01686 -0.00041 -0.00343
Ce7 0.00071 -0.00023 -0.00085
Ce8 0.00120 0.00015 -0.00035
Ce9 0.00976 0.00206 -0.00642
Ce10 -0.00021 -0.00016 -0.00078
Ce11 0.00003 -0.00081 -0.00097
Ce12 0.01009 -0.00317 -0.00432
Tl1 0.00029 0.00021 0.00052
Tl2 0.00014 0.00067 0.00124
Tl3 0.00143 0.00068 0.00159
Tl4 -0.00275 -0.00269 0.00391
Tl5 -0.00145 0.00122 0.00299
Tl6 0.00278 -0.00341 0.00215
Tl7 -0.00028 0.00159 0.00123
Tl8 -0.00146 -0.00050 -0.00094

O23 moved by 0.00002 0.01500 -0.00001; energy -217817.729981
O1 -0.00087 0.00039 -0.00308
O2 0.00086 -0.00034 0.00033
O3 -0.00074 0.00130 0.00048
O4 0.02241 0.02148 0.00247
O5 0.00147 0.00291 -0.00224
O6 0.00079 0.02153 -0.00259
O7 -0.00053 0.00587 -0.00248
O8 0.00042 0.00038 -0.00028
O9 0.00726 0.00076 -0.00884
O10 -0.01169 0.00073 0.01108
O11 0.00027 -0.00004 0.00167
O12 -0.00008 0.00005 0.00094
O13 -0.00043 0.00038 0.00047
O14 -0.00004 0.00012 0.00098
O15 -0.00028 0.02484 0.00051
O16 0.00024 0.00551 -0.00007
O17 -0.00001 0.00017 0.00113
O18 0.00117 -0.00088 -0.00066
O19 -0.00044 -0.00027 -0.00096
O20 -0.00048 -0.00063 -0.00027
O21 -0.01027 0.00580 0.00351
O22 0.02183 0.00694 -0.00498
O23 -0.03284 -0.09096 -0.02247
O24 -0.00063 -0.00864 -0.00133
O25 -0.00112 -0.00220 -0.00250
O26 0.00051 0.00006 0.00027
O27 0.00875 -0.00030 0.01021
O28 -0.00678 -0.00027 -0.00819
O29 -0.00006 0.00073 0.00052
O30 0.00016 -0.00032 0.00065
O31 0.00015 0.00019 0.00037
O32 -0.00009 -0.00002 0.00001
O33 0.00000 -0.00478 -0.00029
O34 -0.00082 -0.02209 -0.00097
O35 -0.00008 -0.00059 0.00028
O36 -0.00007 0.00132 0.00081
Zn1 0.00250 -0.00872 -0.00089
Zn2 -0.00175 -0.00743 0.00185
Zn3 -0.00038 -0.00040 0.00029
Zn4 0.00037 0.00080 0.00075
Zn5 0.00000 0.00044 0.00143
Zn6 0.00484 0.01062 0.00422
Zn7 -0.00018 -0.00033 -0.00080
Zn8 -0.00083 -0.00024 0.00023
Ce1 0.00037 0.00663 -0.00135
Ce2 0.00064 -0.00681 -0.00139
Ce3 -0.00167 0.02422 0.00500
Ce4 0.00014 0.00040 -0.00094
Ce5 -0.00007 0.00017 -0.00111
Ce6 0.00330 -0.00055 0.01378
Ce7 -0.00042 -0.00675 -0.00168
Ce8 -0.00051 0.00606 -0.00142
Ce9 -0.00260 0.00203 0.00548
Ce10 -0.00004 -0.00017 -0.00093
Ce11 -0.00019 -0.00091 -0.00085
Ce12 -0.00296 0.00326 -0.00261
Tl1 0.00029 0.00012 0.00026
Tl2 -0.00072 -0.00015 -0.00003
Tl3 0.00140 0.00098 0.00175
Tl4 0.00283 -0.00127 0.00495
Tl5 -0.00136 0.00124 0.00128
Tl6 0.00290 0.00636 -0.00006
Tl7 -0.00217 0.00152 -0.00155
Tl8 -0.00169 -0.00027 -0.00022

O23 moved by -0.00002 -0.01500 0.00001; energy -217817.729975
O1 0.00119 0.00013 0.00215
O2 0.00076 0.00020 0.00010
O3 0.00060 -0.00208 -0.00089
O4 -0.02342 -0.02151 -0.00198
O5 0.00042 -0.00002 -0.00057
O6 0.00031 -0.02141 0.00168
O7 0.00287 -0.00474 0.00158
O8 0.00092 0.00003 0.00034
O9 -0.00824 -0.00073 0.01016
O10 0.01150 -0.00057 -0.00985
O11 0.00008 0.00004 -0.00016
O12 -0.00010 -0.00014 0.00086
O13 -0.00029 0.00042 0.00027
O14 -0.00018 0.00020 0.00110
O15 0.00015 -0.02475 0.00077
O16 0.00017 -0.00567 0.00139
O17 0.00009 0.00027 -0.00017
O18 0.00129 -0.00073 -0.00090
O19 -0.00030 -0.00001 -0.00108
O20 -0.00066 -0.00087 -0.00021
O21 0.01148 -0.00585 -0.00416
O22 -0.02171 -0.00750 0.00641
O23 0.03074 0.09103 0.01839
O24 0.00017 0.00792 0.00003
O25 0.00018 0.00028 0.00106
O26 0.00050 -0.00019 0.00051
O27 -0.00862 0.00039 -0.00873
O28 0.00633 0.00021 0.00922
O29 -0.00003 0.00019 0.00058
O30 0.00023 0.00021 0.00083
O31 -0.00010 -0.00005 0.00201
O32 0.00012 -0.00010 0.00168
O33 0.00030 0.00470 0.00113
O34 0.00073 0.02190 0.00183
O35 -0.00001 -0.00078 0.00039
O36 -0.00158 0.00049 -0.00133
Zn1 -0.00094 0.00681 0.00181
Zn2 -0.00035 0.00815 -0.00004
Zn3 -0.00052 -0.00018 0.00038
Zn4 0.00077 0.00120 -0.00019
Zn5 -0.00090 -0.00007 -0.00197
Zn6 -0.00523 -0.01065 -0.00705
Zn7 -0.00043 -0.00057 -0.00009
Zn8 -0.00161 0.00135 0.00054
Ce1 -0.00023 -0.00672 -0.00133
Ce2 -0.00038 0.00694 -0.00139
Ce3 0.00316 -0.02146 -0.00325
Ce4 0.00004 0.00041 -0.00026
Ce5 -0.00004 -0.00020 -0.00042
Ce6 -0.00067 -0.00143 -0.01479
Ce7 0.00063 0.00599 -0.00168
Ce8 0.00002 -0.00548 -0.00213
Ce9 0.00171 -0.00420 -0.00622
Ce10 -0.00010 0.00011 -0.00160
Ce11 -0.00008 -0.00065 -0.00165
Ce12 0.00225 -0.00266 0.00171
Tl1 0.00029 -0.00024 0.00044
Tl2 0.00088 0.00133 0.00208
Tl3 0.00165 0.00068 0.00176
Tl4 -0.00158 -0.00109 0.00018
Tl5 -0.00222 0.00026 0.00116
Tl6 0.00040 -0.01089 -0.00134
Tl7 -0.00178 0.00309 0.00137
Tl8 -0.00067 -0.00076 -0.00047

O23 moved by 0.00240 0.00181 0.01470; energy -217817.729631
O1 0.00059 0.00020 0.00384
O2 0.00017 -0.00028 0.00393
O3 -0.00001 -0.00130 -0.00207
O4 0.00920 0.01901 -0.01077
O5 0.00223 0.00049 -0.00471
O6 -0.00096 0.00485 -0.00954
O7 0.00367 0.00106 -0.00701
O8 0.00094 0.00020 0.00278
O9 -0.00539 -0.00142 0.00006
O10 -0.01001 0.00169 0.00543
O11 0.00023 0.00073 0.00418
O12 -0.00007 -0.00011 0.00364
O13 -0.00064 0.00031 0.00365
O14 -0.00034 -0.00002 0.00571
O15 -0.00038 0.00596 0.00801
O16 0.00033 0.00117 -0.00120
O17 0.00021 0.00069 0.00359
O18 0.00080 -0.00052 0.00108
O19 -0.00053 -0.00028 0.00298
O20 -0.00080 -0.00114 0.00268
O21 0.00392 0.00112 -0.00494
O22 0.01246 0.00167 -0.00914
O23 -0.06801 -0.03630 -0.12448
O24 0.00264 -0.00145 -0.00899
O25 0.00667 -0.00698 0.01224
O26 0.00027 0.00014 0.00277
O27 0.00692 0.00146 0.00457
O28 0.00384 -0.00139 0.00021
O29 -0.00010 0.00051 0.00297
O30 0.00033 -0.00002 0.00345
O31 0.00009 -0.00055 0.00388
O32 -0.00013 -0.00083 0.00355
O33 0.00036 -0.00119 -0.00220
O34 0.00463 -0.00683 0.04248
O35 -0.00017 -0.00020 0.00340
O36 -0.00012 0.00112 0.00252
Zn1 0.00395 -0.00343 0.00319
Zn2 -0.00317 -0.00084 0.00616
Zn3 -0.00058 -0.00033 -0.00227
Zn4 0.00081 0.00155 -0.00272
Zn5 -0.00156 0.00480 0.00346
Zn6 0.02462 -0.00115 0.02052
Zn7 0.00007 -0.00060 -0.00295
Zn8 -0.00155 0.00088 -0.00059
Ce1 0.00668 0.00170 -0.00882
Ce2 0.00236 -0.00161 -0.00576
Ce3 0.00356 0.01946 0.03500
Ce4 0.00015 0.00026 -0.00684
Ce5 0.00060 -0.00022 -0.00714
Ce6 0.00698 -0.00227 0.02629
Ce7 -0.00208 -0.00186 -0.00619
Ce8 -0.00676 0.00170 -0.00878
Ce9 -0.00512 -0.00245 0.01048
Ce10 0.00028 0.00047 -0.00714
Ce11 -0.00023 0.00002 -0.00652
Ce12 -0.00444 0.00243 0.00847
Tl1 0.00084 -0.00071 -0.00229
Tl2 -0.00118 -0.00017 -0.00015
Tl3 0.00120 0.00017 -0.00102
Tl4 0.00031 0.00166 -0.00022
Tl5 -0.00203 0.00030 -0.00214
Tl6 0.00607 -0.00135 0.00962
Tl7 -0.00242 0.00052 0.00063
Tl8 -0.00021 -0.00047 -0.00091

O23 moved by -0.00240 -0.00181 -0.01470; energy -217817.729652
O1 -0.00028 0.00032 -0.00483
O2 0.00145 0.00014 -0.00355
O3 -0.00016 0.00056 0.00174
O4 -0.00973 -0.01893 0.01157
O5 -0.00036 0.00245 0.00199
O6 0.00205 -0.00468 0.00870
O7 -0.00130 0.00009 0.00620
O8 0.00040 0.00021 -0.00277
O9 0.00463 0.00142 0.00109
O10 0.00994 -0.00147 -0.00426
O11 0.00012 -0.00071 -0.00272
O12 -0.00010 0.00002 -0.00191
O13 -0.00007 0.00049 -0.00295
O14 0.00011 0.00034 -0.00365
O15 0.00027 -0.00573 -0.00690
O16 0.00008 -0.00130 0.00251
O17 -0.00012 -0.00024 -0.00268
O18 0.00168 -0.00109 -0.00267
O19 -0.00020 0.00000 -0.00507
O20 -0.00034 -0.00035 -0.00321
O21 -0.00303 -0.00108 0.00440
O22 -0.01271 -0.00229 0.01061
O23 0.06917 0.03572 0.12183
O24 -0.00312 0.00066 0.00781
O25 -0.00782 0.00525 -0.01404
O26 0.00074 -0.00028 -0.00202
O27 -0.00693 -0.00132 -0.00317
O28 -0.00448 0.00128 0.00064
O29 0.00000 0.00041 -0.00193
O30 0.00005 -0.00009 -0.00200
O31 -0.00003 0.00066 -0.00155
O32 0.00015 0.00070 -0.00191
O33 -0.00005 0.00109 0.00301
O34 -0.00450 0.00642 -0.04022
O35 0.00008 -0.00118 -0.00278
O36 -0.00154 0.00069 -0.00308
Zn1 -0.00242 0.00149 -0.00239
Zn2 0.00111 0.00152 -0.00449
Zn3 -0.00031 -0.00025 0.00298
Zn4 0.00032 0.00044 0.00333
Zn5 0.00068 -0.00454 -0.00410
Zn6 -0.02772 0.00079 -0.02405
Zn7 -0.00069 -0.00030 0.00209
Zn8 -0.00088 0.00022 0.00137
Ce1 -0.00646 -0.00176 0.00621
Ce2 -0.00213 0.00170 0.00312
Ce3 -0.00218 -0.01700 -0.03419
Ce4 0.00004 0.00054 0.00574
Ce5 -0.00073 0.00017 0.00570
Ce6 -0.00458 0.00140 -0.02801
Ce7 0.00234 0.00108 0.00298
Ce8 0.00618 -0.00109 0.00529
Ce9 0.00428 0.00042 -0.01122
Ce10 -0.00042 -0.00051 0.00470
Ce11 -0.00003 -0.00158 0.00411
Ce12 0.00379 -0.00193 -0.00940
Tl1 -0.00027 0.00060 0.00302
Tl2 0.00137 0.00137 0.00220
Tl3 0.00185 0.00150 0.00457
Tl4 0.00095 -0.00409 0.00542
Tl5 -0.00156 0.00122 0.00464
Tl6 -0.00289 -0.00312 -0.01123
Tl7 -0.00154 0.00414 -0.00086
Tl8 -0.00218 -0.00056 0.00022

O24 moved by 0.01500 0.00000 0.00000; energy -217817.729803
O1 0.00057 0.00052 -0.00001
O2 0.00086 -0.00021 0.00026
O3 0.00191 -0.00084 -0.00187
O4 0.01107 -0.03218 0.00025
O5 0.00003 0.00147 -0.00020
O6 0.00580 -0.00199 -0.00045
O7 -0.00300 0.00764 0.00106
O8 0.00076 0.00030 -0.00001
O9 -0.00216 -0.00125 0.00208
O10 -0.00075 0.00185 0.00269
O11 0.00016 -0.00012 0.00095
O12 0.00014 -0.00004 0.00092
O13 -0.00057 0.00039 0.00021
O14 -0.00003 0.00015 0.00108
O15 0.00052 -0.00029 0.00067
O16 0.00002 0.00000 -0.00027
O17 0.00011 0.00026 0.00041
O18 0.00109 -0.00054 -0.00082
O19 -0.00032 -0.00001 -0.00061
O20 -0.00061 -0.00083 -0.00008
O21 0.00685 0.01044 -0.00034
O22 0.01050 -0.01331 -0.00064
O23 0.01491 -0.00017 0.00013
O24 -0.11487 0.02231 0.04297
O25 0.00270 0.00586 -0.01760
O26 0.00052 -0.00001 0.00047
O27 -0.00036 -0.00058 0.00041
O28 0.00046 0.00097 -0.00049
O29 -0.00025 0.00046 0.00057
O30 0.00013 -0.00004 0.00064
O31 0.00008 0.00000 0.00105
O32 0.00001 0.00009 0.00097
O33 -0.00867 0.00003 -0.00171
O34 0.00077 0.00022 0.00110
O35 -0.00006 -0.00079 0.00015
O36 -0.00022 0.00104 0.00070
Zn1 -0.00178 0.00221 0.00381
Zn2 -0.00200 0.00023 -0.00192
Zn3 -0.00034 -0.00037 0.00040
Zn4 0.00049 0.00102 0.00024
Zn5 0.00218 -0.00265 0.00113
Zn6 0.05224 0.00145 -0.02617
Zn7 -0.00038 -0.00037 -0.00063
Zn8 -0.00149 0.00018 0.00049
Ce1 0.00065 0.00011 -0.00338
Ce2 0.00042 -0.00015 -0.00198
Ce3 -0.00832 -0.00396 -0.00038
Ce4 0.00033 0.00047 -0.00075
Ce5 -0.00017 0.00003 -0.00063
Ce6 -0.00853 0.00281 -0.00401
Ce7 -0.00002 -0.00052 -0.00110
Ce8 -0.00081 0.00047 -0.00035
Ce9 0.01975 0.00034 -0.00327
Ce10 -0.00023 -0.00007 -0.00125
Ce11 0.00005 -0.00078 -0.00123
Ce12 0.01820 -0.00262 -0.00805
Tl1 0.00013 0.00018 0.00039
Tl2 -0.00050 0.00066 0.00108
Tl3 0.00152 0.00072 0.00128
Tl4 -0.00360 -0.00288 0.00263
Tl5 -0.00140 0.00118 0.00332
Tl6 0.00688 -0.00021 0.00620
Tl7 -0.00038 0.00230 0.00014
Tl8 -0.00102 -0.00056 -0.00070

O24 moved by -0.01500 0.00000 0.00000; energy -217817.729835
O1 -0.00025 0.00000 -0.00098
O2 0.00076 0.00007 0.00010
O3 -0.00208 0.00008 0.00154
O4 -0.01172 0.03163 0.00046
O5 0.00183 0.00146 -0.00255
O6 -0.00474 0.00208 -0.00030
O7 0.00521 -0.00658 -0.00178
O8 0.00057 0.00011 0.00000
O9 0.00131 0.00125 -0.00085
O10 0.00073 -0.00164 -0.00154
O11 0.00019 0.00012 0.00049
O12 -0.00032 -0.00005 0.00082
O13 -0.00014 0.00041 0.00047
O14 -0.00018 0.00017 0.00096
O15 -0.00064 0.00039 0.00047
O16 0.00038 -0.00016 0.00149
O17 -0.00003 0.00018 0.00048
O18 0.00138 -0.00106 -0.00078
O19 -0.00042 -0.00028 -0.00152
O20 -0.00054 -0.00066 -0.00046
O21 -0.00588 -0.01071 -0.00020
O22 -0.01086 0.01313 0.00228
O23 -0.01557 0.00068 -0.00088
O24 0.10975 -0.02217 -0.03871
O25 -0.00376 -0.00768 0.01582
O26 0.00050 -0.00013 0.00027
O27 0.00037 0.00070 0.00097
O28 -0.00103 -0.00108 0.00141
O29 0.00015 0.00047 0.00045
O30 0.00025 -0.00007 0.00078
O31 -0.00002 0.00012 0.00127
O32 0.00002 -0.00021 0.00066
O33 0.00904 -0.00012 0.00231
O34 -0.00074 -0.00043 -0.00002
O35 -0.00003 -0.00058 0.00045
O36 -0.00143 0.00077 -0.00128
Zn1 0.00328 -0.00412 -0.00302
Zn2 -0.00003 0.00046 0.00364
Zn3 -0.00055 -0.00021 0.00032
Zn4 0.00064 0.00097 0.00038
Zn5 -0.00307 0.00295 -0.00179
Zn6 -0.04744 -0.00191 0.01980
Zn7 -0.00024 -0.00053 -0.00022
Zn8 -0.00095 0.00093 0.00030
Ce1 -0.00045 -0.00019 0.00075
Ce2 -0.00018 0.00027 -0.00067
Ce3 0.00937 0.00399 -0.00017
Ce4 -0.00015 0.00034 -0.00032
Ce5 0.00004 -0.00007 -0.00077
Ce6 0.01078 -0.00253 0.00174
Ce7 0.00026 -0.00023 -0.00211
Ce8 0.00025 0.00011 -0.00312
Ce9 -0.02057 -0.00201 0.00206
Ce10 0.00008 0.00002 -0.00116
Ce11 -0.00032 -0.00079 -0.00115
Ce12 -0.01877 0.00275 0.00657
Tl1 0.00043 -0.00029 0.00036
Tl2 0.00068 0.00055 0.00100
Tl3 0.00154 0.00095 0.00230
Tl4 0.00489 0.00042 0.00256
Tl5 -0.00219 0.00033 -0.00082
Tl6 -0.00457 -0.00426 -0.00827
Tl7 -0.00357 0.00237 -0.00037
Tl8 -0.00135 -0.00046 0.00002

O24 moved by 0.00002 0.01500 -0.00001; energy -217817.729368
O1 0.00013 0.00024 -0.00065
O2 0.00072 -0.00030 0.00013
O3 0.00119 0.00164 -0.00180
O4 -0.03040 0.02681 0.01238
O5 -0.00059 0.00429 -0.00283
O6 0.00045 0.00991 -0.00097
O7 0.01571 0.02975 -0.01813
O8 0.00067 0.00040 -0.00014
O9 -0.01181 0.00082 -0.00898
O10 0.01320 0.00104 0.01047
O11 0.00009 -0.00002 0.00157
O12 -0.00008 0.00027 0.00073
O13 -0.00039 0.00036 0.00032
O14 -0.00007 -0.00011 0.00088
O15 -0.00002 0.00620 0.00015
O16 0.00037 0.03361 -0.00060
O17 0.00014 0.00022 0.00117
O18 0.00118 -0.00078 -0.00100
O19 -0.00037 -0.00021 -0.00115
O20 -0.00057 -0.00055 -0.00039
O21 0.02391 0.01248 0.00910
O22 -0.02934 0.01066 -0.00528
O23 0.00044 -0.00800 -0.00068
O24 0.02212 -0.17201 -0.01292
O25 0.00179 -0.00328 -0.00489
O26 0.00053 -0.00006 0.00013
O27 -0.01042 0.00031 0.01071
O28 0.00978 0.00036 -0.00961
O29 -0.00004 0.00064 0.00043
O30 0.00016 -0.00026 0.00055
O31 -0.00010 0.00015 0.00010
O32 0.00018 -0.00003 -0.00021
O33 0.00039 -0.02157 -0.00116
O34 0.00016 -0.00642 0.00038
O35 -0.00007 -0.00061 0.00005
O36 -0.00071 0.00118 -0.00032
Zn1 -0.00310 -0.01261 0.00039
Zn2 -0.00044 -0.00994 0.00072
Zn3 -0.00042 -0.00038 0.00056
Zn4 0.00055 0.00093 0.00047
Zn5 0.00113 -0.00126 0.00890
Zn6 -0.00793 0.01078 0.00327
Zn7 -0.00029 -0.00034 -0.00033
Zn8 -0.00123 0.00041 0.00077
Ce1 -0.00005 0.00740 -0.00125
Ce2 -0.00019 -0.00753 -0.00114
Ce3 0.00451 0.00096 -0.00286
Ce4 0.00010 0.00037 -0.00070
Ce5 -0.00010 0.00002 -0.00097
Ce6 -0.00022 0.00244 0.00230
Ce7 0.00036 -0.00829 -0.00133
Ce8 -0.00024 0.00774 -0.00126
Ce9 0.00069 0.03599 -0.00777
Ce10 -0.00009 -0.00005 -0.00054
Ce11 -0.00014 -0.00093 -0.00062
Ce12 0.00069 0.04000 0.01851
Tl1 0.00039 0.00004 0.00052
Tl2 -0.00016 0.00017 0.00057
Tl3 0.00151 0.00086 0.00188
Tl4 -0.00019 -0.00163 0.00321
Tl5 -0.00168 0.00096 0.00200
Tl6 0.00116 0.00669 -0.00042
Tl7 -0.00184 0.00070 -0.00240
Tl8 -0.00116 -0.00057 -0.00005

O24 moved by -0.00002 -0.01500 0.00001; energy -217817.729380
O1 0.00019 0.00028 -0.00027
O2 0.00090 0.00016 0.00030
O3 -0.00128 -0.00244 0.00136
O4 0.03035 -0.02686 -0.01204
O5 0.00246 -0.00138 0.00002
O6 0.00064 -0.00985 0.00018
O7 -0.01295 -0.02804 0.01685
O8 0.00067 0.00001 0.00019
O9 0.01124 -0.00079 0.01029
O10 -0.01296 -0.00088 -0.00928
O11 0.00026 0.00002 -0.00006
O12 -0.00010 -0.00036 0.00106
O13 -0.00033 0.00044 0.00042
O14 -0.00015 0.00044 0.00120
O15 -0.00010 -0.00611 0.00096
O16 0.00003 -0.03382 0.00205
O17 -0.00006 0.00022 -0.00021
O18 0.00128 -0.00082 -0.00057
O19 -0.00037 -0.00008 -0.00089
O20 -0.00058 -0.00095 -0.00009
O21 -0.02345 -0.01264 -0.00988
O22 0.02859 -0.01119 0.00670
O23 -0.00155 0.00856 -0.00025
O24 -0.02200 0.17126 0.00670
O25 -0.00290 0.00131 0.00352
O26 0.00048 -0.00007 0.00066
O27 0.01020 -0.00022 -0.00925
O28 -0.01060 -0.00043 0.01063
O29 -0.00006 0.00028 0.00068
O30 0.00022 0.00016 0.00092
O31 0.00016 -0.00001 0.00228
O32 -0.00015 -0.00008 0.00190
O33 0.00001 0.02152 0.00190
O34 -0.00014 0.00623 0.00064
O35 -0.00002 -0.00075 0.00061
O36 -0.00092 0.00064 -0.00019
Zn1 0.00454 0.01068 0.00056
Zn2 -0.00161 0.01068 0.00107
Zn3 -0.00047 -0.00020 0.00011
Zn4 0.00058 0.00107 0.00009
Zn5 -0.00203 0.00167 -0.00943
Zn6 0.00801 -0.01078 -0.00619
Zn7 -0.00032 -0.00056 -0.00057
Zn8 -0.00122 0.00070 0.00000
Ce1 0.00019 -0.00750 -0.00141
Ce2 0.00038 0.00766 -0.00164
Ce3 -0.00345 -0.00070 0.00254
Ce4 0.00009 0.00044 -0.00050
Ce5 -0.00002 -0.00005 -0.00055
Ce6 0.00251 -0.00238 -0.00439
Ce7 -0.00007 0.00754 -0.00203
Ce8 -0.00027 -0.00716 -0.00229
Ce9 -0.00187 -0.04178 0.00972
Ce10 -0.00004 -0.00001 -0.00198
Ce11 -0.00012 -0.00063 -0.00188
Ce12 -0.00167 -0.03618 -0.01640
Tl1 0.00018 -0.00016 0.00017
Tl2 0.00031 0.00101 0.00147
Tl3 0.00155 0.00080 0.00163
Tl4 0.00144 -0.00077 0.00195
Tl5 -0.00192 0.00055 0.00044
Tl6 0.00151 -0.01113 -0.00112
Tl7 -0.00210 0.00390 0.00220
Tl8 -0.00119 -0.00046 -0.00064

O24 moved by 0.00240 0.00181 0.01470; energy -217817.729690
O1 -0.00029 0.00002 0.00295
O2 0.00024 -0.00029 0.00350
O3 0.00218 -0.00224 -0.00295
O4 -0.00539 0.01418 -0.01129
O5 0.00137 0.00164 -0.00411
O6 0.00003 0.00117 -0.00309
O7 0.00723 0.00332 -0.01752
O8 0.00082 0.00019 0.00232
O9 0.00457 -0.00190 0.00043
O10 0.00899 0.00222 0.00381
O11 0.00048 0.00074 0.00389
O12 -0.00003 -0.00007 0.00297
O13 -0.00039 0.00029 0.00340
O14 -0.00021 0.00001 0.00365
O15 0.00003 0.00087 -0.00115
O16 0.00057 0.00529 0.00783
O17 -0.00004 0.00069 0.00334
O18 0.00110 -0.00067 0.00083
O19 -0.00066 -0.00031 0.00291
O20 -0.00084 -0.00112 0.00255
O21 -0.00103 0.00530 -0.00930
O22 -0.00701 -0.00292 -0.01037
O23 0.00098 -0.00147 -0.00847
O24 0.02460 -0.02794 -0.13247
O25 -0.00659 -0.00780 0.01585
O26 0.00008 0.00018 0.00266
O27 -0.00732 0.00152 0.00356
O28 -0.00493 -0.00142 0.00019
O29 -0.00009 0.00048 0.00321
O30 0.00039 -0.00002 0.00499
O31 -0.00022 -0.00056 0.00370
O32 0.00024 -0.00085 0.00342
O33 -0.00327 -0.00425 0.04074
O34 -0.00014 -0.00087 -0.00202
O35 0.00006 -0.00015 0.00324
O36 0.00002 0.00130 0.00296
Zn1 -0.00009 -0.00295 0.00360
Zn2 -0.00137 -0.00041 0.00399
Zn3 -0.00059 -0.00029 -0.00201
Zn4 0.00075 0.00146 -0.00243
Zn5 -0.00108 0.00601 0.00249
Zn6 -0.01339 -0.00163 0.01125
Zn7 0.00012 -0.00057 -0.00287
Zn8 -0.00160 0.00067 -0.00077
Ce1 -0.00758 0.00121 -0.00887
Ce2 -0.00187 -0.00106 -0.00535
Ce3 0.00000 0.00154 0.00829
Ce4 0.00012 -0.00005 -0.00685
Ce5 0.00047 0.00016 -0.00628
Ce6 0.00189 -0.00023 0.00861
Ce7 0.00205 -0.00164 -0.00564
Ce8 0.00727 0.00154 -0.00859
Ce9 0.00086 -0.02131 0.03936
Ce10 0.00025 0.00000 -0.00625
Ce11 -0.00023 0.00037 -0.00669
Ce12 -0.00154 0.03199 0.05112
Tl1 0.00070 -0.00066 -0.00213
Tl2 -0.00048 0.00008 -0.00032
Tl3 0.00127 0.00039 -0.00109
Tl4 0.00093 -0.00028 0.00209
Tl5 -0.00205 0.00065 -0.00181
Tl6 0.00145 0.00198 0.01264
Tl7 -0.00150 -0.00092 -0.00043
Tl8 -0.00037 -0.00056 -0.00123

O24 moved by -0.00240 -0.00181 -0.01470; energy -217817.729718
O1 0.00062 0.00051 -0.00393
O2 0.00139 0.00015 -0.00314
O3 -0.00234 0.00150 0.00264
O4 0.00456 -0.01397 0.01215
O5 0.00048 0.00128 0.00140
O6 0.00106 -0.00104 0.00235
O7 -0.00484 -0.00226 0.01666
O8 0.00052 0.00022 -0.00231
O9 -0.00539 0.00189 0.00073
O10 -0.00888 -0.00199 -0.00267
O11 -0.00014 -0.00072 -0.00245
O12 -0.00015 -0.00002 -0.00124
O13 -0.00032 0.00052 -0.00271
O14 -0.00001 0.00031 -0.00162
O15 -0.00014 -0.00075 0.00224
O16 -0.00016 -0.00531 -0.00652
O17 0.00012 -0.00023 -0.00244
O18 0.00137 -0.00094 -0.00242
O19 -0.00008 0.00002 -0.00502
O20 -0.00030 -0.00037 -0.00308
O21 0.00206 -0.00524 0.00885
O22 0.00677 0.00225 0.01191
O23 -0.00212 0.00200 0.00772
O24 -0.02480 0.02573 0.12952
O25 0.00573 0.00604 -0.01770
O26 0.00094 -0.00031 -0.00192
O27 0.00723 -0.00138 -0.00218
O28 0.00435 0.00132 0.00065
O29 -0.00001 0.00044 -0.00218
O30 0.00000 -0.00009 -0.00352
O31 0.00027 0.00067 -0.00138
O32 -0.00021 0.00071 -0.00179
O33 0.00343 0.00400 -0.03861
O34 0.00016 0.00064 0.00301
O35 -0.00015 -0.00123 -0.00263
O36 -0.00167 0.00051 -0.00354
Zn1 0.00159 0.00099 -0.00285
Zn2 -0.00068 0.00108 -0.00236
Zn3 -0.00030 -0.00029 0.00272
Zn4 0.00038 0.00053 0.00305
Zn5 0.00019 -0.00577 -0.00312
Zn6 0.01419 0.00159 -0.01424
Zn7 -0.00074 -0.00033 0.00202
Zn8 -0.00084 0.00043 0.00155
Ce1 0.00763 -0.00127 0.00627
Ce2 0.00209 0.00116 0.00273
Ce3 0.00099 -0.00143 -0.00865
Ce4 0.00007 0.00085 0.00576
Ce5 -0.00060 -0.00021 0.00486
Ce6 0.00033 0.00042 -0.01073
Ce7 -0.00179 0.00086 0.00245
Ce8 -0.00767 -0.00093 0.00514
Ce9 -0.00186 0.01802 -0.03986
Ce10 -0.00039 -0.00005 0.00383
Ce11 -0.00003 -0.00192 0.00429
Ce12 0.00050 -0.02894 -0.05096
Tl1 -0.00014 0.00055 0.00288
Tl2 0.00066 0.00112 0.00237
Tl3 0.00179 0.00128 0.00466
Tl4 0.00036 -0.00217 0.00309
Tl5 -0.00154 0.00086 0.00431
Tl6 0.00088 -0.00643 -0.01476
Tl7 -0.00246 0.00562 0.00017
Tl8 -0.00201 -0.00046 0.00055

O25 moved by 0.01500 0.00000 0.00000; energy -217817.729957
O1 -0.00307 -0.00145 -0.00401
O2 0.00187 0.00046 -0.00087
O3 -0.00830 -0.00355 0.00128
O4 -0.00216 -0.00066 0.00199
O5 0.01081 -0.00224 -0.00184
O6 0.00008 0.00071 0.00129
O7 -0.00097 -0.00371 -0.00965
O8 0.00047 -0.00035 0.00017
O9 -0.00122 0.00000 0.00051
O10 -0.00117 0.00025 -0.00024
O11 0.00015 -0.00003 0.00020
O12 -0.00008 -0.00001 0.00054
O13 0.00034 0.00086 0.00005
O14 -0.00013 0.00014 0.00062
O15 -0.00005 -0.00004 0.00079
O16 0.00034 -0.00056 -0.00055
O17 0.00004 0.00025 -0.00003
O18 0.00412 -0.00266 0.00039
O19 -0.00100 -0.00028 -0.00202
O20 -0.00052 -0.00078 -0.00110
O21 0.00135 0.00052 -0.00146
O22 0.00241 -0.00064 0.00097
O23 0.00907 -0.00037 0.00557
O24 0.00299 0.00195 -0.00768
O25 -0.09344 0.05354 -0.00240
O26 0.00035 -0.00001 -0.00004
O27 0.00080 0.00007 0.00017
O28 0.00043 -0.00006 0.00009
O29 -0.00004 0.00045 -0.00006
O30 0.00018 -0.00008 0.00021
O31 0.00003 0.00003 0.00074
O32 0.00002 -0.00005 0.00043
O33 0.00007 0.00025 -0.00103
O34 -0.00010 -0.00004 0.00112
O35 0.00010 -0.00085 0.00014
O36 -0.00159 0.00242 -0.00008
Zn1 0.00346 0.00008 -0.00059
Zn2 -0.00387 -0.00105 0.00064
Zn3 -0.00102 0.00006 0.00043
Zn4 0.00101 0.00123 0.00123
Zn5 0.04539 -0.03931 -0.00788
Zn6 0.00918 -0.01608 0.01861
Zn7 0.00017 -0.00083 -0.00070
Zn8 -0.00005 0.00041 -0.00039
Ce1 0.00072 -0.00023 -0.00041
Ce2 0.00052 0.00025 -0.00036
Ce3 0.00044 -0.00162 -0.00167
Ce4 -0.00006 0.00044 0.00057
Ce5 -0.00021 -0.00045 -0.00047
Ce6 0.00015 0.00152 -0.00198
Ce7 -0.00026 -0.00030 -0.00069
Ce8 -0.00085 0.00024 -0.00084
Ce9 0.00029 -0.00277 0.00125
Ce10 -0.00006 0.00033 -0.00049
Ce11 -0.00023 -0.00095 -0.00012
Ce12 -0.00267 0.00057 0.00407
Tl1 -0.00084 -0.00023 0.00035
Tl2 0.00274 0.00075 0.00198
Tl3 0.00182 0.00123 0.00299
Tl4 0.03339 0.01169 -0.00006
Tl5 0.00093 0.00139 -0.00009
Tl6 -0.00392 0.00030 0.00018
Tl7 -0.00093 -0.00012 0.00031
Tl8 -0.00745 -0.00001 -0.00014

O25 moved by -0.01500 0.00000 0.00000; energy -217817.729976
O1 0.00337 0.00197 0.00301
O2 -0.00022 -0.00060 0.00122
O3 0.00807 0.00265 -0.00160
O4 0.00149 0.00058 -0.00134
O5 -0.00899 0.00537 -0.00090
O6 0.00099 -0.00063 -0.00200
O7 0.00337 0.00477 0.00871
O8 0.00087 0.00075 -0.00016
O9 0.00043 0.00000 0.00071
O10 0.00119 -0.00005 0.00135
O11 0.00019 0.00003 0.00124
O12 -0.00009 -0.00008 0.00119
O13 -0.00104 -0.00005 0.00064
O14 -0.00009 0.00018 0.00140
O15 -0.00007 0.00014 0.00033
O16 0.00007 0.00039 0.00187
O17 0.00004 0.00019 0.00093
O18 -0.00161 0.00100 -0.00203
O19 0.00026 0.00000 -0.00010
O20 -0.00063 -0.00071 0.00055
O21 -0.00039 -0.00055 0.00094
O22 -0.00266 0.00009 0.00066
O23 -0.01005 0.00095 -0.00626
O24 -0.00347 -0.00272 0.00652
O25 0.09167 -0.05994 0.00051
O26 0.00066 -0.00012 0.00077
O27 -0.00084 0.00005 0.00120
O28 -0.00105 -0.00003 0.00082
O29 -0.00006 0.00047 0.00109
O30 0.00020 -0.00003 0.00122
O31 0.00003 0.00010 0.00159
O32 0.00000 -0.00007 0.00121
O33 0.00023 -0.00032 0.00188
O34 0.00012 -0.00016 -0.00008
O35 -0.00018 -0.00052 0.00047
O36 -0.00007 -0.00061 -0.00049
Zn1 -0.00194 -0.00195 0.00140
Zn2 0.00181 0.00174 0.00099
Zn3 0.00012 -0.00062 0.00028
Zn4 0.00013 0.00076 -0.00061
Zn5 -0.04731 0.04274 0.00805
Zn6 -0.00981 0.01621 -0.02154
Zn7 -0.00078 -0.00008 -0.00015
Zn8 -0.00239 0.00070 0.00116
Ce1 -0.00057 0.00013 -0.00219
Ce2 -0.00030 -0.00012 -0.00229
Ce3 0.00061 0.00173 0.00121
Ce4 0.00023 0.00037 -0.00164
Ce5 0.00008 0.00040 -0.00095
Ce6 0.00208 -0.00131 -0.00024
Ce7 0.00052 -0.00045 -0.00253
Ce8 0.00035 0.00035 -0.00263
Ce9 -0.00112 0.00074 -0.00212
Ce10 -0.00008 -0.00037 -0.00193
Ce11 -0.00004 -0.00061 -0.00227
Ce12 0.00199 -0.00011 -0.00505
Tl1 0.00140 0.00011 0.00039
Tl2 -0.00251 0.00045 0.00009
Tl3 0.00125 0.00045 0.00060
Tl4 -0.02991 -0.01289 0.00485
Tl5 -0.00454 0.00018 0.00271
Tl6 0.00698 -0.00473 -0.00172
Tl7 -0.00304 0.00477 -0.00053
Tl8 0.00497 -0.00103 -0.00046

O25 moved by 0.00002 0.01500 -0.00001; energy -217817.729426
O1 -0.00071 -0.00049 -0.00337
O2 0.00085 0.00020 -0.00006
O3 0.00978 0.02090 -0.00350
O4 0.00029 0.00851 -0.00643
O5 0.00514 0.01155 0.00097
O6 0.00075 0.00102 0.00087
O7 -0.00119 0.00785 0.02035
O8 0.00044 -0.00030 0.00017
O9 -0.00043 0.00004 -0.00057
O10 0.00095 -0.00034 0.00128
O11 0.00022 -0.00007 0.00072
O12 -0.00012 -0.00002 0.00088
O13 0.00037 0.00037 0.00080
O14 -0.00014 0.00015 0.00087
O15 -0.00008 0.00044 0.00045
O16 0.00000 0.00128 0.00148
O17 -0.00002 0.00018 0.00040
O18 0.00102 -0.00350 -0.00351
O19 -0.00058 -0.00034 -0.00169
O20 -0.00040 -0.00070 -0.00095
O21 0.00101 0.00027 0.00130
O22 -0.00160 -0.00097 0.00134
O23 -0.00469 -0.00094 -0.00579
O24 0.00651 -0.00266 -0.00849
O25 0.05832 -0.16493 0.02472
O26 0.00047 -0.00005 0.00001
O27 -0.00059 -0.00010 0.00108
O28 -0.00037 0.00015 0.00005
O29 0.00000 0.00046 0.00046
O30 0.00022 -0.00005 0.00056
O31 -0.00003 0.00013 0.00104
O32 0.00008 0.00001 0.00066
O33 0.00005 -0.00089 0.00010
O34 0.00004 -0.00043 -0.00022
O35 -0.00009 -0.00012 0.00045
O36 0.00012 0.00126 -0.00123
Zn1 -0.00143 -0.00634 -0.00327
Zn2 -0.00065 -0.00056 -0.00061
Zn3 -0.00103 0.00043 0.00048
Zn4 0.00087 0.00112 0.00109
Zn5 -0.06931 0.08634 0.01065
Zn6 -0.01437 0.03086 -0.03887
Zn7 -0.00019 -0.00071 -0.00011
Zn8 -0.00082 -0.00029 0.00423
Ce1 -0.00005 0.00048 -0.00088
Ce2 -0.00023 -0.00050 -0.00139
Ce3 0.00055 0.00297 -0.00009
Ce4 -0.00030 0.00054 -0.00020
Ce5 0.00008 -0.00016 -0.00112
Ce6 0.00352 -0.00217 0.00048
Ce7 0.00046 -0.00067 -0.00165
Ce8 -0.00011 0.00055 -0.00138
Ce9 -0.00344 -0.00409 0.00233
Ce10 0.00012 0.00010 -0.00103
Ce11 -0.00041 -0.00102 -0.00090
Ce12 0.00324 0.00655 -0.00537
Tl1 0.00058 -0.00052 0.00009
Tl2 -0.00254 -0.00289 0.00027
Tl3 0.00149 0.00143 0.00265
Tl4 0.01132 0.00907 -0.00027
Tl5 -0.00060 0.00841 0.00770
Tl6 0.00043 -0.00085 -0.00230
Tl7 -0.00076 -0.00483 0.00243
Tl8 -0.00209 -0.00111 0.00181

O25 moved by -0.00002 -0.01500 0.00001; energy -217817.729487
O1 0.00106 0.00100 0.00239
O2 0.00078 -0.00033 0.00044
O3 -0.00975 -0.02121 0.00309
O4 -0.00096 -0.00877 0.00726
O5 -0.00329 -0.00881 -0.00354
O6 0.00036 -0.00097 -0.00162
O7 0.00352 -0.00667 -0.02096
O8 0.00089 0.00070 -0.00017
O9 -0.00036 -0.00003 0.00181
O10 -0.00091 0.00054 -0.00016
O11 0.00013 0.00007 0.00074
O12 -0.00006 -0.00007 0.00086
O13 -0.00107 0.00043 -0.00011
O14 -0.00008 0.00017 0.00117
O15 -0.00003 -0.00034 0.00068
O16 0.00040 -0.00145 -0.00013
O17 0.00009 0.00026 0.00051
O18 0.00143 0.00191 0.00187
O19 -0.00016 0.00006 -0.00043
O20 -0.00074 -0.00079 0.00042
O21 -0.00007 -0.00029 -0.00184
O22 0.00131 0.00042 0.00026
O23 0.00367 0.00153 0.00501
O24 -0.00705 0.00195 0.00731
O25 -0.05503 0.15639 -0.03035
O26 0.00054 -0.00009 0.00073
O27 0.00053 0.00022 0.00030
O28 -0.00026 -0.00024 0.00087
O29 -0.00010 0.00046 0.00058
O30 0.00016 -0.00006 0.00089
O31 0.00009 0.00000 0.00129
O32 -0.00005 -0.00013 0.00099
O33 0.00026 0.00081 0.00076
O34 -0.00002 0.00023 0.00126
O35 0.00000 -0.00124 0.00017
O36 -0.00179 0.00059 0.00062
Zn1 0.00290 0.00450 0.00407
Zn2 -0.00139 0.00128 0.00230
Zn3 0.00013 -0.00100 0.00025
Zn4 0.00026 0.00087 -0.00048
Zn5 0.06294 -0.07978 -0.00962
Zn6 0.01482 -0.03106 0.03819
Zn7 -0.00042 -0.00020 -0.00073
Zn8 -0.00164 0.00140 -0.00341
Ce1 0.00019 -0.00057 -0.00175
Ce2 0.00044 0.00064 -0.00128
Ce3 0.00048 -0.00285 -0.00036
Ce4 0.00048 0.00027 -0.00090
Ce5 -0.00021 0.00012 -0.00032
Ce6 -0.00134 0.00236 -0.00270
Ce7 -0.00020 -0.00008 -0.00160
Ce8 -0.00039 0.00003 -0.00210
Ce9 0.00268 0.00205 -0.00324
Ce10 -0.00026 -0.00015 -0.00140
Ce11 0.00014 -0.00055 -0.00150
Ce12 -0.00387 -0.00607 0.00435
Tl1 -0.00002 0.00039 0.00065
Tl2 0.00270 0.00415 0.00186
Tl3 0.00157 0.00024 0.00093
Tl4 -0.00966 -0.01142 0.00532
Tl5 -0.00296 -0.00680 -0.00516
Tl6 0.00258 -0.00363 0.00084
Tl7 -0.00317 0.00960 -0.00272
Tl8 -0.00026 0.00008 -0.00251

O25 moved by 0.00240 0.00181 0.01470; energy -217817.729490
O1 -0.00378 -0.00308 -0.00217
O2 0.00120 0.00150 0.00300
O3 -0.00017 -0.00023 -0.00625
O4 0.00045 -0.00156 0.00222
O5 0.00550 0.00154 -0.00616
O6 0.00150 -0.00023 -0.00259
O7 -0.00276 0.01164 0.01418
O8 0.00019 -0.00136 0.00362
O9 0.00012 -0.00021 0.00364
O10 0.00088 0.00029 0.00415
O11 0.00049 0.00029 0.00431
O12 -0.00001 -0.00009 0.00409
O13 0.00204 0.00084 0.00548
O14 -0.00022 0.00001 0.00427
O15 0.00003 0.00015 0.00265
O16 -0.00011 0.00057 0.00426
O17 -0.00005 0.00030 0.00347
O18 0.00358 -0.00517 -0.00126
O19 -0.00150 -0.00064 0.00120
O20 -0.00084 -0.00105 0.00150
O21 -0.00030 -0.00098 -0.00287
O22 -0.00167 0.00067 -0.00180
O23 0.01354 -0.00178 0.01122
O24 -0.01545 -0.00441 0.01739
O25 -0.01055 0.01848 -0.15956
O26 -0.00001 -0.00012 0.00216
O27 -0.00066 0.00039 0.00366
O28 -0.00076 -0.00036 0.00299
O29 -0.00005 0.00045 0.00366
O30 0.00032 0.00008 0.00369
O31 -0.00020 0.00005 0.00407
O32 0.00018 -0.00033 0.00401
O33 0.00044 -0.00043 0.00481
O34 -0.00019 -0.00033 0.00393
O35 0.00016 0.00052 0.00456
O36 -0.00273 0.00327 -0.00252
Zn1 -0.00167 -0.00286 0.00520
Zn2 -0.00127 0.00033 0.00484
Zn3 -0.00218 0.00166 -0.00248
Zn4 0.00170 0.00205 -0.00218
Zn5 -0.01644 0.01702 0.01546
Zn6 0.01959 -0.04462 0.07857
Zn7 0.00089 -0.00200 -0.00200
Zn8 -0.00043 0.00281 0.00232
Ce1 -0.00050 0.00008 -0.00800
Ce2 -0.00040 -0.00005 -0.00769
Ce3 -0.00139 -0.00494 -0.00462
Ce4 -0.00104 0.00042 -0.00652
Ce5 0.00096 -0.00039 -0.00921
Ce6 -0.00054 0.00488 -0.00504
Ce7 0.00057 -0.00064 -0.00749
Ce8 0.00029 0.00046 -0.00803
Ce9 0.00213 0.00432 -0.00626
Ce10 0.00068 0.00049 -0.00706
Ce11 -0.00090 -0.00037 -0.00656
Ce12 0.00426 -0.00201 -0.01060
Tl1 -0.00037 -0.00374 -0.00334
Tl2 0.00048 0.00062 0.00345
Tl3 0.00170 0.00121 0.00138
Tl4 0.00337 -0.00216 0.00932
Tl5 0.00348 0.00875 0.02512
Tl6 0.00263 -0.00179 0.00396
Tl7 -0.00138 0.00175 0.00278
Tl8 -0.00286 0.00006 0.00169

O25 moved by -0.00240 -0.00181 -0.01470; energy -217817.729538
O1 0.00413 0.00365 0.00116
O2 0.00040 -0.00169 -0.00264
O3 -0.00007 -0.00071 0.00595
O4 -0.00107 0.00159 -0.00156
O5 -0.00365 0.00128 0.00336
O6 -0.00040 0.00031 0.00182
O7 0.00500 -0.01033 -0.01494
O8 0.00115 0.00181 -0.00366
O9 -0.00090 0.00022 -0.00243
O10 -0.00084 -0.00009 -0.00304
O11 -0.00015 -0.00029 -0.00288
O12 -0.00016 0.00000 -0.00237
O13 -0.00282 -0.00005 -0.00486
O14 0.00000 0.00031 -0.00225
O15 -0.00014 -0.00005 -0.00155
O16 0.00052 -0.00073 -0.00294
O17 0.00013 0.00014 -0.00258
O18 -0.00116 0.00362 -0.00031
O19 0.00079 0.00035 -0.00329
O20 -0.00030 -0.00043 -0.00202
O21 0.00124 0.00096 0.00227
O22 0.00139 -0.00121 0.00336
O23 -0.01428 0.00225 -0.01188
O24 0.01464 0.00357 -0.01834
O25 0.00831 -0.01496 0.15371
O26 0.00104 -0.00001 -0.00142
O27 0.00061 -0.00028 -0.00231
O28 0.00014 0.00027 -0.00209
O29 -0.00004 0.00048 -0.00263
O30 0.00006 -0.00020 -0.00226
O31 0.00027 0.00007 -0.00175
O32 -0.00016 0.00021 -0.00238
O33 -0.00013 0.00034 -0.00397
O34 0.00021 0.00013 -0.00291
O35 -0.00025 -0.00189 -0.00395
O36 0.00110 -0.00149 0.00202
Zn1 0.00316 0.00096 -0.00433
Zn2 -0.00078 0.00039 -0.00309
Zn3 0.00133 -0.00230 0.00322
Zn4 -0.00059 -0.00007 0.00280
Zn5 0.01581 -0.01701 -0.01639
Zn6 -0.01819 0.04003 -0.07504
Zn7 -0.00153 0.00114 0.00114
Zn8 -0.00201 -0.00174 -0.00160
Ce1 0.00065 -0.00017 0.00542
Ce2 0.00062 0.00018 0.00506
Ce3 0.00241 0.00503 0.00420
Ce4 0.00125 0.00038 0.00545
Ce5 -0.00110 0.00036 0.00787
Ce6 0.00277 -0.00465 0.00289
Ce7 -0.00031 -0.00011 0.00429
Ce8 -0.00079 0.00012 0.00458
Ce9 -0.00295 -0.00632 0.00544
Ce10 -0.00082 -0.00055 0.00466
Ce11 0.00063 -0.00120 0.00418
Ce12 -0.00490 0.00250 0.00964
Tl1 0.00101 0.00374 0.00412
Tl2 -0.00029 0.00058 -0.00142
Tl3 0.00136 0.00045 0.00216
Tl4 -0.00228 -0.00037 -0.00415
Tl5 -0.00742 -0.00762 -0.02479
Tl6 0.00038 -0.00268 -0.00534
Tl7 -0.00257 0.00291 -0.00298
Tl8 0.00051 -0.00109 -0.00244

O26 moved by 0.01500 0.00000 0.00000; energy -217817.729863
O1 -0.00117 0.00189 -0.00202
O2 0.02084 -0.02553 0.00173
O3 -0.00006 -0.00015 -0.00110
O4 -0.00021 -0.00009 -0.00009
O5 0.00146 0.00159 -0.00064
O6 0.00051 0.00004 -0.00064
O7 0.00141 0.00066 -0.00083
O8 0.01364 0.02447 0.00201
O9 -0.00032 0.00004 0.00011
O10 0.00024 0.00007 0.00031
O11 0.00591 0.00003 0.00178
O12 0.00020 0.00384 0.00800
O13 0.00866 -0.00081 0.00035
O14 -0.00023 -0.00458 0.00865
O15 -0.00002 -0.00003 0.00083
O16 0.00008 0.00001 -0.00040
O17 -0.00689 0.00031 0.00114
O18 0.00260 -0.00095 -0.00107
O19 -0.00262 0.00579 0.00219
O20 0.00866 -0.03182 0.00367
O21 0.00030 0.00002 -0.00062
O22 -0.00031 -0.00036 0.00054
O23 -0.00049 0.00028 -0.00062
O24 -0.00031 -0.00035 -0.00100
O25 -0.00067 -0.00094 -0.00137
O26 -0.10706 0.03693 0.03623
O27 -0.00027 0.00006 0.00049
O28 -0.00038 -0.00004 0.00016
O29 -0.00031 -0.00975 -0.00994
O30 0.00029 0.01216 -0.00859
O31 -0.02005 0.00116 0.00221
O32 0.02049 0.00099 -0.00056
O33 0.00008 -0.00012 -0.00073
O34 0.00003 -0.00001 0.00086
O35 0.02840 -0.00040 0.00265
O36 -0.00024 -0.00175 -0.00862
Zn1 0.00067 -0.00096 0.00084
Zn2 -0.00086 0.00030 0.00095
Zn3 -0.00743 0.00074 0.00088
Zn4 0.01144 0.00113 -0.00141
Zn5 -0.00071 0.00019 0.00001
Zn6 -0.00014 -0.00005 -0.00110
Zn7 0.00992 -0.01522 -0.01069
Zn8 -0.00191 -0.00076 0.00236
Ce1 -0.00564 -0.00096 -0.00058
Ce2 -0.00596 0.00080 -0.00042
Ce3 0.00051 0.00006 0.00007
Ce4 -0.00307 0.00385 0.00208
Ce5 -0.00207 0.00142 -0.01019
Ce6 0.00109 0.00011 -0.00065
Ce7 0.00575 -0.00018 -0.00110
Ce8 0.00623 -0.00014 -0.00105
Ce9 -0.00036 -0.00110 0.00056
Ce10 -0.00076 -0.00060 -0.01104
Ce11 0.02826 -0.00151 -0.01210
Ce12 -0.00027 0.00025 0.00045
Tl1 -0.00530 -0.00139 0.00244
Tl2 0.00129 0.00095 0.00236
Tl3 0.00081 0.00134 -0.00148
Tl4 0.00093 -0.00132 0.00294
Tl5 -0.00187 0.00095 0.00204
Tl6 0.00157 -0.00218 -0.00042
Tl7 -0.00229 0.00212 0.00030
Tl8 -0.00205 -0.00041 -0.00121

O26 moved by -0.01500 0.00000 0.00000; energy -217817.729853
O1 0.00153 -0.00121 0.00089
O2 -0.01924 0.02586 -0.00121
O3 -0.00007 -0.00060 0.00068
O4 -0.00043 -0.00001 0.00074
O5 0.00040 0.00135 -0.00214
O6 0.00059 0.00004 -0.00014
O7 0.00093 0.00048 -0.00001
O8 -0.01208 -0.02430 -0.00181
O9 -0.00046 -0.00004 0.00106
O10 -0.00020 0.00013 0.00078
O11 -0.00557 -0.00002 -0.00028
O12 -0.00036 -0.00405 -0.00631
O13 -0.00942 0.00162 0.00039
O14 0.00003 0.00504 -0.00667
O15 -0.00008 0.00014 0.00026
O16 0.00032 -0.00017 0.00170
O17 0.00699 0.00013 -0.00018
O18 -0.00012 -0.00066 -0.00048
O19 0.00162 -0.00639 -0.00413
O20 -0.01013 0.02999 -0.00385
O21 0.00064 -0.00004 0.00003
O22 0.00003 -0.00019 0.00102
O23 -0.00044 0.00028 -0.00015
O24 -0.00033 -0.00040 -0.00012
O25 -0.00036 -0.00088 -0.00035
O26 0.10712 -0.03647 -0.03166
O27 0.00022 0.00006 0.00086
O28 -0.00024 -0.00005 0.00074
O29 0.00019 0.01044 0.01087
O30 0.00006 -0.01197 0.00995
O31 0.02010 -0.00100 0.00029
O32 -0.02044 -0.00110 0.00204
O33 0.00022 0.00004 0.00155
O34 0.00000 -0.00019 0.00015
O35 -0.02838 -0.00100 -0.00187
O36 -0.00124 0.00352 0.00784
Zn1 0.00081 -0.00092 0.00003
Zn2 -0.00119 0.00041 0.00077
Zn3 0.00654 -0.00125 -0.00023
Zn4 -0.01025 0.00066 0.00177
Zn5 -0.00017 0.00007 -0.00059
Zn6 -0.00002 0.00005 -0.00166
Zn7 -0.01034 0.01473 0.00988
Zn8 -0.00061 0.00183 -0.00153
Ce1 0.00578 0.00081 -0.00196
Ce2 0.00616 -0.00062 -0.00216
Ce3 0.00050 0.00003 -0.00047
Ce4 0.00334 -0.00304 -0.00347
Ce5 0.00192 -0.00148 0.00863
Ce6 0.00110 0.00011 -0.00149
Ce7 -0.00547 -0.00056 -0.00211
Ce8 -0.00672 0.00072 -0.00241
Ce9 -0.00043 -0.00090 -0.00140
Ce10 -0.00153 0.00035 0.00719
Ce11 -0.02565 -0.00042 0.00728
Ce12 -0.00035 0.00021 -0.00144
Tl1 0.00586 0.00122 -0.00180
Tl2 -0.00109 0.00025 -0.00023
Tl3 0.00230 0.00034 0.00505
Tl4 0.00032 -0.00112 0.00228
Tl5 -0.00176 0.00056 0.00049
Tl6 0.00146 -0.00229 -0.00098
Tl7 -0.00166 0.00254 -0.00050
Tl8 -0.00028 -0.00062 0.00053

O26 moved by 0.00002 0.01500 -0.00001; energy -217817.728946
O1 0.00148 0.00555 -0.00752
O2 -0.02522 0.01684 -0.00746
O3 -0.00018 -0.00124 0.00030
O4 -0.00030 -0.00004 0.00066
O5 0.00083 0.00124 -0.00136
O6 0.00056 -0.00008 -0.00020
O7 0.00110 0.00047 -0.00009
O8 0.02520 0.02248 0.00864
O9 -0.00040 -0.00017 0.00091
O10 0.00003 0.00027 0.00082
O11 0.00014 0.00065 0.00100
O12 0.00032 -0.00027 0.00197
O13 -0.00035 0.00564 0.00045
O14 -0.00060 -0.00031 0.00033
O15 -0.00017 0.00008 0.00093
O16 0.00031 -0.00005 0.00103
O17 0.00018 0.00135 0.00050
O18 0.00188 -0.00114 -0.00222
O19 0.01282 0.02782 -0.00389
O20 -0.02913 0.03051 0.00710
O21 0.00045 0.00001 0.00006
O22 -0.00021 -0.00016 0.00108
O23 -0.00050 0.00040 -0.00017
O24 -0.00026 -0.00038 -0.00031
O25 -0.00046 -0.00089 -0.00092
O26 0.03829 -0.22854 -0.03230
O27 -0.00004 0.00012 0.00090
O28 -0.00032 -0.00012 0.00091
O29 -0.00088 0.00036 0.00112
O30 0.00194 -0.00098 -0.00089
O31 0.00028 -0.00804 0.00467
O32 -0.00056 -0.00050 0.00233
O33 0.00006 -0.00004 0.00052
O34 0.00009 -0.00011 0.00065
O35 -0.00047 -0.00255 -0.00013
O36 -0.00587 0.00215 0.01113
Zn1 0.00071 -0.00087 0.00009
Zn2 -0.00092 0.00047 0.00066
Zn3 -0.00187 0.00030 0.00293
Zn4 0.00674 0.05911 -0.03927
Zn5 -0.00045 0.00027 -0.00041
Zn6 -0.00009 -0.00008 -0.00154
Zn7 -0.01404 0.06648 0.04853
Zn8 -0.00190 0.00421 0.00101
Ce1 -0.00012 0.00013 -0.00122
Ce2 0.00008 0.00008 -0.00236
Ce3 0.00061 -0.00001 -0.00065
Ce4 -0.00417 -0.01293 0.00181
Ce5 0.00005 -0.01495 -0.00076
Ce6 0.00109 0.00016 -0.00168
Ce7 0.00015 -0.00081 -0.00309
Ce8 -0.00003 0.00075 -0.00015
Ce9 -0.00038 -0.00087 -0.00103
Ce10 0.00226 0.01838 0.00100
Ce11 -0.00675 0.01468 0.00371
Ce12 -0.00032 0.00015 -0.00103
Tl1 0.00228 0.00025 -0.00078
Tl2 -0.00111 0.00040 -0.00099
Tl3 0.00113 -0.00300 0.00083
Tl4 0.00102 -0.00118 0.00384
Tl5 -0.00266 -0.00139 0.00160
Tl6 0.00153 -0.00235 -0.00100
Tl7 -0.00172 0.00251 -0.00061
Tl8 -0.00119 -0.00022 -0.00006

O26 moved by -0.00002 -0.01500 0.00001; energy -217817.728945
O1 -0.00115 -0.00511 0.00650
O2 0.02645 -0.01688 0.00783
O3 0.00005 0.00048 -0.00069
O4 -0.00034 -0.00007 0.00002
O5 0.00102 0.00169 -0.00139
O6 0.00054 0.00016 -0.00055
O7 0.00124 0.00066 -0.00071
O8 -0.02436 -0.02238 -0.00869
O9 -0.00039 0.00017 0.00032
O10 0.00001 -0.00007 0.00030
O11 0.00021 -0.00064 0.00042
O12 -0.00050 0.00024 -0.00023
O13 -0.00036 -0.00486 0.00028
O14 0.00038 0.00058 0.00172
O15 0.00005 0.00002 0.00019
O16 0.00010 -0.00011 0.00030
O17 -0.00010 -0.00090 0.00038
O18 0.00060 -0.00045 0.00065
O19 -0.01341 -0.02771 0.00191
O20 0.02862 -0.03244 -0.00765
O21 0.00050 -0.00003 -0.00061
O22 -0.00007 -0.00038 0.00051
O23 -0.00043 0.00016 -0.00058
O24 -0.00038 -0.00038 -0.00078
O25 -0.00057 -0.00093 -0.00078
O26 -0.03480 0.22903 0.02391
O27 -0.00001 0.00000 0.00046
O28 -0.00031 0.00002 0.00002
O29 0.00079 0.00063 -0.00008
O30 -0.00153 0.00083 0.00229
O31 -0.00022 0.00825 -0.00209
O32 0.00059 0.00037 -0.00058
O33 0.00025 -0.00004 0.00034
O34 -0.00007 -0.00010 0.00039
O35 0.00037 0.00118 0.00071
O36 0.00424 -0.00032 -0.01174
Zn1 0.00077 -0.00102 0.00075
Zn2 -0.00112 0.00023 0.00105
Zn3 0.00097 -0.00092 -0.00225
Zn4 -0.00615 -0.06305 0.04402
Zn5 -0.00044 -0.00001 -0.00020
Zn6 -0.00007 0.00008 -0.00124
Zn7 0.01171 -0.06215 -0.04485
Zn8 -0.00057 -0.00314 -0.00021
Ce1 0.00026 -0.00019 -0.00140
Ce2 0.00014 0.00003 -0.00031
Ce3 0.00042 0.00010 0.00018
Ce4 0.00437 0.01373 -0.00289
Ce5 -0.00018 0.01493 -0.00065
Ce6 0.00111 0.00007 -0.00054
Ce7 0.00011 0.00001 -0.00014
Ce8 -0.00046 -0.00012 -0.00329
Ce9 -0.00041 -0.00111 0.00013
Ce10 -0.00235 -0.01839 -0.00341
Ce11 0.00626 -0.01601 -0.00596
Ce12 -0.00030 0.00031 -0.00002
Tl1 -0.00173 -0.00034 0.00151
Tl2 0.00129 0.00081 0.00308
Tl3 0.00195 0.00466 0.00271
Tl4 0.00022 -0.00127 0.00135
Tl5 -0.00093 0.00290 0.00091
Tl6 0.00150 -0.00212 -0.00043
Tl7 -0.00223 0.00217 0.00040
Tl8 -0.00117 -0.00081 -0.00062

O26 moved by 0.00240 0.00181 0.01470; energy -217817.729637
O1 -0.00143 -0.00745 0.00783
O2 -0.00439 -0.00237 -0.01271
O3 -0.00042 -0.00113 0.00305
O4 -0.00048 0.00012 0.00266
O5 0.00146 0.00074 0.00158
O6 0.00066 0.00025 0.00187
O7 0.00058 -0.00007 0.00264
O8 -0.00100 0.00557 -0.00969
O9 -0.00045 -0.00006 0.00276
O10 0.00007 0.00014 0.00219
O11 0.00064 -0.00020 -0.00149
O12 0.00137 0.00463 0.00207
O13 0.00171 0.00147 -0.00193
O14 0.00139 -0.00507 0.00258
O15 0.00054 0.00016 0.00295
O16 -0.00029 0.00010 0.00292
O17 -0.00095 0.00010 -0.00275
O18 0.00039 -0.00105 -0.00351
O19 0.00721 0.01524 -0.00953
O20 0.00613 -0.00081 -0.01486
O21 0.00059 0.00019 0.00228
O22 -0.00034 -0.00022 0.00320
O23 -0.00039 0.00018 0.00201
O24 -0.00021 -0.00063 0.00172
O25 -0.00093 -0.00127 0.00096
O26 0.02187 -0.05054 -0.13701
O27 -0.00001 0.00017 0.00279
O28 -0.00029 -0.00031 0.00450
O29 -0.00143 0.00562 0.00095
O30 -0.00151 -0.00781 0.00181
O31 0.00023 0.00410 0.04130
O32 0.00138 -0.00026 0.00774
O33 -0.00044 -0.00020 0.00274
O34 0.00045 -0.00028 0.00289
O35 0.00127 -0.00130 -0.00925
O36 -0.01010 0.00665 0.01850
Zn1 0.00067 -0.00107 -0.00203
Zn2 -0.00043 0.00018 -0.00143
Zn3 -0.00059 -0.00159 0.00422
Zn4 0.00059 -0.00859 0.01974
Zn5 -0.00051 0.00048 -0.00208
Zn6 -0.00009 0.00039 -0.00340
Zn7 -0.00537 0.03923 0.03527
Zn8 0.00237 0.00356 -0.00291
Ce1 -0.00027 0.00229 -0.00471
Ce2 -0.00028 -0.00199 -0.00472
Ce3 0.00090 0.00003 -0.00468
Ce4 -0.00258 -0.00026 0.01261
Ce5 -0.00063 -0.00139 0.00622
Ce6 0.00060 0.00008 -0.00597
Ce7 0.00021 -0.00747 -0.00761
Ce8 0.00003 0.00722 -0.00798
Ce9 0.00013 -0.00046 -0.00530
Ce10 0.00150 0.00345 0.02297
Ce11 -0.01342 0.00078 0.03250
Ce12 -0.00002 0.00028 -0.00512
Tl1 0.00056 0.00073 0.00441
Tl2 -0.00212 -0.00026 -0.00309
Tl3 -0.00066 0.00043 0.00207
Tl4 0.00024 -0.00092 0.00019
Tl5 -0.00035 0.00047 0.00067
Tl6 0.00124 -0.00224 -0.00278
Tl7 -0.00129 0.00236 -0.00144
Tl8 -0.00332 -0.00004 -0.00143

O26 moved by -0.00240 -0.00181 -0.01470; energy -217817.729620
O1 0.00173 0.00789 -0.00872
O2 0.00628 0.00211 0.01319
O3 0.00030 0.00036 -0.00342
O4 -0.00017 -0.00022 -0.00197
O5 0.00041 0.00219 -0.00431
O6 0.00044 -0.00018 -0.00262
O7 0.00175 0.00120 -0.00344
O8 0.00257 -0.00499 0.00988
O9 -0.00034 0.00006 -0.00152
O10 -0.00003 0.00007 -0.00105
O11 -0.00030 0.00021 0.00299
O12 -0.00157 -0.00476 -0.00032
O13 -0.00244 -0.00065 0.00262
O14 -0.00163 0.00546 -0.00054
O15 -0.00067 -0.00006 -0.00184
O16 0.00071 -0.00026 -0.00158
O17 0.00104 0.00035 0.00374
O18 0.00208 -0.00057 0.00190
O19 -0.00805 -0.01564 0.00736
O20 -0.00760 -0.00034 0.01442
O21 0.00036 -0.00022 -0.00283
O22 0.00005 -0.00032 -0.00161
O23 -0.00053 0.00038 -0.00276
O24 -0.00043 -0.00012 -0.00281
O25 -0.00010 -0.00056 -0.00266
O26 -0.01923 0.04811 0.13860
O27 -0.00004 -0.00005 -0.00141
O28 -0.00034 0.00022 -0.00362
O29 0.00136 -0.00469 0.00015
O30 0.00192 0.00772 -0.00031
O31 -0.00013 -0.00408 -0.04032
O32 -0.00144 0.00014 -0.00609
O33 0.00076 0.00012 -0.00187
O34 -0.00045 0.00007 -0.00184
O35 -0.00142 -0.00009 0.00996
O36 0.00828 -0.00473 -0.01885
Zn1 0.00081 -0.00082 0.00286
Zn2 -0.00161 0.00052 0.00312
Zn3 -0.00031 0.00104 -0.00347
Zn4 0.00042 0.00983 -0.01918
Zn5 -0.00038 -0.00022 0.00148
Zn6 -0.00007 -0.00038 0.00061
Zn7 0.00378 -0.03700 -0.03491
Zn8 -0.00479 -0.00245 0.00369
Ce1 0.00044 -0.00239 0.00206
Ce2 0.00051 0.00214 0.00202
Ce3 0.00013 0.00006 0.00422
Ce4 0.00280 0.00102 -0.01391
Ce5 0.00051 0.00135 -0.00781
Ce6 0.00161 0.00014 0.00376
Ce7 0.00004 0.00684 0.00438
Ce8 -0.00055 -0.00674 0.00448
Ce9 -0.00093 -0.00153 0.00440
Ce10 -0.00312 -0.00366 -0.02629
Ce11 0.01430 -0.00249 -0.03534
Ce12 -0.00060 0.00018 0.00406
Tl1 -0.00003 -0.00086 -0.00364
Tl2 0.00228 0.00145 0.00515
Tl3 0.00375 0.00125 0.00156
Tl4 0.00099 -0.00152 0.00499
Tl5 -0.00323 0.00104 0.00185
Tl6 0.00179 -0.00223 0.00136
Tl7 -0.00265 0.00232 0.00123
Tl8 0.00092 -0.00097 0.00074

O27 moved by 0.01500 0.00000 0.00000; energy -217817.729750
O1 0.00026 0.00021 -0.00033
O2 0.00083 -0.00019 0.00004
O3 0.00043 0.00006 -0.00092
O4 0.00379 0.00009 -0.00017
O5 0.00013 0.00172 -0.00161
O6 0.00014 -0.00537 0.00470
O7 0.00904 0.00745 -0.01293
O8 0.00066 0.00029 -0.00015
O9 0.00593 -0.00013 0.00022
O10 0.02028 0.00083 0.00006
O11 0.00128 0.00013 0.00051
O12 -0.00020 -0.00086 -0.00076
O13 -0.00025 0.00040 0.00033
O14 -0.00058 0.00097 -0.00036
O15 0.01249 -0.02342 -0.00083
O16 0.01141 0.02119 0.00166
O17 -0.00779 0.00026 0.00103
O18 0.00121 -0.00078 -0.00083
O19 -0.00038 -0.00012 -0.00098
O20 -0.00058 -0.00084 -0.00011
O21 -0.00424 -0.00062 -0.00095
O22 -0.02263 -0.00028 -0.00056
O23 0.00041 0.00887 0.00546
O24 -0.00070 -0.01082 -0.00668
O25 0.00031 -0.00148 -0.00158
O26 0.00026 -0.00008 0.00041
O27 -0.12143 -0.00041 0.00462
O28 -0.00576 -0.00016 -0.00021
O29 0.00018 0.00126 0.00197
O30 0.00034 -0.00044 0.00197
O31 -0.00046 -0.00018 0.00145
O32 0.00054 -0.00018 0.00064
O33 0.01363 -0.02137 0.00469
O34 0.01484 0.02577 -0.00134
O35 0.00025 -0.00070 0.00028
O36 -0.00076 0.00102 -0.00029
Zn1 -0.00257 -0.00183 0.00025
Zn2 0.00135 0.00037 0.00025
Zn3 -0.00049 -0.00029 0.00039
Zn4 0.00065 0.00101 0.00029
Zn5 0.00025 0.00037 0.00168
Zn6 -0.00437 0.00025 -0.00118
Zn7 -0.00027 -0.00045 -0.00043
Zn8 -0.00121 0.00056 0.00054
Ce1 -0.01228 -0.00030 -0.00102
Ce2 -0.01109 0.00019 -0.00056
Ce3 0.02197 -0.00162 -0.00100
Ce4 -0.00027 0.00036 -0.00239
Ce5 -0.00019 -0.00008 0.00129
Ce6 0.00221 -0.00086 -0.00399
Ce7 0.02496 -0.00044 -0.00086
Ce8 0.02527 0.00135 -0.00208
Ce9 0.00055 0.00102 0.00294
Ce10 0.00013 0.00003 -0.00053
Ce11 -0.00015 -0.00073 -0.00186
Ce12 0.02167 -0.00121 0.00398
Tl1 0.00025 -0.00005 0.00039
Tl2 -0.00012 0.00046 0.00091
Tl3 0.00151 0.00082 0.00175
Tl4 0.00014 -0.00108 0.00214
Tl5 -0.00180 0.00074 0.00139
Tl6 0.00400 -0.00244 -0.00051
Tl7 -0.00192 0.00228 0.00008
Tl8 -0.00114 -0.00050 -0.00031

O27 moved by -0.01500 0.00000 0.00000; energy -217817.729752
O1 0.00006 0.00031 -0.00068
O2 0.00081 0.00006 0.00029
O3 -0.00056 -0.00081 0.00050
O4 -0.00444 -0.00020 0.00086
O5 0.00171 0.00122 -0.00117
O6 0.00099 0.00559 -0.00549
O7 -0.00663 -0.00621 0.01195
O8 0.00068 0.00011 0.00012
O9 -0.00671 0.00013 0.00106
O10 -0.02025 -0.00062 0.00127
O11 -0.00092 -0.00012 0.00102
O12 0.00018 0.00076 0.00249
O13 -0.00046 0.00041 0.00033
O14 0.00052 -0.00064 0.00237
O15 -0.01262 0.02403 0.00208
O16 -0.01098 -0.02087 -0.00021
O17 0.00786 0.00018 -0.00054
O18 0.00125 -0.00082 -0.00079
O19 -0.00036 -0.00016 -0.00119
O20 -0.00056 -0.00065 -0.00045
O21 0.00518 0.00060 0.00042
O22 0.02232 -0.00028 0.00246
O23 -0.00133 -0.00850 -0.00626
O24 0.00004 0.00982 0.00552
O25 -0.00133 -0.00035 -0.00016
O26 0.00075 -0.00005 0.00030
O27 0.12116 0.00074 0.00025
O28 0.00513 0.00007 0.00135
O29 -0.00040 -0.00034 -0.00094
O30 -0.00005 0.00035 -0.00055
O31 0.00052 0.00031 0.00073
O32 -0.00051 0.00005 0.00106
O33 -0.01329 0.02080 -0.00364
O34 -0.01483 -0.02651 0.00251
O35 -0.00034 -0.00068 0.00030
O36 -0.00089 0.00080 -0.00032
Zn1 0.00405 -0.00009 0.00063
Zn2 -0.00341 0.00033 0.00146
Zn3 -0.00040 -0.00029 0.00036
Zn4 0.00048 0.00098 0.00037
Zn5 -0.00112 -0.00011 -0.00223
Zn6 0.00420 -0.00023 -0.00157
Zn7 -0.00036 -0.00045 -0.00039
Zn8 -0.00122 0.00054 0.00027
Ce1 0.01239 0.00027 -0.00182
Ce2 0.01129 -0.00014 -0.00233
Ce3 -0.02306 0.00174 -0.00131
Ce4 0.00056 0.00045 0.00137
Ce5 -0.00006 0.00004 -0.00265
Ce6 -0.00011 0.00108 0.00161
Ce7 -0.02469 0.00013 -0.00240
Ce8 -0.02574 -0.00121 -0.00139
Ce9 -0.00124 -0.00297 -0.00398
Ce10 -0.00033 -0.00008 -0.00184
Ce11 -0.00006 -0.00085 -0.00050
Ce12 -0.02015 0.00161 -0.00663
Tl1 0.00031 -0.00005 0.00039
Tl2 0.00028 0.00073 0.00117
Tl3 0.00156 0.00086 0.00185
Tl4 0.00109 -0.00136 0.00307
Tl5 -0.00179 0.00077 0.00114
Tl6 -0.00096 -0.00203 -0.00088
Tl7 -0.00202 0.00239 -0.00028
Tl8 -0.00123 -0.00053 -0.00035

O27 moved by 0.00002 0.01500 -0.00001; energy -217817.729592
O1 0.00015 0.00025 -0.00024
O2 0.00070 -0.00025 -0.00058
O3 -0.00010 -0.00048 -0.00027
O4 -0.00032 0.00050 0.00025
O5 0.00085 0.00134 -0.00104
O6 0.00030 -0.00037 -0.00182
O7 0.00072 -0.00029 0.00035
O8 0.00078 0.00026 0.00070
O9 -0.00042 0.00665 0.00079
O10 -0.00075 -0.00558 -0.00010
O11 0.00024 -0.00523 0.00033
O12 -0.00926 0.00019 0.00894
O13 -0.00040 0.00021 0.00042
O14 0.00892 0.00074 -0.00697
O15 -0.02585 0.01654 -0.00757
O16 0.02156 0.01248 -0.00716
O17 0.00030 -0.01527 0.00224
O18 0.00119 -0.00077 -0.00067
O19 -0.00034 -0.00043 -0.00099
O20 -0.00065 -0.00076 0.00034
O21 0.00030 0.00050 -0.00022
O22 0.00014 -0.00923 -0.00123
O23 0.00013 0.00005 0.00103
O24 -0.00096 -0.00001 0.00101
O25 -0.00051 -0.00107 -0.00046
O26 0.00050 0.00000 0.00050
O27 -0.00066 -0.14271 0.00181
O28 -0.00021 0.01996 -0.00060
O29 0.00762 0.00115 0.00861
O30 -0.00483 0.00040 -0.00652
O31 0.00010 0.02674 0.00284
O32 0.00009 0.00579 0.00054
O33 -0.02349 0.01312 0.00481
O34 0.02729 0.01891 0.00666
O35 -0.00002 -0.00043 0.00032
O36 -0.00084 0.00095 -0.00035
Zn1 0.00098 -0.00106 0.00070
Zn2 -0.00145 0.00062 0.00154
Zn3 -0.00036 -0.00035 0.00010
Zn4 0.00054 0.00088 0.00008
Zn5 -0.00040 0.00026 -0.00028
Zn6 -0.00012 -0.00022 -0.00193
Zn7 -0.00018 -0.00052 -0.00034
Zn8 -0.00122 0.00052 0.00036
Ce1 -0.00004 -0.00015 0.00402
Ce2 0.00152 0.00012 -0.00438
Ce3 -0.00043 0.02957 -0.00041
Ce4 -0.00032 0.00568 -0.00121
Ce5 0.00039 0.00610 -0.00117
Ce6 0.00140 -0.01278 -0.00091
Ce7 0.00153 0.01519 -0.00339
Ce8 -0.00361 0.01204 0.00191
Ce9 -0.00029 -0.01306 -0.00038
Ce10 0.00027 -0.00643 -0.00111
Ce11 -0.00036 -0.00687 -0.00186
Ce12 0.00085 0.02589 -0.00207
Tl1 0.00021 -0.00009 0.00048
Tl2 0.00008 0.00059 0.00104
Tl3 0.00153 0.00091 0.00169
Tl4 0.00065 -0.00112 0.00249
Tl5 -0.00179 0.00079 0.00114
Tl6 0.00143 -0.00205 -0.00133
Tl7 -0.00197 0.00233 -0.00013
Tl8 -0.00118 -0.00054 -0.00041

O27 moved by -0.00002 -0.01500 0.00001; energy -217817.729591
O1 0.00016 0.00028 -0.00068
O2 0.00092 0.00012 0.00100
O3 -0.00005 -0.00029 -0.00005
O4 -0.00030 -0.00060 0.00040
O5 0.00101 0.00156 -0.00164
O6 0.00080 0.00028 0.00110
O7 0.00152 0.00130 -0.00095
O8 0.00055 0.00013 -0.00065
O9 -0.00035 -0.00664 0.00038
O10 0.00080 0.00577 0.00097
O11 0.00011 0.00523 0.00109
O12 0.00887 -0.00032 -0.00711
O13 -0.00032 0.00059 0.00031
O14 -0.00935 -0.00039 0.00909
O15 0.02512 -0.01637 0.00843
O16 -0.02065 -0.01262 0.00825
O17 -0.00025 0.01568 -0.00159
O18 0.00127 -0.00083 -0.00089
O19 -0.00039 0.00016 -0.00106
O20 -0.00050 -0.00075 -0.00083
O21 0.00062 -0.00056 -0.00038
O22 -0.00044 0.00865 0.00328
O23 -0.00105 0.00072 -0.00172
O24 0.00033 -0.00050 -0.00207
O25 -0.00053 -0.00075 -0.00118
O26 0.00051 -0.00013 0.00029
O27 0.00083 0.14259 -0.00399
O28 -0.00044 -0.02002 0.00129
O29 -0.00753 -0.00025 -0.00748
O30 0.00534 -0.00048 0.00804
O31 -0.00005 -0.02658 -0.00035
O32 -0.00007 -0.00591 0.00109
O33 0.02438 -0.01324 -0.00415
O34 -0.02789 -0.01919 -0.00585
O35 -0.00006 -0.00093 0.00034
O36 -0.00080 0.00087 -0.00016
Zn1 0.00050 -0.00079 0.00009
Zn2 -0.00059 0.00018 0.00011
Zn3 -0.00053 -0.00023 0.00057
Zn4 0.00059 0.00113 0.00048
Zn5 -0.00048 -0.00001 -0.00039
Zn6 -0.00005 0.00020 -0.00089
Zn7 -0.00043 -0.00039 -0.00056
Zn8 -0.00122 0.00058 0.00039
Ce1 0.00017 -0.00006 -0.00651
Ce2 -0.00130 0.00014 0.00186
Ce3 0.00081 -0.02951 -0.00027
Ce4 0.00052 -0.00486 0.00005
Ce5 -0.00052 -0.00612 -0.00032
Ce6 0.00086 0.01298 -0.00107
Ce7 -0.00121 -0.01294 0.00218
Ce8 0.00328 -0.01417 -0.00331
Ce9 -0.00056 0.01101 -0.00029
Ce10 -0.00037 0.00635 -0.00145
Ce11 0.00005 0.00531 -0.00067
Ce12 -0.00093 -0.02549 0.00089
Tl1 0.00037 -0.00003 0.00022
Tl2 0.00008 0.00061 0.00099
Tl3 0.00153 0.00076 0.00183
Tl4 0.00059 -0.00132 0.00265
Tl5 -0.00180 0.00072 0.00134
Tl6 0.00160 -0.00248 -0.00015
Tl7 -0.00197 0.00235 -0.00010
Tl8 -0.00119 -0.00049 -0.00030

O27 moved by 0.00240 0.00181 0.01470; energy -217817.729590
O1 -0.00008 0.00029 0.00282
O2 0.00011 -0.00129 0.00358
O3 -0.00076 -0.00073 0.00255
O4 0.00113 0.00029 -0.00092
O5 0.00077 -0.00018 0.00288
O6 0.00090 -0.00807 0.00183
O7 -0.00114 -0.00308 0.00645
O8 0.00058 0.00115 0.00259
O9 0.00108 0.00074 -0.00279
O10 0.00346 -0.00096 -0.01354
O11 -0.00006 -0.00083 -0.00339
O12 -0.00903 0.00149 0.00231
O13 -0.00053 0.00033 0.00326
O14 -0.00730 -0.00131 0.00102
O15 -0.00324 -0.00855 -0.01560
O16 0.00606 -0.00243 -0.01357
O17 -0.00145 -0.00048 0.04069
O18 0.00108 -0.00029 0.00135
O19 -0.00032 -0.00078 0.00377
O20 -0.00064 -0.00019 0.00276
O21 -0.00100 -0.00127 -0.00274
O22 -0.00535 -0.00337 0.03963
O23 0.00042 0.01084 0.00332
O24 -0.00073 0.00780 0.00041
O25 -0.00089 -0.00064 0.00211
O26 0.00029 0.00015 0.00249
O27 -0.01682 -0.01484 -0.14172
O28 -0.00172 0.00339 -0.01217
O29 0.00758 0.00225 0.00277
O30 0.00456 -0.00162 0.00129
O31 -0.00035 0.00285 0.00887
O32 -0.00005 0.00085 -0.00198
O33 0.00457 0.00170 -0.01315
O34 0.00453 0.01271 -0.01501
O35 -0.00009 -0.00015 0.00251
O36 -0.00033 0.00075 0.00309
Zn1 0.00020 0.00075 -0.00184
Zn2 -0.00056 0.00592 -0.00296
Zn3 -0.00040 -0.00061 -0.00217
Zn4 0.00071 0.00113 -0.00271
Zn5 0.00013 -0.00020 -0.00345
Zn6 -0.00105 -0.00093 -0.00339
Zn7 0.00022 -0.00017 -0.00311
Zn8 -0.00133 0.00032 -0.00168
Ce1 -0.00149 -0.00189 0.01099
Ce2 -0.00099 0.00194 0.01109
Ce3 -0.00160 0.00128 0.02751
Ce4 -0.00758 0.00070 -0.00853
Ce5 0.00890 0.00104 -0.00764
Ce6 0.00380 -0.00204 0.00835
Ce7 0.00624 0.00566 0.02914
Ce8 0.00559 -0.00150 0.03011
Ce9 -0.00257 -0.00451 0.00989
Ce10 0.00277 -0.00079 -0.00465
Ce11 -0.00273 -0.00117 -0.00492
Ce12 0.00697 0.00182 0.02413
Tl1 0.00085 -0.00030 -0.00214
Tl2 -0.00018 0.00064 -0.00072
Tl3 0.00112 0.00023 -0.00114
Tl4 0.00036 -0.00100 0.00039
Tl5 -0.00181 0.00086 -0.00050
Tl6 0.00198 -0.00579 -0.00412
Tl7 -0.00156 0.00276 -0.00105
Tl8 -0.00125 -0.00065 -0.00260

O27 moved by -0.00240 -0.00181 -0.01470; energy -217817.729566
O1 0.00040 0.00024 -0.00380
O2 0.00152 0.00113 -0.00321
O3 0.00063 -0.00004 -0.00291
O4 -0.00180 -0.00040 0.00163
O5 0.00110 0.00312 -0.00565
O6 0.00020 0.00824 -0.00260
O7 0.00340 0.00416 -0.00715
O8 0.00075 -0.00072 -0.00258
O9 -0.00188 -0.00073 0.00402
O10 -0.00356 0.00115 0.01481
O11 0.00041 0.00083 0.00481
O12 0.00881 -0.00156 -0.00057
O13 -0.00019 0.00048 -0.00257
O14 0.00712 0.00162 0.00097
O15 0.00331 0.00848 0.01683
O16 -0.00581 0.00208 0.01487
O17 0.00146 0.00088 -0.03868
O18 0.00138 -0.00132 -0.00294
O19 -0.00041 0.00048 -0.00586
O20 -0.00051 -0.00129 -0.00329
O21 0.00197 0.00125 0.00223
O22 0.00533 0.00297 -0.03930
O23 -0.00137 -0.01041 -0.00411
O24 0.00010 -0.00852 -0.00144
O25 -0.00015 -0.00119 -0.00379
O26 0.00073 -0.00029 -0.00176
O27 0.01785 0.01412 0.14382
O28 0.00111 -0.00341 0.01302
O29 -0.00764 -0.00130 -0.00173
O30 -0.00420 0.00149 0.00010
O31 0.00041 -0.00264 -0.00657
O32 0.00007 -0.00096 0.00360
O33 -0.00448 -0.00158 0.01399
O34 -0.00432 -0.01276 0.01627
O35 0.00000 -0.00123 -0.00191
O36 -0.00131 0.00106 -0.00366
Zn1 0.00130 -0.00265 0.00267
Zn2 -0.00148 -0.00528 0.00466
Zn3 -0.00049 0.00003 0.00288
Zn4 0.00042 0.00086 0.00333
Zn5 -0.00103 0.00046 0.00283
Zn6 0.00092 0.00095 0.00059
Zn7 -0.00083 -0.00073 0.00226
Zn8 -0.00111 0.00078 0.00246
Ce1 0.00166 0.00182 -0.01352
Ce2 0.00121 -0.00184 -0.01367
Ce3 0.00076 -0.00116 -0.02963
Ce4 0.00769 0.00012 0.00745
Ce5 -0.00894 -0.00107 0.00624
Ce6 -0.00159 0.00227 -0.01072
Ce7 -0.00600 -0.00454 -0.03141
Ce8 -0.00614 0.00084 -0.03285
Ce9 0.00176 0.00252 -0.01092
Ce10 -0.00291 0.00072 0.00226
Ce11 0.00246 -0.00042 0.00255
Ce12 -0.00676 -0.00138 -0.02595
Tl1 -0.00029 0.00020 0.00288
Tl2 0.00035 0.00056 0.00278
Tl3 0.00194 0.00144 0.00470
Tl4 0.00088 -0.00144 0.00479
Tl5 -0.00177 0.00065 0.00300
Tl6 0.00102 0.00137 0.00270
Tl7 -0.00239 0.00191 0.00083
Tl8 -0.00112 -0.00038 0.00192

O28 moved by 0.01500 0.00000 0.00000; energy -217817.729701
O1 0.00028 0.00022 -0.00026
O2 0.00082 0.00004 0.00003
O3 0.00015 -0.00029 -0.00026
O4 0.01722 -0.00017 -0.00391
O5 0.00062 0.00141 -0.00159
O6 -0.00005 0.00430 0.00444
O7 0.00331 0.00167 -0.00264
O8 0.00068 0.00011 -0.00013
O9 0.01974 -0.00069 0.00042
O10 0.00702 0.00019 0.00010
O11 0.00066 0.00011 0.00063
O12 -0.00011 0.00036 -0.00073
O13 -0.00014 0.00040 0.00034
O14 -0.00048 -0.00022 -0.00035
O15 0.01475 0.02549 -0.00316
O16 0.01398 -0.02530 0.00446
O17 -0.00061 0.00041 0.00061
O18 0.00125 -0.00078 -0.00083
O19 -0.00043 -0.00015 -0.00090
O20 -0.00058 -0.00066 -0.00013
O21 -0.02149 -0.00095 -0.00623
O22 -0.00632 0.00018 0.00080
O23 0.00127 -0.00619 0.00439
O24 0.00042 0.00993 -0.00668
O25 0.00023 -0.00096 -0.00144
O26 0.00044 -0.00007 0.00038
O27 -0.00547 0.00018 0.00023
O28 -0.12777 0.00234 0.00617
O29 0.00002 0.00013 0.00205
O30 0.00025 0.00010 0.00201
O31 -0.00904 0.00006 0.00183
O32 0.00085 -0.00019 0.00071
O33 0.01828 0.02488 0.00705
O34 0.01832 -0.02930 -0.00363
O35 0.00006 -0.00069 0.00031
O36 -0.00086 0.00090 -0.00032
Zn1 -0.00171 -0.00062 0.00007
Zn2 0.00144 0.00134 0.00053
Zn3 -0.00049 -0.00029 0.00038
Zn4 0.00065 0.00101 0.00027
Zn5 -0.00028 -0.00008 0.00053
Zn6 -0.00446 -0.00042 -0.00089
Zn7 -0.00025 -0.00044 -0.00041
Zn8 -0.00124 0.00059 0.00044
Ce1 -0.01315 0.00005 -0.00116
Ce2 -0.01175 0.00013 -0.00090
Ce3 0.00320 0.00118 -0.00336
Ce4 0.00004 0.00035 -0.00119
Ce5 -0.00004 -0.00010 -0.00010
Ce6 0.01061 0.00003 -0.00571
Ce7 0.02678 -0.00018 -0.00139
Ce8 0.02618 -0.00104 -0.00254
Ce9 0.01456 -0.00519 0.00488
Ce10 0.00013 -0.00003 0.00016
Ce11 -0.00014 -0.00079 -0.00265
Ce12 0.00145 -0.00228 0.00311
Tl1 0.00026 -0.00006 0.00038
Tl2 0.00003 0.00062 0.00102
Tl3 0.00151 0.00080 0.00175
Tl4 0.00018 -0.00107 0.00214
Tl5 -0.00182 0.00073 0.00136
Tl6 0.00420 -0.00289 -0.00034
Tl7 -0.00203 0.00242 0.00015
Tl8 -0.00114 -0.00052 -0.00033

O28 moved by -0.01500 0.00000 0.00000; energy -217817.729712
O1 0.00004 0.00031 -0.00076
O2 0.00081 -0.00019 0.00030
O3 -0.00028 -0.00047 -0.00015
O4 -0.01784 0.00006 0.00445
O5 0.00124 0.00152 -0.00118
O6 0.00115 -0.00438 -0.00522
O7 -0.00098 -0.00054 0.00184
O8 0.00066 0.00031 0.00010
O9 -0.02053 0.00069 0.00101
O10 -0.00698 0.00001 0.00108
O11 -0.00031 -0.00010 0.00088
O12 0.00009 -0.00043 0.00246
O13 -0.00057 0.00040 0.00032
O14 0.00043 0.00053 0.00236
O15 -0.01489 -0.02594 0.00447
O16 -0.01354 0.02457 -0.00294
O17 0.00069 0.00003 0.00016
O18 0.00122 -0.00083 -0.00080
O19 -0.00031 -0.00014 -0.00126
O20 -0.00057 -0.00082 -0.00044
O21 0.02230 0.00095 0.00588
O22 0.00604 -0.00072 0.00081
O23 -0.00220 0.00692 -0.00515
O24 -0.00107 -0.01044 0.00553
O25 -0.00125 -0.00085 -0.00030
O26 0.00058 -0.00006 0.00031
O27 0.00542 -0.00007 0.00137
O28 0.12684 -0.00266 -0.00208
O29 -0.00024 0.00080 -0.00102
O30 0.00004 -0.00023 -0.00059
O31 0.00909 0.00010 0.00004
O32 -0.00082 0.00007 0.00101
O33 -0.01790 -0.02438 -0.00595
O34 -0.01834 0.02971 0.00486
O35 -0.00015 -0.00070 0.00027
O36 -0.00079 0.00091 -0.00029
Zn1 0.00321 -0.00124 0.00080
Zn2 -0.00352 -0.00063 0.00118
Zn3 -0.00040 -0.00029 0.00036
Zn4 0.00048 0.00097 0.00039
Zn5 -0.00060 0.00033 -0.00111
Zn6 0.00429 0.00040 -0.00185
Zn7 -0.00037 -0.00046 -0.00041
Zn8 -0.00120 0.00052 0.00038
Ce1 0.01326 -0.00018 -0.00168
Ce2 0.01195 0.00005 -0.00200
Ce3 -0.00228 -0.00108 0.00273
Ce4 0.00020 0.00046 0.00016
Ce5 -0.00015 0.00006 -0.00127
Ce6 -0.01046 0.00010 0.00161
Ce7 -0.02652 -0.00121 -0.00173
Ce8 -0.02665 0.00226 -0.00076
Ce9 -0.01298 0.00314 -0.00751
Ce10 -0.00040 -0.00003 -0.00251
Ce11 -0.00001 -0.00080 0.00032
Ce12 -0.00196 0.00270 -0.00432
Tl1 0.00030 -0.00004 0.00039
Tl2 0.00014 0.00058 0.00106
Tl3 0.00156 0.00087 0.00185
Tl4 0.00106 -0.00137 0.00307
Tl5 -0.00177 0.00078 0.00117
Tl6 -0.00117 -0.00158 -0.00106
Tl7 -0.00191 0.00226 -0.00034
Tl8 -0.00123 -0.00050 -0.00033

O28 moved by 0.00002 0.01500 -0.00001; energy -217817.729751
O1 0.00016 0.00028 -0.00063
O2 0.00091 -0.00003 0.00088
O3 -0.00001 -0.00040 -0.00009
O4 -0.00004 -0.00034 0.00023
O5 0.00095 0.00137 -0.00151
O6 0.00097 0.00011 0.00085
O7 0.00121 0.00114 -0.00014
O8 0.00058 0.00028 -0.00050
O9 0.00040 -0.00539 0.00087
O10 -0.00007 0.00608 0.00029
O11 0.00014 0.00461 0.00109
O12 0.00677 -0.00014 -0.00569
O13 -0.00032 0.00057 0.00037
O14 -0.00708 -0.00062 0.00770
O15 0.02528 0.01686 0.00526
O16 -0.02194 0.01355 0.00591
O17 -0.00010 0.01618 -0.00009
O18 0.00127 -0.00082 -0.00087
O19 -0.00039 0.00006 -0.00099
O20 -0.00052 -0.00062 -0.00070
O21 -0.00098 -0.00781 0.00558
O22 0.00006 0.00047 0.00056
O23 -0.00113 -0.00005 -0.00158
O24 0.00071 -0.00006 -0.00216
O25 -0.00053 -0.00072 -0.00117
O26 0.00051 -0.00014 0.00012
O27 -0.00016 0.02003 0.00163
O28 0.00212 -0.12125 -0.00965
O29 -0.00582 -0.00004 -0.00609
O30 0.00408 -0.00091 0.00686
O31 -0.00015 -0.01849 -0.00218
O32 -0.00009 -0.00542 0.00122
O33 0.02692 0.01409 -0.00083
O34 -0.02943 0.01960 -0.00232
O35 -0.00006 -0.00087 0.00032
O36 -0.00082 0.00086 -0.00022
Zn1 0.00048 -0.00073 0.00020
Zn2 -0.00060 -0.00006 -0.00004
Zn3 -0.00052 -0.00027 0.00053
Zn4 0.00058 0.00104 0.00046
Zn5 -0.00044 0.00001 -0.00039
Zn6 -0.00013 0.00024 -0.00085
Zn7 -0.00040 -0.00034 -0.00051
Zn8 -0.00122 0.00059 0.00040
Ce1 -0.00021 0.00101 -0.00677
Ce2 -0.00097 0.00088 0.00228
Ce3 0.00037 -0.01274 0.00012
Ce4 0.00023 -0.00398 -0.00031
Ce5 -0.00025 -0.00503 -0.00062
Ce6 0.00067 0.02757 -0.00213
Ce7 -0.00102 0.00542 0.00822
Ce8 0.00300 0.01174 -0.00823
Ce9 -0.00112 0.02440 0.00053
Ce10 -0.00085 0.00516 -0.00118
Ce11 0.00057 0.00410 -0.00053
Ce12 -0.00074 -0.01170 -0.00022
Tl1 0.00036 -0.00002 0.00025
Tl2 0.00008 0.00061 0.00101
Tl3 0.00152 0.00075 0.00180
Tl4 0.00058 -0.00132 0.00264
Tl5 -0.00180 0.00073 0.00134
Tl6 0.00149 -0.00193 0.00018
Tl7 -0.00190 0.00237 -0.00019
Tl8 -0.00119 -0.00050 -0.00033

O28 moved by -0.00002 -0.01500 0.00001; energy -217817.729753
O1 0.00016 0.00025 -0.00030
O2 0.00071 -0.00012 -0.00045
O3 -0.00013 -0.00036 -0.00025
O4 -0.00064 0.00024 0.00061
O5 0.00090 0.00157 -0.00119
O6 0.00015 0.00010 -0.00159
O7 0.00115 0.00001 -0.00068
O8 0.00075 0.00014 0.00055
O9 -0.00117 0.00541 0.00012
O10 0.00011 -0.00589 0.00079
O11 0.00020 -0.00461 0.00035
O12 -0.00712 0.00007 0.00750
O13 -0.00040 0.00023 0.00037
O14 0.00669 0.00092 -0.00561
O15 -0.02601 -0.01684 -0.00434
O16 0.02286 -0.01374 -0.00479
O17 0.00018 -0.01575 0.00116
O18 0.00119 -0.00078 -0.00069
O19 -0.00035 -0.00035 -0.00105
O20 -0.00063 -0.00086 0.00022
O21 0.00192 0.00790 -0.00576
O22 -0.00035 -0.00100 0.00099
O23 0.00021 0.00044 0.00085
O24 -0.00135 -0.00089 0.00109
O25 -0.00050 -0.00111 -0.00048
O26 0.00050 0.00000 0.00065
O27 0.00009 -0.01995 -0.00044
O28 -0.00252 0.12115 0.00767
O29 0.00587 0.00098 0.00720
O30 -0.00360 0.00078 -0.00536
O31 0.00019 0.01869 0.00425
O32 0.00011 0.00531 0.00040
O33 -0.02603 -0.01414 0.00156
O34 0.02883 -0.01973 0.00320
O35 -0.00002 -0.00050 0.00033
O36 -0.00082 0.00095 -0.00029
Zn1 0.00099 -0.00120 0.00061
Zn2 -0.00144 0.00067 0.00170
Zn3 -0.00037 -0.00031 0.00015
Zn4 0.00055 0.00095 0.00011
Zn5 -0.00043 0.00025 -0.00023
Zn6 -0.00003 -0.00019 -0.00199
Zn7 -0.00021 -0.00056 -0.00038
Zn8 -0.00122 0.00051 0.00035
Ce1 0.00033 -0.00101 0.00429
Ce2 0.00120 -0.00086 -0.00481
Ce3 0.00069 0.01285 -0.00038
Ce4 -0.00008 0.00479 -0.00089
Ce5 0.00018 0.00500 -0.00090
Ce6 0.00090 -0.02735 -0.00023
Ce7 0.00131 -0.00823 -0.00990
Ce8 -0.00334 -0.00917 0.00647
Ce9 0.00085 -0.02627 -0.00147
Ce10 0.00070 -0.00521 -0.00130
Ce11 -0.00083 -0.00567 -0.00193
Ce12 0.00006 0.01219 -0.00063
Tl1 0.00022 -0.00009 0.00045
Tl2 0.00008 0.00058 0.00102
Tl3 0.00153 0.00091 0.00172
Tl4 0.00065 -0.00112 0.00251
Tl5 -0.00179 0.00078 0.00115
Tl6 0.00153 -0.00249 -0.00164
Tl7 -0.00204 0.00230 -0.00006
Tl8 -0.00118 -0.00052 -0.00038

O28 moved by 0.00240 0.00181 0.01470; energy -217817.729648
O1 -0.00015 0.00016 0.00278
O2 0.00010 0.00046 0.00364
O3 -0.00028 -0.00041 0.00200
O4 0.00157 0.00038 0.00726
O5 0.00043 0.00223 0.00172
O6 0.00179 0.00779 0.00109
O7 0.00243 0.00194 -0.00214
O8 0.00058 -0.00050 0.00229
O9 0.00306 -0.00029 -0.01240
O10 0.00154 0.00091 -0.00297
O11 -0.00004 0.00047 -0.00169
O12 -0.00697 -0.00149 0.00047
O13 -0.00051 0.00015 0.00285
O14 -0.00926 0.00142 0.00272
O15 0.00189 0.01128 -0.01552
O16 0.00225 0.00416 -0.01356
O17 -0.00038 0.00269 0.00771
O18 0.00107 -0.00039 0.00132
O19 -0.00035 -0.00017 0.00259
O20 -0.00063 -0.00178 0.00258
O21 -0.00566 0.00469 0.03699
O22 -0.00124 0.00060 -0.00190
O23 0.00034 -0.00927 0.00097
O24 -0.00101 -0.00865 -0.00055
O25 -0.00076 -0.00130 0.00168
O26 0.00021 0.00036 0.00441
O27 -0.00166 0.00161 -0.01169
O28 -0.01591 -0.02305 -0.13280
O29 0.00590 -0.00100 0.00085
O30 0.00568 0.00135 0.00307
O31 -0.00172 -0.00419 0.04449
O32 -0.00003 -0.00055 -0.00307
O33 0.01310 0.00417 -0.01435
O34 -0.00323 -0.00652 -0.01787
O35 -0.00005 -0.00026 0.00305
O36 -0.00038 0.00096 0.00318
Zn1 -0.00045 -0.00277 -0.00177
Zn2 -0.00095 -0.00556 -0.00223
Zn3 -0.00045 -0.00027 -0.00214
Zn4 0.00075 0.00176 -0.00281
Zn5 0.00021 0.00025 -0.00101
Zn6 -0.00060 0.00175 -0.00366
Zn7 0.00018 -0.00086 -0.00325
Zn8 -0.00128 0.00032 -0.00159
Ce1 -0.00193 0.00172 0.00898
Ce2 -0.00136 -0.00152 0.01140
Ce3 0.00258 -0.00059 0.01029
Ce4 -0.00232 -0.00003 -0.00511
Ce5 0.00322 -0.00040 -0.00446
Ce6 -0.00639 0.00446 0.02600
Ce7 0.00607 0.00937 0.02522
Ce8 0.00664 -0.00624 0.02317
Ce9 0.00674 0.00581 0.03050
Ce10 0.00834 0.00033 -0.00815
Ce11 -0.00782 0.00095 -0.00794
Ce12 -0.00220 0.00063 0.01115
Tl1 0.00090 -0.00054 -0.00221
Tl2 -0.00033 0.00044 -0.00089
Tl3 0.00113 0.00040 -0.00092
Tl4 0.00036 -0.00115 0.00083
Tl5 -0.00176 0.00095 -0.00030
Tl6 0.00129 0.00099 -0.00345
Tl7 -0.00103 0.00247 -0.00238
Tl8 -0.00123 -0.00063 -0.00255

O28 moved by -0.00240 -0.00181 -0.01470; energy -217817.729636
O1 0.00048 0.00036 -0.00375
O2 0.00152 -0.00058 -0.00326
O3 0.00015 -0.00036 -0.00236
O4 -0.00236 -0.00048 -0.00655
O5 0.00144 0.00068 -0.00447
O6 -0.00069 -0.00778 -0.00184
O7 -0.00012 -0.00083 0.00139
O8 0.00075 0.00089 -0.00229
O9 -0.00397 0.00028 0.01373
O10 -0.00152 -0.00070 0.00409
O11 0.00039 -0.00046 0.00311
O12 0.00681 0.00139 0.00121
O13 -0.00021 0.00065 -0.00216
O14 0.00894 -0.00109 -0.00067
O15 -0.00181 -0.01104 0.01680
O16 -0.00209 -0.00405 0.01489
O17 0.00046 -0.00215 -0.00681
O18 0.00139 -0.00121 -0.00291
O19 -0.00038 -0.00011 -0.00470
O20 -0.00051 0.00027 -0.00311
O21 0.00692 -0.00486 -0.03868
O22 0.00097 -0.00116 0.00353
O23 -0.00127 0.00994 -0.00173
O24 0.00037 0.00784 -0.00048
O25 -0.00027 -0.00052 -0.00335
O26 0.00080 -0.00049 -0.00364
O27 0.00163 -0.00138 0.01296
O28 0.01612 0.02242 0.13373
O29 -0.00601 0.00190 0.00012
O30 -0.00525 -0.00144 -0.00162
O31 0.00170 0.00411 -0.04090
O32 0.00005 0.00042 0.00467
O33 -0.01291 -0.00441 0.01500
O34 0.00350 0.00607 0.01893
O35 -0.00004 -0.00112 -0.00243
O36 -0.00126 0.00086 -0.00374
Zn1 0.00195 0.00088 0.00259
Zn2 -0.00109 0.00631 0.00391
Zn3 -0.00044 -0.00031 0.00285
Zn4 0.00038 0.00023 0.00342
Zn5 -0.00110 0.00001 0.00037
Zn6 0.00047 -0.00174 0.00085
Zn7 -0.00080 -0.00004 0.00239
Zn8 -0.00116 0.00078 0.00237
Ce1 0.00210 -0.00184 -0.01148
Ce2 0.00160 0.00168 -0.01395
Ce3 -0.00154 0.00066 -0.01088
Ce4 0.00250 0.00082 0.00404
Ce5 -0.00333 0.00033 0.00306
Ce6 0.00677 -0.00422 -0.02972
Ce7 -0.00589 -0.01109 -0.02762
Ce8 -0.00712 0.00840 -0.02534
Ce9 -0.00652 -0.00766 -0.03217
Ce10 -0.00839 -0.00036 0.00572
Ce11 0.00748 -0.00248 0.00554
Ce12 0.00157 -0.00021 -0.01230
Tl1 -0.00034 0.00043 0.00294
Tl2 0.00050 0.00075 0.00295
Tl3 0.00193 0.00128 0.00448
Tl4 0.00088 -0.00129 0.00434
Tl5 -0.00183 0.00056 0.00280
Tl6 0.00172 -0.00549 0.00200
Tl7 -0.00292 0.00220 0.00218
Tl8 -0.00113 -0.00039 0.00186

O29 moved by 0.01500 0.00000 0.00000; energy -217817.729718
O1 0.00018 0.00038 -0.00060
O2 0.00129 -0.00015 0.00027
O3 -0.00003 -0.00036 -0.00031
O4 -0.00042 -0.00009 -0.00013
O5 0.00083 0.00149 -0.00136
O6 0.00055 0.00004 -0.00047
O7 0.00092 0.00063 -0.00055
O8 0.00148 0.00024 0.00000
O9 -0.00023 0.00566 -0.00616
O10 0.00018 -0.00543 -0.00592
O11 0.01498 -0.02358 0.00520
O12 0.02085 0.00003 0.00130
O13 -0.00052 -0.00035 0.00194
O14 0.00673 -0.00004 0.00132
O15 0.02122 0.00009 0.00088
O16 -0.01493 -0.00003 0.00214
O17 0.01527 0.02087 -0.00593
O18 0.00123 -0.00080 -0.00059
O19 -0.00075 -0.00021 -0.00097
O20 -0.00683 -0.00011 -0.00520
O21 0.00045 0.00011 0.00015
O22 -0.00009 -0.00039 0.00129
O23 -0.00026 0.00026 -0.00048
O24 -0.00052 -0.00037 -0.00057
O25 -0.00050 -0.00086 -0.00088
O26 0.00037 -0.00090 -0.00093
O27 0.00028 0.00753 0.00745
O28 -0.00017 -0.00581 0.00720
O29 -0.12565 0.00117 0.00878
O30 -0.00422 -0.00044 0.00068
O31 0.01641 -0.02504 -0.00333
O32 0.01550 0.02637 0.00400
O33 -0.00494 0.00005 0.00031
O34 0.00444 -0.00004 0.00041
O35 -0.00011 0.00038 0.00203
O36 -0.00064 0.00089 -0.00051
Zn1 0.00069 -0.00087 0.00057
Zn2 -0.00112 0.00035 0.00078
Zn3 -0.00057 -0.00038 -0.00048
Zn4 0.00012 0.00068 0.00155
Zn5 -0.00038 0.00012 -0.00023
Zn6 -0.00004 -0.00008 -0.00121
Zn7 -0.00070 -0.00027 -0.00004
Zn8 -0.00132 0.00050 0.00046
Ce1 0.00020 -0.00083 0.00344
Ce2 0.01032 -0.00085 0.00178
Ce3 -0.00461 0.00009 -0.00030
Ce4 0.02390 -0.00109 -0.00079
Ce5 -0.01272 0.00069 -0.00180
Ce6 -0.00400 0.00011 -0.00102
Ce7 0.00396 -0.00070 -0.01027
Ce8 -0.00029 0.00129 -0.00529
Ce9 0.00457 -0.00085 -0.00060
Ce10 -0.01222 -0.00020 -0.00123
Ce11 0.02797 0.00092 -0.00089
Ce12 0.00460 0.00000 -0.00093
Tl1 0.00011 -0.00016 0.00005
Tl2 0.00007 0.00058 0.00108
Tl3 0.00177 0.00068 0.00212
Tl4 0.00056 -0.00122 0.00264
Tl5 -0.00183 0.00075 0.00127
Tl6 0.00151 -0.00224 -0.00074
Tl7 -0.00193 0.00236 -0.00009
Tl8 -0.00107 -0.00050 -0.00031

O29 moved by -0.01500 0.00000 0.00000; energy -217817.729720
O1 0.00016 0.00015 -0.00042
O2 0.00035 -0.00001 0.00016
O3 -0.00010 -0.00039 -0.00009
O4 -0.00023 -0.00001 0.00078
O5 0.00102 0.00145 -0.00143
O6 0.00055 0.00003 -0.00032
O7 0.00141 0.00050 -0.00028
O8 -0.00014 0.00019 0.00006
O9 -0.00058 -0.00551 0.00733
O10 -0.00017 0.00550 0.00700
O11 -0.01460 0.02307 -0.00356
O12 -0.02101 -0.00011 0.00065
O13 -0.00038 0.00115 -0.00127
O14 -0.00695 0.00036 0.00078
O15 -0.02135 0.00002 0.00008
O16 0.01536 -0.00013 -0.00058
O17 -0.01522 -0.02090 0.00706
O18 0.00123 -0.00081 -0.00103
O19 0.00013 -0.00001 -0.00131
O20 0.00576 -0.00136 0.00435
O21 0.00050 -0.00014 -0.00074
O22 -0.00017 -0.00016 0.00026
O23 -0.00067 0.00030 -0.00031
O24 -0.00012 -0.00038 -0.00055
O25 -0.00052 -0.00096 -0.00086
O26 0.00086 0.00076 0.00164
O27 -0.00030 -0.00762 -0.00614
O28 -0.00043 0.00587 -0.00636
O29 0.12556 -0.00039 -0.00469
O30 0.00462 0.00029 0.00104
O31 -0.01644 0.02580 0.00587
O32 -0.01543 -0.02591 -0.00217
O33 0.00525 -0.00014 0.00060
O34 -0.00443 -0.00017 0.00066
O35 -0.00021 -0.00177 -0.00145
O36 -0.00100 0.00093 -0.00009
Zn1 0.00080 -0.00102 0.00031
Zn2 -0.00094 0.00035 0.00095
Zn3 -0.00027 -0.00021 0.00121
Zn4 0.00093 0.00131 -0.00090
Zn5 -0.00051 0.00014 -0.00035
Zn6 -0.00011 0.00008 -0.00155
Zn7 0.00004 -0.00064 -0.00080
Zn8 -0.00112 0.00061 0.00035
Ce1 0.00004 0.00074 -0.00621
Ce2 -0.00790 0.00092 -0.00629
Ce3 0.00563 0.00004 -0.00007
Ce4 -0.02374 0.00147 -0.00019
Ce5 0.01264 -0.00069 0.00015
Ce6 0.00621 0.00007 -0.00110
Ce7 -0.00594 -0.00003 0.00551
Ce8 -0.00032 -0.00071 0.00165
Ce9 -0.00537 -0.00114 -0.00027
Ce10 0.01210 0.00010 -0.00146
Ce11 -0.02826 -0.00205 -0.00149
Ce12 -0.00523 0.00045 -0.00009
Tl1 0.00047 0.00006 0.00071
Tl2 0.00009 0.00062 0.00099
Tl3 0.00130 0.00099 0.00151
Tl4 0.00067 -0.00122 0.00256
Tl5 -0.00176 0.00076 0.00126
Tl6 0.00152 -0.00223 -0.00065
Tl7 -0.00202 0.00230 -0.00010
Tl8 -0.00129 -0.00052 -0.00033

O29 moved by 0.00002 0.01500 -0.00001; energy -217817.729637
O1 0.00029 -0.00029 0.00000
O2 0.00075 0.00585 -0.00020
O3 0.00001 -0.00039 -0.00009
O4 -0.00037 -0.00004 0.00030
O5 0.00101 0.00143 -0.00113
O6 0.00054 -0.00016 -0.00029
O7 0.00116 0.00051 -0.00020
O8 -0.00004 -0.00552 -0.00050
O9 -0.00007 -0.00074 -0.00064
O10 -0.00049 0.00057 0.00195
O11 -0.02369 0.01676 0.00374
O12 -0.00012 -0.00538 0.00005
O13 -0.00804 -0.00236 -0.00564
O14 -0.00024 0.00619 0.00081
O15 -0.00006 -0.00049 0.00097
O16 0.00018 -0.00738 0.00162
O17 0.02305 0.01299 0.00067
O18 0.00110 -0.00140 -0.00018
O19 0.00661 0.00491 -0.01309
O20 -0.00049 -0.02081 -0.00073
O21 0.00056 -0.00002 -0.00034
O22 -0.00022 -0.00029 0.00103
O23 -0.00046 0.00055 -0.00033
O24 -0.00032 -0.00020 -0.00053
O25 -0.00052 -0.00091 -0.00084
O26 -0.00970 -0.00019 0.00733
O27 0.00078 0.00084 0.00230
O28 -0.00064 -0.00062 -0.00089
O29 0.00047 -0.13708 -0.00510
O30 0.00054 0.02394 -0.00132
O31 -0.02409 0.01295 -0.00281
O32 0.02482 0.01570 -0.00477
O33 0.00015 0.00103 -0.00009
O34 0.00004 0.00040 0.00011
O35 0.01115 -0.00217 0.00684
O36 -0.00077 0.00166 0.00030
Zn1 0.00073 -0.00089 0.00035
Zn2 -0.00098 0.00042 0.00074
Zn3 -0.00046 0.00439 -0.00032
Zn4 0.00072 0.00387 -0.00089
Zn5 -0.00048 0.00015 -0.00041
Zn6 -0.00009 -0.00004 -0.00145
Zn7 -0.00091 -0.00458 -0.00174
Zn8 -0.00113 0.00052 0.00002
Ce1 -0.00036 -0.01292 -0.00013
Ce2 0.00311 0.02537 -0.00198
Ce3 0.00053 -0.00015 -0.00096
Ce4 -0.00331 0.01787 0.00605
Ce5 0.00153 -0.00004 0.00467
Ce6 0.00109 0.00042 -0.00062
Ce7 -0.00247 0.02455 -0.00191
Ce8 0.00014 -0.01060 -0.00023
Ce9 -0.00043 -0.00077 0.00097
Ce10 -0.00063 0.00002 -0.00295
Ce11 0.00174 0.03393 0.00918
Ce12 -0.00027 -0.00052 -0.00264
Tl1 0.00010 -0.00294 -0.00047
Tl2 -0.00004 0.00051 0.00096
Tl3 0.00168 0.00208 0.00310
Tl4 0.00053 -0.00119 0.00247
Tl5 -0.00167 0.00097 0.00143
Tl6 0.00152 -0.00228 -0.00074
Tl7 -0.00197 0.00234 -0.00018
Tl8 -0.00116 -0.00030 -0.00067

O29 moved by -0.00002 -0.01500 0.00001; energy -217817.729626
O1 0.00003 0.00081 -0.00095
O2 0.00087 -0.00598 0.00056
O3 -0.00015 -0.00038 -0.00023
O4 -0.00028 -0.00006 0.00043
O5 0.00085 0.00149 -0.00157
O6 0.00056 0.00024 -0.00041
O7 0.00116 0.00062 -0.00053
O8 0.00139 0.00592 0.00047
O9 -0.00073 0.00061 0.00190
O10 0.00051 -0.00025 -0.00079
O11 0.02456 -0.01682 -0.00246
O12 -0.00008 0.00529 0.00147
O13 0.00753 0.00322 0.00641
O14 0.00002 -0.00587 0.00118
O15 -0.00007 0.00059 0.00031
O16 0.00025 0.00722 0.00013
O17 -0.02346 -0.01256 0.00011
O18 0.00136 -0.00020 -0.00138
O19 -0.00746 -0.00525 0.01118
O20 -0.00065 0.01931 0.00001
O21 0.00039 0.00000 -0.00017
O22 -0.00006 -0.00025 0.00061
O23 -0.00046 0.00001 -0.00037
O24 -0.00031 -0.00056 -0.00052
O25 -0.00051 -0.00091 -0.00081
O26 0.01049 0.00005 -0.00651
O27 -0.00082 -0.00058 -0.00091
O28 0.00003 0.00041 0.00183
O29 -0.00073 0.13741 0.00234
O30 -0.00017 -0.02400 0.00255
O31 0.02365 -0.01283 0.00496
O32 -0.02426 -0.01578 0.00621
O33 0.00015 -0.00112 0.00089
O34 -0.00001 -0.00061 0.00089
O35 -0.01099 0.00077 -0.00616
O36 -0.00088 0.00015 -0.00081
Zn1 0.00075 -0.00101 0.00044
Zn2 -0.00105 0.00028 0.00091
Zn3 -0.00044 -0.00497 0.00101
Zn4 0.00042 -0.00184 0.00148
Zn5 -0.00040 0.00011 -0.00024
Zn6 -0.00007 0.00006 -0.00138
Zn7 0.00034 0.00368 0.00085
Zn8 -0.00131 0.00058 0.00074
Ce1 0.00047 0.01285 -0.00229
Ce2 -0.00229 -0.02525 -0.00083
Ce3 0.00051 0.00018 0.00043
Ce4 0.00350 -0.01917 -0.00549
Ce5 -0.00168 -0.00009 -0.00596
Ce6 0.00111 -0.00014 -0.00167
Ce7 0.00216 -0.02529 -0.00142
Ce8 -0.00059 0.01120 -0.00304
Ce9 -0.00036 -0.00110 -0.00197
Ce10 0.00048 0.00002 0.00070
Ce11 -0.00201 -0.03273 -0.00923
Ce12 -0.00035 0.00086 0.00150
Tl1 0.00046 0.00281 0.00116
Tl2 0.00020 0.00069 0.00107
Tl3 0.00137 -0.00044 0.00041
Tl4 0.00071 -0.00125 0.00269
Tl5 -0.00192 0.00054 0.00106
Tl6 0.00150 -0.00219 -0.00073
Tl7 -0.00197 0.00233 -0.00005
Tl8 -0.00121 -0.00073 -0.00004

O29 moved by 0.00240 0.00181 0.01470; energy -217817.729658
O1 -0.00105 0.00033 0.00343
O2 0.00018 0.00161 -0.00182
O3 -0.00064 -0.00069 0.00292
O4 -0.00096 -0.00006 0.00344
O5 0.00121 0.00090 0.00197
O6 0.00066 0.00026 0.00215
O7 -0.00005 0.00024 0.00426
O8 -0.00004 -0.00150 -0.00293
O9 -0.00188 -0.00580 0.00090
O10 -0.00142 0.00570 0.00111
O11 0.00257 0.00259 -0.01354
O12 0.00300 -0.00099 -0.01224
O13 0.00718 -0.00131 0.00159
O14 0.00071 0.00106 -0.00254
O15 0.00236 -0.00020 0.00881
O16 -0.00033 -0.00156 0.03826
O17 -0.00169 0.00650 -0.01455
O18 0.00145 -0.00041 0.00133
O19 -0.00433 -0.00186 0.00586
O20 -0.00478 -0.00502 0.03121
O21 0.00149 -0.00014 0.00292
O22 0.00055 -0.00001 0.00389
O23 -0.00042 0.00028 0.00208
O24 -0.00029 -0.00048 0.00216
O25 -0.00108 -0.00096 0.00239
O26 -0.01098 0.00038 0.00300
O27 0.00153 0.00919 0.00301
O28 0.00116 -0.00752 0.00230
O29 -0.01297 -0.02024 -0.13257
O30 -0.00092 0.00511 -0.01491
O31 -0.00383 -0.00760 -0.01606
O32 0.00815 0.00041 -0.01581
O33 -0.00083 -0.00003 -0.00365
O34 0.00098 -0.00003 -0.00211
O35 0.01234 0.00071 0.00365
O36 -0.00060 0.00097 0.00267
Zn1 0.00082 -0.00092 -0.00272
Zn2 -0.00053 0.00010 -0.00208
Zn3 -0.00410 0.00035 -0.00236
Zn4 0.00590 0.00090 -0.00303
Zn5 -0.00045 0.00008 -0.00312
Zn6 0.00005 0.00067 -0.00406
Zn7 0.00212 -0.00098 -0.00215
Zn8 -0.00125 0.00015 -0.00165
Ce1 -0.00145 -0.00151 0.01042
Ce2 0.00865 0.00463 0.02592
Ce3 0.00012 -0.00282 -0.00462
Ce4 0.00367 0.00217 0.02778
Ce5 -0.00373 -0.00165 0.01037
Ce6 0.00025 0.00281 -0.00534
Ce7 -0.00718 0.00391 0.02195
Ce8 0.00154 -0.00094 0.01019
Ce9 0.00028 0.00751 -0.00774
Ce10 -0.00252 0.00161 0.01164
Ce11 0.00399 0.01113 0.03868
Ce12 0.00031 -0.00769 -0.00844
Tl1 -0.00060 -0.00118 -0.00139
Tl2 -0.00003 0.00076 -0.00073
Tl3 0.00065 0.00166 -0.00241
Tl4 0.00068 -0.00114 0.00045
Tl5 -0.00171 0.00100 -0.00027
Tl6 0.00109 -0.00224 -0.00338
Tl7 -0.00168 0.00262 -0.00169
Tl8 -0.00137 -0.00074 -0.00283

O29 moved by -0.00240 -0.00181 -0.01470; energy -217817.729644
O1 0.00136 0.00020 -0.00438
O2 0.00145 -0.00172 0.00215
O3 0.00050 -0.00007 -0.00329
O4 0.00032 -0.00004 -0.00276
O5 0.00065 0.00202 -0.00471
O6 0.00044 -0.00019 -0.00288
O7 0.00239 0.00088 -0.00506
O8 0.00136 0.00189 0.00290
O9 0.00112 0.00579 0.00039
O10 0.00148 -0.00549 0.00008
O11 -0.00246 -0.00233 0.01500
O12 -0.00328 0.00089 0.01408
O13 -0.00789 0.00207 -0.00095
O14 -0.00095 -0.00073 0.00458
O15 -0.00257 0.00030 -0.00767
O16 0.00081 0.00147 -0.03798
O17 0.00200 -0.00588 0.01551
O18 0.00102 -0.00119 -0.00292
O19 0.00364 0.00162 -0.00805
O20 0.00346 0.00338 -0.03081
O21 -0.00056 0.00011 -0.00347
O22 -0.00085 -0.00054 -0.00230
O23 -0.00050 0.00028 -0.00281
O24 -0.00034 -0.00028 -0.00324
O25 0.00005 -0.00086 -0.00409
O26 0.01191 -0.00052 -0.00223
O27 -0.00161 -0.00916 -0.00164
O28 -0.00181 0.00750 -0.00138
O29 0.01382 0.01995 0.13308
O30 0.00132 -0.00510 0.01623
O31 0.00412 0.00753 0.01840
O32 -0.00832 -0.00076 0.01735
O33 0.00116 -0.00006 0.00456
O34 -0.00098 -0.00017 0.00320
O35 -0.01231 -0.00207 -0.00302
O36 -0.00104 0.00085 -0.00323
Zn1 0.00066 -0.00098 0.00356
Zn2 -0.00150 0.00061 0.00378
Zn3 0.00317 -0.00090 0.00308
Zn4 -0.00471 0.00108 0.00365
Zn5 -0.00043 0.00019 0.00251
Zn6 -0.00022 -0.00066 0.00126
Zn7 -0.00272 0.00006 0.00129
Zn8 -0.00119 0.00095 0.00244
Ce1 0.00157 0.00141 -0.01319
Ce2 -0.00742 -0.00447 -0.02939
Ce3 0.00093 0.00292 0.00412
Ce4 -0.00356 -0.00239 -0.02792
Ce5 0.00361 0.00163 -0.01167
Ce6 0.00198 -0.00260 0.00308
Ce7 0.00584 -0.00458 -0.02628
Ce8 -0.00201 0.00154 -0.01381
Ce9 -0.00109 -0.00959 0.00683
Ce10 0.00237 -0.00169 -0.01392
Ce11 -0.00432 -0.01057 -0.03942
Ce12 -0.00095 0.00824 0.00738
Tl1 0.00116 0.00106 0.00214
Tl2 0.00020 0.00044 0.00279
Tl3 0.00240 0.00005 0.00596
Tl4 0.00055 -0.00130 0.00472
Tl5 -0.00188 0.00052 0.00279
Tl6 0.00194 -0.00223 0.00196
Tl7 -0.00226 0.00205 0.00148
Tl8 -0.00100 -0.00029 0.00214

O30 moved by 0.01500 0.00000 0.00000; energy -217817.730028
O1 0.00023 0.00041 -0.00060
O2 0.00208 -0.00001 0.00034
O3 -0.00004 -0.00039 -0.00015
O4 -0.00042 0.00002 0.00013
O5 0.00088 0.00146 -0.00123
O6 0.00065 0.00004 -0.00036
O7 0.00090 0.00050 -0.00040
O8 0.00166 0.00035 -0.00002
O9 -0.00038 -0.00283 -0.00408
O10 0.00007 0.00293 -0.00400
O11 0.01358 0.02120 0.00022
O12 0.00570 0.00008 0.00111
O13 -0.00008 0.00181 0.00151
O14 0.01623 0.00020 -0.00008
O15 0.00343 0.00003 0.00038
O16 -0.00293 -0.00009 0.00041
O17 0.01152 -0.01814 -0.00229
O18 0.00130 -0.00083 -0.00038
O19 -0.00172 -0.00216 -0.00393
O20 -0.00088 -0.00061 0.00029
O21 0.00041 0.00000 0.00024
O22 -0.00013 -0.00023 0.00130
O23 -0.00042 0.00025 -0.00025
O24 -0.00038 -0.00041 -0.00034
O25 -0.00052 -0.00088 -0.00073
O26 0.00070 0.00166 -0.00162
O27 0.00018 -0.00495 0.00573
O28 -0.00020 0.00374 0.00552
O29 -0.00446 0.00084 0.00018
O30 -0.08458 0.00085 0.00423
O31 0.01238 0.02097 0.00067
O32 0.01400 -0.02341 -0.00124
O33 -0.01458 0.00004 0.00200
O34 0.01505 -0.00004 0.00121
O35 0.00060 -0.00282 0.00182
O36 -0.00050 0.00088 -0.00031
Zn1 0.00068 -0.00091 0.00045
Zn2 -0.00105 0.00033 0.00065
Zn3 -0.00085 -0.00015 -0.00024
Zn4 0.00056 0.00032 0.00051
Zn5 -0.00039 0.00013 -0.00035
Zn6 -0.00006 -0.00003 -0.00144
Zn7 -0.00144 -0.00033 0.00099
Zn8 -0.00138 0.00051 0.00037
Ce1 -0.00364 0.00019 0.01608
Ce2 0.00018 0.00063 0.00343
Ce3 -0.00303 0.00016 -0.00045
Ce4 0.02215 -0.00020 -0.00122
Ce5 -0.01231 -0.00053 -0.00103
Ce6 -0.00253 -0.00005 -0.00127
Ce7 0.00010 -0.00123 -0.00472
Ce8 -0.00377 0.00059 -0.01799
Ce9 0.00311 -0.00132 -0.00080
Ce10 -0.01208 -0.00023 -0.00069
Ce11 0.02420 0.00048 -0.00077
Ce12 0.00315 0.00061 -0.00108
Tl1 -0.00026 -0.00024 -0.00104
Tl2 0.00008 0.00059 0.00101
Tl3 0.00199 0.00102 0.00202
Tl4 0.00056 -0.00122 0.00257
Tl5 -0.00187 0.00078 0.00119
Tl6 0.00149 -0.00224 -0.00080
Tl7 -0.00193 0.00235 -0.00018
Tl8 -0.00105 -0.00045 -0.00049

O30 moved by -0.01500 0.00000 0.00000; energy -217817.730021
O1 0.00010 0.00011 -0.00041
O2 -0.00044 -0.00015 0.00009
O3 -0.00009 -0.00036 -0.00025
O4 -0.00024 -0.00012 0.00052
O5 0.00098 0.00147 -0.00155
O6 0.00045 0.00004 -0.00042
O7 0.00143 0.00064 -0.00043
O8 -0.00032 0.00007 0.00007
O9 -0.00042 0.00275 0.00528
O10 -0.00005 -0.00264 0.00509
O11 -0.01319 -0.02074 0.00131
O12 -0.00588 -0.00017 0.00068
O13 -0.00079 -0.00100 -0.00084
O14 -0.01648 0.00011 0.00227
O15 -0.00355 0.00007 0.00076
O16 0.00334 -0.00007 0.00095
O17 -0.01146 0.01899 0.00333
O18 0.00116 -0.00077 -0.00124
O19 0.00108 0.00187 0.00167
O20 -0.00023 -0.00088 -0.00098
O21 0.00054 -0.00003 -0.00082
O22 -0.00014 -0.00031 0.00026
O23 -0.00051 0.00031 -0.00053
O24 -0.00026 -0.00035 -0.00077
O25 -0.00050 -0.00094 -0.00099
O26 0.00047 -0.00180 0.00235
O27 -0.00021 0.00521 -0.00440
O28 -0.00041 -0.00394 -0.00466
O29 0.00437 0.00012 0.00111
O30 0.08511 -0.00088 -0.00091
O31 -0.01238 -0.02134 0.00176
O32 -0.01392 0.02277 0.00296
O33 0.01493 -0.00012 -0.00092
O34 -0.01504 -0.00017 -0.00029
O35 -0.00086 0.00142 -0.00123
O36 -0.00114 0.00094 -0.00028
Zn1 0.00080 -0.00098 0.00041
Zn2 -0.00100 0.00038 0.00108
Zn3 -0.00001 -0.00043 0.00097
Zn4 0.00052 0.00167 0.00013
Zn5 -0.00049 0.00013 -0.00024
Zn6 -0.00010 0.00003 -0.00133
Zn7 0.00076 -0.00058 -0.00183
Zn8 -0.00106 0.00059 0.00043
Ce1 0.00487 -0.00030 -0.01957
Ce2 0.00012 -0.00050 -0.00621
Ce3 0.00405 -0.00010 0.00005
Ce4 -0.02195 0.00118 0.00010
Ce5 0.01220 0.00042 -0.00058
Ce6 0.00474 0.00030 -0.00088
Ce7 0.00008 0.00048 0.00137
Ce8 0.00205 0.00003 0.01356
Ce9 -0.00390 -0.00069 -0.00007
Ce10 0.01194 0.00025 -0.00195
Ce11 -0.02448 -0.00224 -0.00169
Ce12 -0.00377 -0.00014 0.00007
Tl1 0.00085 0.00014 0.00179
Tl2 0.00009 0.00061 0.00107
Tl3 0.00109 0.00066 0.00160
Tl4 0.00067 -0.00122 0.00263
Tl5 -0.00172 0.00074 0.00134
Tl6 0.00154 -0.00224 -0.00060
Tl7 -0.00202 0.00232 -0.00002
Tl8 -0.00131 -0.00058 -0.00017

O30 moved by 0.00002 0.01500 -0.00001; energy -217817.729536
O1 -0.00002 0.00102 -0.00113
O2 0.00110 -0.00724 0.00049
O3 -0.00021 -0.00039 -0.00013
O4 -0.00029 -0.00004 0.00056
O5 0.00085 0.00146 -0.00147
O6 0.00056 0.00025 -0.00026
O7 0.00112 0.00063 -0.00035
O8 0.00162 0.00688 0.00046
O9 -0.00052 -0.00059 0.00214
O10 0.00027 0.00034 -0.00070
O11 0.02396 0.01479 -0.00743
O12 -0.00003 0.00680 0.00064
O13 0.01134 0.00264 0.00821
O14 -0.00031 -0.00622 0.00189
O15 -0.00007 0.00050 0.00098
O16 0.00022 0.00045 0.00121
O17 -0.02467 0.01296 -0.00557
O18 0.00145 -0.00001 -0.00164
O19 -0.00763 -0.00592 0.01465
O20 -0.00093 0.02978 -0.00035
O21 0.00042 0.00001 -0.00004
O22 -0.00007 -0.00019 0.00074
O23 -0.00046 0.00002 -0.00028
O24 -0.00030 -0.00059 -0.00045
O25 -0.00054 -0.00091 -0.00068
O26 0.01244 -0.00096 -0.00937
O27 -0.00041 0.00041 -0.00087
O28 -0.00014 -0.00082 0.00198
O29 -0.00041 0.02440 0.00272
O30 0.00088 -0.14980 -0.00207
O31 0.02301 0.01221 0.01007
O32 -0.02453 0.01343 0.01150
O33 0.00034 -0.00713 -0.00011
O34 -0.00007 -0.00080 0.00030
O35 -0.01426 -0.00007 -0.00828
O36 -0.00090 -0.00017 -0.00085
Zn1 0.00073 -0.00101 0.00030
Zn2 -0.00102 0.00027 0.00080
Zn3 -0.00052 -0.00636 0.00130
Zn4 0.00050 -0.00271 0.00182
Zn5 -0.00039 0.00009 -0.00033
Zn6 -0.00008 0.00010 -0.00148
Zn7 0.00147 0.00559 0.00123
Zn8 -0.00135 0.00065 0.00080
Ce1 -0.00202 0.02774 -0.00101
Ce2 0.00071 -0.01200 -0.00252
Ce3 0.00053 -0.00005 0.00022
Ce4 0.00166 0.01012 -0.00797
Ce5 -0.00206 0.00007 -0.00554
Ce6 0.00114 0.00040 -0.00193
Ce7 -0.00049 -0.01197 -0.00304
Ce8 0.00170 0.02786 -0.00107
Ce9 -0.00039 -0.00046 -0.00169
Ce10 0.00056 0.00122 0.00014
Ce11 -0.00159 0.01169 -0.00160
Ce12 -0.00038 0.00003 0.00063
Tl1 0.00030 0.00365 0.00141
Tl2 0.00021 0.00071 0.00098
Tl3 0.00095 -0.00122 -0.00060
Tl4 0.00077 -0.00126 0.00266
Tl5 -0.00199 0.00042 0.00096
Tl6 0.00149 -0.00218 -0.00085
Tl7 -0.00196 0.00235 -0.00010
Tl8 -0.00127 -0.00082 -0.00008

O30 moved by -0.00002 -0.01500 0.00001; energy -217817.729535
O1 0.00033 -0.00050 0.00020
O2 0.00051 0.00711 -0.00016
O3 0.00006 -0.00038 -0.00020
O4 -0.00036 -0.00006 0.00017
O5 0.00101 0.00145 -0.00123
O6 0.00054 -0.00017 -0.00045
O7 0.00120 0.00049 -0.00038
O8 -0.00028 -0.00648 -0.00048
O9 -0.00028 0.00071 -0.00089
O10 -0.00025 -0.00026 0.00185
O11 -0.02315 -0.01481 0.00862
O12 -0.00015 -0.00688 0.00105
O13 -0.01181 -0.00185 -0.00742
O14 0.00010 0.00656 -0.00005
O15 -0.00004 -0.00039 0.00010
O16 0.00018 -0.00061 0.00006
O17 0.02423 -0.01253 0.00626
O18 0.00101 -0.00159 0.00008
O19 0.00677 0.00542 -0.01655
O20 -0.00026 -0.03127 0.00001
O21 0.00053 -0.00003 -0.00046
O22 -0.00021 -0.00035 0.00090
O23 -0.00046 0.00054 -0.00041
O24 -0.00034 -0.00017 -0.00056
O25 -0.00050 -0.00092 -0.00096
O26 -0.01168 0.00089 0.01020
O27 0.00038 -0.00046 0.00227
O28 -0.00047 0.00087 -0.00104
O29 0.00032 -0.02352 -0.00193
O30 -0.00061 0.15029 0.00015
O31 -0.02344 -0.01204 -0.00800
O32 0.02504 -0.01347 -0.01013
O33 -0.00003 0.00704 0.00142
O34 0.00009 0.00059 0.00091
O35 0.01445 -0.00125 0.00898
O36 -0.00075 0.00198 0.00034
Zn1 0.00075 -0.00088 0.00049
Zn2 -0.00101 0.00043 0.00086
Zn3 -0.00040 0.00578 -0.00063
Zn4 0.00066 0.00472 -0.00126
Zn5 -0.00049 0.00017 -0.00032
Zn6 -0.00008 -0.00009 -0.00136
Zn7 -0.00204 -0.00650 -0.00209
Zn8 -0.00109 0.00045 -0.00005
Ce1 0.00297 -0.02781 -0.00199
Ce2 -0.00054 0.01212 0.00005
Ce3 0.00050 0.00019 -0.00076
Ce4 -0.00140 -0.00628 0.00854
Ce5 0.00193 0.00001 0.00427
Ce6 0.00105 -0.00024 -0.00036
Ce7 0.00081 0.01123 0.00003
Ce8 -0.00300 -0.02725 -0.00274
Ce9 -0.00040 -0.00163 0.00068
Ce10 -0.00069 -0.00141 -0.00236
Ce11 0.00131 -0.01680 0.00141
Ce12 -0.00024 0.00054 -0.00179
Tl1 0.00027 -0.00377 -0.00069
Tl2 -0.00005 0.00049 0.00105
Tl3 0.00210 0.00288 0.00409
Tl4 0.00047 -0.00118 0.00249
Tl5 -0.00160 0.00109 0.00152
Tl6 0.00153 -0.00229 -0.00062
Tl7 -0.00198 0.00232 -0.00013
Tl8 -0.00109 -0.00021 -0.00064

O30 moved by 0.00240 0.00181 0.01470; energy -217817.730018
O1 -0.00043 0.00060 0.00205
O2 0.00033 -0.00012 -0.00254
O3 -0.00057 -0.00068 0.00249
O4 -0.00086 0.00016 0.00306
O5 0.00112 0.00097 0.00137
O6 0.00071 0.00023 0.00148
O7 0.00015 -0.00040 0.00333
O8 0.00084 -0.00015 -0.00211
O9 -0.00165 0.00468 0.00113
O10 -0.00105 -0.00446 0.00077
O11 0.00440 -0.00191 -0.01379
O12 0.00054 0.00094 -0.00239
O13 0.00899 0.00170 0.00313
O14 0.00402 0.00041 -0.00981
O15 0.00066 0.00013 -0.00128
O16 -0.00050 0.00010 -0.00231
O17 -0.00512 -0.00545 -0.01448
O18 0.00146 -0.00030 0.00073
O19 -0.00673 0.00347 0.01344
O20 -0.00193 0.00278 0.00707
O21 0.00116 0.00023 0.00261
O22 0.00037 -0.00026 0.00358
O23 -0.00040 0.00016 0.00239
O24 -0.00039 -0.00059 0.00377
O25 -0.00101 -0.00106 0.00226
O26 -0.00707 -0.00144 0.00158
O27 0.00119 -0.00779 0.00257
O28 0.00099 0.00641 0.00285
O29 -0.00097 0.00155 -0.01460
O30 -0.01038 -0.01948 -0.08401
O31 0.00392 0.01263 -0.01149
O32 -0.00127 0.00670 -0.01236
O33 -0.00175 -0.00049 0.03562
O34 0.00255 -0.00013 0.00804
O35 0.00821 -0.00217 0.00187
O36 -0.00065 0.00053 0.00252
Zn1 0.00075 -0.00108 -0.00214
Zn2 -0.00056 0.00017 -0.00149
Zn3 -0.00235 -0.00077 -0.00127
Zn4 0.00278 0.00131 -0.00142
Zn5 -0.00039 0.00017 -0.00265
Zn6 0.00022 0.00053 -0.00411
Zn7 0.00391 0.00126 -0.00259
Zn8 -0.00133 0.00048 -0.00138
Ce1 0.02105 0.00238 0.01388
Ce2 -0.00215 -0.00154 0.00770
Ce3 0.00018 0.00229 -0.00431
Ce4 0.00338 0.00936 0.02643
Ce5 -0.00372 0.00118 0.00946
Ce6 0.00026 -0.00216 -0.00530
Ce7 0.00224 -0.00194 0.00739
Ce8 -0.02123 0.00315 0.00968
Ce9 0.00026 -0.00711 -0.00760
Ce10 -0.00227 -0.00158 0.01233
Ce11 0.00432 -0.00929 0.02903
Ce12 0.00031 0.00701 -0.00779
Tl1 -0.00143 -0.00032 -0.00231
Tl2 -0.00010 0.00070 -0.00075
Tl3 -0.00002 -0.00075 -0.00278
Tl4 0.00074 -0.00112 0.00080
Tl5 -0.00178 0.00071 -0.00022
Tl6 0.00100 -0.00222 -0.00326
Tl7 -0.00169 0.00255 -0.00154
Tl8 -0.00126 -0.00080 -0.00233

O30 moved by -0.00240 -0.00181 -0.01470; energy -217817.729989
O1 0.00075 -0.00007 -0.00303
O2 0.00130 -0.00004 0.00290
O3 0.00044 -0.00008 -0.00287
O4 0.00022 -0.00027 -0.00239
O5 0.00074 0.00196 -0.00412
O6 0.00039 -0.00015 -0.00223
O7 0.00219 0.00154 -0.00414
O8 0.00050 0.00057 0.00210
O9 0.00088 -0.00470 0.00015
O10 0.00110 0.00469 0.00040
O11 -0.00423 0.00174 0.01524
O12 -0.00074 -0.00102 0.00414
O13 -0.00965 -0.00085 -0.00243
O14 -0.00434 -0.00010 0.01197
O15 -0.00079 -0.00002 0.00244
O16 0.00092 -0.00026 0.00370
O17 0.00535 0.00575 0.01544
O18 0.00100 -0.00129 -0.00234
O19 0.00587 -0.00367 -0.01537
O20 0.00081 -0.00417 -0.00766
O21 -0.00023 -0.00026 -0.00317
O22 -0.00067 -0.00028 -0.00200
O23 -0.00052 0.00041 -0.00313
O24 -0.00024 -0.00017 -0.00489
O25 -0.00002 -0.00076 -0.00396
O26 0.00815 0.00131 -0.00089
O27 -0.00125 0.00800 -0.00121
O28 -0.00163 -0.00658 -0.00195
O29 0.00089 -0.00054 0.01561
O30 0.01151 0.01861 0.08680
O31 -0.00375 -0.01245 0.01403
O32 0.00109 -0.00662 0.01415
O33 0.00217 0.00045 -0.03578
O34 -0.00261 -0.00008 -0.00702
O35 -0.00835 0.00075 -0.00131
O36 -0.00100 0.00127 -0.00310
Zn1 0.00072 -0.00082 0.00297
Zn2 -0.00148 0.00054 0.00319
Zn3 0.00146 0.00018 0.00199
Zn4 -0.00165 0.00065 0.00205
Zn5 -0.00049 0.00009 0.00204
Zn6 -0.00039 -0.00053 0.00133
Zn7 -0.00450 -0.00212 0.00175
Zn8 -0.00111 0.00062 0.00218
Ce1 -0.02040 -0.00245 -0.01723
Ce2 0.00237 0.00165 -0.01052
Ce3 0.00087 -0.00222 0.00383
Ce4 -0.00319 -0.00712 -0.02680
Ce5 0.00359 -0.00126 -0.01081
Ce6 0.00196 0.00239 0.00306
Ce7 -0.00197 0.00117 -0.01078
Ce8 0.01979 -0.00254 -0.01417
Ce9 -0.00106 0.00521 0.00672
Ce10 0.00213 0.00155 -0.01472
Ce11 -0.00464 0.00682 -0.03108
Ce12 -0.00094 -0.00666 0.00676
Tl1 0.00197 0.00023 0.00304
Tl2 0.00027 0.00050 0.00281
Tl3 0.00306 0.00241 0.00633
Tl4 0.00050 -0.00132 0.00438
Tl5 -0.00181 0.00080 0.00273
Tl6 0.00204 -0.00225 0.00184
Tl7 -0.00226 0.00212 0.00134
Tl8 -0.00110 -0.00023 0.00165

O31 moved by 0.01500 0.00000 0.00000; energy -217817.729732
O1 -0.00042 0.00025 -0.00040
O2 -0.00002 -0.00628 -0.00473
O3 -0.00014 -0.00039 -0.00023
O4 -0.00032 -0.00006 0.00027
O5 0.00096 0.00146 -0.00138
O6 0.00056 -0.00004 -0.00029
O7 0.00130 0.00060 -0.00062
O8 -0.00050 0.00563 -0.00470
O9 0.00014 0.00008 0.00077
O10 0.00045 0.00007 0.00072
O11 0.00624 -0.00012 0.00065
O12 0.01577 0.02324 0.00590
O13 0.00473 0.00017 0.00039
O14 0.01207 -0.02214 0.00599
O15 -0.00059 0.00049 0.00175
O16 0.00022 -0.00054 -0.00080
O17 -0.00623 0.00031 0.00079
O18 0.00149 -0.00088 -0.00106
O19 -0.00216 -0.00134 0.00110
O20 -0.00227 -0.00752 0.00586
O21 0.00041 -0.00002 -0.00032
O22 -0.00042 -0.00029 0.00073
O23 -0.00045 0.00040 -0.00031
O24 -0.00027 -0.00052 -0.00076
O25 -0.00052 -0.00097 -0.00105
O26 -0.01961 0.00021 0.00366
O27 -0.00052 0.00014 0.00045
O28 -0.00938 -0.00023 0.00045
O29 0.01643 -0.02374 -0.00339
O30 0.01260 0.02344 -0.00030
O31 -0.12382 0.00047 -0.00257
O32 0.01511 0.00073 0.00124
O33 0.00048 0.00082 -0.00137
O34 -0.00047 -0.00047 0.00187
O35 0.02654 0.00007 0.00077
O36 -0.00127 0.00108 -0.00049
Zn1 0.00071 -0.00096 0.00046
Zn2 -0.00100 0.00035 0.00090
Zn3 -0.00322 -0.00010 0.00077
Zn4 0.00443 0.00143 0.00020
Zn5 -0.00044 0.00018 -0.00022
Zn6 -0.00013 -0.00002 -0.00131
Zn7 0.00209 -0.00094 0.00025
Zn8 -0.00110 0.00059 0.00052
Ce1 -0.01067 -0.00012 -0.00229
Ce2 -0.01201 0.00007 -0.00165
Ce3 0.00084 0.00008 -0.00063
Ce4 -0.00085 0.00163 -0.00508
Ce5 -0.00137 0.00013 0.00099
Ce6 0.00134 0.00005 -0.00219
Ce7 0.02673 0.00134 -0.00076
Ce8 0.02656 -0.00041 -0.00169
Ce9 -0.00046 -0.00089 0.00136
Ce10 0.01436 0.00018 0.00339
Ce11 0.01112 0.00254 -0.00787
Ce12 -0.00028 0.00018 0.00026
Tl1 -0.00118 -0.00037 0.00131
Tl2 0.00016 0.00069 0.00112
Tl3 0.00104 0.00130 0.00053
Tl4 0.00063 -0.00122 0.00255
Tl5 -0.00170 0.00080 0.00156
Tl6 0.00154 -0.00223 -0.00068
Tl7 -0.00196 0.00228 -0.00006
Tl8 -0.00134 -0.00062 -0.00039

O31 moved by -0.01500 0.00000 0.00000; energy -217817.729730
O1 0.00074 0.00028 -0.00053
O2 0.00165 0.00633 0.00515
O3 0.00000 -0.00037 -0.00009
O4 -0.00033 -0.00005 0.00045
O5 0.00090 0.00146 -0.00132
O6 0.00054 0.00013 -0.00042
O7 0.00102 0.00052 -0.00012
O8 0.00187 -0.00539 0.00474
O9 -0.00092 -0.00007 0.00039
O10 -0.00041 0.00013 0.00035
O11 -0.00590 0.00012 0.00075
O12 -0.01602 -0.02391 -0.00436
O13 -0.00546 0.00062 0.00030
O14 -0.01231 0.02302 -0.00416
O15 0.00064 -0.00037 -0.00060
O16 0.00004 0.00039 0.00216
O17 0.00632 0.00015 -0.00009
O18 0.00097 -0.00072 -0.00050
O19 0.00142 0.00105 -0.00320
O20 0.00107 0.00584 -0.00631
O21 0.00054 0.00000 -0.00017
O22 0.00013 -0.00025 0.00091
O23 -0.00047 0.00015 -0.00039
O24 -0.00037 -0.00025 -0.00028
O25 -0.00052 -0.00085 -0.00059
O26 0.02054 -0.00036 -0.00318
O27 0.00047 0.00000 0.00109
O28 0.00876 0.00009 0.00094
O29 -0.01643 0.02404 0.00422
O30 -0.01217 -0.02298 0.00161
O31 0.12412 -0.00017 0.00157
O32 -0.01508 -0.00084 0.00020
O33 -0.00034 -0.00090 0.00224
O34 0.00063 0.00025 -0.00081
O35 -0.02663 -0.00145 -0.00004
O36 -0.00036 0.00073 -0.00004
Zn1 0.00077 -0.00093 0.00034
Zn2 -0.00103 0.00034 0.00076
Zn3 0.00233 -0.00046 -0.00011
Zn4 -0.00330 0.00053 0.00038
Zn5 -0.00044 0.00008 -0.00043
Zn6 -0.00004 0.00004 -0.00152
Zn7 -0.00273 0.00005 -0.00113
Zn8 -0.00135 0.00051 0.00024
Ce1 0.01082 -0.00003 -0.00009
Ce2 0.01220 0.00011 -0.00079
Ce3 0.00014 0.00000 0.00010
Ce4 0.00112 -0.00079 0.00409
Ce5 0.00116 -0.00018 -0.00226
Ce6 0.00074 0.00017 -0.00011
Ce7 -0.02645 -0.00258 -0.00252
Ce8 -0.02708 0.00147 -0.00177
Ce9 -0.00021 -0.00108 -0.00235
Ce10 -0.01681 -0.00017 -0.00392
Ce11 -0.00926 -0.00409 0.00705
Ce12 -0.00028 0.00027 -0.00138
Tl1 0.00176 0.00024 -0.00063
Tl2 0.00000 0.00051 0.00092
Tl3 0.00202 0.00038 0.00299
Tl4 0.00060 -0.00122 0.00260
Tl5 -0.00189 0.00072 0.00092
Tl6 0.00148 -0.00223 -0.00079
Tl7 -0.00198 0.00239 -0.00018
Tl8 -0.00103 -0.00040 -0.00032

O31 moved by 0.00002 0.01500 -0.00001; energy -217817.729643
O1 0.00012 0.00002 -0.00053
O2 0.00016 0.00034 0.00190
O3 -0.00007 -0.00039 -0.00007
O4 -0.00029 -0.00023 0.00042
O5 0.00091 0.00145 -0.00125
O6 0.00041 0.00007 0.00033
O7 0.00120 0.00089 -0.00014
O8 0.00148 0.00006 -0.00179
O9 -0.00028 -0.00450 0.00073
O10 0.00006 0.00444 0.00063
O11 -0.00008 0.00682 0.00050
O12 0.02606 0.01310 -0.00319
O13 -0.00027 0.00098 0.00040
O14 -0.02595 0.01331 0.00569
O15 0.00687 -0.00027 0.00836
O16 -0.00577 -0.00057 0.00804
O17 -0.00020 0.01653 0.00054
O18 0.00131 -0.00087 -0.00100
O19 -0.00036 0.00040 -0.00061
O20 -0.00097 -0.00056 -0.00222
O21 0.00053 -0.00016 -0.00036
O22 -0.00012 -0.00020 0.00086
O23 -0.00045 0.00039 -0.00103
O24 -0.00038 -0.00031 -0.00119
O25 -0.00055 -0.00084 -0.00088
O26 0.00157 -0.00826 0.00514
O27 -0.00028 0.02673 0.00018
O28 -0.00034 -0.01865 -0.00136
O29 -0.02517 0.01335 -0.00454
O30 0.02161 0.01205 0.00872
O31 0.00022 -0.13578 -0.00637
O32 -0.00080 -0.00695 0.00092
O33 0.00894 -0.00034 -0.00754
O34 -0.00608 -0.00017 -0.00730
O35 -0.00100 -0.00106 0.00044
O36 -0.00079 0.00088 -0.00011
Zn1 0.00065 -0.00085 0.00017
Zn2 -0.00088 0.00035 0.00069
Zn3 -0.00071 -0.00015 0.00074
Zn4 0.00067 0.00217 0.00188
Zn5 -0.00046 0.00006 -0.00042
Zn6 -0.00005 0.00007 -0.00124
Zn7 -0.00054 -0.00051 -0.00148
Zn8 -0.00113 0.00064 0.00034
Ce1 0.00149 0.00057 0.00180
Ce2 -0.00056 0.00102 -0.00574
Ce3 0.00049 -0.00593 -0.00031
Ce4 0.00055 -0.01128 0.00013
Ce5 -0.00008 -0.01164 -0.00032
Ce6 0.00131 0.00574 -0.00119
Ce7 -0.00216 0.01815 -0.00495
Ce8 0.00007 0.01626 0.00499
Ce9 -0.00057 0.00454 -0.00016
Ce10 0.00150 0.02791 -0.00301
Ce11 0.00016 0.02642 0.00046
Ce12 -0.00026 -0.00547 -0.00027
Tl1 0.00058 -0.00001 -0.00002
Tl2 0.00006 0.00058 0.00095
Tl3 0.00147 0.00057 0.00189
Tl4 0.00064 -0.00125 0.00258
Tl5 -0.00179 0.00068 0.00131
Tl6 0.00151 -0.00226 -0.00073
Tl7 -0.00198 0.00240 -0.00014
Tl8 -0.00126 -0.00048 -0.00036

O31 moved by -0.00002 -0.01500 0.00001; energy -217817.729641
O1 0.00021 0.00052 -0.00050
O2 0.00148 -0.00067 -0.00153
O3 -0.00006 -0.00037 -0.00034
O4 -0.00036 0.00012 0.00023
O5 0.00094 0.00148 -0.00154
O6 0.00068 0.00002 -0.00111
O7 0.00115 0.00025 -0.00072
O8 -0.00014 0.00053 0.00179
O9 -0.00050 0.00450 0.00052
O10 -0.00002 -0.00423 0.00052
O11 0.00043 -0.00680 0.00102
O12 -0.02680 -0.01321 0.00513
O13 -0.00044 -0.00016 0.00032
O14 0.02507 -0.01295 -0.00343
O15 -0.00716 0.00040 -0.00731
O16 0.00633 0.00044 -0.00677
O17 0.00027 -0.01608 0.00058
O18 0.00116 -0.00073 -0.00062
O19 -0.00040 -0.00072 -0.00146
O20 -0.00017 -0.00075 0.00167
O21 0.00041 0.00014 -0.00021
O22 -0.00016 -0.00035 0.00068
O23 -0.00047 0.00015 0.00024
O24 -0.00026 -0.00046 0.00006
O25 -0.00048 -0.00098 -0.00085
O26 -0.00054 0.00803 -0.00484
O27 0.00021 -0.02659 0.00106
O28 -0.00028 0.01852 0.00256
O29 0.02563 -0.01243 0.00579
O30 -0.02073 -0.01219 -0.00701
O31 -0.00007 0.13596 0.01238
O32 0.00083 0.00681 0.00095
O33 -0.00840 0.00022 0.00831
O34 0.00593 -0.00006 0.00826
O35 0.00092 -0.00030 0.00002
O36 -0.00085 0.00093 -0.00052
Zn1 0.00084 -0.00104 0.00071
Zn2 -0.00117 0.00035 0.00105
Zn3 -0.00018 -0.00047 0.00000
Zn4 0.00045 -0.00026 -0.00122
Zn5 -0.00043 0.00020 -0.00015
Zn6 -0.00011 -0.00007 -0.00152
Zn7 -0.00009 -0.00030 0.00068
Zn8 -0.00131 0.00046 0.00049
Ce1 -0.00134 -0.00055 -0.00459
Ce2 0.00078 -0.00099 0.00291
Ce3 0.00056 0.00601 -0.00005
Ce4 -0.00040 0.01204 -0.00144
Ce5 0.00000 0.01158 -0.00137
Ce6 0.00088 -0.00552 -0.00097
Ce7 0.00242 -0.02155 -0.00045
Ce8 -0.00051 -0.01301 -0.01031
Ce9 -0.00020 -0.00652 -0.00068
Ce10 -0.00228 -0.02789 0.00061
Ce11 0.00019 -0.02808 -0.00284
Ce12 -0.00039 0.00591 -0.00068
Tl1 -0.00002 -0.00007 0.00078
Tl2 0.00011 0.00062 0.00114
Tl3 0.00159 0.00110 0.00169
Tl4 0.00059 -0.00119 0.00263
Tl5 -0.00180 0.00083 0.00122
Tl6 0.00152 -0.00220 -0.00066
Tl7 -0.00197 0.00226 -0.00005
Tl8 -0.00110 -0.00055 -0.00029

O31 moved by 0.00240 0.00181 0.01470; energy -217817.729521
O1 -0.00028 -0.00071 0.00348
O2 -0.00058 0.00718 0.00047
O3 -0.00042 -0.00067 0.00260
O4 -0.00053 0.00007 0.00303
O5 0.00109 0.00104 0.00169
O6 0.00076 0.00084 0.00216
O7 0.00046 0.00014 0.00276
O8 -0.00099 -0.00715 -0.00032
O9 -0.00012 -0.00048 -0.00285
O10 0.00038 0.00062 -0.00167
O11 0.00114 0.00107 -0.00300
O12 0.01097 0.00227 -0.01426
O13 0.00026 -0.00079 -0.00079
O14 0.00437 0.00256 -0.01304
O15 0.00770 0.00145 0.00308
O16 -0.00661 0.00127 0.00260
O17 -0.00068 0.00212 -0.01063
O18 0.00098 -0.00072 0.00104
O19 0.00106 0.00203 -0.00164
O20 0.00028 -0.00979 0.00187
O21 0.00048 0.00043 0.00399
O22 -0.00042 -0.00016 0.00333
O23 -0.00018 -0.00048 0.00233
O24 -0.00042 -0.00145 0.00203
O25 -0.00094 -0.00103 0.00211
O26 -0.00168 0.00238 0.04244
O27 0.00022 0.00477 0.00807
O28 -0.00086 -0.00534 0.04249
O29 -0.00508 -0.00552 -0.01673
O30 0.00412 0.01393 -0.01234
O31 -0.02227 -0.02504 -0.14971
O32 0.00182 -0.00047 -0.01068
O33 -0.00647 -0.00131 -0.00003
O34 0.00544 -0.00158 0.00034
O35 0.00363 -0.00090 0.00789
O36 -0.00111 0.00166 0.00411
Zn1 0.00045 -0.00111 -0.00223
Zn2 -0.00041 -0.00028 -0.00183
Zn3 -0.00063 0.00161 -0.00157
Zn4 0.00164 0.00660 -0.00389
Zn5 -0.00035 0.00016 -0.00253
Zn6 -0.00012 0.00062 -0.00388
Zn7 0.00139 -0.00591 -0.00434
Zn8 -0.00087 0.00051 -0.00201
Ce1 -0.00149 -0.00166 0.01073
Ce2 -0.00256 0.00169 0.00865
Ce3 -0.00119 -0.00095 -0.00408
Ce4 0.00098 0.00074 0.00803
Ce5 -0.00168 -0.00120 0.01090
Ce6 -0.00652 0.00108 -0.00790
Ce7 0.00246 0.00598 0.02892
Ce8 0.00235 0.00000 0.02844
Ce9 0.00720 0.00087 -0.00690
Ce10 0.00661 0.00299 0.02713
Ce11 -0.00332 0.00640 0.02632
Ce12 0.00209 -0.00036 -0.00438
Tl1 0.00074 -0.00152 -0.00156
Tl2 -0.00037 0.00048 -0.00096
Tl3 0.00091 0.00109 -0.00023
Tl4 0.00051 -0.00108 0.00058
Tl5 -0.00160 0.00098 -0.00022
Tl6 0.00121 -0.00201 -0.00323
Tl7 -0.00159 0.00257 -0.00164
Tl8 -0.00144 -0.00046 -0.00251

O31 moved by -0.00240 -0.00181 -0.01470; energy -217817.729486
O1 0.00059 0.00122 -0.00443
O2 0.00220 -0.00735 -0.00015
O3 0.00028 -0.00009 -0.00297
O4 -0.00011 -0.00017 -0.00235
O5 0.00077 0.00188 -0.00444
O6 0.00033 -0.00078 -0.00290
O7 0.00187 0.00098 -0.00355
O8 0.00231 0.00757 0.00028
O9 -0.00067 0.00050 0.00413
O10 -0.00035 -0.00043 0.00283
O11 -0.00078 -0.00107 0.00446
O12 -0.01103 -0.00218 0.01616
O13 -0.00096 0.00159 0.00146
O14 -0.00435 -0.00245 0.01509
O15 -0.00789 -0.00137 -0.00197
O16 0.00707 -0.00144 -0.00128
O17 0.00075 -0.00174 0.01161
O18 0.00149 -0.00089 -0.00264
O19 -0.00179 -0.00231 -0.00050
O20 -0.00143 0.00822 -0.00238
O21 0.00047 -0.00046 -0.00455
O22 0.00013 -0.00039 -0.00173
O23 -0.00074 0.00106 -0.00306
O24 -0.00021 0.00071 -0.00311
O25 -0.00010 -0.00079 -0.00380
O26 0.00258 -0.00241 -0.04036
O27 -0.00027 -0.00480 -0.00667
O28 0.00029 0.00546 -0.04284
O29 0.00480 0.00662 0.01777
O30 -0.00386 -0.01409 0.01359
O31 0.02136 0.02606 0.15198
O32 -0.00171 0.00037 0.01227
O33 0.00675 0.00123 0.00096
O34 -0.00540 0.00139 0.00079
O35 -0.00357 -0.00046 -0.00728
O36 -0.00055 0.00017 -0.00465
Zn1 0.00103 -0.00078 0.00306
Zn2 -0.00163 0.00099 0.00353
Zn3 -0.00027 -0.00219 0.00229
Zn4 -0.00049 -0.00456 0.00452
Zn5 -0.00054 0.00010 0.00192
Zn6 -0.00005 -0.00061 0.00109
Zn7 -0.00198 0.00495 0.00349
Zn8 -0.00156 0.00059 0.00279
Ce1 0.00160 0.00155 -0.01346
Ce2 0.00277 -0.00154 -0.01144
Ce3 0.00222 0.00107 0.00358
Ce4 -0.00082 0.00011 -0.00903
Ce5 0.00156 0.00119 -0.01224
Ce6 0.00881 -0.00088 0.00568
Ce7 -0.00214 -0.00878 -0.03338
Ce8 -0.00278 0.00172 -0.03260
Ce9 -0.00807 -0.00289 0.00598
Ce10 -0.00777 -0.00309 -0.02884
Ce11 0.00472 -0.00812 -0.02758
Ce12 -0.00271 0.00084 0.00329
Tl1 -0.00018 0.00141 0.00232
Tl2 0.00053 0.00071 0.00302
Tl3 0.00215 0.00059 0.00380
Tl4 0.00073 -0.00135 0.00460
Tl5 -0.00199 0.00054 0.00273
Tl6 0.00182 -0.00246 0.00181
Tl7 -0.00235 0.00210 0.00142
Tl8 -0.00093 -0.00056 0.00183

O32 moved by 0.01500 0.00000 0.00000; energy -217817.729830
O1 0.00064 0.00026 -0.00055
O2 0.00087 0.00473 0.00441
O3 0.00000 -0.00038 -0.00014
O4 -0.00039 -0.00006 0.00037
O5 0.00091 0.00146 -0.00138
O6 0.00057 0.00011 -0.00048
O7 0.00104 0.00054 -0.00015
O8 0.00135 -0.00444 0.00395
O9 -0.00919 -0.00007 0.00056
O10 -0.00062 0.00036 0.00082
O11 -0.00507 0.00009 0.00035
O12 0.01573 -0.02650 -0.00263
O13 -0.00524 0.00072 0.00027
O14 0.01478 0.02391 -0.00224
O15 -0.00047 -0.00040 -0.00056
O16 0.00053 0.00042 0.00223
O17 0.00658 0.00045 0.00074
O18 0.00097 -0.00074 -0.00066
O19 0.00139 0.00090 -0.00327
O20 0.00004 0.00561 -0.00594
O21 0.00056 0.00000 -0.00023
O22 0.00017 -0.00026 0.00083
O23 -0.00046 0.00017 -0.00048
O24 -0.00032 -0.00022 -0.00032
O25 -0.00051 -0.00085 -0.00066
O26 0.02095 -0.00067 -0.00140
O27 0.00049 0.00014 0.00050
O28 0.00052 -0.00014 0.00026
O29 0.01538 0.02469 0.00331
O30 0.01412 -0.02457 0.00025
O31 0.01513 -0.00078 0.00052
O32 -0.11080 0.00189 0.00394
O33 0.00047 -0.00118 0.00226
O34 -0.00017 0.00040 -0.00093
O35 -0.02084 -0.00087 -0.00051
O36 -0.00049 0.00078 -0.00003
Zn1 0.00079 -0.00092 0.00038
Zn2 -0.00105 0.00035 0.00082
Zn3 0.00202 -0.00044 -0.00009
Zn4 -0.00275 0.00082 0.00043
Zn5 -0.00044 0.00009 -0.00039
Zn6 -0.00003 0.00002 -0.00147
Zn7 -0.00237 -0.00030 -0.00098
Zn8 -0.00129 0.00055 0.00028
Ce1 0.02578 -0.00005 -0.00050
Ce2 0.02642 -0.00128 -0.00200
Ce3 0.00061 -0.00006 0.00028
Ce4 0.00152 -0.00044 0.00392
Ce5 0.00224 -0.00025 -0.00302
Ce6 0.00124 0.00025 0.00027
Ce7 -0.01183 -0.00020 -0.00133
Ce8 -0.01224 0.00032 -0.00082
Ce9 -0.00052 -0.00106 -0.00251
Ce10 0.00783 0.00039 -0.01010
Ce11 0.00517 -0.00393 0.00912
Ce12 -0.00045 0.00021 -0.00137
Tl1 0.00158 0.00026 -0.00038
Tl2 0.00000 0.00051 0.00094
Tl3 0.00196 0.00044 0.00296
Tl4 0.00061 -0.00122 0.00263
Tl5 -0.00187 0.00071 0.00102
Tl6 0.00149 -0.00223 -0.00074
Tl7 -0.00198 0.00239 -0.00015
Tl8 -0.00108 -0.00040 -0.00027

O32 moved by -0.01500 0.00000 0.00000; energy -217817.729830
O1 -0.00033 0.00026 -0.00037
O2 0.00074 -0.00472 -0.00400
O3 -0.00014 -0.00039 -0.00019
O4 -0.00025 -0.00004 0.00037
O5 0.00095 0.00146 -0.00133
O6 0.00053 -0.00002 -0.00023
O7 0.00129 0.00059 -0.00060
O8 -0.00002 0.00471 -0.00392
O9 0.00839 0.00007 0.00110
O10 0.00065 -0.00017 0.00046
O11 0.00541 -0.00012 0.00087
O12 -0.01589 0.02585 0.00422
O13 0.00452 0.00007 0.00041
O14 -0.01495 -0.02301 0.00412
O15 0.00023 0.00051 0.00170
O16 -0.00001 -0.00057 -0.00088
O17 -0.00650 0.00000 0.00012
O18 0.00149 -0.00086 -0.00092
O19 -0.00211 -0.00118 0.00118
O20 -0.00119 -0.00727 0.00548
O21 0.00039 -0.00002 -0.00029
O22 -0.00046 -0.00029 0.00080
O23 -0.00046 0.00038 -0.00022
O24 -0.00031 -0.00055 -0.00073
O25 -0.00053 -0.00097 -0.00099
O26 -0.01997 0.00055 0.00225
O27 -0.00055 -0.00002 0.00082
O28 -0.00115 0.00006 0.00059
O29 -0.01555 -0.02434 -0.00244
O30 -0.01380 0.02504 0.00111
O31 -0.01507 0.00089 0.00163
O32 0.11078 -0.00183 -0.00513
O33 0.00001 0.00110 -0.00139
O34 0.00006 -0.00062 0.00200
O35 0.02076 -0.00050 0.00084
O36 -0.00115 0.00104 -0.00048
Zn1 0.00069 -0.00098 0.00041
Zn2 -0.00098 0.00035 0.00085
Zn3 -0.00290 -0.00014 0.00078
Zn4 0.00389 0.00119 0.00013
Zn5 -0.00044 0.00018 -0.00025
Zn6 -0.00014 0.00000 -0.00136
Zn7 0.00175 -0.00062 0.00008
Zn8 -0.00115 0.00055 0.00047
Ce1 -0.02560 0.00036 -0.00209
Ce2 -0.02622 0.00094 -0.00071
Ce3 0.00047 0.00015 -0.00081
Ce4 -0.00142 0.00127 -0.00492
Ce5 -0.00226 0.00019 0.00175
Ce6 0.00107 -0.00003 -0.00257
Ce7 0.01212 -0.00049 -0.00170
Ce8 0.01174 0.00020 -0.00244
Ce9 -0.00037 -0.00092 0.00154
Ce10 -0.00618 -0.00041 0.00916
Ce11 -0.00717 0.00235 -0.01008
Ce12 -0.00021 0.00025 0.00026
Tl1 -0.00099 -0.00037 0.00109
Tl2 0.00016 0.00068 0.00110
Tl3 0.00109 0.00124 0.00056
Tl4 0.00063 -0.00121 0.00253
Tl5 -0.00172 0.00080 0.00146
Tl6 0.00154 -0.00224 -0.00072
Tl7 -0.00196 0.00229 -0.00008
Tl8 -0.00129 -0.00063 -0.00044

O32 moved by 0.00002 0.01500 -0.00001; energy -217817.729585
O1 0.00017 0.00019 -0.00086
O2 0.00109 -0.00012 0.00203
O3 -0.00003 -0.00037 -0.00022
O4 -0.00035 -0.00012 0.00018
O5 0.00088 0.00151 -0.00147
O6 0.00062 0.00008 0.00013
O7 0.00116 0.00086 -0.00052
O8 0.00039 0.00019 -0.00125
O9 -0.00068 -0.01850 -0.00001
O10 -0.00001 0.02183 -0.00033
O11 0.00031 0.02125 0.00256
O12 -0.02952 0.01799 -0.00357
O13 -0.00024 0.00094 0.00061
O14 0.02799 0.01428 0.00685
O15 -0.00692 -0.00015 0.00826
O16 0.00640 -0.00046 0.00818
O17 0.00007 0.00642 0.00019
O18 0.00139 -0.00087 -0.00075
O19 -0.00036 0.00038 -0.00058
O20 -0.00015 -0.00011 -0.00167
O21 0.00048 -0.00028 -0.00037
O22 -0.00009 -0.00003 0.00065
O23 -0.00065 0.00031 -0.00115
O24 -0.00017 -0.00036 -0.00139
O25 -0.00050 -0.00084 -0.00115
O26 0.00160 -0.00052 -0.00003
O27 -0.00014 0.00591 0.00093
O28 -0.00044 -0.00542 0.00067
O29 0.02581 0.01619 -0.00495
O30 -0.02311 0.01337 0.00977
O31 0.00083 -0.00681 0.00157
O32 0.00164 -0.14345 0.00734
O33 -0.01047 -0.00021 -0.00816
O34 0.00803 -0.00011 -0.00813
O35 -0.00074 -0.00952 -0.00258
O36 -0.00084 0.00081 -0.00021
Zn1 0.00063 -0.00087 0.00042
Zn2 -0.00093 0.00031 0.00077
Zn3 -0.00060 -0.00041 0.00139
Zn4 0.00047 0.00128 0.00074
Zn5 -0.00045 0.00007 -0.00024
Zn6 -0.00006 0.00004 -0.00110
Zn7 -0.00052 -0.00015 -0.00079
Zn8 -0.00125 0.00066 0.00050
Ce1 0.00009 0.02272 -0.00212
Ce2 0.00288 0.01062 -0.00813
Ce3 0.00026 -0.00624 0.00027
Ce4 0.00035 -0.01207 -0.00044
Ce5 -0.00090 -0.01229 -0.00082
Ce6 0.00094 0.00610 -0.00074
Ce7 0.00100 0.00032 -0.00702
Ce8 -0.00173 0.00104 0.00140
Ce9 -0.00017 0.00505 0.00023
Ce10 0.00085 0.02843 -0.00265
Ce11 -0.00370 0.02625 0.00130
Ce12 -0.00013 -0.00581 0.00020
Tl1 0.00076 0.00047 -0.00008
Tl2 0.00008 0.00058 0.00106
Tl3 0.00148 0.00060 0.00184
Tl4 0.00063 -0.00127 0.00274
Tl5 -0.00185 0.00072 0.00136
Tl6 0.00153 -0.00223 -0.00048
Tl7 -0.00198 0.00235 -0.00003
Tl8 -0.00119 -0.00053 -0.00023

O32 moved by -0.00002 -0.01500 0.00001; energy -217817.729590
O1 0.00016 0.00033 -0.00016
O2 0.00053 -0.00020 -0.00166
O3 -0.00010 -0.00039 -0.00019
O4 -0.00030 0.00002 0.00047
O5 0.00097 0.00142 -0.00133
O6 0.00048 0.00000 -0.00092
O7 0.00118 0.00028 -0.00035
O8 0.00093 0.00040 0.00124
O9 -0.00011 0.01848 0.00148
O10 0.00005 -0.02161 0.00130
O11 0.00006 -0.02119 -0.00089
O12 0.03001 -0.01814 0.00553
O13 -0.00047 -0.00011 0.00012
O14 -0.02757 -0.01394 -0.00456
O15 0.00696 0.00028 -0.00720
O16 -0.00614 0.00033 -0.00690
O17 0.00001 -0.00597 0.00079
O18 0.00107 -0.00072 -0.00090
O19 -0.00039 -0.00068 -0.00150
O20 -0.00098 -0.00120 0.00111
O21 0.00047 0.00026 -0.00021
O22 -0.00019 -0.00052 0.00090
O23 -0.00028 0.00023 0.00036
O24 -0.00046 -0.00041 0.00026
O25 -0.00052 -0.00098 -0.00058
O26 -0.00056 0.00035 0.00062
O27 0.00009 -0.00579 0.00047
O28 -0.00019 0.00532 0.00029
O29 -0.02652 -0.01530 0.00622
O30 0.02302 -0.01352 -0.00806
O31 -0.00079 0.00695 0.00100
O32 -0.00175 0.14281 -0.00207
O33 0.01054 0.00010 0.00895
O34 -0.00783 -0.00012 0.00910
O35 0.00065 0.00819 0.00272
O36 -0.00081 0.00100 -0.00040
Zn1 0.00085 -0.00103 0.00046
Zn2 -0.00112 0.00039 0.00096
Zn3 -0.00028 -0.00026 -0.00063
Zn4 0.00065 0.00068 -0.00009
Zn5 -0.00043 0.00020 -0.00032
Zn6 -0.00011 -0.00004 -0.00165
Zn7 -0.00009 -0.00071 -0.00003
Zn8 -0.00118 0.00045 0.00032
Ce1 0.00004 -0.01976 -0.00278
Ce2 -0.00273 -0.01304 0.00349
Ce3 0.00071 0.00633 -0.00064
Ce4 -0.00013 0.01285 -0.00086
Ce5 0.00072 0.01224 -0.00087
Ce6 0.00128 -0.00588 -0.00142
Ce7 -0.00075 -0.00118 0.00362
Ce8 0.00122 -0.00035 -0.00507
Ce9 -0.00063 -0.00703 -0.00108
Ce10 -0.00024 -0.02843 0.00038
Ce11 0.00270 -0.02797 -0.00357
Ce12 -0.00045 0.00626 -0.00116
Tl1 -0.00019 -0.00052 0.00088
Tl2 0.00009 0.00061 0.00102
Tl3 0.00158 0.00106 0.00174
Tl4 0.00060 -0.00118 0.00247
Tl5 -0.00174 0.00078 0.00117
Tl6 0.00150 -0.00224 -0.00091
Tl7 -0.00197 0.00231 -0.00016
Tl8 -0.00118 -0.00050 -0.00041

O32 moved by 0.00240 0.00181 0.01470; energy -217817.729643
O1 0.00021 0.00031 0.00224
O2 0.00122 0.00852 0.00183
O3 -0.00032 -0.00056 0.00268
O4 -0.00023 0.00005 0.00462
O5 0.00115 0.00102 0.00153
O6 0.00060 0.00083 0.00211
O7 0.00076 0.00018 0.00299
O8 0.00141 -0.00815 0.00053
O9 -0.00297 -0.00256 0.04130
O10 -0.00036 0.00281 0.00786
O11 -0.00136 0.00114 -0.01187
O12 -0.00498 -0.00607 -0.01659
O13 -0.00110 -0.00108 -0.00145
O14 0.00156 0.01091 -0.01466
O15 -0.00774 0.00142 0.00202
O16 0.00698 0.00146 0.00264
O17 0.00063 0.00113 -0.00293
O18 0.00137 -0.00115 0.00269
O19 0.00092 0.00102 -0.00198
O20 -0.00117 -0.00759 0.00025
O21 0.00074 0.00013 0.00231
O22 -0.00032 -0.00016 0.00289
O23 -0.00048 -0.00054 0.00235
O24 -0.00015 -0.00137 0.00211
O25 -0.00090 -0.00106 0.00243
O26 0.00270 0.00122 0.00699
O27 -0.00016 0.00050 -0.00202
O28 -0.00034 -0.00030 -0.00342
O29 0.00868 0.00099 -0.01606
O30 -0.00231 0.00808 -0.01256
O31 0.00309 -0.00091 -0.01050
O32 -0.01348 -0.01206 -0.13574
O33 0.00765 -0.00195 0.00091
O34 -0.00602 -0.00163 0.00035
O35 -0.00301 -0.00295 0.04176
O36 -0.00006 0.00110 0.00267
Zn1 0.00059 -0.00139 -0.00250
Zn2 -0.00024 0.00002 -0.00159
Zn3 -0.00123 0.00520 -0.00319
Zn4 0.00034 0.00230 -0.00217
Zn5 -0.00047 0.00011 -0.00272
Zn6 -0.00017 0.00096 -0.00426
Zn7 -0.00085 -0.00208 -0.00270
Zn8 -0.00168 0.00018 -0.00178
Ce1 0.00560 -0.00278 0.03283
Ce2 0.00610 0.00157 0.02880
Ce3 0.00364 -0.00061 -0.00380
Ce4 -0.00187 0.00001 0.00869
Ce5 0.00246 -0.00154 0.01022
Ce6 0.00900 0.00079 -0.00770
Ce7 -0.00075 0.00164 0.00932
Ce8 -0.00218 -0.00128 0.01153
Ce9 -0.00806 0.00061 -0.00760
Ce10 -0.01172 0.00169 0.01988
Ce11 0.01313 0.00457 0.02359
Ce12 -0.00266 -0.00005 -0.00445
Tl1 0.00014 -0.00400 -0.00334
Tl2 -0.00019 0.00057 -0.00073
Tl3 0.00149 0.00088 0.00045
Tl4 0.00061 -0.00111 0.00073
Tl5 -0.00186 0.00100 -0.00025
Tl6 0.00125 -0.00216 -0.00310
Tl7 -0.00181 0.00261 -0.00174
Tl8 -0.00085 -0.00044 -0.00273

O32 moved by -0.00240 -0.00181 -0.01470; energy -217817.729619
O1 0.00011 0.00021 -0.00322
O2 0.00041 -0.00857 -0.00145
O3 0.00019 -0.00020 -0.00304
O4 -0.00042 -0.00016 -0.00395
O5 0.00071 0.00190 -0.00427
O6 0.00050 -0.00077 -0.00286
O7 0.00157 0.00094 -0.00377
O8 -0.00007 0.00848 -0.00051
O9 0.00230 0.00270 -0.04126
O10 0.00039 -0.00272 -0.00670
O11 0.00169 -0.00122 0.01339
O12 0.00458 0.00623 0.01831
O13 0.00037 0.00188 0.00210
O14 -0.00197 -0.01071 0.01652
O15 0.00768 -0.00133 -0.00090
O16 -0.00662 -0.00164 -0.00130
O17 -0.00054 -0.00069 0.00383
O18 0.00110 -0.00046 -0.00425
O19 -0.00164 -0.00129 -0.00017
O20 0.00003 0.00611 -0.00083
O21 0.00020 -0.00016 -0.00286
O22 0.00003 -0.00039 -0.00128
O23 -0.00044 0.00112 -0.00308
O24 -0.00049 0.00063 -0.00318
O25 -0.00014 -0.00077 -0.00411
O26 -0.00156 -0.00135 -0.00624
O27 0.00011 -0.00039 0.00342
O28 -0.00028 0.00022 0.00438
O29 -0.00860 0.00014 0.01720
O30 0.00290 -0.00842 0.01388
O31 -0.00295 0.00105 0.01273
O32 0.01263 0.01271 0.13742
O33 -0.00730 0.00189 0.00002
O34 0.00600 0.00144 0.00076
O35 0.00274 0.00145 -0.03988
O36 -0.00158 0.00071 -0.00324
Zn1 0.00089 -0.00050 0.00333
Zn2 -0.00180 0.00069 0.00328
Zn3 0.00033 -0.00572 0.00391
Zn4 0.00078 -0.00031 0.00278
Zn5 -0.00041 0.00015 0.00210
Zn6 0.00001 -0.00096 0.00146
Zn7 0.00022 0.00117 0.00185
Zn8 -0.00077 0.00092 0.00256
Ce1 -0.00536 0.00393 -0.03611
Ce2 -0.00585 -0.00335 -0.03269
Ce3 -0.00261 0.00072 0.00329
Ce4 0.00207 0.00083 -0.00966
Ce5 -0.00259 0.00150 -0.01151
Ce6 -0.00689 -0.00059 0.00544
Ce7 0.00101 -0.00237 -0.01267
Ce8 0.00168 0.00184 -0.01510
Ce9 0.00734 -0.00263 0.00667
Ce10 0.01301 -0.00176 -0.02109
Ce11 -0.01419 -0.00626 -0.02522
Ce12 0.00205 0.00052 0.00334
Tl1 0.00042 0.00384 0.00406
Tl2 0.00036 0.00062 0.00279
Tl3 0.00157 0.00079 0.00313
Tl4 0.00063 -0.00132 0.00445
Tl5 -0.00173 0.00051 0.00275
Tl6 0.00178 -0.00231 0.00167
Tl7 -0.00214 0.00206 0.00152
Tl8 -0.00152 -0.00058 0.00204

O33 moved by 0.01500 0.00000 0.00000; energy -217817.729539
O1 0.00017 0.00031 -0.00050
O2 0.00080 -0.00011 0.00022
O3 -0.00016 -0.00041 -0.00024
O4 -0.00075 -0.00028 -0.00076
O5 0.00077 0.00148 -0.00100
O6 0.00105 0.00007 -0.00044
O7 0.00017 0.00033 0.00013
O8 0.00099 0.00022 -0.00002
O9 0.01525 -0.02348 -0.00815
O10 0.01291 0.02136 -0.00756
O11 0.00093 0.00897 0.00965
O12 0.00556 -0.00005 0.00069
O13 -0.00042 0.00039 0.00106
O14 0.02943 0.00010 0.00149
O15 0.00686 0.00004 0.00087
O16 -0.00531 -0.00064 0.00016
O17 0.00040 -0.00546 -0.00703
O18 0.00126 -0.00081 -0.00066
O19 -0.00062 -0.00017 -0.00115
O20 -0.00080 -0.00078 -0.00026
O21 0.00007 0.00053 0.00110
O22 0.00005 -0.00080 0.00233
O23 0.00000 0.00012 -0.00025
O24 -0.00919 -0.00018 -0.00231
O25 -0.00061 -0.00102 -0.00049
O26 0.00045 -0.00016 -0.00020
O27 0.01342 -0.02361 0.00595
O28 0.01775 0.02611 0.00741
O29 -0.00515 0.00047 0.00032
O30 -0.01457 0.00014 0.00099
O31 0.00045 0.00863 -0.00668
O32 0.00022 -0.01069 0.00976
O33 -0.14974 -0.00051 0.00173
O34 0.02183 -0.00006 -0.00037
O35 -0.00002 -0.00056 0.00120
O36 -0.00076 0.00090 -0.00034
Zn1 0.00056 -0.00080 0.00066
Zn2 -0.00124 0.00031 0.00031
Zn3 -0.00058 -0.00027 0.00013
Zn4 0.00056 0.00088 0.00047
Zn5 -0.00031 0.00018 -0.00025
Zn6 0.00017 -0.00035 -0.00079
Zn7 -0.00040 -0.00037 -0.00033
Zn8 -0.00126 0.00053 0.00039
Ce1 0.01815 0.00127 -0.00117
Ce2 -0.00004 0.00096 -0.00362
Ce3 -0.01201 0.00017 -0.00025
Ce4 0.00586 0.00041 -0.00092
Ce5 -0.00659 0.00002 -0.00141
Ce6 -0.01212 0.00033 -0.00119
Ce7 -0.00015 -0.00029 0.00318
Ce8 0.01355 -0.00216 -0.00119
Ce9 0.02828 -0.00154 -0.00081
Ce10 -0.00662 0.00003 -0.00132
Ce11 0.00626 -0.00080 -0.00152
Ce12 0.02583 0.00070 -0.00201
Tl1 0.00019 -0.00012 0.00026
Tl2 0.00009 0.00059 0.00104
Tl3 0.00162 0.00084 0.00179
Tl4 0.00062 -0.00119 0.00257
Tl5 -0.00182 0.00075 0.00119
Tl6 0.00167 -0.00232 -0.00129
Tl7 -0.00183 0.00238 -0.00015
Tl8 -0.00119 -0.00051 -0.00047

O33 moved by -0.01500 0.00000 0.00000; energy -217817.729536
O1 0.00015 0.00022 -0.00042
O2 0.00082 -0.00004 0.00023
O3 0.00001 -0.00037 -0.00007
O4 -0.00006 0.00018 0.00150
O5 0.00110 0.00144 -0.00170
O6 0.00006 0.00002 -0.00036
O7 0.00202 0.00073 -0.00074
O8 0.00035 0.00020 0.00007
O9 -0.01601 0.02294 0.00910
O10 -0.01287 -0.02066 0.00844
O11 -0.00062 -0.00875 -0.00808
O12 -0.00573 -0.00004 0.00102
O13 -0.00031 0.00042 -0.00031
O14 -0.02962 0.00021 0.00070
O15 -0.00697 0.00007 0.00020
O16 0.00571 0.00049 0.00091
O17 -0.00029 0.00604 0.00800
O18 0.00120 -0.00079 -0.00090
O19 -0.00011 -0.00012 -0.00090
O20 -0.00035 -0.00071 -0.00024
O21 0.00110 -0.00054 -0.00159
O22 -0.00010 0.00025 -0.00071
O23 -0.00095 0.00042 -0.00054
O24 0.00852 -0.00059 0.00169
O25 -0.00045 -0.00081 -0.00113
O26 0.00058 0.00003 0.00098
O27 -0.01350 0.02430 -0.00479
O28 -0.01843 -0.02679 -0.00673
O29 0.00504 0.00045 0.00069
O30 0.01494 -0.00026 0.00023
O31 -0.00036 -0.00870 0.00907
O32 -0.00024 0.01031 -0.00801
O33 0.14985 0.00056 -0.00471
O34 -0.02178 -0.00015 0.00117
O35 -0.00009 -0.00080 -0.00053
O36 -0.00087 0.00091 -0.00017
Zn1 0.00096 -0.00109 0.00013
Zn2 -0.00083 0.00038 0.00136
Zn3 -0.00031 -0.00031 0.00054
Zn4 0.00057 0.00111 0.00009
Zn5 -0.00058 0.00009 -0.00043
Zn6 -0.00023 0.00037 -0.00206
Zn7 -0.00021 -0.00054 -0.00057
Zn8 -0.00119 0.00057 0.00036
Ce1 -0.01484 -0.00127 0.00064
Ce2 0.00039 -0.00083 0.00113
Ce3 0.01297 -0.00014 0.00003
Ce4 -0.00566 0.00042 -0.00025
Ce5 0.00646 -0.00010 -0.00014
Ce6 0.01431 -0.00004 -0.00079
Ce7 0.00030 -0.00047 -0.00626
Ce8 -0.01699 0.00284 0.00001
Ce9 -0.02910 -0.00110 -0.00034
Ce10 0.00647 -0.00004 -0.00122
Ce11 -0.00652 -0.00077 -0.00092
Ce12 -0.02647 0.00033 0.00079
Tl1 0.00039 0.00000 0.00043
Tl2 0.00007 0.00060 0.00098
Tl3 0.00143 0.00082 0.00173
Tl4 0.00062 -0.00125 0.00258
Tl5 -0.00177 0.00076 0.00128
Tl6 0.00129 -0.00214 -0.00019
Tl7 -0.00212 0.00229 -0.00009
Tl8 -0.00118 -0.00052 -0.00025

O33 moved by 0.00002 0.01500 -0.00001; energy -217817.729787
O1 0.00013 0.00025 -0.00053
O2 0.00077 -0.00040 0.00025
O3 0.00032 0.00018 -0.00083
O4 -0.00594 -0.00069 0.00601
O5 0.00039 0.00245 -0.00197
O6 0.00094 0.00460 -0.00057
O7 0.00896 0.00580 -0.01225
O8 0.00066 0.00049 0.00001
O9 -0.02272 0.01189 0.00020
O10 0.02083 0.01119 0.00100
O11 0.00120 0.00008 0.00230
O12 -0.00018 0.00049 0.00077
O13 -0.00045 0.00044 0.00052
O14 -0.00031 -0.00027 0.00128
O15 -0.00019 0.00599 0.00022
O16 0.00083 0.01867 0.00049
O17 -0.00049 0.00028 0.00181
O18 0.00120 -0.00080 -0.00084
O19 -0.00037 -0.00020 -0.00097
O20 -0.00058 -0.00059 -0.00026
O21 0.00935 0.00069 0.00597
O22 -0.00970 -0.00060 -0.00504
O23 -0.00093 -0.00446 -0.00087
O24 -0.00026 -0.02194 -0.00198
O25 -0.00023 -0.00177 -0.00120
O26 0.00044 -0.00006 0.00020
O27 -0.02134 0.01325 0.00428
O28 0.02408 0.01406 -0.00084
O29 0.00004 0.00154 0.00043
O30 0.00024 -0.00714 0.00090
O31 0.00089 -0.00013 -0.00025
O32 -0.00113 -0.00015 -0.00093
O33 -0.00049 -0.11651 0.00381
O34 -0.00010 -0.00546 0.00007
O35 0.00005 -0.00063 0.00013
O36 -0.00074 0.00102 -0.00028
Zn1 -0.00005 -0.00445 0.00042
Zn2 -0.00091 -0.00382 0.00098
Zn3 -0.00044 -0.00038 0.00038
Zn4 0.00056 0.00095 0.00033
Zn5 0.00002 0.00061 0.00183
Zn6 -0.00013 0.00256 -0.00183
Zn7 -0.00030 -0.00038 -0.00043
Zn8 -0.00121 0.00053 0.00052
Ce1 0.00026 0.02394 -0.00075
Ce2 0.00020 -0.01063 -0.00084
Ce3 0.00198 0.00107 0.00334
Ce4 0.00012 0.00008 -0.00258
Ce5 -0.00006 0.00002 -0.00146
Ce6 0.00036 0.00104 -0.00466
Ce7 -0.00003 -0.01240 -0.00159
Ce8 0.00043 0.02502 -0.00195
Ce9 -0.00193 0.02039 -0.00290
Ce10 0.00000 0.00018 -0.00054
Ce11 -0.00026 -0.00108 0.00095
Ce12 -0.00265 0.02275 0.00406
Tl1 0.00032 -0.00001 0.00037
Tl2 -0.00006 0.00042 0.00086
Tl3 0.00152 0.00083 0.00176
Tl4 0.00050 -0.00124 0.00280
Tl5 -0.00177 0.00079 0.00134
Tl6 0.00136 0.00016 -0.00052
Tl7 -0.00193 0.00206 -0.00072
Tl8 -0.00116 -0.00052 -0.00024

O33 moved by -0.00002 -0.01500 0.00001; energy -217817.729789
O1 0.00020 0.00027 -0.00048
O2 0.00086 0.00026 0.00007
O3 -0.00044 -0.00093 0.00041
O4 0.00543 0.00062 -0.00540
O5 0.00146 0.00048 -0.00082
O6 0.00016 -0.00453 -0.00016
O7 -0.00649 -0.00461 0.01127
O8 0.00067 -0.00008 -0.00003
O9 0.02243 -0.01191 0.00113
O10 -0.02031 -0.01096 0.00023
O11 -0.00086 -0.00021 -0.00086
O12 0.00000 -0.00058 0.00102
O13 -0.00027 0.00036 0.00014
O14 0.00010 0.00060 0.00059
O15 0.00008 -0.00589 0.00096
O16 -0.00042 -0.01883 0.00104
O17 0.00058 0.00006 -0.00092
O18 0.00126 -0.00081 -0.00078
O19 -0.00036 -0.00009 -0.00119
O20 -0.00057 -0.00090 -0.00030
O21 -0.00860 -0.00071 -0.00659
O22 0.00919 0.00004 0.00656
O23 0.00000 0.00502 0.00014
O24 -0.00039 0.02116 0.00121
O25 -0.00080 -0.00007 -0.00052
O26 0.00059 -0.00007 0.00051
O27 0.02079 -0.01309 -0.00273
O28 -0.02522 -0.01418 0.00188
O29 -0.00014 -0.00061 0.00069
O30 0.00012 0.00703 0.00017
O31 -0.00083 0.00041 0.00257
O32 0.00115 0.00019 0.00256
O33 0.00101 0.11623 0.00042
O34 0.00011 0.00525 0.00120
O35 -0.00014 -0.00075 0.00044
O36 -0.00091 0.00080 -0.00033
Zn1 0.00150 0.00256 0.00046
Zn2 -0.00112 0.00453 0.00076
Zn3 -0.00045 -0.00020 0.00036
Zn4 0.00057 0.00104 0.00032
Zn5 -0.00090 -0.00033 -0.00238
Zn6 -0.00003 -0.00258 -0.00096
Zn7 -0.00032 -0.00052 -0.00039
Zn8 -0.00123 0.00057 0.00030
Ce1 0.00023 -0.02403 -0.00194
Ce2 -0.00005 0.01075 -0.00205
Ce3 -0.00092 -0.00087 -0.00394
Ce4 0.00007 0.00083 0.00156
Ce5 -0.00007 -0.00002 0.00008
Ce6 0.00185 -0.00093 0.00229
Ce7 0.00035 0.01162 -0.00186
Ce8 -0.00130 -0.02440 -0.00158
Ce9 0.00115 -0.02434 0.00034
Ce10 -0.00015 -0.00028 -0.00184
Ce11 0.00000 -0.00061 -0.00330
Ce12 0.00196 -0.02026 -0.00664
Tl1 0.00024 -0.00009 0.00041
Tl2 0.00022 0.00077 0.00122
Tl3 0.00155 0.00085 0.00184
Tl4 0.00073 -0.00119 0.00240
Tl5 -0.00181 0.00072 0.00119
Tl6 0.00167 -0.00463 -0.00088
Tl7 -0.00202 0.00261 0.00053
Tl8 -0.00121 -0.00051 -0.00041

O33 moved by 0.00240 0.00181 0.01470; energy -217817.729592
O1 -0.00025 0.00034 0.00252
O2 0.00017 -0.00023 0.00338
O3 -0.00055 -0.00091 0.00267
O4 -0.00771 0.00028 0.00380
O5 0.00144 0.00106 0.00132
O6 0.00087 0.00116 -0.00205
O7 -0.00353 -0.00175 0.00648
O8 0.00082 0.00017 0.00172
O9 -0.00844 -0.00308 -0.01473
O10 -0.00279 0.00600 -0.01370
O11 0.00216 0.00865 0.00387
O12 0.00099 -0.00022 -0.00192
O13 0.00020 0.00041 0.00357
O14 0.00366 -0.00027 0.00907
O15 0.00086 0.00119 -0.00277
O16 -0.00091 0.00214 -0.01310
O17 -0.00151 0.00473 0.00046
O18 0.00117 -0.00040 0.00133
O19 -0.00106 -0.00007 0.00356
O20 -0.00085 -0.00102 0.00246
O21 0.01086 0.00089 0.00376
O22 0.00832 -0.00063 0.00200
O23 -0.00178 -0.00100 -0.00269
O24 -0.00362 -0.00432 0.03850
O25 -0.00191 -0.00134 0.00382
O26 -0.00064 0.00001 0.00274
O27 0.00377 0.00208 -0.01279
O28 0.01198 0.00478 -0.01404
O29 -0.00101 0.00011 -0.00357
O30 -0.00076 -0.00164 0.03687
O31 -0.00157 -0.00633 0.00045
O32 0.00171 -0.01018 0.00323
O33 -0.02130 -0.01215 -0.14082
O34 0.00435 -0.00095 -0.01254
O35 0.00086 -0.00033 0.00355
O36 -0.00029 0.00078 0.00308
Zn1 0.00246 -0.00145 -0.00177
Zn2 -0.00197 -0.00065 -0.00099
Zn3 -0.00073 -0.00035 -0.00216
Zn4 0.00088 0.00147 -0.00237
Zn5 -0.00074 0.00063 -0.00338
Zn6 0.00551 0.00052 -0.00536
Zn7 0.00038 -0.00038 -0.00311
Zn8 -0.00137 0.00035 -0.00172
Ce1 0.01175 0.00442 0.03127
Ce2 0.00176 -0.00065 0.01134
Ce3 -0.00342 -0.00250 0.00975
Ce4 0.00094 -0.00706 -0.00815
Ce5 -0.00093 -0.00216 -0.00485
Ce6 -0.00159 0.00303 0.00760
Ce7 -0.00154 -0.00134 0.01102
Ce8 -0.00550 0.00425 0.03255
Ce9 0.00184 -0.00511 0.02370
Ce10 -0.00098 0.00238 -0.00485
Ce11 0.00089 0.00820 -0.00786
Ce12 0.00291 0.00827 0.02221
Tl1 0.00065 -0.00051 -0.00232
Tl2 -0.00013 0.00060 -0.00079
Tl3 0.00115 0.00025 -0.00108
Tl4 0.00099 -0.00114 0.00104
Tl5 -0.00183 0.00083 -0.00067
Tl6 -0.00226 -0.00151 -0.00415
Tl7 -0.00171 0.00231 -0.00190
Tl8 -0.00114 -0.00063 -0.00241

O33 moved by -0.00240 -0.00181 -0.01470; energy -217817.729576
O1 0.00057 0.00018 -0.00349
O2 0.00146 0.00009 -0.00303
O3 0.00041 0.00015 -0.00303
O4 0.00714 -0.00038 -0.00314
O5 0.00042 0.00186 -0.00406
O6 0.00023 -0.00110 0.00134
O7 0.00582 0.00284 -0.00721
O8 0.00052 0.00024 -0.00172
O9 0.00749 0.00325 0.01605
O10 0.00263 -0.00594 0.01480
O11 -0.00179 -0.00859 -0.00240
O12 -0.00114 0.00013 0.00363
O13 -0.00091 0.00040 -0.00288
O14 -0.00375 0.00060 -0.00708
O15 -0.00096 -0.00110 0.00390
O16 0.00130 -0.00239 0.01457
O17 0.00157 -0.00431 0.00038
O18 0.00130 -0.00121 -0.00292
O19 0.00032 -0.00021 -0.00566
O20 -0.00029 -0.00047 -0.00299
O21 -0.01003 -0.00093 -0.00435
O22 -0.00859 0.00010 -0.00036
O23 0.00087 0.00158 0.00199
O24 0.00314 0.00377 -0.04084
O25 0.00090 -0.00047 -0.00554
O26 0.00164 -0.00014 -0.00199
O27 -0.00361 -0.00219 0.01420
O28 -0.01246 -0.00470 0.01517
O29 0.00089 0.00081 0.00457
O30 0.00107 0.00148 -0.03445
O31 0.00162 0.00649 0.00182
O32 -0.00167 0.00999 -0.00157
O33 0.02043 0.01284 0.14234
O34 -0.00423 0.00076 0.01352
O35 -0.00093 -0.00105 -0.00293
O36 -0.00135 0.00103 -0.00365
Zn1 -0.00099 -0.00042 0.00260
Zn2 -0.00005 0.00138 0.00268
Zn3 -0.00016 -0.00023 0.00287
Zn4 0.00025 0.00052 0.00299
Zn5 -0.00015 -0.00038 0.00276
Zn6 -0.00574 -0.00052 0.00258
Zn7 -0.00099 -0.00052 0.00226
Zn8 -0.00107 0.00075 0.00251
Ce1 -0.00952 -0.00458 -0.03283
Ce2 -0.00157 0.00079 -0.01392
Ce3 0.00445 0.00257 -0.01034
Ce4 -0.00073 0.00779 0.00707
Ce5 0.00077 0.00212 0.00346
Ce6 0.00380 -0.00280 -0.00996
Ce7 0.00183 0.00062 -0.01417
Ce8 0.00379 -0.00373 -0.03540
Ce9 -0.00262 0.00155 -0.02604
Ce10 0.00081 -0.00243 0.00246
Ce11 -0.00113 -0.00969 0.00548
Ce12 -0.00353 -0.00696 -0.02408
Tl1 -0.00009 0.00041 0.00306
Tl2 0.00030 0.00060 0.00285
Tl3 0.00191 0.00142 0.00464
Tl4 0.00025 -0.00130 0.00414
Tl5 -0.00176 0.00068 0.00319
Tl6 0.00534 -0.00298 0.00273
Tl7 -0.00224 0.00237 0.00170
Tl8 -0.00123 -0.00040 0.00172

O34 moved by 0.01500 0.00000 0.00000; energy -217817.729735
O1 0.00016 0.00022 -0.00043
O2 0.00085 -0.00005 0.00007
O3 -0.00008 -0.00034 -0.00012
O4 -0.00021 0.00012 0.00128
O5 0.00111 0.00144 -0.00174
O6 0.00026 0.00025 -0.00039
O7 0.00172 0.00058 -0.00007
O8 0.00042 0.00020 0.00004
O9 0.01532 0.02426 0.00585
O10 0.01380 -0.02266 0.00579
O11 -0.00050 -0.00663 -0.00639
O12 -0.00520 -0.00006 0.00116
O13 -0.00027 0.00041 -0.00018
O14 -0.02082 0.00013 -0.00086
O15 -0.00569 0.00053 0.00068
O16 0.00608 -0.00016 0.00035
O17 -0.00066 0.00422 0.00657
O18 0.00121 -0.00079 -0.00089
O19 -0.00017 -0.00012 -0.00093
O20 -0.00040 -0.00072 -0.00022
O21 0.00029 -0.00056 -0.00148
O22 -0.00001 0.00072 -0.00078
O23 -0.00853 -0.00048 0.00591
O24 0.00044 -0.00023 -0.00086
O25 -0.00063 -0.00088 -0.00101
O26 0.00052 0.00002 0.00084
O27 0.01482 0.02792 -0.00067
O28 0.01804 -0.02950 -0.00247
O29 0.00438 0.00048 0.00078
O30 0.01523 -0.00015 0.00099
O31 -0.00053 -0.00601 0.00754
O32 -0.00009 0.00777 -0.00623
O33 0.02194 -0.00018 0.00117
O34 -0.12355 0.00212 -0.01009
O35 -0.00001 -0.00079 -0.00036
O36 -0.00089 0.00090 -0.00024
Zn1 0.00096 -0.00110 0.00024
Zn2 -0.00077 0.00029 0.00141
Zn3 -0.00035 -0.00030 0.00051
Zn4 0.00058 0.00108 0.00014
Zn5 -0.00057 0.00014 -0.00037
Zn6 -0.00045 0.00034 -0.00218
Zn7 -0.00021 -0.00051 -0.00051
Zn8 -0.00119 0.00057 0.00039
Ce1 0.00908 -0.00140 0.00725
Ce2 0.00096 -0.00051 0.00171
Ce3 0.02680 -0.00078 0.00032
Ce4 -0.00449 0.00044 -0.00040
Ce5 0.00500 0.00022 -0.00010
Ce6 0.02794 -0.00029 -0.00170
Ce7 0.00138 -0.00086 -0.00686
Ce8 0.01327 0.00260 -0.00708
Ce9 -0.01303 -0.00098 -0.00006
Ce10 0.00501 -0.00031 -0.00108
Ce11 -0.00518 -0.00085 -0.00107
Ce12 -0.01247 -0.00023 -0.00007
Tl1 0.00034 -0.00002 0.00043
Tl2 0.00008 0.00059 0.00101
Tl3 0.00144 0.00082 0.00174
Tl4 0.00060 -0.00118 0.00254
Tl5 -0.00178 0.00075 0.00127
Tl6 0.00192 -0.00222 0.00018
Tl7 -0.00209 0.00227 -0.00005
Tl8 -0.00118 -0.00052 -0.00025

O34 moved by -0.01500 0.00000 0.00000; energy -217817.729734
O1 0.00016 0.00030 -0.00050
O2 0.00076 -0.00010 0.00034
O3 -0.00006 -0.00042 -0.00022
O4 -0.00033 -0.00020 -0.00059
O5 0.00074 0.00148 -0.00097
O6 0.00084 -0.00019 -0.00021
O7 0.00064 0.00056 -0.00075
O8 0.00091 0.00022 0.00000
O9 -0.01613 -0.02481 -0.00484
O10 -0.01377 0.02340 -0.00487
O11 0.00088 0.00681 0.00792
O12 0.00503 -0.00003 0.00055
O13 -0.00044 0.00039 0.00092
O14 0.02064 0.00018 0.00264
O15 0.00559 -0.00043 0.00023
O16 -0.00569 0.00000 0.00093
O17 0.00072 -0.00367 -0.00562
O18 0.00125 -0.00080 -0.00067
O19 -0.00057 -0.00017 -0.00111
O20 -0.00075 -0.00078 -0.00027
O21 0.00051 0.00054 0.00094
O22 -0.00047 -0.00127 0.00239
O23 0.00773 0.00104 -0.00624
O24 -0.00107 -0.00053 -0.00027
O25 -0.00040 -0.00095 -0.00063
O26 0.00048 -0.00015 -0.00006
O27 -0.01485 -0.02721 0.00191
O28 -0.01863 0.02881 0.00322
O29 -0.00449 0.00044 0.00024
O30 -0.01486 0.00004 0.00062
O31 0.00057 0.00599 -0.00518
O32 0.00014 -0.00809 0.00795
O33 -0.02167 0.00009 -0.00050
O34 0.12358 -0.00218 0.00809
O35 -0.00007 -0.00058 0.00102
O36 -0.00075 0.00091 -0.00028
Zn1 0.00049 -0.00081 0.00056
Zn2 -0.00124 0.00041 0.00025
Zn3 -0.00055 -0.00028 0.00017
Zn4 0.00055 0.00091 0.00043
Zn5 -0.00031 0.00013 -0.00025
Zn6 0.00019 -0.00033 -0.00065
Zn7 -0.00039 -0.00039 -0.00038
Zn8 -0.00125 0.00053 0.00037
Ce1 -0.01115 0.00133 -0.00821
Ce2 -0.00084 0.00065 -0.00422
Ce3 -0.02567 0.00145 -0.00084
Ce4 0.00469 0.00033 -0.00080
Ce5 -0.00513 -0.00025 -0.00139
Ce6 -0.02573 -0.00015 -0.00066
Ce7 -0.00103 0.00009 0.00377
Ce8 -0.01163 -0.00196 0.00541
Ce9 0.01226 -0.00096 -0.00063
Ce10 -0.00516 0.00025 -0.00140
Ce11 0.00492 -0.00066 -0.00144
Ce12 0.01189 0.00062 -0.00078
Tl1 0.00023 -0.00010 0.00026
Tl2 0.00008 0.00060 0.00102
Tl3 0.00161 0.00085 0.00178
Tl4 0.00063 -0.00125 0.00260
Tl5 -0.00181 0.00076 0.00121
Tl6 0.00115 -0.00225 -0.00164
Tl7 -0.00185 0.00241 -0.00018
Tl8 -0.00119 -0.00051 -0.00047

O34 moved by 0.00002 0.01500 -0.00001; energy -217817.729723
O1 0.00014 0.00026 -0.00052
O2 0.00079 -0.00017 0.00009
O3 0.00011 -0.00018 -0.00027
O4 0.00191 -0.00045 0.00431
O5 0.00082 0.00238 -0.00208
O6 0.00069 0.01964 -0.00227
O7 0.00204 0.00221 -0.00290
O8 0.00067 0.00029 -0.00001
O9 0.02527 0.01547 -0.00236
O10 -0.02604 0.01437 0.00466
O11 -0.00019 -0.00026 0.00238
O12 -0.00018 0.00071 0.00095
O13 -0.00025 0.00043 0.00045
O14 -0.00009 -0.00943 0.00080
O15 -0.00048 0.01738 0.00094
O16 0.00029 0.00692 0.00033
O17 0.00025 0.00006 0.00182
O18 0.00125 -0.00081 -0.00087
O19 -0.00040 -0.00022 -0.00096
O20 -0.00056 -0.00049 -0.00030
O21 -0.00485 0.00155 0.00421
O22 0.00974 0.00063 -0.00539
O23 -0.00100 -0.02176 -0.00424
O24 0.00001 -0.00670 -0.00058
O25 -0.00045 -0.00124 -0.00106
O26 0.00059 -0.00007 0.00017
O27 0.02645 0.01916 0.00721
O28 -0.02946 0.01958 -0.00348
O29 0.00002 0.00097 0.00055
O30 0.00027 -0.00074 0.00070
O31 -0.00034 0.00008 -0.00029
O32 0.00053 0.00004 -0.00085
O33 0.00022 -0.00540 0.00033
O34 0.00187 -0.12504 0.00728
O35 -0.00016 -0.00064 0.00011
O36 -0.00086 0.00091 -0.00038
Zn1 0.00083 -0.00309 0.00034
Zn2 -0.00118 -0.00388 0.00143
Zn3 -0.00045 -0.00035 0.00041
Zn4 0.00057 0.00095 0.00035
Zn5 -0.00059 0.00026 0.00076
Zn6 0.00063 0.00200 -0.00162
Zn7 -0.00028 -0.00039 -0.00037
Zn8 -0.00123 0.00056 0.00045
Ce1 -0.00051 0.02693 -0.00118
Ce2 0.00026 -0.01163 -0.00137
Ce3 -0.00419 0.01453 0.00441
Ce4 0.00007 0.00040 -0.00117
Ce5 -0.00016 0.00030 -0.00210
Ce6 0.00147 0.00479 -0.00977
Ce7 0.00004 -0.01368 -0.00189
Ce8 -0.00037 0.02667 -0.00203
Ce9 0.00063 0.00188 -0.00441
Ce10 -0.00001 0.00001 0.00023
Ce11 -0.00021 -0.00087 -0.00053
Ce12 -0.00266 0.00251 0.00327
Tl1 0.00030 -0.00004 0.00041
Tl2 0.00011 0.00057 0.00100
Tl3 0.00152 0.00083 0.00181
Tl4 0.00061 -0.00132 0.00286
Tl5 -0.00179 0.00078 0.00135
Tl6 0.00107 0.00030 -0.00033
Tl7 -0.00196 0.00213 -0.00066
Tl8 -0.00116 -0.00053 -0.00022

O34 moved by -0.00002 -0.01500 0.00001; energy -217817.729728
O1 0.00019 0.00027 -0.00049
O2 0.00085 0.00003 0.00021
O3 -0.00024 -0.00058 -0.00014
O4 -0.00266 0.00035 -0.00367
O5 0.00104 0.00055 -0.00072
O6 0.00040 -0.01954 0.00139
O7 0.00029 -0.00108 0.00209
O8 0.00066 0.00012 -0.00001
O9 -0.02665 -0.01553 0.00376
O10 0.02547 -0.01410 -0.00334
O11 0.00055 0.00013 -0.00094
O12 0.00000 -0.00079 0.00087
O13 -0.00045 0.00037 0.00020
O14 -0.00010 0.00977 0.00077
O15 0.00037 -0.01727 0.00037
O16 0.00011 -0.00708 0.00106
O17 -0.00018 0.00028 -0.00093
O18 0.00122 -0.00079 -0.00076
O19 -0.00034 -0.00007 -0.00119
O20 -0.00058 -0.00099 -0.00026
O21 0.00595 -0.00157 -0.00478
O22 -0.00978 -0.00118 0.00692
O23 0.00011 0.02223 0.00372
O24 -0.00064 0.00595 -0.00049
O25 -0.00057 -0.00059 -0.00065
O26 0.00042 -0.00006 0.00055
O27 -0.02588 -0.01894 -0.00560
O28 0.02949 -0.01975 0.00458
O29 -0.00012 -0.00004 0.00055
O30 0.00010 0.00064 0.00060
O31 0.00039 0.00020 0.00260
O32 -0.00049 0.00000 0.00248
O33 0.00008 0.00532 0.00077
O34 -0.00209 0.12439 -0.00323
O35 0.00008 -0.00074 0.00046
O36 -0.00079 0.00091 -0.00023
Zn1 0.00068 0.00121 0.00054
Zn2 -0.00089 0.00457 0.00032
Zn3 -0.00044 -0.00023 0.00033
Zn4 0.00056 0.00104 0.00030
Zn5 -0.00030 0.00001 -0.00134
Zn6 -0.00080 -0.00202 -0.00116
Zn7 -0.00034 -0.00051 -0.00045
Zn8 -0.00121 0.00054 0.00036
Ce1 0.00005 -0.02702 -0.00135
Ce2 0.00000 0.01174 -0.00155
Ce3 0.00512 -0.01214 -0.00663
Ce4 0.00012 0.00046 0.00013
Ce5 0.00002 -0.00023 0.00075
Ce6 0.00068 -0.00647 0.00588
Ce7 0.00018 0.01290 -0.00157
Ce8 0.00049 -0.02607 -0.00129
Ce9 -0.00142 -0.00398 0.00336
Ce10 -0.00014 -0.00018 -0.00258
Ce11 -0.00006 -0.00076 -0.00183
Ce12 0.00201 -0.00195 -0.00447
Tl1 0.00025 -0.00007 0.00036
Tl2 0.00006 0.00063 0.00108
Tl3 0.00154 0.00085 0.00179
Tl4 0.00063 -0.00112 0.00235
Tl5 -0.00180 0.00073 0.00117
Tl6 0.00196 -0.00476 -0.00107
Tl7 -0.00199 0.00254 0.00048
Tl8 -0.00121 -0.00049 -0.00043

O34 moved by 0.00240 0.00181 0.01470; energy -217817.729620
O1 0.00005 0.00025 0.00284
O2 0.00012 -0.00016 0.00550
O3 -0.00022 -0.00051 0.00189
O4 0.00547 0.00127 0.00120
O5 0.00079 0.00106 0.00089
O6 0.00089 0.00228 0.00650
O7 0.00298 0.00135 -0.00189
O8 0.00085 0.00027 0.00221
O9 0.01163 0.00345 -0.01470
O10 0.00627 0.00055 -0.01400
O11 -0.00117 0.00616 0.00113
O12 -0.00074 -0.00023 -0.00296
O13 -0.00115 0.00041 0.00336
O14 -0.00476 -0.00215 0.04572
O15 -0.00077 0.00172 -0.01138
O16 0.00127 0.00106 -0.00276
O17 0.00123 0.00622 0.00265
O18 0.00107 -0.00037 0.00126
O19 -0.00034 -0.00011 0.00257
O20 -0.00076 -0.00107 0.00200
O21 -0.00771 0.00053 0.00029
O22 -0.00878 -0.00096 0.00129
O23 0.00478 -0.00375 0.03994
O24 0.00039 -0.00124 -0.00317
O25 0.00005 -0.00167 0.00251
O26 0.00088 0.00007 0.00272
O27 0.00352 0.01281 -0.01494
O28 -0.00521 -0.00492 -0.01788
O29 0.00055 0.00014 -0.00204
O30 0.00340 -0.00044 0.00821
O31 0.00122 -0.00858 0.00251
O32 -0.00139 -0.00722 0.00052
O33 0.00296 -0.00126 -0.01236
O34 -0.02879 -0.00941 -0.13632
O35 -0.00089 -0.00037 0.00319
O36 -0.00021 0.00084 0.00310
Zn1 -0.00100 -0.00177 -0.00171
Zn2 0.00064 0.00012 -0.00129
Zn3 -0.00048 -0.00036 -0.00210
Zn4 0.00063 0.00150 -0.00245
Zn5 -0.00008 0.00053 -0.00116
Zn6 -0.00617 -0.00016 -0.00464
Zn7 -0.00027 -0.00046 -0.00323
Zn8 -0.00138 0.00043 -0.00150
Ce1 0.00820 0.00404 0.02710
Ce2 -0.00147 -0.00087 0.01167
Ce3 0.00829 0.00829 0.02957
Ce4 -0.00036 -0.00207 -0.00508
Ce5 0.00163 -0.00717 -0.00747
Ce6 0.00658 -0.01159 0.02316
Ce7 0.00220 -0.00184 0.00867
Ce8 -0.00479 0.00514 0.02536
Ce9 -0.00148 0.00122 0.00957
Ce10 0.00094 0.00812 -0.00833
Ce11 -0.00082 0.00264 -0.00470
Ce12 -0.00054 -0.00165 0.01077
Tl1 0.00111 -0.00043 -0.00244
Tl2 -0.00040 0.00042 -0.00086
Tl3 0.00125 0.00025 -0.00084
Tl4 0.00020 -0.00059 0.00001
Tl5 -0.00186 0.00078 -0.00051
Tl6 0.00467 -0.00237 -0.00350
Tl7 -0.00168 0.00239 -0.00135
Tl8 -0.00104 -0.00058 -0.00229

O34 moved by -0.00240 -0.00181 -0.01470; energy -217817.729607
O1 0.00027 0.00027 -0.00382
O2 0.00151 0.00002 -0.00509
O3 0.00008 -0.00025 -0.00225
O4 -0.00615 -0.00138 -0.00050
O5 0.00107 0.00186 -0.00362
O6 0.00020 -0.00232 -0.00723
O7 -0.00066 -0.00023 0.00114
O8 0.00049 0.00014 -0.00220
O9 -0.01228 -0.00327 0.01610
O10 -0.00597 -0.00059 0.01516
O11 0.00149 -0.00618 0.00024
O12 0.00055 0.00014 0.00465
O13 0.00043 0.00039 -0.00267
O14 0.00430 0.00238 -0.04232
O15 0.00064 -0.00170 0.01258
O16 -0.00086 -0.00123 0.00409
O17 -0.00113 -0.00572 -0.00173
O18 0.00140 -0.00123 -0.00285
O19 -0.00039 -0.00017 -0.00467
O20 -0.00038 -0.00042 -0.00253
O21 0.00873 -0.00055 -0.00084
O22 0.00846 0.00041 0.00035
O23 -0.00586 0.00453 -0.04192
O24 -0.00103 0.00049 0.00211
O25 -0.00110 -0.00015 -0.00420
O26 0.00015 -0.00020 -0.00196
O27 -0.00374 -0.01283 0.01611
O28 0.00434 0.00507 0.01877
O29 -0.00064 0.00078 0.00305
O30 -0.00290 0.00034 -0.00675
O31 -0.00115 0.00860 -0.00017
O32 0.00140 0.00712 0.00106
O33 -0.00251 0.00119 0.01311
O34 0.02804 0.00972 0.13710
O35 0.00079 -0.00101 -0.00258
O36 -0.00144 0.00097 -0.00366
Zn1 0.00249 -0.00011 0.00253
Zn2 -0.00268 0.00060 0.00297
Zn3 -0.00041 -0.00022 0.00281
Zn4 0.00050 0.00049 0.00306
Zn5 -0.00080 -0.00028 0.00053
Zn6 0.00606 0.00018 0.00183
Zn7 -0.00035 -0.00044 0.00237
Zn8 -0.00106 0.00067 0.00228
Ce1 -0.00903 -0.00421 -0.02887
Ce2 0.00171 0.00102 -0.01422
Ce3 -0.00713 -0.00712 -0.03083
Ce4 0.00053 0.00287 0.00401
Ce5 -0.00172 0.00705 0.00605
Ce6 -0.00432 0.01026 -0.02666
Ce7 -0.00196 0.00111 -0.01176
Ce8 0.00611 -0.00459 -0.02737
Ce9 0.00067 -0.00318 -0.01058
Ce10 -0.00105 -0.00807 0.00589
Ce11 0.00052 -0.00419 0.00232
Ce12 -0.00012 0.00208 -0.01192
Tl1 -0.00054 0.00032 0.00316
Tl2 0.00056 0.00077 0.00292
Tl3 0.00181 0.00142 0.00440
Tl4 0.00104 -0.00186 0.00518
Tl5 -0.00173 0.00074 0.00301
Tl6 -0.00168 -0.00211 0.00206
Tl7 -0.00227 0.00229 0.00113
Tl8 -0.00133 -0.00045 0.00160

O35 moved by 0.01500 0.00000 0.00000; energy -217817.729769
O1 0.00115 0.00007 -0.00006
O2 0.00865 0.02025 0.00497
O3 0.00004 -0.00020 0.00015
O4 -0.00046 -0.00003 0.00028
O5 0.00032 0.00172 -0.00210
O6 0.00056 0.00004 -0.00049
O7 0.00104 0.00057 -0.00042
O8 0.02062 -0.02274 0.00148
O9 -0.00049 -0.00002 0.00064
O10 -0.00025 0.00012 0.00044
O11 -0.00582 -0.00015 -0.00008
O12 -0.00042 -0.00625 -0.00824
O13 -0.00814 0.00095 0.00002
O14 -0.00022 0.00823 -0.00865
O15 -0.00002 0.00016 -0.00021
O16 0.00025 -0.00018 0.00148
O17 0.00676 0.00020 -0.00035
O18 -0.00059 -0.00231 0.00478
O19 0.00269 0.00118 -0.00365
O20 0.01561 0.02332 -0.00539
O21 0.00066 -0.00003 -0.00029
O22 0.00007 -0.00024 0.00070
O23 -0.00047 0.00024 -0.00052
O24 -0.00033 -0.00040 -0.00046
O25 -0.00037 -0.00096 -0.00070
O26 0.02881 -0.00053 -0.00274
O27 0.00027 0.00008 0.00056
O28 -0.00021 -0.00006 0.00040
O29 0.00002 0.01142 0.01168
O30 0.00094 -0.01425 0.01075
O31 0.02661 -0.00095 0.00055
O32 -0.02077 -0.00075 0.00147
O33 0.00020 0.00005 0.00130
O34 0.00003 -0.00022 -0.00035
O35 -0.11881 0.00188 -0.01267
O36 -0.00105 0.00123 0.00028
Zn1 0.00082 -0.00097 0.00039
Zn2 -0.00120 0.00038 0.00099
Zn3 0.01229 -0.01191 0.00465
Zn4 -0.00981 -0.00024 -0.00009
Zn5 -0.00032 0.00005 -0.00055
Zn6 0.00001 0.00007 -0.00135
Zn7 -0.00585 0.00068 -0.00219
Zn8 -0.00249 0.00022 -0.00109
Ce1 0.00683 0.00057 -0.00150
Ce2 0.00723 -0.00030 -0.00136
Ce3 0.00041 0.00001 0.00026
Ce4 0.00222 -0.00388 -0.00152
Ce5 0.00356 0.00159 0.00699
Ce6 0.00112 0.00014 -0.00072
Ce7 -0.00673 -0.00060 -0.00163
Ce8 -0.00770 0.00057 -0.00166
Ce9 -0.00045 -0.00097 -0.00072
Ce10 0.01632 -0.00324 -0.00158
Ce11 0.01878 -0.00176 0.00422
Ce12 -0.00037 0.00021 -0.00082
Tl1 0.00795 -0.00086 -0.00327
Tl2 -0.00004 0.00039 0.00086
Tl3 0.00252 -0.00026 0.00417
Tl4 0.00052 -0.00116 0.00250
Tl5 -0.00240 0.00129 0.00000
Tl6 0.00150 -0.00223 -0.00069
Tl7 -0.00195 0.00229 -0.00002
Tl8 0.00031 -0.00146 0.00112

O35 moved by -0.01500 0.00000 0.00000; energy -217817.729769
O1 -0.00088 0.00040 -0.00084
O2 -0.00707 -0.02004 -0.00447
O3 -0.00019 -0.00057 -0.00056
O4 -0.00019 -0.00007 0.00035
O5 0.00154 0.00121 -0.00070
O6 0.00053 0.00003 -0.00030
O7 0.00130 0.00057 -0.00044
O8 -0.01931 0.02275 -0.00128
O9 -0.00029 0.00003 0.00055
O10 0.00029 0.00008 0.00065
O11 0.00617 0.00016 0.00157
O12 0.00020 0.00602 0.00991
O13 0.00744 0.00002 0.00086
O14 -0.00003 -0.00773 0.01059
O15 -0.00011 -0.00006 0.00128
O16 0.00016 0.00002 -0.00020
O17 -0.00668 0.00025 0.00129
O18 0.00295 0.00078 -0.00670
O19 -0.00342 -0.00146 0.00167
O20 -0.01678 -0.02525 0.00513
O21 0.00029 0.00001 -0.00031
O22 -0.00035 -0.00030 0.00085
O23 -0.00046 0.00032 -0.00027
O24 -0.00030 -0.00035 -0.00068
O25 -0.00066 -0.00087 -0.00108
O26 -0.02795 0.00040 0.00366
O27 -0.00032 0.00004 0.00076
O28 -0.00042 -0.00003 0.00045
O29 -0.00008 -0.01073 -0.01076
O30 -0.00053 0.01445 -0.00944
O31 -0.02656 0.00106 0.00162
O32 0.02083 0.00058 0.00039
O33 0.00013 -0.00013 -0.00049
O34 -0.00003 0.00002 0.00134
O35 0.11909 -0.00331 0.01736
O36 -0.00065 0.00060 -0.00078
Zn1 0.00067 -0.00092 0.00049
Zn2 -0.00086 0.00032 0.00075
Zn3 -0.01323 0.01090 -0.00380
Zn4 0.01095 0.00229 0.00057
Zn5 -0.00057 0.00022 0.00000
Zn6 -0.00016 -0.00008 -0.00139
Zn7 0.00526 -0.00164 0.00122
Zn8 0.00013 0.00093 0.00189
Ce1 -0.00669 -0.00064 -0.00105
Ce2 -0.00702 0.00041 -0.00126
Ce3 0.00061 0.00008 -0.00063
Ce4 -0.00217 0.00464 0.00024
Ce5 -0.00353 -0.00167 -0.00856
Ce6 0.00109 0.00008 -0.00140
Ce7 0.00701 -0.00010 -0.00150
Ce8 0.00720 -0.00003 -0.00170
Ce9 -0.00035 -0.00103 -0.00008
Ce10 -0.01347 0.00344 -0.00294
Ce11 -0.02212 0.00047 -0.00889
Ce12 -0.00026 0.00024 -0.00013
Tl1 -0.00723 0.00107 0.00405
Tl2 0.00021 0.00080 0.00121
Tl3 0.00047 0.00194 -0.00070
Tl4 0.00072 -0.00128 0.00270
Tl5 -0.00117 0.00020 0.00251
Tl6 0.00153 -0.00223 -0.00069
Tl7 -0.00200 0.00237 -0.00015
Tl8 -0.00276 0.00043 -0.00174

O35 moved by 0.00002 0.01500 -0.00001; energy -217817.729776
O1 0.00057 0.00294 -0.00337
O2 0.01312 0.01429 -0.00175
O3 -0.00025 -0.00113 -0.00077
O4 -0.00002 -0.00011 0.00114
O5 0.00086 0.00093 -0.00188
O6 0.00057 0.00001 -0.00009
O7 0.00101 0.00054 0.00005
O8 -0.01992 0.01123 0.00478
O9 -0.00040 -0.00008 0.00111
O10 0.00003 0.00017 0.00110
O11 -0.00022 0.00070 0.00189
O12 -0.00084 -0.00088 0.00251
O13 0.00022 0.01241 0.00052
O14 0.00067 0.00049 0.00044
O15 0.00001 0.00001 0.00118
O16 0.00014 -0.00010 0.00129
O17 0.00041 0.00113 0.00159
O18 -0.00276 0.00069 -0.01717
O19 0.00080 0.00247 -0.00317
O20 0.01579 0.00791 0.00179
O21 0.00037 -0.00007 0.00017
O22 -0.00016 -0.00016 0.00122
O23 -0.00042 0.00037 0.00012
O24 -0.00042 -0.00031 0.00002
O25 -0.00068 -0.00035 0.00035
O26 0.00085 -0.00194 -0.00010
O27 -0.00003 0.00031 0.00122
O28 -0.00031 -0.00023 0.00093
O29 0.00102 -0.00096 0.00195
O30 -0.00194 0.00049 -0.00050
O31 0.00082 -0.00032 0.00092
O32 -0.00020 -0.00894 -0.00017
O33 0.00028 0.00001 0.00078
O34 -0.00010 -0.00005 0.00087
O35 0.00145 -0.11646 0.03105
O36 0.00136 -0.00002 0.00024
Zn1 0.00059 -0.00078 0.00017
Zn2 -0.00094 0.00041 0.00068
Zn3 -0.00754 0.05226 -0.01988
Zn4 0.00116 0.00411 0.00531
Zn5 -0.00016 -0.00014 0.00006
Zn6 -0.00028 -0.00005 -0.00195
Zn7 -0.00271 0.00031 -0.00070
Zn8 0.00142 0.00231 0.00108
Ce1 0.00009 -0.00055 -0.00073
Ce2 0.00005 0.00054 -0.00398
Ce3 0.00061 -0.00012 -0.00113
Ce4 -0.00162 -0.00855 -0.00458
Ce5 0.00136 -0.01343 -0.00322
Ce6 0.00099 0.00022 -0.00204
Ce7 0.00015 0.00008 -0.00324
Ce8 -0.00022 0.00004 -0.00212
Ce9 -0.00026 -0.00079 -0.00153
Ce10 0.00137 0.01965 -0.00455
Ce11 -0.00166 0.01536 -0.00470
Ce12 -0.00029 0.00005 -0.00148
Tl1 -0.00249 0.00623 0.00955
Tl2 -0.00034 0.00072 0.00048
Tl3 0.00235 -0.00147 0.00453
Tl4 0.00069 -0.00136 0.00259
Tl5 -0.00032 -0.00288 0.00283
Tl6 0.00154 -0.00235 -0.00110
Tl7 -0.00196 0.00362 -0.00124
Tl8 -0.00330 0.00161 0.00059

O35 moved by -0.00002 -0.01500 0.00001; energy -217817.729771
O1 -0.00025 -0.00238 0.00238
O2 -0.01113 -0.01425 0.00208
O3 0.00012 0.00036 0.00041
O4 -0.00062 0.00001 -0.00043
O5 0.00099 0.00199 -0.00087
O6 0.00053 0.00007 -0.00064
O7 0.00132 0.00059 -0.00083
O8 0.02152 -0.01081 -0.00481
O9 -0.00039 0.00009 0.00015
O10 0.00001 0.00004 0.00004
O11 0.00056 -0.00069 -0.00047
O12 0.00067 0.00085 -0.00076
O13 -0.00092 -0.01181 0.00019
O14 -0.00089 -0.00023 0.00162
O15 -0.00013 0.00009 -0.00004
O16 0.00027 -0.00005 0.00007
O17 -0.00033 -0.00069 -0.00071
O18 0.00527 -0.00228 0.01564
O19 -0.00154 -0.00275 0.00106
O20 -0.01716 -0.00936 -0.00237
O21 0.00057 0.00005 -0.00071
O22 -0.00012 -0.00038 0.00039
O23 -0.00050 0.00019 -0.00084
O24 -0.00021 -0.00045 -0.00109
O25 -0.00036 -0.00147 -0.00202
O26 0.00018 0.00179 0.00078
O27 -0.00002 -0.00019 0.00017
O28 -0.00032 0.00014 0.00001
O29 -0.00112 0.00195 -0.00091
O30 0.00229 -0.00067 0.00190
O31 -0.00077 0.00045 0.00154
O32 0.00023 0.00878 0.00211
O33 0.00004 -0.00010 0.00010
O34 0.00011 -0.00015 0.00020
O35 -0.00347 0.12024 -0.03542
O36 -0.00298 0.00182 -0.00082
Zn1 0.00089 -0.00111 0.00065
Zn2 -0.00110 0.00029 0.00101
Zn3 0.00795 -0.05857 0.02409
Zn4 -0.00002 -0.00216 -0.00467
Zn5 -0.00072 0.00041 -0.00069
Zn6 0.00011 0.00006 -0.00086
Zn7 0.00209 -0.00117 -0.00015
Zn8 -0.00384 -0.00121 -0.00027
Ce1 0.00004 0.00052 -0.00191
Ce2 0.00016 -0.00046 0.00129
Ce3 0.00041 0.00020 0.00064
Ce4 0.00186 0.00932 0.00357
Ce5 -0.00152 0.01334 0.00187
Ce6 0.00121 0.00000 -0.00021
Ce7 0.00011 -0.00086 -0.00003
Ce8 -0.00027 0.00057 -0.00139
Ce9 -0.00053 -0.00119 0.00058
Ce10 -0.00161 -0.01972 0.00227
Ce11 0.00164 -0.01690 0.00260
Ce12 -0.00033 0.00040 0.00039
Tl1 0.00304 -0.00566 -0.00817
Tl2 0.00050 0.00048 0.00157
Tl3 0.00074 0.00312 -0.00096
Tl4 0.00055 -0.00107 0.00259
Tl5 -0.00328 0.00434 -0.00033
Tl6 0.00149 -0.00212 -0.00034
Tl7 -0.00199 0.00107 0.00100
Tl8 0.00092 -0.00262 -0.00126

O35 moved by 0.00240 0.00181 0.01470; energy -217817.729719
O1 0.00268 0.00329 -0.00384
O2 0.00614 0.00248 -0.00891
O3 0.00046 -0.00038 0.00238
O4 -0.00018 0.00000 0.00379
O5 0.00081 0.00106 0.00209
O6 0.00067 0.00022 0.00217
O7 0.00048 0.00001 0.00363
O8 0.00746 -0.00056 -0.00900
O9 -0.00055 -0.00006 0.00534
O10 -0.00001 0.00012 0.00331
O11 -0.00130 -0.00037 -0.00188
O12 -0.00182 0.00369 0.00078
O13 -0.00175 0.00162 -0.00689
O14 -0.00161 -0.00392 0.00083
O15 -0.00065 0.00015 0.00333
O16 0.00076 0.00007 0.00376
O17 0.00139 0.00014 -0.00148
O18 0.00487 -0.00663 0.01677
O19 0.00021 0.00010 -0.00766
O20 -0.00094 0.00701 -0.01287
O21 0.00054 0.00020 0.00276
O22 -0.00040 -0.00027 0.00368
O23 -0.00020 0.00023 0.00272
O24 -0.00048 -0.00065 0.00254
O25 -0.00068 -0.00071 0.00359
O26 0.00722 -0.00078 -0.01006
O27 0.00001 0.00008 0.00296
O28 -0.00028 -0.00008 0.00325
O29 0.00178 0.00839 0.00475
O30 0.00155 -0.01069 0.00457
O31 0.00470 0.00007 0.00855
O32 -0.00391 -0.00375 0.04142
O33 0.00101 -0.00017 0.00374
O34 -0.00067 -0.00028 0.00345
O35 -0.03281 0.01791 -0.12486
O36 0.00225 0.00078 -0.00229
Zn1 0.00040 -0.00096 -0.00240
Zn2 -0.00013 0.00015 -0.00201
Zn3 0.00193 -0.01605 0.01600
Zn4 -0.00147 -0.00124 0.00599
Zn5 -0.00058 -0.00008 -0.00350
Zn6 -0.00034 0.00061 -0.00459
Zn7 -0.00280 0.00153 0.00418
Zn8 -0.00532 -0.00126 -0.00116
Ce1 0.00150 0.00750 -0.00872
Ce2 0.00171 -0.00652 -0.00885
Ce3 0.00130 -0.00005 -0.00577
Ce4 0.00092 -0.00022 0.00898
Ce5 -0.00042 -0.00071 0.00881
Ce6 0.00148 0.00012 -0.00712
Ce7 -0.00124 -0.00261 -0.00607
Ce8 -0.00160 0.00253 -0.00620
Ce9 -0.00071 -0.00032 -0.00685
Ce10 -0.00994 0.00062 0.03100
Ce11 0.01878 -0.00345 0.03350
Ce12 -0.00020 0.00029 -0.00664
Tl1 -0.00388 0.00008 0.01486
Tl2 0.00014 0.00086 0.00012
Tl3 0.00441 0.00004 0.00663
Tl4 0.00039 -0.00120 0.00118
Tl5 -0.00262 0.00149 0.00136
Tl6 0.00138 -0.00227 -0.00317
Tl7 -0.00190 0.00310 -0.00240
Tl8 0.00202 -0.00024 -0.00361

O35 moved by -0.00240 -0.00181 -0.01470; energy -217817.729704
O1 -0.00237 -0.00274 0.00282
O2 -0.00463 -0.00274 0.00919
O3 -0.00058 -0.00038 -0.00275
O4 -0.00047 -0.00011 -0.00310
O5 0.00105 0.00186 -0.00482
O6 0.00043 -0.00015 -0.00291
O7 0.00185 0.00112 -0.00443
O8 -0.00636 0.00116 0.00901
O9 -0.00023 0.00006 -0.00413
O10 0.00005 0.00008 -0.00218
O11 0.00168 0.00038 0.00340
O12 0.00167 -0.00375 0.00104
O13 0.00109 -0.00066 0.00760
O14 0.00141 0.00420 0.00129
O15 0.00054 -0.00005 -0.00220
O16 -0.00037 -0.00023 -0.00242
O17 -0.00134 0.00031 0.00242
O18 -0.00235 0.00485 -0.01816
O19 -0.00096 -0.00039 0.00552
O20 -0.00004 -0.00844 0.01243
O21 0.00041 -0.00023 -0.00330
O22 0.00012 -0.00028 -0.00208
O23 -0.00073 0.00033 -0.00346
O24 -0.00015 -0.00011 -0.00362
O25 -0.00036 -0.00111 -0.00528
O26 -0.00634 0.00065 0.01090
O27 -0.00006 0.00004 -0.00157
O28 -0.00035 -0.00002 -0.00232
O29 -0.00191 -0.00752 -0.00374
O30 -0.00117 0.01067 -0.00314
O31 -0.00477 0.00006 -0.00618
O32 0.00410 0.00376 -0.04098
O33 -0.00073 0.00009 -0.00287
O34 0.00070 0.00008 -0.00239
O35 0.03403 -0.01943 0.12719
O36 -0.00391 0.00104 0.00170
Zn1 0.00108 -0.00093 0.00324
Zn2 -0.00191 0.00055 0.00370
Zn3 -0.00275 0.01450 -0.01519
Zn4 0.00263 0.00327 -0.00530
Zn5 -0.00031 0.00035 0.00289
Zn6 0.00018 -0.00061 0.00179
Zn7 0.00221 -0.00246 -0.00499
Zn8 0.00287 0.00236 0.00195
Ce1 -0.00139 -0.00768 0.00606
Ce2 -0.00153 0.00672 0.00616
Ce3 -0.00028 0.00014 0.00529
Ce4 -0.00076 0.00100 -0.01019
Ce5 0.00029 0.00062 -0.01040
Ce6 0.00071 0.00010 0.00490
Ce7 0.00154 0.00186 0.00278
Ce8 0.00114 -0.00194 0.00267
Ce9 -0.00007 -0.00167 0.00594
Ce10 0.01092 -0.00050 -0.03389
Ce11 -0.02143 0.00200 -0.03700
Ce12 -0.00041 0.00017 0.00557
Tl1 0.00451 0.00050 -0.01343
Tl2 0.00003 0.00034 0.00195
Tl3 -0.00132 0.00161 -0.00303
Tl4 0.00085 -0.00124 0.00400
Tl5 -0.00097 -0.00001 0.00116
Tl6 0.00165 -0.00220 0.00174
Tl7 -0.00205 0.00158 0.00218
Tl8 -0.00441 -0.00079 0.00293

O36 moved by 0.01500 0.00000 0.00000; energy -217817.730107
O1 -0.00011 -0.00356 -0.00133
O2 -0.00041 -0.00218 0.00538
O3 -0.00517 -0.00062 -0.00948
O4 -0.00209 -0.00021 0.00127
O5 0.00220 0.00286 -0.00093
O6 0.00035 -0.00102 0.00066
O7 0.00138 0.00061 -0.00086
O8 -0.00053 -0.00017 0.00051
O9 -0.00037 0.00001 0.00125
O10 -0.00010 0.00011 0.00109
O11 0.00091 0.00006 0.00155
O12 -0.00023 -0.00024 0.00182
O13 0.00029 -0.00227 0.00362
O14 -0.00030 0.00035 0.00230
O15 -0.00010 0.00007 0.00121
O16 0.00027 -0.00020 0.00110
O17 -0.00092 0.00025 0.00087
O18 0.01458 0.00452 -0.00082
O19 0.00735 0.00595 -0.00803
O20 0.00012 -0.00084 0.00048
O21 0.00150 0.00015 -0.00011
O22 -0.00003 -0.00006 0.00131
O23 -0.00012 0.00104 0.00021
O24 0.00028 -0.00027 0.00021
O25 -0.00129 0.00005 -0.00280
O26 0.00096 -0.00511 -0.00842
O27 0.00004 0.00004 0.00118
O28 -0.00035 -0.00004 0.00092
O29 0.00013 0.00052 0.00071
O30 0.00051 -0.00014 0.00086
O31 -0.00043 0.00010 0.00096
O32 0.00035 -0.00008 0.00155
O33 0.00021 0.00004 0.00096
O34 -0.00006 -0.00014 0.00117
O35 -0.00022 0.00146 0.00320
O36 -0.07317 -0.05503 0.03897
Zn1 0.00205 0.00079 0.00083
Zn2 -0.00206 0.00105 0.00067
Zn3 -0.00075 -0.00074 -0.00126
Zn4 0.00162 0.00301 -0.00018
Zn5 -0.00073 -0.00007 0.00043
Zn6 0.00115 -0.00096 -0.00151
Zn7 0.03051 0.01466 -0.04448
Zn8 0.00749 0.02921 -0.00219
Ce1 -0.00028 -0.00012 -0.00260
Ce2 -0.00009 0.00011 -0.00258
Ce3 0.00057 0.00025 -0.00130
Ce4 -0.00309 -0.00066 -0.00063
Ce5 0.00146 0.00111 -0.00340
Ce6 0.00092 -0.00003 -0.00325
Ce7 0.00032 -0.00024 -0.00254
Ce8 0.00014 0.00015 -0.00264
Ce9 -0.00013 -0.00089 -0.00125
Ce10 0.00357 -0.00083 -0.00348
Ce11 -0.00472 -0.00071 -0.00182
Ce12 -0.00060 -0.00012 -0.00127
Tl1 0.00060 0.00172 -0.00535
Tl2 0.02485 0.01029 0.02804
Tl3 -0.00143 0.00096 0.00085
Tl4 0.00137 -0.00212 0.00339
Tl5 0.00009 0.00006 0.00191
Tl6 0.00086 -0.00285 -0.00160
Tl7 -0.00390 0.00115 0.00264
Tl8 -0.00525 -0.00014 0.00196

O36 moved by -0.01500 0.00000 0.00000; energy -217817.730135
O1 0.00030 0.00429 0.00038
O2 0.00221 0.00202 -0.00490
O3 0.00508 -0.00012 0.00894
O4 0.00143 0.00009 -0.00056
O5 -0.00033 0.00006 -0.00180
O6 0.00075 0.00109 -0.00140
O7 0.00097 0.00053 0.00005
O8 0.00188 0.00059 -0.00049
O9 -0.00042 0.00000 -0.00002
O10 0.00014 0.00009 0.00004
O11 -0.00056 -0.00005 -0.00009
O12 0.00006 0.00016 -0.00007
O13 -0.00097 0.00313 -0.00296
O14 0.00008 -0.00003 -0.00024
O15 -0.00001 0.00003 -0.00008
O16 0.00014 0.00004 0.00024
O17 0.00099 0.00020 0.00004
O18 -0.01209 -0.00624 -0.00081
O19 -0.00810 -0.00611 0.00587
O20 -0.00129 -0.00064 -0.00101
O21 -0.00056 -0.00017 -0.00042
O22 -0.00025 -0.00049 0.00028
O23 -0.00081 -0.00047 -0.00094
O24 -0.00093 -0.00048 -0.00130
O25 0.00024 -0.00185 0.00109
O26 -0.00004 0.00502 0.00926
O27 -0.00009 0.00007 0.00020
O28 -0.00027 -0.00005 0.00000
O29 -0.00023 0.00041 0.00034
O30 -0.00013 0.00002 0.00058
O31 0.00048 0.00003 0.00139
O32 -0.00032 -0.00004 0.00010
O33 0.00010 -0.00012 -0.00009
O34 0.00008 -0.00006 -0.00012
O35 0.00017 -0.00288 -0.00261
O36 0.07087 0.05587 -0.03917
Zn1 -0.00055 -0.00265 0.00002
Zn2 0.00002 -0.00034 0.00102
Zn3 -0.00015 0.00016 0.00195
Zn4 -0.00047 -0.00105 0.00076
Zn5 -0.00018 0.00032 -0.00103
Zn6 -0.00131 0.00095 -0.00129
Zn7 -0.03141 -0.01509 0.04184
Zn8 -0.00937 -0.02832 0.00310
Ce1 0.00042 0.00002 -0.00003
Ce2 0.00030 0.00002 -0.00010
Ce3 0.00045 -0.00016 0.00082
Ce4 0.00329 0.00144 -0.00043
Ce5 -0.00160 -0.00112 0.00195
Ce6 0.00128 0.00025 0.00100
Ce7 -0.00006 -0.00051 -0.00072
Ce8 -0.00064 0.00044 -0.00086
Ce9 -0.00066 -0.00110 0.00032
Ce10 -0.00376 0.00075 0.00101
Ce11 0.00453 -0.00084 -0.00059
Ce12 -0.00002 0.00057 0.00021
Tl1 -0.00041 -0.00185 0.00604
Tl2 -0.02407 -0.00865 -0.02455
Tl3 0.00455 0.00066 0.00270
Tl4 -0.00010 -0.00033 0.00181
Tl5 -0.00366 0.00151 0.00062
Tl6 0.00216 -0.00163 0.00017
Tl7 -0.00006 0.00354 -0.00285
Tl8 0.00287 -0.00088 -0.00266

O36 moved by 0.00002 0.01500 -0.00001; energy -217817.729427
O1 -0.00479 0.02153 -0.00119
O2 -0.00352 -0.00161 -0.00636
O3 -0.00200 0.00006 -0.02280
O4 -0.00079 -0.00072 0.00013
O5 0.00173 0.00061 -0.00239
O6 -0.00020 -0.00074 -0.00055
O7 0.00225 0.00181 -0.00278
O8 0.00148 0.00157 0.00133
O9 -0.00039 -0.00002 0.00058
O10 -0.00016 0.00015 0.00035
O11 0.00039 0.00008 0.00032
O12 -0.00006 0.00020 0.00097
O13 -0.00024 0.00110 0.00113
O14 0.00006 -0.00015 0.00051
O15 -0.00004 0.00004 0.00056
O16 0.00023 -0.00026 0.00052
O17 -0.00036 0.00040 -0.00014
O18 0.00809 0.01845 -0.00228
O19 0.00776 0.00576 -0.00858
O20 -0.00136 0.00077 0.00092
O21 0.00082 0.00000 0.00001
O22 0.00006 0.00000 0.00095
O23 -0.00036 0.00069 -0.00022
O24 -0.00019 -0.00011 -0.00019
O25 0.00101 -0.00059 0.00132
O26 -0.00213 0.00123 0.00647
O27 0.00008 0.00010 0.00051
O28 -0.00032 -0.00009 0.00052
O29 -0.00007 0.00122 0.00049
O30 0.00016 -0.00113 0.00048
O31 0.00020 0.00004 0.00190
O32 -0.00012 -0.00015 0.00106
O33 0.00015 0.00007 0.00029
O34 0.00000 -0.00010 0.00046
O35 0.00027 -0.00161 0.00022
O36 -0.05456 -0.16345 0.06188
Zn1 0.00207 0.00067 0.00350
Zn2 -0.00150 0.00113 0.00075
Zn3 -0.00084 -0.00171 -0.00136
Zn4 0.00207 -0.00132 -0.00412
Zn5 -0.00216 -0.00188 0.00031
Zn6 0.00022 -0.00014 -0.00153
Zn7 0.01693 0.01518 -0.03063
Zn8 0.02754 0.10243 -0.01232
Ce1 0.00015 0.00013 -0.00102
Ce2 0.00012 -0.00008 -0.00118
Ce3 0.00059 -0.00010 -0.00001
Ce4 -0.00159 -0.00207 0.00173
Ce5 0.00021 -0.00274 -0.00001
Ce6 0.00132 0.00024 -0.00157
Ce7 0.00011 -0.00072 -0.00159
Ce8 -0.00034 0.00065 -0.00151
Ce9 -0.00064 -0.00090 -0.00043
Ce10 -0.00171 0.00198 -0.00299
Ce11 0.00172 -0.00043 -0.00257
Ce12 -0.00089 -0.00037 0.00024
Tl1 -0.00055 0.00363 -0.00021
Tl2 0.01283 0.00800 0.01381
Tl3 0.00233 -0.00194 -0.00034
Tl4 0.00225 -0.00298 0.00532
Tl5 -0.00824 -0.00464 0.00165
Tl6 0.00149 -0.00278 -0.00101
Tl7 -0.00419 0.00531 0.00075
Tl8 -0.00242 0.00037 -0.00010

O36 moved by -0.00002 -0.01500 0.00001; energy -217817.729342
O1 0.00526 -0.02138 0.00024
O2 0.00521 0.00139 0.00683
O3 0.00186 -0.00082 0.02267
O4 0.00014 0.00061 0.00055
O5 0.00013 0.00232 -0.00035
O6 0.00130 0.00082 -0.00019
O7 0.00008 -0.00068 0.00200
O8 -0.00014 -0.00116 -0.00134
O9 -0.00039 0.00003 0.00065
O10 0.00020 0.00005 0.00078
O11 -0.00003 -0.00007 0.00114
O12 -0.00012 -0.00029 0.00077
O13 -0.00047 -0.00032 -0.00046
O14 -0.00028 0.00048 0.00154
O15 -0.00007 0.00006 0.00056
O16 0.00018 0.00010 0.00082
O17 0.00043 0.00005 0.00105
O18 -0.00575 -0.02003 0.00071
O19 -0.00839 -0.00601 0.00643
O20 0.00021 -0.00226 -0.00147
O21 0.00012 -0.00002 -0.00056
O22 -0.00035 -0.00055 0.00064
O23 -0.00056 -0.00014 -0.00053
O24 -0.00045 -0.00065 -0.00090
O25 -0.00202 -0.00126 -0.00296
O26 0.00313 -0.00122 -0.00566
O27 -0.00013 0.00002 0.00087
O28 -0.00031 0.00000 0.00040
O29 -0.00003 -0.00029 0.00055
O30 0.00022 0.00101 0.00096
O31 -0.00015 0.00009 0.00044
O32 0.00015 0.00003 0.00059
O33 0.00015 -0.00015 0.00058
O34 0.00002 -0.00011 0.00059
O35 -0.00036 0.00023 0.00036
O36 0.05666 0.17688 -0.06553
Zn1 -0.00059 -0.00258 -0.00267
Zn2 -0.00054 -0.00043 0.00094
Zn3 -0.00004 0.00112 0.00211
Zn4 -0.00096 0.00331 0.00478
Zn5 0.00128 0.00214 -0.00093
Zn6 -0.00039 0.00016 -0.00127
Zn7 -0.01764 -0.01683 0.02963
Zn8 -0.03366 -0.11170 0.01597
Ce1 -0.00001 -0.00022 -0.00160
Ce2 0.00010 0.00021 -0.00148
Ce3 0.00043 0.00020 -0.00046
Ce4 0.00177 0.00288 -0.00281
Ce5 -0.00034 0.00274 -0.00142
Ce6 0.00088 -0.00002 -0.00065
Ce7 0.00015 -0.00003 -0.00165
Ce8 -0.00015 -0.00007 -0.00198
Ce9 -0.00015 -0.00109 -0.00048
Ce10 0.00154 -0.00206 0.00055
Ce11 -0.00195 -0.00115 0.00016
Ce12 0.00028 0.00083 -0.00130
Tl1 0.00104 -0.00374 0.00094
Tl2 -0.01265 -0.00699 -0.01181
Tl3 0.00071 0.00363 0.00394
Tl4 -0.00103 0.00055 -0.00017
Tl5 0.00459 0.00615 0.00086
Tl6 0.00154 -0.00169 -0.00041
Tl7 0.00023 -0.00065 -0.00095
Tl8 0.00006 -0.00139 -0.00059

O36 moved by 0.00240 0.00181 0.01470; energy -217817.729292
O1 -0.00008 0.00213 -0.00609
O2 0.01442 -0.00848 0.02172
O3 -0.00250 -0.00994 0.01548
O4 -0.00177 0.00057 0.00415
O5 0.00001 -0.00002 -0.00247
O6 0.00100 -0.00136 0.00371
O7 -0.00034 -0.00116 0.00361
O8 0.00128 0.00123 -0.00137
O9 -0.00041 -0.00003 0.00394
O10 -0.00002 0.00013 0.00375
O11 0.00090 -0.00011 0.00373
O12 0.00005 0.00013 0.00398
O13 0.00002 -0.00120 -0.00148
O14 -0.00053 -0.00016 0.00572
O15 -0.00005 0.00005 0.00395
O16 0.00024 -0.00012 0.00385
O17 -0.00066 0.00004 0.00342
O18 0.00807 0.00213 -0.00530
O19 -0.00284 -0.00336 0.00341
O20 -0.00127 0.00027 -0.00228
O21 0.00132 0.00026 0.00305
O22 -0.00045 0.00079 0.00437
O23 -0.00065 0.00151 0.00245
O24 0.00077 -0.00040 0.00273
O25 -0.00026 -0.00164 -0.00312
O26 -0.00773 0.01046 0.01823
O27 0.00001 -0.00003 0.00413
O28 -0.00034 -0.00001 0.00400
O29 -0.00023 0.00110 0.00347
O30 0.00022 -0.00077 0.00362
O31 -0.00024 0.00027 0.00562
O32 0.00027 0.00002 0.00388
O33 0.00008 0.00001 0.00388
O34 0.00002 -0.00018 0.00401
O35 0.00047 0.00007 -0.00136
O36 0.01585 0.03168 -0.19222
Zn1 0.00182 -0.00017 -0.00457
Zn2 -0.00166 0.00168 -0.00115
Zn3 -0.00085 -0.00083 0.00364
Zn4 0.00136 -0.00360 0.00316
Zn5 0.00064 0.00226 -0.00116
Zn6 0.00074 -0.00119 -0.00264
Zn7 -0.04764 -0.02882 0.07984
Zn8 -0.00703 -0.01126 0.01265
Ce1 -0.00052 -0.00002 -0.00805
Ce2 0.00008 0.00002 -0.00769
Ce3 0.00130 0.00065 -0.00647
Ce4 0.00137 0.00224 -0.00467
Ce5 -0.00104 0.00691 -0.00651
Ce6 0.00102 -0.00053 -0.00873
Ce7 0.00010 -0.00096 -0.00829
Ce8 0.00042 0.00078 -0.00882
Ce9 -0.00016 -0.00044 -0.00702
Ce10 -0.00418 -0.00528 -0.00998
Ce11 0.00529 -0.00275 -0.00713
Ce12 -0.00034 0.00007 -0.00717
Tl1 -0.00691 0.00300 0.00263
Tl2 0.03564 0.01239 0.05211
Tl3 0.00243 0.00327 0.00719
Tl4 -0.00006 -0.00040 0.00452
Tl5 -0.00326 0.00077 0.00292
Tl6 0.00075 -0.00327 -0.00414
Tl7 -0.00124 0.00205 0.00017
Tl8 -0.00274 -0.00040 0.00313

O36 moved by -0.00240 -0.00181 -0.01470; energy -217817.729294
O1 0.00031 -0.00140 0.00511
O2 -0.01293 0.00853 -0.02174
O3 0.00227 0.00883 -0.01563
O4 0.00112 -0.00067 -0.00345
O5 0.00184 0.00292 -0.00032
O6 0.00010 0.00142 -0.00443
O7 0.00267 0.00229 -0.00440
O8 0.00006 -0.00083 0.00140
O9 -0.00037 0.00004 -0.00270
O10 0.00005 0.00007 -0.00260
O11 -0.00057 0.00012 -0.00226
O12 -0.00023 -0.00022 -0.00223
O13 -0.00076 0.00199 0.00221
O14 0.00031 0.00048 -0.00367
O15 -0.00007 0.00005 -0.00281
O16 0.00017 -0.00004 -0.00250
O17 0.00077 0.00041 -0.00249
O18 -0.00543 -0.00367 0.00373
O19 0.00195 0.00290 -0.00547
O20 0.00011 -0.00178 0.00176
O21 -0.00037 -0.00028 -0.00357
O22 0.00016 -0.00132 -0.00275
O23 -0.00029 -0.00094 -0.00319
O24 -0.00139 -0.00036 -0.00380
O25 -0.00078 -0.00020 0.00137
O26 0.00887 -0.01067 -0.01763
O27 -0.00006 0.00015 -0.00274
O28 -0.00029 -0.00008 -0.00307
O29 0.00013 -0.00019 -0.00241
O30 0.00016 0.00068 -0.00215
O31 0.00030 -0.00014 -0.00327
O32 -0.00024 -0.00014 -0.00222
O33 0.00023 -0.00009 -0.00300
O34 0.00000 -0.00002 -0.00295
O35 -0.00058 -0.00144 0.00201
O36 -0.02436 -0.03421 0.19479
Zn1 -0.00032 -0.00172 0.00539
Zn2 -0.00039 -0.00095 0.00283
Zn3 -0.00004 0.00026 -0.00298
Zn4 -0.00023 0.00559 -0.00261
Zn5 -0.00152 -0.00198 0.00056
Zn6 -0.00089 0.00118 -0.00015
Zn7 0.05113 0.03069 -0.08672
Zn8 0.00477 0.01314 -0.01199
Ce1 0.00067 -0.00008 0.00540
Ce2 0.00014 0.00011 0.00499
Ce3 -0.00027 -0.00056 0.00598
Ce4 -0.00115 -0.00139 0.00347
Ce5 0.00092 -0.00697 0.00504
Ce6 0.00119 0.00074 0.00647
Ce7 0.00016 0.00021 0.00502
Ce8 -0.00093 -0.00019 0.00530
Ce9 -0.00064 -0.00155 0.00609
Ce10 0.00401 0.00522 0.00754
Ce11 -0.00553 0.00118 0.00468
Ce12 -0.00028 0.00038 0.00608
Tl1 0.00748 -0.00316 -0.00198
Tl2 -0.03266 -0.01022 -0.04663
Tl3 0.00067 -0.00160 -0.00361
Tl4 0.00132 -0.00205 0.00071
Tl5 -0.00032 0.00074 -0.00040
Tl6 0.00226 -0.00124 0.00267
Tl7 -0.00278 0.00265 -0.00032
Tl8 0.00034 -0.00061 -0.00377

Zn1 moved by 0.01500 0.00000 0.00000; energy -217817.729217
O1 0.00117 -0.00050 0.00038
O2 0.00103 -0.00010 -0.00015
O3 0.00285 0.00452 0.01872
O4 0.00726 -0.02052 -0.00861
O5 -0.00450 0.00240 -0.00294
O6 0.10817 -0.01379 0.04948
O7 0.04161 0.04643 -0.02052
O8 0.00079 0.00028 -0.00009
O9 0.00257 -0.00032 0.00104
O10 0.00489 -0.00009 0.00167
O11 0.00020 0.00010 0.00067
O12 0.00001 -0.00003 0.00028
O13 -0.00041 0.00049 0.00011
O14 0.00000 0.00016 0.00076
O15 0.00022 -0.00019 -0.00528
O16 -0.00060 0.00178 0.00404
O17 0.00001 0.00029 0.00025
O18 0.00129 -0.00055 -0.00096
O19 -0.00029 -0.00004 -0.00106
O20 -0.00058 -0.00081 -0.00032
O21 -0.00790 -0.00289 -0.00135
O22 -0.01029 0.00313 -0.00004
O23 0.00280 0.00200 0.00214
O24 -0.00286 -0.00420 -0.00052
O25 0.00218 -0.00308 -0.00349
O26 0.00044 -0.00010 0.00032
O27 -0.00334 0.00030 0.00064
O28 -0.00277 -0.00030 -0.00034
O29 -0.00010 0.00046 0.00062
O30 0.00013 -0.00006 0.00075
O31 0.00000 -0.00003 0.00089
O32 0.00006 -0.00017 0.00068
O33 -0.00005 -0.00082 0.00233
O34 0.00025 -0.00003 -0.00131
O35 0.00003 -0.00084 -0.00003
O36 0.00049 0.00225 0.00044
Zn1 -0.19464 -0.02867 -0.05197
Zn2 0.01780 -0.00110 -0.00201
Zn3 -0.00045 -0.00028 0.00051
Zn4 0.00069 0.00093 0.00035
Zn5 0.01202 0.01687 0.01564
Zn6 -0.00275 -0.00097 -0.00091
Zn7 -0.00030 -0.00035 -0.00054
Zn8 -0.00068 0.00034 0.00164
Ce1 -0.00105 0.00026 -0.00145
Ce2 -0.00264 -0.00022 -0.00111
Ce3 0.00067 -0.01748 0.01181
Ce4 0.00021 0.00042 -0.00038
Ce5 -0.00021 -0.00022 -0.00023
Ce6 0.00067 0.02004 0.01333
Ce7 0.00268 -0.00059 -0.00074
Ce8 0.00083 0.00053 -0.00139
Ce9 0.00760 -0.00530 -0.00816
Ce10 -0.00023 0.00014 -0.00077
Ce11 0.00003 -0.00080 -0.00096
Ce12 0.01275 0.00949 -0.01679
Tl1 -0.00007 0.00014 0.00058
Tl2 -0.00169 0.00123 -0.00339
Tl3 0.00148 0.00070 0.00168
Tl4 -0.00210 -0.00477 -0.00197
Tl5 -0.00202 0.00056 0.00187
Tl6 0.00329 -0.00217 -0.00090
Tl7 0.00375 -0.00360 0.00677
Tl8 -0.00045 -0.00022 0.00022

Zn1 moved by -0.01500 0.00000 0.00000; energy -217817.729233
O1 -0.00085 0.00103 -0.00134
O2 0.00060 -0.00004 0.00053
O3 -0.00268 -0.00505 -0.01838
O4 -0.00738 0.01981 0.00886
O5 0.00634 0.00051 0.00024
O6 -0.09874 0.01244 -0.04475
O7 -0.04083 -0.04850 0.02144
O8 0.00055 0.00014 0.00010
O9 -0.00335 0.00033 0.00019
O10 -0.00485 0.00029 -0.00054
O11 0.00015 -0.00009 0.00079
O12 -0.00019 -0.00006 0.00147
O13 -0.00030 0.00031 0.00058
O14 -0.00022 0.00016 0.00129
O15 -0.00035 0.00029 0.00638
O16 0.00100 -0.00193 -0.00270
O17 0.00007 0.00016 0.00066
O18 0.00116 -0.00105 -0.00063
O19 -0.00044 -0.00024 -0.00103
O20 -0.00057 -0.00068 -0.00021
O21 0.00882 0.00283 0.00074
O22 0.01000 -0.00366 0.00159
O23 -0.00371 -0.00143 -0.00289
O24 0.00220 0.00344 -0.00057
O25 -0.00322 0.00127 0.00179
O26 0.00058 -0.00003 0.00043
O27 0.00328 -0.00019 0.00074
O28 0.00215 0.00021 0.00125
O29 0.00000 0.00047 0.00043
O30 0.00025 -0.00005 0.00070
O31 0.00006 0.00016 0.00145
O32 -0.00003 0.00005 0.00098
O33 0.00035 0.00073 -0.00145
O34 -0.00022 -0.00018 0.00235
O35 -0.00012 -0.00054 0.00064
O36 -0.00211 -0.00042 -0.00100
Zn1 0.18845 0.03197 0.04536
Zn2 -0.01962 0.00177 0.00378
Zn3 -0.00045 -0.00030 0.00020
Zn4 0.00044 0.00106 0.00025
Zn5 -0.01295 -0.01692 -0.01647
Zn6 0.00258 0.00094 -0.00188
Zn7 -0.00031 -0.00055 -0.00032
Zn8 -0.00177 0.00076 -0.00083
Ce1 0.00119 -0.00035 -0.00119
Ce2 0.00285 0.00034 -0.00157
Ce3 0.00036 0.01751 -0.01220
Ce4 -0.00002 0.00039 -0.00073
Ce5 0.00009 0.00018 -0.00121
Ce6 0.00150 -0.01972 -0.01540
Ce7 -0.00241 -0.00016 -0.00251
Ce8 -0.00133 0.00006 -0.00211
Ce9 -0.00833 0.00337 0.00731
Ce10 0.00009 -0.00019 -0.00167
Ce11 -0.00029 -0.00076 -0.00146
Ce12 -0.01335 -0.00906 0.01577
Tl1 0.00063 -0.00024 0.00015
Tl2 0.00181 -0.00006 0.00544
Tl3 0.00158 0.00097 0.00188
Tl4 0.00328 0.00234 0.00714
Tl5 -0.00157 0.00095 0.00063
Tl6 -0.00025 -0.00231 -0.00053
Tl7 -0.00772 0.00839 -0.00709
Tl8 -0.00192 -0.00081 -0.00093

Zn1 moved by 0.00002 0.01500 -0.00001; energy -217817.729079
O1 -0.00055 0.00066 -0.00201
O2 0.00064 -0.00022 0.00024
O3 0.00423 0.00177 0.01816
O4 -0.02160 0.11075 0.04469
O5 -0.00147 0.00453 -0.00396
O6 -0.01121 0.00560 -0.00637
O7 0.04596 0.05553 -0.02460
O8 0.00050 0.00025 -0.00029
O9 -0.00126 0.00010 -0.00451
O10 0.00215 -0.00074 0.00410
O11 0.00017 -0.00007 0.00091
O12 -0.00016 0.00003 0.00080
O13 -0.00038 0.00026 0.00033
O14 -0.00016 0.00012 0.00087
O15 -0.00026 0.00230 0.00094
O16 -0.00011 0.00514 0.00171
O17 0.00003 0.00017 0.00053
O18 0.00074 -0.00080 -0.00105
O19 -0.00037 -0.00024 -0.00133
O20 -0.00051 -0.00070 -0.00036
O21 0.00328 0.00232 0.00177
O22 -0.00430 -0.00162 0.00043
O23 -0.00313 -0.00749 -0.00152
O24 0.00284 -0.01203 -0.00166
O25 0.00050 -0.00634 -0.00227
O26 0.00049 0.00001 0.00024
O27 -0.00090 -0.00008 0.00259
O28 -0.00001 0.00019 -0.00149
O29 0.00002 0.00052 0.00054
O30 0.00023 -0.00012 0.00060
O31 0.00001 0.00016 0.00099
O32 0.00005 0.00002 0.00036
O33 0.00030 -0.00355 0.00032
O34 -0.00014 -0.00225 -0.00004
O35 -0.00006 -0.00052 0.00028
O36 0.00090 0.00254 0.00004
Zn1 -0.02621 -0.21109 -0.04074
Zn2 -0.00147 -0.00249 0.00088
Zn3 -0.00040 -0.00036 0.00049
Zn4 0.00043 0.00093 0.00071
Zn5 0.01743 0.01230 0.01646
Zn6 -0.00106 0.01823 -0.00368
Zn7 -0.00018 -0.00030 -0.00055
Zn8 -0.00095 0.00048 0.00173
Ce1 -0.00006 0.00237 -0.00073
Ce2 -0.00015 -0.00257 -0.00131
Ce3 -0.00530 0.00671 -0.00746
Ce4 0.00004 0.00040 -0.00045
Ce5 -0.00005 0.00014 -0.00065
Ce6 0.01760 0.00046 0.01194
Ce7 0.00039 -0.00154 -0.00180
Ce8 -0.00009 0.00140 -0.00149
Ce9 -0.01745 0.00048 0.01337
Ce10 0.00009 -0.00017 -0.00101
Ce11 -0.00029 -0.00088 -0.00099
Ce12 0.01157 0.01270 -0.01758
Tl1 0.00043 0.00007 0.00036
Tl2 0.00079 0.00019 -0.00491
Tl3 0.00139 0.00101 0.00196
Tl4 -0.00434 0.00433 0.00966
Tl5 -0.00146 0.00128 0.00204
Tl6 0.00150 -0.00034 -0.00122
Tl7 -0.00743 0.00072 -0.00576
Tl8 -0.00122 -0.00059 0.00071

Zn1 moved by -0.00002 -0.01500 0.00001; energy -217817.729139
O1 0.00088 -0.00014 0.00106
O2 0.00098 0.00008 0.00015
O3 -0.00414 -0.00221 -0.01798
O4 0.01855 -0.10207 -0.03909
O5 0.00333 -0.00162 0.00121
O6 0.01140 -0.00518 0.00499
O7 -0.04753 -0.05740 0.02624
O8 0.00083 0.00017 0.00030
O9 0.00047 -0.00010 0.00572
O10 -0.00210 0.00093 -0.00297
O11 0.00018 0.00007 0.00055
O12 -0.00001 -0.00012 0.00095
O13 -0.00033 0.00054 0.00037
O14 -0.00006 0.00021 0.00117
O15 0.00015 -0.00220 0.00020
O16 0.00051 -0.00529 -0.00036
O17 0.00005 0.00027 0.00038
O18 0.00171 -0.00080 -0.00055
O19 -0.00037 -0.00005 -0.00076
O20 -0.00063 -0.00079 -0.00017
O21 -0.00232 -0.00232 -0.00232
O22 0.00402 0.00105 0.00115
O23 0.00217 0.00803 0.00072
O24 -0.00348 0.01128 0.00054
O25 -0.00154 0.00451 0.00063
O26 0.00053 -0.00014 0.00051
O27 0.00084 0.00019 -0.00120
O28 -0.00062 -0.00028 0.00240
O29 -0.00012 0.00040 0.00051
O30 0.00015 0.00001 0.00086
O31 0.00004 -0.00003 0.00135
O32 -0.00002 -0.00014 0.00130
O33 0.00001 0.00346 0.00055
O34 0.00016 0.00205 0.00108
O35 -0.00002 -0.00086 0.00034
O36 -0.00253 -0.00071 -0.00059
Zn1 0.03492 0.20277 0.03434
Zn2 -0.00062 0.00320 0.00083
Zn3 -0.00049 -0.00022 0.00022
Zn4 0.00070 0.00106 -0.00011
Zn5 -0.01863 -0.01209 -0.01731
Zn6 0.00085 -0.01805 0.00097
Zn7 -0.00044 -0.00059 -0.00032
Zn8 -0.00149 0.00062 -0.00090
Ce1 0.00020 -0.00246 -0.00190
Ce2 0.00037 0.00270 -0.00138
Ce3 0.00640 -0.00655 0.00707
Ce4 0.00014 0.00041 -0.00066
Ce5 -0.00007 -0.00019 -0.00079
Ce6 -0.01527 -0.00028 -0.01406
Ce7 -0.00013 0.00079 -0.00146
Ce8 -0.00041 -0.00081 -0.00201
Ce9 0.01660 -0.00245 -0.01421
Ce10 -0.00023 0.00012 -0.00144
Ce11 0.00003 -0.00069 -0.00143
Ce12 -0.01222 -0.01225 0.01655
Tl1 0.00014 -0.00018 0.00037
Tl2 -0.00064 0.00096 0.00693
Tl3 0.00167 0.00066 0.00160
Tl4 0.00569 -0.00680 -0.00460
Tl5 -0.00213 0.00023 0.00045
Tl6 0.00153 -0.00412 -0.00020
Tl7 0.00348 0.00387 0.00553
Tl8 -0.00114 -0.00044 -0.00139

Zn1 moved by 0.00240 0.00181 0.01470; energy -217817.729095
O1 0.00208 -0.00206 -0.00358
O2 0.00106 0.00027 -0.00316
O3 0.01142 0.01286 0.07983
O4 -0.01462 0.06272 0.02991
O5 -0.00396 0.00119 0.00343
O6 0.07859 -0.01136 0.03997
O7 -0.00906 -0.01200 0.00854
O8 0.00057 0.00008 -0.00234
O9 0.00040 -0.00158 -0.00335
O10 0.00094 0.00131 -0.00241
O11 0.00004 -0.00004 -0.00242
O12 -0.00021 0.00002 -0.00217
O13 0.00007 0.00032 -0.00261
O14 -0.00020 0.00026 -0.00171
O15 -0.00144 0.00049 -0.00388
O16 0.00133 0.00052 -0.00217
O17 -0.00005 0.00038 -0.00226
O18 -0.00058 -0.00243 -0.00440
O19 0.00010 0.00028 -0.00489
O20 -0.00032 -0.00029 -0.00322
O21 -0.00204 -0.00298 0.00298
O22 -0.00292 0.00329 0.00379
O23 -0.00277 -0.00170 0.00324
O24 0.00299 -0.00248 0.00201
O25 -0.00094 -0.00548 0.00392
O26 0.00089 -0.00038 -0.00212
O27 -0.00085 0.00038 -0.00135
O28 -0.00103 -0.00026 -0.00200
O29 0.00008 0.00043 -0.00262
O30 0.00021 -0.00016 -0.00183
O31 0.00008 -0.00021 -0.00152
O32 0.00001 -0.00009 -0.00216
O33 0.00040 -0.00061 -0.00149
O34 -0.00012 -0.00045 -0.00192
O35 -0.00008 -0.00092 -0.00253
O36 -0.00001 0.00435 -0.00555
Zn1 -0.08217 -0.06751 -0.19029
Zn2 0.00705 -0.00035 -0.00625
Zn3 -0.00051 -0.00010 0.00329
Zn4 0.00035 0.00061 0.00326
Zn5 0.01817 0.01902 -0.00580
Zn6 -0.00016 0.00646 -0.00784
Zn7 -0.00082 -0.00045 0.00280
Zn8 -0.00042 0.00254 0.01219
Ce1 0.00013 0.00031 0.00428
Ce2 -0.00043 -0.00029 0.00642
Ce3 0.00707 -0.01241 0.00761
Ce4 -0.00006 0.00033 0.00547
Ce5 -0.00059 -0.00048 0.00479
Ce6 0.01484 0.01699 0.01398
Ce7 0.00068 -0.00032 0.00413
Ce8 -0.00025 0.00036 0.00321
Ce9 -0.01004 0.00507 0.00617
Ce10 -0.00023 0.00021 0.00421
Ce11 -0.00024 -0.00134 0.00409
Ce12 -0.00483 -0.00413 0.00417
Tl1 0.00019 0.00001 0.00275
Tl2 -0.00810 -0.00971 0.00696
Tl3 0.00167 0.00124 0.00455
Tl4 -0.00886 0.01060 0.00303
Tl5 -0.00149 0.00116 0.00160
Tl6 0.00099 -0.00226 -0.00693
Tl7 0.00948 -0.00856 0.00031
Tl8 -0.00151 -0.00066 -0.00014

Zn1 moved by -0.00240 -0.00181 -0.01470; energy -217817.729037
O1 -0.00175 0.00258 0.00260
O2 0.00057 -0.00041 0.00355
O3 -0.01298 -0.01527 -0.08975
O4 0.01322 -0.06091 -0.02937
O5 0.00587 0.00172 -0.00619
O6 -0.07387 0.01064 -0.04005
O7 0.01178 0.01361 -0.00987
O8 0.00077 0.00033 0.00235
O9 -0.00118 0.00156 0.00458
O10 -0.00090 -0.00110 0.00356
O11 0.00030 0.00005 0.00388
O12 0.00004 -0.00011 0.00392
O13 -0.00078 0.00048 0.00331
O14 -0.00002 0.00007 0.00376
O15 0.00130 -0.00039 0.00499
O16 -0.00092 -0.00068 0.00352
O17 0.00013 0.00007 0.00318
O18 0.00303 0.00082 0.00279
O19 -0.00083 -0.00057 0.00279
O20 -0.00083 -0.00120 0.00270
O21 0.00298 0.00297 -0.00356
O22 0.00263 -0.00385 -0.00224
O23 0.00186 0.00226 -0.00401
O24 -0.00364 0.00172 -0.00312
O25 -0.00010 0.00371 -0.00562
O26 0.00012 0.00025 0.00287
O27 0.00079 -0.00026 0.00274
O28 0.00040 0.00017 0.00292
O29 -0.00018 0.00050 0.00367
O30 0.00018 0.00005 0.00328
O31 -0.00002 0.00033 0.00385
O32 0.00002 -0.00004 0.00381
O33 -0.00009 0.00052 0.00237
O34 0.00014 0.00025 0.00297
O35 -0.00001 -0.00045 0.00315
O36 -0.00163 -0.00251 0.00498
Zn1 0.08167 0.06550 0.20075
Zn2 -0.00909 0.00106 0.00798
Zn3 -0.00038 -0.00048 -0.00258
Zn4 0.00078 0.00138 -0.00266
Zn5 -0.01931 -0.01902 0.00532
Zn6 0.00001 -0.00645 0.00507
Zn7 0.00021 -0.00045 -0.00366
Zn8 -0.00203 -0.00144 -0.01135
Ce1 0.00001 -0.00040 -0.00692
Ce2 0.00064 0.00041 -0.00908
Ce3 -0.00599 0.01245 -0.00809
Ce4 0.00025 0.00048 -0.00658
Ce5 0.00046 0.00044 -0.00623
Ce6 -0.01239 -0.01654 -0.01611
Ce7 -0.00041 -0.00044 -0.00738
Ce8 -0.00025 0.00022 -0.00672
Ce9 0.00921 -0.00703 -0.00709
Ce10 0.00009 -0.00027 -0.00665
Ce11 -0.00002 -0.00023 -0.00651
Ce12 0.00424 0.00461 -0.00528
Tl1 0.00037 -0.00012 -0.00202
Tl2 0.00842 0.01109 -0.00501
Tl3 0.00138 0.00043 -0.00100
Tl4 0.01025 -0.01323 0.00212
Tl5 -0.00210 0.00035 0.00089
Tl6 0.00203 -0.00222 0.00553
Tl7 -0.01360 0.01341 -0.00055
Tl8 -0.00086 -0.00037 -0.00057

Zn2 moved by 0.01500 0.00000 0.00000; energy -217817.729504
O1 -0.00050 0.00062 -0.00232
O2 0.00050 -0.00014 0.00101
O3 -0.00379 -0.00084 -0.00244
O4 -0.00692 0.00303 -0.00011
O5 0.04182 -0.01733 -0.05700
O6 0.07183 -0.00370 -0.01740
O7 -0.00870 0.00270 -0.00436
O8 0.00044 0.00021 0.00046
O9 -0.00293 0.00037 0.00163
O10 -0.00318 -0.00017 0.00122
O11 0.00016 -0.00006 0.00148
O12 -0.00004 -0.00004 0.00194
O13 -0.00036 0.00036 0.00102
O14 -0.00005 0.00012 0.00171
O15 0.00046 0.00025 0.00662
O16 -0.00049 -0.00035 -0.00170
O17 0.00010 0.00013 0.00106
O18 0.00057 -0.00069 0.00054
O19 -0.00047 -0.00032 -0.00040
O20 -0.00052 -0.00055 0.00042
O21 0.01032 -0.00245 -0.00235
O22 0.01048 0.00252 -0.00334
O23 0.00013 -0.00042 -0.00258
O24 -0.00129 0.00022 -0.00081
O25 -0.00336 -0.00053 -0.00067
O26 0.00067 0.00003 0.00094
O27 0.00236 -0.00037 0.00083
O28 0.00217 0.00037 0.00009
O29 -0.00014 0.00050 0.00103
O30 0.00017 -0.00006 0.00120
O31 0.00005 0.00021 0.00177
O32 -0.00003 0.00003 0.00161
O33 -0.00005 0.00006 -0.00053
O34 0.00024 -0.00025 0.00220
O35 -0.00021 -0.00061 0.00124
O36 -0.00186 0.00042 -0.00070
Zn1 0.01935 -0.00136 0.00567
Zn2 -0.15197 0.01723 0.09976
Zn3 -0.00039 -0.00051 -0.00050
Zn4 0.00020 0.00085 -0.00001
Zn5 0.01261 -0.00743 -0.00596
Zn6 0.00153 -0.00113 -0.00036
Zn7 -0.00041 -0.00038 -0.00074
Zn8 -0.00045 0.00067 0.00042
Ce1 0.00080 -0.00014 -0.00257
Ce2 0.00250 0.00011 -0.00344
Ce3 -0.00218 0.02192 -0.01446
Ce4 0.00010 0.00033 -0.00181
Ce5 0.00009 0.00023 -0.00213
Ce6 -0.00230 -0.02066 -0.01338
Ce7 -0.00223 -0.00053 -0.00302
Ce8 -0.00097 0.00038 -0.00251
Ce9 0.00744 0.00349 0.00736
Ce10 0.00004 -0.00020 -0.00259
Ce11 -0.00020 -0.00064 -0.00263
Ce12 0.00250 -0.00589 0.01037
Tl1 0.00074 -0.00004 -0.00047
Tl2 0.00134 0.00093 0.00290
Tl3 0.00144 0.00076 0.00147
Tl4 0.00353 0.00038 0.00620
Tl5 -0.00123 0.00110 0.00113
Tl6 -0.00030 -0.00208 -0.00106
Tl7 0.00472 0.01011 -0.00603
Tl8 -0.00393 -0.00074 -0.00498

Zn2 moved by -0.01500 0.00000 0.00000; energy -217817.729497
O1 0.00082 -0.00009 0.00136
O2 0.00112 0.00000 -0.00063
O3 0.00366 0.00007 0.00214
O4 0.00629 -0.00317 0.00074
O5 -0.03963 0.01966 0.05189
O6 -0.07849 0.00404 0.02035
O7 0.01098 -0.00145 0.00345
O8 0.00089 0.00020 -0.00045
O9 0.00215 -0.00037 -0.00039
O10 0.00319 0.00037 -0.00009
O11 0.00018 0.00007 -0.00002
O12 -0.00014 -0.00005 -0.00019
O13 -0.00035 0.00044 -0.00032
O14 -0.00017 0.00021 0.00034
O15 -0.00058 -0.00015 -0.00551
O16 0.00090 0.00018 0.00302
O17 -0.00002 0.00031 -0.00014
O18 0.00190 -0.00091 -0.00214
O19 -0.00027 0.00004 -0.00169
O20 -0.00063 -0.00094 -0.00094
O21 -0.00944 0.00193 0.00170
O22 -0.01081 -0.00262 0.00477
O23 -0.00109 0.00098 0.00181
O24 0.00069 -0.00095 -0.00028
O25 0.00232 -0.00128 -0.00101
O26 0.00034 -0.00016 -0.00019
O27 -0.00240 0.00049 0.00057
O28 -0.00279 -0.00046 0.00086
O29 0.00004 0.00042 0.00002
O30 0.00022 -0.00005 0.00025
O31 0.00001 -0.00009 0.00057
O32 0.00005 -0.00015 0.00004
O33 0.00036 -0.00014 0.00139
O34 -0.00023 0.00005 -0.00115
O35 0.00013 -0.00076 -0.00062
O36 0.00022 0.00139 0.00015
Zn1 -0.01807 -0.00046 -0.00482
Zn2 0.15756 -0.01612 -0.09911
Zn3 -0.00050 -0.00007 0.00121
Zn4 0.00093 0.00114 0.00061
Zn5 -0.01337 0.00751 0.00517
Zn6 -0.00169 0.00113 -0.00243
Zn7 -0.00021 -0.00052 -0.00012
Zn8 -0.00200 0.00043 0.00035
Ce1 -0.00065 0.00005 -0.00007
Ce2 -0.00228 0.00002 0.00076
Ce3 0.00334 -0.02191 0.01406
Ce4 0.00008 0.00047 0.00070
Ce5 -0.00021 -0.00027 0.00069
Ce6 0.00457 0.02095 0.01122
Ce7 0.00249 -0.00023 -0.00025
Ce8 0.00047 0.00020 -0.00100
Ce9 -0.00829 -0.00542 -0.00822
Ce10 -0.00018 0.00015 0.00015
Ce11 -0.00006 -0.00092 0.00020
Ce12 -0.00327 0.00621 -0.01127
Tl1 -0.00017 -0.00008 0.00120
Tl2 -0.00116 0.00028 -0.00085
Tl3 0.00162 0.00091 0.00209
Tl4 -0.00227 -0.00285 -0.00105
Tl5 -0.00236 0.00041 0.00138
Tl6 0.00332 -0.00237 -0.00033
Tl7 -0.00866 -0.00536 0.00574
Tl8 0.00156 -0.00029 0.00430

Zn2 moved by 0.00002 0.01500 -0.00001; energy -217817.729534
O1 -0.00042 0.00047 -0.00224
O2 0.00083 -0.00020 0.00020
O3 0.00059 0.00102 -0.00046
O4 -0.00241 0.00005 0.00231
O5 -0.01519 0.01199 0.01816
O6 -0.00177 0.00961 -0.00083
O7 0.00555 0.00239 -0.00120
O8 0.00052 0.00023 -0.00033
O9 -0.00097 -0.00003 -0.00172
O10 -0.00003 0.00013 0.00283
O11 0.00016 0.00002 0.00075
O12 -0.00009 0.00002 0.00068
O13 -0.00034 0.00032 0.00026
O14 -0.00007 0.00012 0.00093
O15 0.00007 0.00453 0.00043
O16 0.00002 0.00587 -0.00023
O17 0.00004 0.00025 0.00069
O18 0.00132 -0.00102 -0.00095
O19 -0.00045 -0.00025 -0.00133
O20 -0.00050 -0.00074 -0.00054
O21 0.00662 0.05490 0.01679
O22 -0.00821 0.04805 -0.01753
O23 -0.00151 -0.00751 -0.00047
O24 -0.00043 -0.01068 -0.00003
O25 -0.00191 -0.00183 -0.00054
O26 0.00045 0.00005 0.00020
O27 0.00001 0.00028 0.00637
O28 0.00069 -0.00043 -0.00572
O29 -0.00005 0.00053 0.00026
O30 0.00017 -0.00014 0.00055
O31 0.00003 0.00006 0.00052
O32 0.00001 -0.00010 0.00049
O33 0.00012 -0.00422 -0.00009
O34 -0.00005 -0.00433 0.00082
O35 -0.00001 -0.00063 0.00009
O36 -0.00012 0.00169 0.00086
Zn1 -0.00064 -0.00380 0.00031
Zn2 0.01454 -0.15086 -0.01866
Zn3 -0.00046 -0.00028 0.00054
Zn4 0.00053 0.00088 0.00084
Zn5 -0.00739 0.00234 0.00509
Zn6 0.00032 0.00184 -0.00214
Zn7 -0.00011 -0.00034 -0.00069
Zn8 -0.00109 -0.00022 0.00068
Ce1 0.00032 0.00132 -0.00113
Ce2 0.00037 -0.00135 -0.00096
Ce3 0.02208 0.00403 -0.01769
Ce4 -0.00001 0.00040 -0.00028
Ce5 0.00001 0.00009 -0.00057
Ce6 -0.01769 0.00686 0.01308
Ce7 -0.00011 -0.00402 -0.00104
Ce8 -0.00049 0.00365 -0.00150
Ce9 0.01999 0.00686 0.01503
Ce10 -0.00016 -0.00011 -0.00081
Ce11 -0.00007 -0.00088 -0.00068
Ce12 -0.01809 0.00530 -0.01396
Tl1 0.00007 -0.00004 0.00043
Tl2 -0.00104 -0.00053 -0.00031
Tl3 0.00146 0.00104 0.00202
Tl4 0.00470 -0.00089 0.00508
Tl5 -0.00156 0.00120 0.00169
Tl6 -0.00001 0.01565 -0.00019
Tl7 0.00283 0.00231 -0.00562
Tl8 -0.00095 -0.00089 0.00137

Zn2 moved by -0.00002 -0.01500 0.00001; energy -217817.729530
O1 0.00074 0.00004 0.00128
O2 0.00080 0.00006 0.00018
O3 -0.00072 -0.00177 0.00006
O4 0.00173 -0.00012 -0.00163
O5 0.01660 -0.00853 -0.02051
O6 0.00335 -0.00964 -0.00009
O7 -0.00325 -0.00132 0.00041
O8 0.00082 0.00018 0.00035
O9 0.00017 0.00004 0.00295
O10 0.00005 0.00006 -0.00170
O11 0.00018 -0.00002 0.00071
O12 -0.00009 -0.00011 0.00108
O13 -0.00037 0.00048 0.00044
O14 -0.00014 0.00021 0.00112
O15 -0.00017 -0.00443 0.00074
O16 0.00038 -0.00602 0.00156
O17 0.00004 0.00019 0.00022
O18 0.00115 -0.00059 -0.00065
O19 -0.00028 -0.00004 -0.00077
O20 -0.00065 -0.00076 0.00002
O21 -0.00464 -0.04893 -0.01417
O22 0.00847 -0.05368 0.02256
O23 0.00059 0.00807 -0.00032
O24 -0.00020 0.00993 -0.00107
O25 0.00089 0.00001 -0.00115
O26 0.00056 -0.00019 0.00055
O27 -0.00005 -0.00016 -0.00500
O28 -0.00129 0.00032 0.00662
O29 -0.00005 0.00039 0.00079
O30 0.00021 0.00003 0.00090
O31 0.00002 0.00006 0.00181
O32 0.00001 -0.00002 0.00116
O33 0.00019 0.00413 0.00094
O34 0.00007 0.00412 0.00024
O35 -0.00007 -0.00075 0.00052
O36 -0.00151 0.00014 -0.00140
Zn1 0.00218 0.00189 0.00057
Zn2 -0.01826 0.15029 0.01325
Zn3 -0.00043 -0.00030 0.00017
Zn4 0.00061 0.00111 -0.00024
Zn5 0.00656 -0.00201 -0.00573
Zn6 -0.00048 -0.00183 -0.00065
Zn7 -0.00051 -0.00056 -0.00017
Zn8 -0.00136 0.00132 0.00011
Ce1 -0.00017 -0.00141 -0.00151
Ce2 -0.00014 0.00148 -0.00174
Ce3 -0.02117 -0.00383 0.01729
Ce4 0.00020 0.00041 -0.00083
Ce5 -0.00013 -0.00013 -0.00087
Ce6 0.01978 -0.00668 -0.01522
Ce7 0.00036 0.00326 -0.00222
Ce8 -0.00001 -0.00307 -0.00200
Ce9 -0.02066 -0.00881 -0.01584
Ce10 0.00002 0.00006 -0.00164
Ce11 -0.00019 -0.00069 -0.00174
Ce12 0.01758 -0.00484 0.01297
Tl1 0.00049 -0.00007 0.00030
Tl2 0.00120 0.00170 0.00236
Tl3 0.00160 0.00063 0.00153
Tl4 -0.00350 -0.00153 0.00008
Tl5 -0.00203 0.00031 0.00082
Tl6 0.00306 -0.02020 -0.00123
Tl7 -0.00674 0.00228 0.00540
Tl8 -0.00140 -0.00013 -0.00201

Zn2 moved by 0.00240 0.00181 0.01470; energy -217817.729579
O1 0.00039 0.00027 -0.00231
O2 0.00135 0.00019 -0.00262
O3 0.00453 0.00117 0.00215
O4 -0.00045 -0.00020 0.00454
O5 -0.03760 0.01973 0.07408
O6 -0.03431 0.00095 0.02147
O7 0.00050 0.00028 0.00799
O8 0.00068 0.00008 -0.00219
O9 -0.00040 -0.00015 -0.00089
O10 0.00042 0.00017 -0.00086
O11 0.00005 0.00002 -0.00174
O12 0.00003 -0.00001 -0.00175
O13 -0.00018 0.00036 -0.00219
O14 0.00019 0.00027 -0.00138
O15 0.00192 0.00005 -0.00165
O16 -0.00142 0.00049 -0.00282
O17 0.00001 0.00030 -0.00214
O18 0.00233 -0.00164 -0.00394
O19 -0.00017 0.00021 -0.00407
O20 -0.00046 -0.00075 -0.00284
O21 0.00841 0.02832 0.01754
O22 0.00548 -0.01579 0.01298
O23 0.00134 0.00016 0.00417
O24 -0.00321 -0.00169 0.00311
O25 -0.00129 -0.00238 0.00338
O26 0.00062 -0.00023 -0.00182
O27 -0.00023 0.00073 -0.00240
O28 -0.00011 -0.00089 -0.00326
O29 -0.00015 0.00039 -0.00234
O30 -0.00002 -0.00009 -0.00152
O31 0.00010 -0.00009 -0.00148
O32 -0.00001 -0.00014 -0.00151
O33 -0.00040 -0.00042 -0.00154
O34 0.00061 -0.00009 -0.00146
O35 0.00005 -0.00083 -0.00243
O36 -0.00108 0.00083 -0.00216
Zn1 0.00073 -0.00133 -0.00541
Zn2 0.07122 -0.03094 -0.15485
Zn3 -0.00043 0.00008 0.00308
Zn4 0.00067 0.00092 0.00277
Zn5 -0.01285 0.00629 -0.00827
Zn6 -0.00033 0.00103 -0.00710
Zn7 -0.00047 -0.00058 0.00160
Zn8 -0.00204 0.00024 0.00117
Ce1 0.00017 0.00005 0.00283
Ce2 0.00029 0.00001 0.00336
Ce3 -0.01388 -0.00676 0.00753
Ce4 0.00017 0.00043 0.00458
Ce5 -0.00066 -0.00030 0.00413
Ce6 -0.01325 0.00698 0.00588
Ce7 -0.00007 -0.00034 0.00545
Ce8 -0.00041 0.00038 0.00351
Ce9 0.01358 0.00553 0.00753
Ce10 -0.00045 0.00007 0.00352
Ce11 0.00004 -0.00126 0.00375
Ce12 0.01187 -0.00466 0.00490
Tl1 -0.00027 -0.00004 0.00269
Tl2 0.00078 0.00028 0.00163
Tl3 0.00181 0.00130 0.00386
Tl4 0.00516 0.00059 0.00260
Tl5 -0.00209 0.00082 0.00170
Tl6 0.00089 0.00077 -0.01027
Tl7 -0.00855 -0.00885 0.00130
Tl8 0.00083 -0.00019 0.01037

Zn2 moved by -0.00240 -0.00181 -0.01470; energy -217817.729530
O1 -0.00007 0.00026 0.00135
O2 0.00027 -0.00033 0.00300
O3 -0.00467 -0.00194 -0.00252
O4 -0.00020 0.00011 -0.00386
O5 0.04378 -0.01814 -0.08238
O6 0.03574 -0.00095 -0.02295
O7 0.00187 0.00082 -0.00881
O8 0.00066 0.00033 0.00220
O9 -0.00038 0.00016 0.00213
O10 -0.00038 0.00003 0.00200
O11 0.00030 -0.00001 0.00320
O12 -0.00020 -0.00008 0.00349
O13 -0.00054 0.00045 0.00288
O14 -0.00041 0.00005 0.00343
O15 -0.00202 0.00006 0.00276
O16 0.00182 -0.00065 0.00417
O17 0.00007 0.00015 0.00305
O18 0.00013 0.00003 0.00231
O19 -0.00057 -0.00049 0.00197
O20 -0.00068 -0.00074 0.00232
O21 -0.00723 -0.02645 -0.01789
O22 -0.00579 0.01471 -0.01158
O23 -0.00227 0.00040 -0.00493
O24 0.00258 0.00093 -0.00421
O25 0.00029 0.00056 -0.00509
O26 0.00040 0.00010 0.00257
O27 0.00018 -0.00059 0.00378
O28 -0.00051 0.00077 0.00417
O29 0.00005 0.00053 0.00338
O30 0.00041 -0.00002 0.00298
O31 -0.00005 0.00022 0.00382
O32 0.00004 0.00002 0.00316
O33 0.00070 0.00033 0.00242
O34 -0.00059 -0.00011 0.00252
O35 -0.00014 -0.00054 0.00304
O36 -0.00056 0.00099 0.00160
Zn1 0.00076 -0.00056 0.00626
Zn2 -0.07814 0.03169 0.16292
Zn3 -0.00045 -0.00066 -0.00237
Zn4 0.00047 0.00108 -0.00217
Zn5 0.01199 -0.00601 0.00770
Zn6 0.00016 -0.00103 0.00433
Zn7 -0.00014 -0.00032 -0.00246
Zn8 -0.00041 0.00086 -0.00038
Ce1 -0.00003 -0.00014 -0.00547
Ce2 -0.00008 0.00012 -0.00604
Ce3 0.01483 0.00675 -0.00801
Ce4 0.00002 0.00038 -0.00569
Ce5 0.00053 0.00026 -0.00557
Ce6 0.01536 -0.00662 -0.00810
Ce7 0.00034 -0.00041 -0.00867
Ce8 -0.00009 0.00021 -0.00701
Ce9 -0.01431 -0.00747 -0.00844
Ce10 0.00031 -0.00012 -0.00597
Ce11 -0.00030 -0.00031 -0.00617
Ce12 -0.01246 0.00508 -0.00599
Tl1 0.00083 -0.00007 -0.00196
Tl2 -0.00062 0.00092 0.00043
Tl3 0.00125 0.00037 -0.00030
Tl4 -0.00400 -0.00307 0.00257
Tl5 -0.00150 0.00069 0.00080
Tl6 0.00214 -0.00524 0.00887
Tl7 0.00465 0.01356 -0.00150
Tl8 -0.00315 -0.00084 -0.01118

Zn3 moved by 0.01500 0.00000 0.00000; energy -217817.730088
O1 -0.00315 0.00137 -0.00379
O2 0.00279 0.00096 -0.00146
O3 -0.00023 -0.00065 -0.00018
O4 -0.00031 -0.00003 0.00033
O5 0.00187 0.00128 -0.00094
O6 0.00056 0.00000 -0.00039
O7 0.00129 0.00046 -0.00051
O8 0.03883 0.00046 -0.00573
O9 -0.00034 -0.00008 0.00044
O10 0.00006 0.00018 0.00041
O11 0.00349 0.00023 -0.00004
O12 0.00090 -0.00029 0.00583
O13 0.01141 0.00803 0.00048
O14 0.00016 0.00022 0.00220
O15 0.00000 0.00005 0.00086
O16 0.00010 -0.00008 0.00036
O17 -0.00420 0.00079 0.00096
O18 0.01157 0.00344 0.01164
O19 -0.00258 -0.00188 -0.00042
O20 -0.01617 -0.00349 -0.01005
O21 0.00044 -0.00002 -0.00034
O22 -0.00020 -0.00024 0.00079
O23 -0.00060 0.00035 -0.00049
O24 -0.00021 -0.00035 -0.00071
O25 -0.00109 -0.00149 -0.00247
O26 -0.00649 -0.00152 0.00156
O27 -0.00007 0.00015 0.00073
O28 -0.00036 -0.00012 0.00048
O29 -0.00020 0.00045 -0.00314
O30 -0.00023 -0.00012 -0.00114
O31 -0.00275 -0.00020 0.00148
O32 0.00248 -0.00023 -0.00036
O33 0.00002 -0.00004 0.00016
O34 0.00011 -0.00011 0.00047
O35 0.01281 -0.00848 0.00156
O36 -0.00111 0.00050 -0.00060
Zn1 0.00074 -0.00090 0.00034
Zn2 -0.00096 0.00034 0.00085
Zn3 -0.07671 -0.00225 0.00726
Zn4 0.02016 0.00281 0.00195
Zn5 -0.00054 0.00054 0.00001
Zn6 -0.00004 -0.00027 -0.00109
Zn7 0.00112 0.00042 -0.00070
Zn8 0.00068 0.00364 0.00649
Ce1 -0.00076 -0.00014 -0.00057
Ce2 -0.00248 0.00017 -0.00096
Ce3 0.00048 -0.00002 -0.00017
Ce4 0.00608 0.01185 0.01165
Ce5 -0.00823 -0.02297 -0.01434
Ce6 0.00103 0.00017 -0.00108
Ce7 0.00256 -0.00034 -0.00221
Ce8 0.00066 0.00024 -0.00163
Ce9 -0.00032 -0.00105 -0.00024
Ce10 -0.00447 0.02120 -0.01480
Ce11 0.00762 -0.01227 0.01094
Ce12 -0.00027 0.00026 -0.00031
Tl1 -0.00207 -0.00065 -0.00116
Tl2 0.00056 0.00095 0.00164
Tl3 0.00775 0.00655 -0.00452
Tl4 0.00131 -0.00123 0.00329
Tl5 -0.00052 -0.00410 0.00834
Tl6 0.00144 -0.00223 -0.00076
Tl7 -0.00210 0.00207 -0.00015
Tl8 -0.00138 -0.00228 -0.00609

Zn3 moved by -0.01500 0.00000 0.00000; energy -217817.730124
O1 0.00347 -0.00083 0.00270
O2 -0.00111 -0.00113 0.00184
O3 0.00011 -0.00011 -0.00017
O4 -0.00033 -0.00008 0.00036
O5 -0.00003 0.00165 -0.00181
O6 0.00054 0.00008 -0.00036
O7 0.00104 0.00067 -0.00028
O8 -0.03311 -0.00046 0.00345
O9 -0.00044 0.00008 0.00079
O10 -0.00002 0.00002 0.00072
O11 -0.00317 -0.00022 0.00146
O12 -0.00107 0.00022 -0.00406
O13 -0.01197 -0.00734 0.00007
O14 -0.00037 0.00008 -0.00016
O15 -0.00011 0.00005 0.00027
O16 0.00031 -0.00008 0.00098
O17 0.00433 -0.00033 -0.00004
O18 -0.00951 -0.00524 -0.01376
O19 0.00184 0.00164 -0.00169
O20 0.01518 0.00209 0.00980
O21 0.00051 -0.00001 -0.00020
O22 -0.00008 -0.00030 0.00081
O23 -0.00033 0.00021 -0.00025
O24 -0.00042 -0.00041 -0.00037
O25 0.00006 -0.00033 0.00079
O26 0.00751 0.00130 -0.00078
O27 0.00002 -0.00003 0.00065
O28 -0.00027 0.00003 0.00045
O29 0.00009 0.00048 0.00423
O30 0.00060 0.00001 0.00260
O31 0.00282 0.00032 0.00087
O32 -0.00246 0.00010 0.00199
O33 0.00029 -0.00005 0.00071
O34 -0.00009 -0.00010 0.00058
O35 -0.01273 0.00700 -0.00095
O36 -0.00051 0.00131 0.00003
Zn1 0.00074 -0.00099 0.00049
Zn2 -0.00108 0.00036 0.00084
Zn3 0.07139 0.00249 -0.00374
Zn4 -0.01892 -0.00075 -0.00126
Zn5 -0.00034 -0.00028 -0.00064
Zn6 -0.00012 0.00028 -0.00171
Zn7 -0.00176 -0.00131 -0.00013
Zn8 -0.00319 -0.00249 -0.00566
Ce1 0.00091 0.00005 -0.00205
Ce2 0.00271 -0.00004 -0.00170
Ce3 0.00054 0.00011 -0.00031
Ce4 -0.00570 -0.01133 -0.01289
Ce5 0.00784 0.02279 0.01294
Ce6 0.00116 0.00005 -0.00115
Ce7 -0.00231 -0.00042 -0.00105
Ce8 -0.00117 0.00035 -0.00186
Ce9 -0.00047 -0.00094 -0.00067
Ce10 0.00411 -0.02111 0.01229
Ce11 -0.00772 0.01099 -0.01353
Ce12 -0.00035 0.00020 -0.00076
Tl1 0.00262 0.00051 0.00184
Tl2 -0.00040 0.00024 0.00041
Tl3 -0.00471 -0.00504 0.00823
Tl4 -0.00007 -0.00120 0.00190
Tl5 -0.00315 0.00561 -0.00582
Tl6 0.00159 -0.00224 -0.00067
Tl7 -0.00185 0.00260 -0.00007
Tl8 -0.00088 0.00126 0.00543

Zn3 moved by 0.00002 0.01500 -0.00001; energy -217817.729394
O1 -0.00148 0.00234 -0.00019
O2 0.00064 -0.01008 0.00128
O3 -0.00065 -0.00061 -0.00083
O4 -0.00030 -0.00008 0.00018
O5 0.00041 0.00114 -0.00279
O6 0.00054 0.00012 -0.00051
O7 0.00109 0.00077 -0.00064
O8 -0.00367 0.01225 0.00256
O9 -0.00041 0.00003 0.00089
O10 0.00002 0.00006 0.00001
O11 -0.00008 -0.00063 -0.00502
O12 -0.00005 0.00376 0.00026
O13 0.01024 0.05539 0.01466
O14 -0.00008 -0.00375 0.00116
O15 -0.00007 0.00011 0.00039
O16 0.00022 -0.00001 0.00054
O17 0.00006 0.00019 -0.00186
O18 0.00656 0.00900 0.02810
O19 -0.00303 -0.00214 0.00133
O20 -0.00031 0.00903 0.00087
O21 0.00046 -0.00014 -0.00041
O22 -0.00010 -0.00016 0.00056
O23 -0.00039 0.00017 -0.00042
O24 -0.00040 -0.00047 -0.00052
O25 -0.00018 -0.00020 0.00101
O26 0.00147 0.00056 -0.00121
O27 -0.00003 0.00000 0.00037
O28 -0.00031 -0.00002 0.00047
O29 -0.00013 0.00514 0.00059
O30 0.00033 -0.00612 0.00095
O31 0.00019 0.00023 0.00306
O32 -0.00012 -0.00014 0.00644
O33 0.00018 -0.00013 0.00037
O34 -0.00001 -0.00016 0.00046
O35 -0.01213 0.05751 -0.02202
O36 -0.00128 -0.00051 -0.00060
Zn1 0.00075 -0.00101 0.00062
Zn2 -0.00124 0.00036 0.00126
Zn3 -0.00132 -0.16844 -0.02428
Zn4 0.00069 -0.00096 -0.00017
Zn5 0.00006 -0.00035 0.00044
Zn6 -0.00015 0.00033 -0.00145
Zn7 0.00041 0.00189 -0.00081
Zn8 0.00319 0.00175 0.00444
Ce1 0.00010 0.00354 -0.00126
Ce2 0.00030 -0.00317 -0.00090
Ce3 0.00038 0.00003 0.00013
Ce4 0.01928 0.00234 0.01180
Ce5 -0.02124 0.00851 0.01876
Ce6 0.00118 0.00013 -0.00098
Ce7 -0.00005 -0.00167 -0.00122
Ce8 -0.00029 0.00159 -0.00156
Ce9 -0.00047 -0.00095 -0.00035
Ce10 0.02201 0.00487 -0.01953
Ce11 -0.01954 -0.00151 -0.01462
Ce12 -0.00024 0.00021 -0.00015
Tl1 0.00119 0.01778 0.00206
Tl2 0.00011 0.00096 0.00136
Tl3 0.00833 0.00145 -0.00411
Tl4 0.00041 -0.00154 0.00269
Tl5 -0.00516 0.00033 -0.00647
Tl6 0.00155 -0.00225 -0.00069
Tl7 -0.00191 0.00287 0.00025
Tl8 -0.00561 0.00050 0.00519

Zn3 moved by -0.00002 -0.01500 0.00001; energy -217817.729395
O1 0.00182 -0.00185 -0.00074
O2 0.00099 0.00993 -0.00085
O3 0.00052 -0.00015 0.00046
O4 -0.00035 -0.00003 0.00049
O5 0.00144 0.00179 0.00004
O6 0.00056 -0.00004 -0.00024
O7 0.00124 0.00036 -0.00017
O8 0.00468 -0.01175 -0.00244
O9 -0.00038 -0.00002 0.00033
O10 0.00001 0.00015 0.00112
O11 0.00042 0.00065 0.00649
O12 -0.00013 -0.00383 0.00147
O13 -0.01252 -0.06115 -0.01719
O14 -0.00014 0.00407 0.00088
O15 -0.00004 0.00000 0.00073
O16 0.00019 -0.00015 0.00078
O17 0.00003 0.00025 0.00276
O18 -0.00410 -0.01128 -0.02997
O19 0.00231 0.00186 -0.00341
O20 -0.00091 -0.01054 -0.00147
O21 0.00048 0.00012 -0.00015
O22 -0.00019 -0.00038 0.00103
O23 -0.00054 0.00039 -0.00033
O24 -0.00024 -0.00029 -0.00057
O25 -0.00085 -0.00163 -0.00274
O26 -0.00047 -0.00066 0.00196
O27 -0.00003 0.00011 0.00100
O28 -0.00032 -0.00007 0.00043
O29 0.00004 -0.00422 0.00044
O30 0.00005 0.00602 0.00048
O31 -0.00015 -0.00009 -0.00073
O32 0.00016 0.00001 -0.00478
O33 0.00013 0.00004 0.00049
O34 0.00002 -0.00004 0.00058
O35 0.01067 -0.05333 0.01916
O36 -0.00038 0.00232 0.00003
Zn1 0.00073 -0.00088 0.00022
Zn2 -0.00080 0.00034 0.00044
Zn3 0.00366 0.16943 0.03220
Zn4 0.00040 0.00292 0.00074
Zn5 -0.00094 0.00062 -0.00105
Zn6 -0.00001 -0.00033 -0.00133
Zn7 -0.00101 -0.00279 -0.00006
Zn8 -0.00562 -0.00068 -0.00365
Ce1 0.00005 -0.00364 -0.00136
Ce2 -0.00008 0.00330 -0.00176
Ce3 0.00064 0.00006 -0.00058
Ce4 -0.01920 -0.00152 -0.01294
Ce5 0.02128 -0.00855 -0.02036
Ce6 0.00102 0.00009 -0.00122
Ce7 0.00031 0.00092 -0.00199
Ce8 -0.00020 -0.00101 -0.00191
Ce9 -0.00032 -0.00104 -0.00054
Ce10 -0.02200 -0.00500 0.01692
Ce11 0.01920 -0.00009 0.01218
Ce12 -0.00038 0.00025 -0.00090
Tl1 -0.00063 -0.01776 -0.00132
Tl2 0.00006 0.00024 0.00070
Tl3 -0.00536 0.00026 0.00773
Tl4 0.00083 -0.00090 0.00249
Tl5 0.00161 0.00125 0.00903
Tl6 0.00148 -0.00222 -0.00074
Tl7 -0.00203 0.00179 -0.00046
Tl8 0.00323 -0.00156 -0.00584

Zn3 moved by 0.00240 0.00181 0.01470; energy -217817.729234
O1 -0.00525 0.00209 0.00354
O2 0.00188 -0.00134 0.00587
O3 -0.00153 -0.00145 -0.00472
O4 -0.00007 -0.00022 -0.00220
O5 0.00179 0.00120 -0.00547
O6 0.00040 -0.00001 -0.00280
O7 0.00178 0.00120 -0.00419
O8 -0.01356 0.00245 0.01489
O9 -0.00033 0.00017 -0.00213
O10 -0.00001 -0.00005 -0.00215
O11 -0.00020 -0.00112 -0.00270
O12 0.00122 0.00016 -0.00260
O13 0.00721 0.03419 0.02001
O14 0.00037 0.00012 -0.00082
O15 0.00008 0.00008 -0.00221
O16 0.00007 -0.00011 -0.00203
O17 0.00041 -0.00025 -0.00145
O18 0.01693 0.02745 0.10041
O19 -0.00182 -0.00149 0.00811
O20 -0.00489 -0.00082 0.00365
O21 0.00034 -0.00035 -0.00289
O22 0.00018 -0.00009 -0.00184
O23 -0.00070 0.00023 -0.00298
O24 -0.00027 -0.00017 -0.00297
O25 -0.00049 -0.00081 -0.00376
O26 0.00006 0.00233 0.00382
O27 -0.00002 -0.00017 -0.00185
O28 -0.00031 0.00013 -0.00206
O29 -0.00090 0.00037 -0.00256
O30 -0.00045 0.00016 -0.00120
O31 0.00004 0.00040 -0.00061
O32 -0.00004 0.00088 -0.00230
O33 -0.00007 -0.00004 -0.00210
O34 0.00019 -0.00007 -0.00199
O35 0.00476 -0.01654 0.01570
O36 -0.00251 -0.00103 0.00341
Zn1 0.00089 -0.00081 0.00333
Zn2 -0.00188 0.00053 0.00374
Zn3 -0.00793 -0.04959 -0.18896
Zn4 0.00274 -0.00039 -0.00930
Zn5 0.00003 -0.00018 0.00413
Zn6 -0.00007 -0.00062 0.00129
Zn7 0.00036 -0.00038 -0.00631
Zn8 0.01336 0.00721 0.00676
Ce1 0.00011 0.00000 0.00401
Ce2 0.00032 0.00003 0.00553
Ce3 -0.00013 0.00012 0.00482
Ce4 0.01237 0.00923 0.00555
Ce5 -0.01300 0.01411 0.01106
Ce6 0.00106 0.00010 0.00388
Ce7 -0.00006 -0.00027 0.00359
Ce8 -0.00034 0.00024 0.00261
Ce9 -0.00039 -0.00154 0.00457
Ce10 -0.01214 -0.01161 0.00696
Ce11 0.01060 -0.00792 0.00638
Ce12 -0.00052 0.00016 0.00494
Tl1 -0.00037 0.00274 -0.00924
Tl2 -0.00050 0.00082 0.00155
Tl3 -0.00068 -0.00179 -0.00730
Tl4 0.00110 -0.00171 0.00395
Tl5 0.00676 -0.01319 0.00875
Tl6 0.00164 -0.00227 0.00135
Tl7 -0.00232 0.00350 0.00092
Tl8 -0.01533 0.00607 0.00655

Zn3 moved by -0.00240 -0.00181 -0.01470; energy -217817.729282
O1 0.00552 -0.00154 -0.00450
O2 -0.00026 0.00119 -0.00547
O3 0.00141 0.00070 0.00436
O4 -0.00058 0.00011 0.00288
O5 0.00005 0.00174 0.00274
O6 0.00070 0.00008 0.00205
O7 0.00056 -0.00006 0.00339
O8 0.01509 -0.00204 -0.01480
O9 -0.00045 -0.00017 0.00335
O10 0.00005 0.00025 0.00328
O11 0.00054 0.00115 0.00416
O12 -0.00142 -0.00024 0.00434
O13 -0.00819 -0.03506 -0.01936
O14 -0.00059 0.00019 0.00286
O15 -0.00020 0.00003 0.00333
O16 0.00034 -0.00005 0.00337
O17 -0.00032 0.00069 0.00234
O18 -0.01308 -0.02602 -0.09173
O19 0.00109 0.00121 -0.01018
O20 0.00361 -0.00071 -0.00424
O21 0.00061 0.00033 0.00234
O22 -0.00046 -0.00046 0.00343
O23 -0.00022 0.00033 0.00223
O24 -0.00036 -0.00059 0.00188
O25 -0.00053 -0.00102 0.00207
O26 0.00095 -0.00245 -0.00307
O27 -0.00003 0.00029 0.00322
O28 -0.00032 -0.00022 0.00297
O29 0.00082 0.00055 0.00360
O30 0.00083 -0.00026 0.00264
O31 0.00001 -0.00028 0.00293
O32 0.00008 -0.00102 0.00394
O33 0.00037 -0.00004 0.00296
O34 -0.00017 -0.00013 0.00303
O35 -0.00484 0.01558 -0.01489
O36 0.00084 0.00283 -0.00397
Zn1 0.00059 -0.00108 -0.00249
Zn2 -0.00016 0.00017 -0.00204
Zn3 0.00566 0.04742 0.17891
Zn4 -0.00163 0.00237 0.00985
Zn5 -0.00092 0.00045 -0.00476
Zn6 -0.00010 0.00062 -0.00408
Zn7 -0.00097 -0.00052 0.00543
Zn8 -0.01568 -0.00602 -0.00580
Ce1 0.00004 -0.00010 -0.00662
Ce2 -0.00011 0.00010 -0.00820
Ce3 0.00115 -0.00004 -0.00528
Ce4 -0.01229 -0.00849 -0.00669
Ce5 0.01307 -0.01429 -0.01252
Ce6 0.00114 0.00013 -0.00610
Ce7 0.00033 -0.00048 -0.00682
Ce8 -0.00016 0.00034 -0.00608
Ce9 -0.00040 -0.00045 -0.00547
Ce10 0.01209 0.01159 -0.00935
Ce11 -0.01091 0.00643 -0.00877
Ce12 -0.00010 0.00029 -0.00599
Tl1 0.00094 -0.00286 0.00992
Tl2 0.00067 0.00038 0.00053
Tl3 0.00375 0.00347 0.01079
Tl4 0.00014 -0.00073 0.00124
Tl5 -0.01020 0.01444 -0.00611
Tl6 0.00138 -0.00220 -0.00277
Tl7 -0.00163 0.00116 -0.00113
Tl8 0.01281 -0.00700 -0.00710

Zn4 moved by 0.01500 0.00000 0.00000; energy -217817.729289
O1 0.00339 0.00613 -0.02075
O2 0.00112 -0.00174 0.00246
O3 0.00034 0.00030 0.00082
O4 -0.00037 -0.00001 0.00046
O5 -0.00010 0.00158 -0.00297
O6 0.00062 0.00024 -0.00008
O7 0.00088 0.00059 -0.00024
O8 0.06047 0.01554 0.02789
O9 -0.00047 0.00003 0.00077
O10 -0.00005 0.00007 0.00067
O11 -0.00423 -0.00005 0.00049
O12 -0.00049 0.00038 -0.00468
O13 -0.01126 -0.00018 0.00000
O14 0.00001 0.00002 -0.00074
O15 -0.00001 0.00004 0.00034
O16 0.00021 -0.00008 0.00119
O17 0.00583 0.00008 0.00041
O18 -0.00313 -0.00019 0.00168
O19 0.00233 0.00310 -0.00329
O20 0.07685 -0.01811 -0.03108
O21 0.00056 -0.00009 -0.00024
O22 0.00004 -0.00025 0.00080
O23 -0.00033 0.00008 -0.00012
O24 -0.00039 -0.00040 -0.00035
O25 -0.00008 -0.00061 0.00021
O26 0.01130 0.00612 -0.00197
O27 0.00006 0.00004 0.00082
O28 -0.00023 -0.00003 0.00063
O29 -0.00046 0.00061 0.00598
O30 0.00022 -0.00012 0.00299
O31 0.00389 0.00017 0.00159
O32 -0.00331 -0.00015 0.00115
O33 0.00015 -0.00004 0.00075
O34 0.00002 -0.00010 0.00058
O35 -0.01042 -0.00009 -0.00013
O36 0.00021 0.00244 0.00020
Zn1 0.00086 -0.00108 0.00020
Zn2 -0.00139 0.00031 0.00102
Zn3 0.01899 -0.00019 -0.00065
Zn4 -0.18382 -0.00124 0.03088
Zn5 0.00005 -0.00018 -0.00062
Zn6 -0.00003 0.00024 -0.00163
Zn7 -0.00377 -0.00133 0.00046
Zn8 0.00194 -0.00513 -0.00942
Ce1 0.00121 0.00010 -0.00165
Ce2 0.00335 -0.00006 -0.00156
Ce3 0.00044 0.00013 -0.00055
Ce4 0.00481 -0.01682 -0.01282
Ce5 0.00551 0.01830 0.01158
Ce6 0.00104 0.00002 -0.00129
Ce7 -0.00310 -0.00051 -0.00185
Ce8 -0.00150 0.00043 -0.00216
Ce9 -0.00035 -0.00089 -0.00080
Ce10 0.00447 -0.01910 0.01394
Ce11 0.00754 0.01863 -0.02041
Ce12 -0.00028 0.00017 -0.00087
Tl1 0.00190 -0.00001 0.00006
Tl2 -0.00082 0.00008 0.00040
Tl3 0.00719 -0.01010 0.01163
Tl4 -0.00007 -0.00104 0.00134
Tl5 0.00011 0.00398 -0.00325
Tl6 0.00146 -0.00213 -0.00078
Tl7 -0.00165 0.00256 -0.00025
Tl8 0.00273 -0.00041 0.00276

Zn4 moved by -0.01500 0.00000 0.00000; energy -217817.729280
O1 -0.00250 -0.00525 0.01878
O2 0.00047 0.00160 -0.00208
O3 -0.00048 -0.00106 -0.00120
O4 -0.00028 -0.00010 0.00022
O5 0.00195 0.00135 0.00019
O6 0.00048 -0.00016 -0.00067
O7 0.00145 0.00054 -0.00057
O8 -0.06458 -0.01682 -0.03191
O9 -0.00031 -0.00002 0.00045
O10 0.00009 0.00013 0.00045
O11 0.00458 0.00006 0.00097
O12 0.00032 -0.00046 0.00643
O13 0.01056 0.00099 0.00074
O14 -0.00023 0.00029 0.00279
O15 -0.00010 0.00006 0.00078
O16 0.00019 -0.00008 0.00014
O17 -0.00575 0.00037 0.00050
O18 0.00562 -0.00143 -0.00332
O19 -0.00302 -0.00337 0.00119
O20 -0.07133 0.01473 0.02643
O21 0.00039 0.00006 -0.00032
O22 -0.00032 -0.00029 0.00079
O23 -0.00059 0.00048 -0.00062
O24 -0.00024 -0.00036 -0.00075
O25 -0.00096 -0.00122 -0.00192
O26 -0.01041 -0.00672 0.00296
O27 -0.00011 0.00008 0.00055
O28 -0.00039 -0.00006 0.00028
O29 0.00035 0.00030 -0.00494
O30 0.00018 0.00003 -0.00155
O31 -0.00385 -0.00005 0.00071
O32 0.00335 0.00003 0.00050
O33 0.00016 -0.00004 0.00011
O34 -0.00001 -0.00011 0.00046
O35 0.01036 -0.00130 0.00081
O36 -0.00188 -0.00060 -0.00072
Zn1 0.00062 -0.00081 0.00064
Zn2 -0.00066 0.00039 0.00069
Zn3 -0.02010 -0.00043 0.00130
Zn4 0.18337 0.00696 -0.02121
Zn5 -0.00092 0.00044 0.00002
Zn6 -0.00013 -0.00023 -0.00116
Zn7 0.00319 0.00037 -0.00134
Zn8 -0.00430 0.00631 0.01029
Ce1 -0.00106 -0.00020 -0.00097
Ce2 -0.00313 0.00019 -0.00110
Ce3 0.00058 -0.00004 0.00009
Ce4 -0.00462 0.01756 0.01166
Ce5 -0.00565 -0.01841 -0.01308
Ce6 0.00116 0.00020 -0.00092
Ce7 0.00337 -0.00023 -0.00137
Ce8 0.00100 0.00015 -0.00130
Ce9 -0.00044 -0.00110 -0.00009
Ce10 -0.00454 0.01914 -0.01652
Ce11 -0.00787 -0.02006 0.01786
Ce12 -0.00034 0.00029 -0.00017
Tl1 -0.00133 -0.00009 0.00067
Tl2 0.00098 0.00111 0.00164
Tl3 -0.00416 0.01162 -0.00796
Tl4 0.00130 -0.00139 0.00382
Tl5 -0.00368 -0.00250 0.00580
Tl6 0.00157 -0.00234 -0.00065
Tl7 -0.00230 0.00211 0.00004
Tl8 -0.00510 -0.00059 -0.00341

Zn4 moved by 0.00002 0.01500 -0.00001; energy -217817.729868
O1 0.00688 0.00987 -0.02743
O2 0.00428 -0.00599 0.00053
O3 -0.00062 0.00058 0.00052
O4 -0.00035 -0.00001 0.00068
O5 0.00032 0.00139 -0.00216
O6 0.00055 0.00022 -0.00008
O7 0.00098 0.00058 -0.00004
O8 0.00965 0.01186 0.00285
O9 -0.00041 0.00009 0.00098
O10 0.00001 0.00001 0.00073
O11 0.00010 -0.00046 -0.00067
O12 0.00024 0.00191 -0.00038
O13 -0.00023 -0.00189 -0.00016
O14 0.00026 -0.00176 0.00176
O15 0.00008 0.00008 0.00079
O16 0.00010 -0.00004 0.00094
O17 -0.00013 -0.00083 -0.00202
O18 -0.00011 0.00040 -0.00002
O19 0.00152 -0.00832 -0.00243
O20 -0.00905 0.01032 0.00138
O21 0.00053 -0.00019 0.00006
O22 -0.00007 -0.00019 0.00107
O23 -0.00041 0.00007 0.00021
O24 -0.00030 -0.00045 -0.00007
O25 -0.00028 -0.00079 0.00018
O26 0.00098 0.06388 -0.01843
O27 -0.00001 -0.00007 0.00084
O28 -0.00030 0.00000 0.00123
O29 -0.00037 0.00331 0.00014
O30 -0.00048 -0.00376 0.00163
O31 0.00047 0.00128 0.00666
O32 -0.00016 0.00024 0.00216
O33 0.00004 -0.00009 0.00094
O34 0.00009 -0.00015 0.00104
O35 -0.00131 0.00246 -0.00218
O36 0.00123 -0.00140 -0.00505
Zn1 0.00067 -0.00101 0.00005
Zn2 -0.00117 0.00024 0.00080
Zn3 0.00137 -0.00223 -0.00111
Zn4 -0.00410 -0.10791 0.05754
Zn5 -0.00008 -0.00018 -0.00064
Zn6 -0.00006 0.00027 -0.00180
Zn7 -0.00229 0.01852 0.00370
Zn8 -0.00409 -0.00316 0.00586
Ce1 0.00011 0.00078 -0.00211
Ce2 0.00030 -0.00066 -0.00138
Ce3 0.00055 0.00001 -0.00100
Ce4 -0.00445 0.00737 0.00952
Ce5 0.00398 0.00966 0.00653
Ce6 0.00095 0.00013 -0.00187
Ce7 -0.00012 -0.00271 -0.00211
Ce8 -0.00033 0.00258 -0.00356
Ce9 -0.00025 -0.00090 -0.00124
Ce10 -0.02056 -0.00573 -0.01243
Ce11 0.02431 -0.01000 -0.01544
Ce12 -0.00028 0.00025 -0.00118
Tl1 -0.00086 0.00124 0.00115
Tl2 0.00096 0.00126 0.00256
Tl3 -0.00908 0.00853 -0.00557
Tl4 0.00007 -0.00093 0.00076
Tl5 0.00106 0.00334 -0.00258
Tl6 0.00139 -0.00216 -0.00114
Tl7 -0.00198 0.00261 -0.00003
Tl8 0.00025 -0.00134 0.00048

Zn4 moved by -0.00002 -0.01500 0.00001; energy -217817.729871
O1 -0.00641 -0.00892 0.02568
O2 -0.00261 0.00582 -0.00011
O3 0.00048 -0.00133 -0.00090
O4 -0.00030 -0.00009 0.00000
O5 0.00154 0.00153 -0.00058
O6 0.00054 -0.00014 -0.00066
O7 0.00135 0.00055 -0.00075
O8 -0.00808 -0.01123 -0.00273
O9 -0.00037 -0.00009 0.00024
O10 0.00002 0.00020 0.00039
O11 0.00025 0.00046 0.00213
O12 -0.00041 -0.00198 0.00211
O13 -0.00050 0.00264 0.00086
O14 -0.00047 0.00207 0.00029
O15 -0.00019 0.00002 0.00033
O16 0.00031 -0.00012 0.00039
O17 0.00022 0.00127 0.00294
O18 0.00254 -0.00201 -0.00155
O19 -0.00240 0.00805 0.00041
O20 0.00759 -0.01156 -0.00182
O21 0.00041 0.00016 -0.00062
O22 -0.00021 -0.00036 0.00052
O23 -0.00051 0.00048 -0.00095
O24 -0.00034 -0.00031 -0.00102
O25 -0.00076 -0.00104 -0.00188
O26 0.00048 -0.05832 0.01558
O27 -0.00004 0.00018 0.00053
O28 -0.00033 -0.00009 -0.00032
O29 0.00027 -0.00239 0.00089
O30 0.00087 0.00367 -0.00018
O31 -0.00043 -0.00115 -0.00430
O32 0.00020 -0.00036 -0.00051
O33 0.00027 0.00000 -0.00008
O34 -0.00007 -0.00006 0.00001
O35 0.00123 -0.00381 0.00279
O36 -0.00284 0.00323 0.00443
Zn1 0.00081 -0.00088 0.00079
Zn2 -0.00087 0.00046 0.00089
Zn3 -0.00223 0.00166 0.00181
Zn4 0.00464 0.10320 -0.05267
Zn5 -0.00081 0.00044 0.00003
Zn6 -0.00010 -0.00026 -0.00099
Zn7 0.00160 -0.01914 -0.00455
Zn8 0.00166 0.00415 -0.00512
Ce1 0.00003 -0.00087 -0.00052
Ce2 -0.00008 0.00079 -0.00128
Ce3 0.00048 0.00007 0.00053
Ce4 0.00476 -0.00644 -0.01076
Ce5 -0.00416 -0.00963 -0.00801
Ce6 0.00125 0.00009 -0.00034
Ce7 0.00038 0.00196 -0.00111
Ce8 -0.00017 -0.00200 0.00007
Ce9 -0.00054 -0.00109 0.00034
Ce10 0.02032 0.00559 0.00991
Ce11 -0.02446 0.00830 0.01297
Ce12 -0.00034 0.00021 0.00013
Tl1 0.00141 -0.00135 -0.00042
Tl2 -0.00078 -0.00006 -0.00048
Tl3 0.01232 -0.00687 0.00928
Tl4 0.00116 -0.00151 0.00440
Tl5 -0.00467 -0.00181 0.00511
Tl6 0.00164 -0.00230 -0.00028
Tl7 -0.00197 0.00206 -0.00018
Tl8 -0.00262 0.00031 -0.00118

Zn4 moved by 0.00240 0.00181 0.01470; energy -217817.729143
O1 -0.01701 -0.01721 0.10809
O2 -0.00144 -0.00009 0.00620
O3 0.00051 -0.00227 -0.00438
O4 -0.00015 -0.00031 -0.00218
O5 0.00043 0.00232 -0.00444
O6 0.00042 -0.00058 -0.00318
O7 0.00192 0.00127 -0.00391
O8 0.04512 0.01355 0.02690
O9 -0.00030 0.00026 -0.00205
O10 0.00001 -0.00014 -0.00200
O11 -0.00088 -0.00049 -0.00134
O12 -0.00116 -0.00030 -0.00400
O13 -0.00355 -0.00491 0.00479
O14 -0.00031 0.00068 -0.00101
O15 -0.00012 0.00009 -0.00245
O16 0.00024 -0.00010 -0.00208
O17 0.00129 -0.00143 -0.00260
O18 0.00485 0.00036 0.00504
O19 0.00065 -0.00071 0.00695
O20 -0.02777 0.00794 0.01619
O21 0.00026 -0.00003 -0.00292
O22 -0.00011 -0.00015 -0.00199
O23 -0.00057 0.00068 -0.00332
O24 -0.00040 -0.00020 -0.00321
O25 0.00048 -0.00008 -0.00328
O26 0.00080 -0.03220 0.02281
O27 -0.00005 -0.00016 -0.00226
O28 -0.00036 0.00013 -0.00255
O29 0.00104 -0.00034 -0.00204
O30 0.00030 0.00100 -0.00076
O31 0.00061 0.00173 -0.00248
O32 -0.00039 0.00037 -0.00151
O33 0.00033 -0.00004 -0.00217
O34 -0.00012 -0.00008 -0.00214
O35 -0.00217 0.00468 0.00504
O36 -0.00087 -0.00350 0.00273
Zn1 0.00080 -0.00058 0.00324
Zn2 -0.00140 0.00086 0.00333
Zn3 0.00445 -0.00096 -0.00976
Zn4 -0.00105 0.04278 -0.21369
Zn5 -0.00073 0.00007 0.00185
Zn6 -0.00007 -0.00071 0.00103
Zn7 0.00102 -0.00080 -0.00842
Zn8 -0.01721 0.01255 0.00998
Ce1 0.00030 -0.00018 0.00335
Ce2 0.00075 0.00015 0.00429
Ce3 0.00000 0.00017 0.00552
Ce4 -0.00411 0.00900 0.00179
Ce5 0.00657 0.01586 0.00705
Ce6 0.00124 0.00007 0.00417
Ce7 -0.00044 0.00010 0.00599
Ce8 -0.00048 -0.00007 0.00356
Ce9 -0.00053 -0.00164 0.00475
Ce10 0.01248 -0.01816 0.01184
Ce11 -0.01266 -0.01011 0.00841
Ce12 -0.00056 0.00025 0.00503
Tl1 0.00136 -0.00124 -0.00618
Tl2 0.00031 0.00134 0.00187
Tl3 0.01119 -0.00948 -0.00534
Tl4 0.00276 -0.00208 0.01159
Tl5 -0.00963 -0.00623 0.00255
Tl6 0.00198 -0.00250 0.00164
Tl7 -0.00234 0.00233 0.00066
Tl8 0.00440 -0.00047 0.00138

Zn4 moved by -0.00240 -0.00181 -0.01470; energy -217817.729169
O1 0.01528 0.01519 -0.09940
O2 0.00305 -0.00007 -0.00581
O3 -0.00065 0.00151 0.00398
O4 -0.00050 0.00020 0.00286
O5 0.00143 0.00061 0.00167
O6 0.00067 0.00066 0.00243
O7 0.00041 -0.00014 0.00311
O8 -0.04721 -0.01395 -0.02789
O9 -0.00049 -0.00025 0.00327
O10 0.00002 0.00034 0.00313
O11 0.00122 0.00050 0.00278
O12 0.00101 0.00023 0.00576
O13 0.00284 0.00573 -0.00406
O14 0.00009 -0.00037 0.00306
O15 0.00000 0.00001 0.00357
O16 0.00016 -0.00006 0.00342
O17 -0.00121 0.00188 0.00350
O18 -0.00236 -0.00194 -0.00661
O19 -0.00135 0.00039 -0.00904
O20 0.02675 -0.00929 -0.01610
O21 0.00069 0.00001 0.00236
O22 -0.00017 -0.00040 0.00359
O23 -0.00035 -0.00012 0.00258
O24 -0.00024 -0.00055 0.00212
O25 -0.00152 -0.00175 0.00160
O26 0.00038 0.03253 -0.02178
O27 0.00000 0.00028 0.00364
O28 -0.00027 -0.00022 0.00347
O29 -0.00115 0.00126 0.00309
O30 0.00008 -0.00110 0.00220
O31 -0.00057 -0.00163 0.00483
O32 0.00043 -0.00049 0.00316
O33 -0.00002 -0.00004 0.00303
O34 0.00014 -0.00012 0.00319
O35 0.00211 -0.00605 -0.00441
O36 -0.00077 0.00528 -0.00327
Zn1 0.00068 -0.00132 -0.00240
Zn2 -0.00065 -0.00016 -0.00162
Zn3 -0.00536 0.00038 0.01046
Zn4 0.00757 -0.03822 0.20455
Zn5 -0.00015 0.00018 -0.00245
Zn6 -0.00010 0.00072 -0.00382
Zn7 -0.00163 -0.00013 0.00754
Zn8 0.01450 -0.01129 -0.00901
Ce1 -0.00016 0.00009 -0.00597
Ce2 -0.00054 -0.00002 -0.00696
Ce3 0.00102 -0.00008 -0.00599
Ce4 0.00430 -0.00821 -0.00285
Ce5 -0.00674 -0.01593 -0.00848
Ce6 0.00096 0.00015 -0.00639
Ce7 0.00070 -0.00086 -0.00926
Ce8 -0.00002 0.00067 -0.00704
Ce9 -0.00026 -0.00035 -0.00565
Ce10 -0.01278 0.01826 -0.01435
Ce11 0.01252 0.00867 -0.01082
Ce12 -0.00006 0.00020 -0.00609
Tl1 -0.00079 0.00113 0.00690
Tl2 -0.00014 -0.00013 0.00020
Tl3 -0.00806 0.01106 0.00881
Tl4 -0.00155 -0.00038 -0.00640
Tl5 0.00600 0.00768 -0.00002
Tl6 0.00104 -0.00196 -0.00306
Tl7 -0.00161 0.00234 -0.00087
Tl8 -0.00669 -0.00053 -0.00203

Zn5 moved by 0.01500 0.00000 0.00000; energy -217817.729257
O1 -0.00051 0.00088 0.00157
O2 0.00106 0.00008 0.00042
O3 0.00430 -0.00264 -0.00217
O4 0.00023 -0.00141 -0.00189
O5 0.07902 -0.04164 0.00887
O6 -0.00363 0.00004 -0.00088
O7 0.01584 0.00753 0.01536
O8 0.00091 0.00003 0.00010
O9 -0.00063 -0.00006 0.00054
O10 -0.00106 0.00018 0.00012
O11 0.00019 0.00001 0.00075
O12 -0.00017 -0.00008 0.00098
O13 -0.00030 0.00035 0.00065
O14 -0.00020 0.00020 0.00114
O15 -0.00025 0.00021 0.00096
O16 0.00068 -0.00088 0.00004
O17 0.00002 0.00023 0.00060
O18 0.00336 -0.00066 -0.00233
O19 -0.00051 -0.00019 -0.00098
O20 -0.00075 -0.00114 -0.00035
O21 0.00089 0.00218 0.00509
O22 -0.00180 -0.00330 0.00786
O23 -0.00418 0.00074 -0.00097
O24 0.00229 0.00117 -0.00181
O25 0.04620 -0.06877 -0.01717
O26 0.00024 -0.00007 0.00035
O27 0.00065 0.00009 0.00116
O28 -0.00016 -0.00005 0.00110
O29 0.00002 0.00042 0.00051
O30 0.00024 -0.00001 0.00076
O31 0.00002 0.00005 0.00127
O32 0.00001 -0.00007 0.00079
O33 0.00029 0.00041 0.00006
O34 -0.00012 -0.00024 0.00092
O35 0.00008 -0.00041 0.00011
O36 -0.00110 -0.00081 0.00108
Zn1 0.01326 0.01721 0.01541
Zn2 0.01188 -0.00654 -0.01305
Zn3 -0.00054 0.00021 0.00080
Zn4 0.00105 0.00136 -0.00012
Zn5 -0.18602 0.11155 -0.01786
Zn6 0.00224 -0.00793 0.00499
Zn7 0.00004 -0.00072 -0.00088
Zn8 -0.00278 0.00111 -0.00794
Ce1 0.00033 -0.00022 -0.00131
Ce2 0.00045 0.00026 -0.00113
Ce3 0.00495 0.00016 -0.00129
Ce4 -0.00003 0.00049 -0.00071
Ce5 0.00003 0.00003 -0.00104
Ce6 0.00392 0.00009 -0.00163
Ce7 -0.00017 -0.00033 -0.00199
Ce8 -0.00048 0.00023 -0.00210
Ce9 -0.00420 -0.00130 -0.00109
Ce10 -0.00009 -0.00006 -0.00133
Ce11 -0.00011 -0.00080 -0.00095
Ce12 -0.00871 -0.00225 0.00098
Tl1 -0.00008 -0.00064 0.00059
Tl2 0.00324 0.00434 -0.00020
Tl3 0.00176 0.00105 0.00161
Tl4 0.02464 -0.00480 -0.00154
Tl5 -0.00368 -0.00092 -0.00333
Tl6 0.00486 0.00333 -0.00291
Tl7 -0.01176 -0.00554 0.00312
Tl8 0.00476 -0.00169 0.01027

Zn5 moved by -0.01500 0.00000 0.00000; energy -217817.729247
O1 0.00084 -0.00035 -0.00249
O2 0.00057 -0.00022 -0.00004
O3 -0.00374 0.00285 0.00132
O4 -0.00086 0.00129 0.00259
O5 -0.08322 0.05003 -0.01321
O6 0.00471 0.00003 0.00012
O7 -0.01383 -0.00632 -0.01575
O8 0.00043 0.00038 -0.00009
O9 -0.00014 0.00006 0.00069
O10 0.00113 0.00002 0.00103
O11 0.00016 -0.00001 0.00071
O12 -0.00001 -0.00001 0.00076
O13 -0.00042 0.00045 0.00004
O14 -0.00002 0.00013 0.00089
O15 0.00014 -0.00011 0.00015
O16 -0.00028 0.00073 0.00131
O17 0.00006 0.00022 0.00031
O18 -0.00088 -0.00093 0.00071
O19 -0.00022 -0.00009 -0.00111
O20 -0.00040 -0.00035 -0.00018
O21 0.00003 -0.00218 -0.00568
O22 0.00148 0.00278 -0.00635
O23 0.00328 -0.00017 0.00021
O24 -0.00295 -0.00198 0.00073
O25 -0.04650 0.06353 0.01464
O26 0.00078 -0.00006 0.00039
O27 -0.00072 0.00002 0.00021
O28 -0.00047 -0.00004 -0.00019
O29 -0.00011 0.00050 0.00054
O30 0.00014 -0.00010 0.00069
O31 0.00003 0.00008 0.00106
O32 0.00001 -0.00005 0.00085
O33 0.00002 -0.00050 0.00082
O34 0.00014 0.00004 0.00011
O35 -0.00017 -0.00096 0.00049
O36 -0.00056 0.00262 -0.00163
Zn1 -0.01172 -0.01882 -0.01434
Zn2 -0.01410 0.00746 0.01483
Zn3 -0.00035 -0.00079 -0.00008
Zn4 0.00008 0.00063 0.00072
Zn5 0.18983 -0.11472 0.01975
Zn6 -0.00246 0.00788 -0.00781
Zn7 -0.00066 -0.00018 0.00002
Zn8 0.00030 0.00000 0.00869
Ce1 -0.00019 0.00013 -0.00131
Ce2 -0.00024 -0.00013 -0.00155
Ce3 -0.00398 -0.00006 0.00088
Ce4 0.00022 0.00032 -0.00039
Ce5 -0.00016 -0.00007 -0.00038
Ce6 -0.00174 0.00012 -0.00056
Ce7 0.00044 -0.00043 -0.00125
Ce8 -0.00001 0.00035 -0.00139
Ce9 0.00344 -0.00070 0.00019
Ce10 -0.00005 0.00001 -0.00110
Ce11 -0.00015 -0.00076 -0.00145
Ce12 0.00824 0.00277 -0.00218
Tl1 0.00064 0.00052 0.00015
Tl2 -0.00307 -0.00313 0.00227
Tl3 0.00130 0.00062 0.00195
Tl4 -0.02301 0.00228 0.00659
Tl5 0.00006 0.00244 0.00587
Tl6 -0.00183 -0.00790 0.00153
Tl7 0.00785 0.01018 -0.00331
Tl8 -0.00718 0.00072 -0.01103

Zn5 moved by 0.00002 0.01500 -0.00001; energy -217817.729222
O1 0.00008 0.00244 -0.00087
O2 0.00090 -0.00052 0.00025
O3 -0.00229 0.00348 -0.00200
O4 -0.00034 -0.00477 -0.00060
O5 -0.07158 0.05634 -0.01621
O6 -0.00050 0.00014 -0.00300
O7 0.00795 0.01115 0.00987
O8 0.00065 0.00057 -0.00026
O9 -0.00015 -0.00019 0.00080
O10 -0.00049 0.00048 -0.00009
O11 0.00013 0.00005 0.00060
O12 -0.00009 -0.00004 0.00073
O13 -0.00089 0.00048 -0.00008
O14 -0.00012 0.00015 0.00102
O15 -0.00009 -0.00011 0.00025
O16 0.00022 -0.00080 0.00032
O17 0.00008 0.00027 0.00040
O18 0.00184 0.00133 0.00087
O19 -0.00041 -0.00034 -0.00096
O20 -0.00051 -0.00065 0.00009
O21 0.00102 -0.00407 -0.00131
O22 0.00086 0.00241 -0.00063
O23 0.00110 0.00053 0.00409
O24 -0.00310 -0.00186 0.00606
O25 -0.03892 0.07888 0.01206
O26 0.00056 0.00007 0.00070
O27 0.00021 0.00019 0.00030
O28 -0.00052 -0.00017 0.00063
O29 -0.00006 0.00049 0.00046
O30 0.00019 -0.00010 0.00077
O31 0.00008 -0.00001 0.00120
O32 -0.00003 -0.00013 0.00082
O33 0.00020 0.00042 0.00088
O34 0.00001 0.00002 0.00092
O35 -0.00013 -0.00096 0.00013
O36 -0.00102 -0.00111 0.00217
Zn1 0.01778 0.01127 0.01572
Zn2 -0.00850 0.00251 0.00805
Zn3 -0.00004 -0.00077 0.00003
Zn4 0.00025 0.00068 0.00033
Zn5 0.11129 -0.19139 -0.01642
Zn6 -0.00766 0.01333 -0.01548
Zn7 -0.00039 0.00004 -0.00115
Zn8 -0.00001 -0.00178 -0.00764
Ce1 0.00006 -0.00027 -0.00144
Ce2 0.00020 0.00032 -0.00098
Ce3 0.00053 -0.00335 -0.00035
Ce4 0.00030 0.00026 -0.00054
Ce5 -0.00013 0.00006 -0.00015
Ce6 0.00105 0.00307 -0.00104
Ce7 0.00006 -0.00021 -0.00143
Ce8 -0.00024 0.00014 -0.00188
Ce9 -0.00022 0.00304 -0.00085
Ce10 -0.00019 -0.00009 -0.00126
Ce11 0.00007 -0.00065 -0.00139
Ce12 -0.00252 -0.00676 0.00013
Tl1 0.00029 0.00106 0.00049
Tl2 0.00310 0.00544 0.00029
Tl3 0.00148 0.00081 0.00154
Tl4 -0.00798 -0.01085 0.00533
Tl5 -0.00226 0.00308 0.01274
Tl6 0.00759 0.00077 -0.00304
Tl7 -0.00418 0.02705 -0.00469
Tl8 -0.00461 -0.00085 -0.00534

Zn5 moved by -0.00002 -0.01500 0.00001; energy -217817.729196
O1 0.00023 -0.00192 -0.00009
O2 0.00073 0.00038 0.00013
O3 0.00309 -0.00359 0.00116
O4 -0.00032 0.00465 0.00127
O5 0.06937 -0.05208 0.01258
O6 0.00159 -0.00004 0.00226
O7 -0.00565 -0.01035 -0.01071
O8 0.00068 -0.00016 0.00026
O9 -0.00063 0.00019 0.00042
O10 0.00054 -0.00028 0.00124
O11 0.00022 -0.00005 0.00086
O12 -0.00008 -0.00005 0.00101
O13 0.00017 0.00032 0.00077
O14 -0.00010 0.00017 0.00101
O15 -0.00002 0.00022 0.00087
O16 0.00018 0.00067 0.00103
O17 0.00000 0.00018 0.00051
O18 0.00065 -0.00292 -0.00249
O19 -0.00033 0.00005 -0.00114
O20 -0.00064 -0.00085 -0.00062
O21 -0.00006 0.00407 0.00073
O22 -0.00119 -0.00297 0.00222
O23 -0.00201 0.00001 -0.00487
O24 0.00249 0.00106 -0.00723
O25 0.04308 -0.08717 -0.01564
O26 0.00045 -0.00020 0.00004
O27 -0.00027 -0.00008 0.00108
O28 -0.00011 0.00008 0.00028
O29 -0.00004 0.00044 0.00058
O30 0.00019 -0.00001 0.00068
O31 -0.00002 0.00014 0.00113
O32 0.00006 0.00001 0.00083
O33 0.00011 -0.00052 -0.00002
O34 0.00001 -0.00023 0.00012
O35 0.00004 -0.00041 0.00047
O36 -0.00064 0.00292 -0.00272
Zn1 -0.01603 -0.01312 -0.01465
Zn2 0.00640 -0.00185 -0.00637
Zn3 -0.00086 0.00020 0.00069
Zn4 0.00088 0.00131 0.00027
Zn5 -0.11449 0.19619 0.01912
Zn6 0.00772 -0.01351 0.01279
Zn7 -0.00022 -0.00094 0.00029
Zn8 -0.00244 0.00284 0.00839
Ce1 0.00008 0.00019 -0.00118
Ce2 0.00001 -0.00020 -0.00169
Ce3 0.00048 0.00347 -0.00012
Ce4 -0.00012 0.00055 -0.00056
Ce5 0.00000 -0.00010 -0.00128
Ce6 0.00115 -0.00287 -0.00116
Ce7 0.00021 -0.00055 -0.00181
Ce8 -0.00026 0.00045 -0.00160
Ce9 -0.00056 -0.00507 0.00000
Ce10 0.00004 0.00004 -0.00117
Ce11 -0.00033 -0.00092 -0.00101
Ce12 0.00197 0.00735 -0.00132
Tl1 0.00027 -0.00118 0.00024
Tl2 -0.00292 -0.00423 0.00178
Tl3 0.00159 0.00086 0.00203
Tl4 0.00919 0.00844 -0.00014
Tl5 -0.00130 -0.00157 -0.01032
Tl6 -0.00467 -0.00523 0.00165
Tl7 0.00018 -0.02199 0.00438
Tl8 0.00223 -0.00018 0.00467

Zn5 moved by 0.00240 0.00181 0.01470; energy -217817.729758
O1 0.00180 0.00030 -0.00114
O2 0.00127 0.00007 -0.00222
O3 0.00387 0.00365 0.01106
O4 -0.00213 -0.00431 0.00361
O5 0.01395 -0.00718 0.01416
O6 -0.00380 -0.00233 0.00202
O7 0.02499 0.01797 0.05310
O8 0.00107 0.00003 -0.00242
O9 -0.00126 -0.00022 -0.00024
O10 -0.00359 0.00104 -0.00492
O11 0.00001 -0.00009 -0.00218
O12 -0.00020 -0.00006 -0.00155
O13 -0.00034 0.00002 -0.00248
O14 -0.00013 0.00031 -0.00126
O15 -0.00031 -0.00095 -0.00043
O16 0.00108 -0.00376 -0.00425
O17 0.00003 0.00027 -0.00199
O18 0.00050 -0.00121 -0.00832
O19 -0.00012 0.00005 -0.00405
O20 -0.00054 -0.00058 -0.00257
O21 0.00200 0.00000 0.00424
O22 0.00836 0.00053 0.00333
O23 -0.00121 0.00205 0.00371
O24 0.00121 0.00869 0.00152
O25 -0.00594 0.00864 0.01428
O26 0.00076 -0.00016 -0.00141
O27 0.00203 0.00013 -0.00274
O28 0.00049 -0.00014 -0.00023
O29 0.00002 0.00037 -0.00231
O30 0.00015 -0.00006 -0.00160
O31 0.00014 -0.00008 -0.00104
O32 -0.00006 -0.00003 -0.00158
O33 0.00027 0.00215 -0.00292
O34 -0.00007 0.00092 -0.00032
O35 -0.00030 -0.00032 -0.00293
O36 -0.00018 0.00099 -0.00084
Zn1 0.02062 0.02005 -0.00561
Zn2 -0.00529 0.00479 -0.00831
Zn3 -0.00010 0.00045 0.00466
Zn4 0.00030 0.00069 0.00248
Zn5 -0.03666 -0.02355 -0.11498
Zn6 0.00471 -0.00650 -0.01041
Zn7 -0.00055 -0.00036 0.00134
Zn8 -0.00681 -0.00345 0.00591
Ce1 0.00102 -0.00135 0.00359
Ce2 0.00131 0.00145 0.00440
Ce3 0.00353 -0.00235 0.00190
Ce4 0.00019 0.00044 0.00460
Ce5 -0.00060 0.00000 0.00426
Ce6 0.00220 0.00133 -0.00162
Ce7 -0.00096 0.00063 0.00320
Ce8 -0.00114 -0.00057 0.00269
Ce9 -0.00255 0.00033 0.00101
Ce10 -0.00060 -0.00018 0.00341
Ce11 0.00025 -0.00124 0.00343
Ce12 -0.01696 -0.01399 0.03240
Tl1 -0.00007 -0.00002 0.00239
Tl2 -0.00036 0.00023 0.00077
Tl3 0.00188 0.00129 0.00382
Tl4 -0.00384 -0.00187 -0.00089
Tl5 -0.00442 0.00686 0.00842
Tl6 -0.00060 -0.00398 -0.00728
Tl7 -0.00284 -0.00240 -0.00275
Tl8 0.00449 -0.00334 0.00404

Zn5 moved by -0.00240 -0.00181 -0.01470; energy -217817.729808
O1 -0.00150 0.00023 0.00015
O2 0.00036 -0.00021 0.00258
O3 -0.00392 -0.00433 -0.01145
O4 0.00147 0.00415 -0.00292
O5 -0.01175 0.00989 -0.01686
O6 0.00485 0.00240 -0.00277
O7 -0.02030 -0.01519 -0.04672
O8 0.00025 0.00038 0.00244
O9 0.00047 0.00023 0.00147
O10 0.00363 -0.00084 0.00605
O11 0.00034 0.00009 0.00364
O12 0.00002 -0.00003 0.00329
O13 -0.00037 0.00080 0.00318
O14 -0.00009 0.00002 0.00330
O15 0.00019 0.00105 0.00155
O16 -0.00068 0.00361 0.00557
O17 0.00005 0.00018 0.00290
O18 0.00200 -0.00038 0.00685
O19 -0.00061 -0.00033 0.00195
O20 -0.00061 -0.00091 0.00204
O21 -0.00105 -0.00005 -0.00477
O22 -0.00861 -0.00106 -0.00174
O23 0.00025 -0.00148 -0.00444
O24 -0.00182 -0.00941 -0.00261
O25 0.00470 -0.01008 -0.01593
O26 0.00025 0.00002 0.00215
O27 -0.00207 -0.00001 0.00412
O28 -0.00112 0.00005 0.00114
O29 -0.00012 0.00055 0.00335
O30 0.00024 -0.00005 0.00305
O31 -0.00008 0.00020 0.00337
O32 0.00008 -0.00009 0.00323
O33 0.00004 -0.00223 0.00378
O34 0.00009 -0.00112 0.00137
O35 0.00022 -0.00108 0.00356
O36 -0.00148 0.00082 0.00024
Zn1 -0.01890 -0.02168 0.00629
Zn2 0.00326 -0.00411 0.00990
Zn3 -0.00080 -0.00105 -0.00401
Zn4 0.00084 0.00131 -0.00187
Zn5 0.03311 0.02186 0.10708
Zn6 -0.00489 0.00650 0.00751
Zn7 -0.00006 -0.00054 -0.00219
Zn8 0.00450 0.00465 -0.00515
Ce1 -0.00087 0.00125 -0.00621
Ce2 -0.00109 -0.00132 -0.00707
Ce3 -0.00249 0.00244 -0.00234
Ce4 -0.00001 0.00037 -0.00569
Ce5 0.00048 -0.00005 -0.00569
Ce6 0.00001 -0.00110 -0.00059
Ce7 0.00122 -0.00138 -0.00644
Ce8 0.00064 0.00116 -0.00617
Ce9 0.00175 -0.00231 -0.00189
Ce10 0.00046 0.00014 -0.00585
Ce11 -0.00052 -0.00032 -0.00584
Ce12 0.01628 0.01438 -0.03308
Tl1 0.00063 -0.00007 -0.00164
Tl2 0.00051 0.00094 0.00131
Tl3 0.00118 0.00038 -0.00026
Tl4 0.00496 -0.00055 0.00611
Tl5 0.00090 -0.00552 -0.00599
Tl6 0.00366 -0.00045 0.00579
Tl7 -0.00110 0.00697 0.00257
Tl8 -0.00701 0.00239 -0.00473

Zn6 moved by 0.01500 0.00000 0.00000; energy -217817.729520
O1 0.00107 0.00064 0.00019
O2 0.00094 -0.00012 0.00003
O3 0.00166 0.00036 -0.00086
O4 0.00852 0.00272 -0.00202
O5 -0.00025 0.00028 -0.00128
O6 0.00119 -0.00110 0.00163
O7 0.00403 0.00462 -0.00112
O8 0.00077 0.00026 -0.00001
O9 0.00466 0.00030 0.00060
O10 0.00590 -0.00011 -0.00012
O11 0.00022 -0.00002 0.00059
O12 -0.00011 -0.00005 0.00066
O13 -0.00044 0.00045 0.00018
O14 -0.00011 0.00019 0.00046
O15 -0.00010 -0.00035 -0.00154
O16 0.00019 -0.00009 0.00305
O17 -0.00001 0.00020 0.00039
O18 0.00064 -0.00040 -0.00082
O19 -0.00032 -0.00006 -0.00096
O20 -0.00055 -0.00080 -0.00017
O21 -0.00723 -0.00113 -0.00064
O22 -0.00989 -0.00042 0.00130
O23 0.05494 0.00568 0.01891
O24 0.04708 -0.00816 -0.02004
O25 0.00924 -0.01570 0.01884
O26 0.00045 -0.00008 0.00038
O27 -0.00431 0.00003 0.00038
O28 -0.00469 -0.00009 0.00064
O29 -0.00001 0.00045 0.00066
O30 0.00021 -0.00005 0.00103
O31 -0.00002 0.00010 0.00114
O32 0.00007 -0.00004 0.00072
O33 0.00036 -0.00008 0.00615
O34 -0.00032 0.00062 -0.00577
O35 0.00004 -0.00088 0.00005
O36 0.00042 0.00122 0.00033
Zn1 -0.00194 -0.00188 0.00090
Zn2 0.00059 0.00075 0.00029
Zn3 -0.00040 -0.00036 0.00037
Zn4 0.00061 0.00102 0.00031
Zn5 0.00194 -0.00753 0.00514
Zn6 -0.15241 0.01066 -0.02024
Zn7 -0.00028 -0.00038 -0.00057
Zn8 -0.00142 0.00035 0.00092
Ce1 -0.00352 -0.00025 -0.00090
Ce2 -0.00127 0.00027 -0.00125
Ce3 0.00753 0.01987 0.01394
Ce4 0.00015 0.00034 -0.00058
Ce5 -0.00013 0.00001 -0.00035
Ce6 0.00726 -0.01996 0.01327
Ce7 0.00147 -0.00023 -0.00164
Ce8 0.00316 0.00014 -0.00170
Ce9 0.00413 0.02016 -0.01770
Ce10 -0.00015 -0.00009 -0.00094
Ce11 -0.00004 -0.00069 -0.00123
Ce12 0.00447 -0.01764 -0.01441
Tl1 0.00001 0.00013 0.00051
Tl2 -0.00160 -0.00079 -0.00060
Tl3 0.00149 0.00068 0.00165
Tl4 -0.00059 0.00355 -0.00376
Tl5 -0.00180 0.00053 0.00306
Tl6 0.02004 -0.00364 -0.00003
Tl7 -0.00090 0.00694 0.00226
Tl8 -0.00062 -0.00028 0.00031

Zn6 moved by -0.01500 0.00000 0.00000; energy -217817.729531
O1 -0.00074 -0.00011 -0.00115
O2 0.00068 -0.00002 0.00036
O3 -0.00177 -0.00112 0.00046
O4 -0.00918 -0.00234 0.00255
O5 0.00210 0.00264 -0.00146
O6 -0.00005 0.00115 -0.00238
O7 -0.00177 -0.00350 0.00035
O8 0.00056 0.00016 0.00002
O9 -0.00543 -0.00028 0.00067
O10 -0.00586 0.00031 0.00125
O11 0.00012 0.00002 0.00087
O12 -0.00006 -0.00004 0.00108
O13 -0.00027 0.00035 0.00052
O14 -0.00011 0.00013 0.00158
O15 -0.00001 0.00044 0.00266
O16 0.00021 -0.00009 -0.00170
O17 0.00009 0.00025 0.00052
O18 0.00182 -0.00120 -0.00078
O19 -0.00041 -0.00022 -0.00113
O20 -0.00059 -0.00069 -0.00035
O21 0.00817 0.00112 0.00005
O22 0.00962 -0.00012 0.00027
O23 -0.04981 -0.00429 -0.01628
O24 -0.05259 0.00795 0.02247
O25 -0.00976 0.01349 -0.02016
O26 0.00057 -0.00006 0.00038
O27 0.00426 0.00009 0.00099
O28 0.00406 0.00000 0.00029
O29 -0.00008 0.00047 0.00039
O30 0.00017 -0.00006 0.00042
O31 0.00007 0.00003 0.00120
O32 -0.00004 -0.00009 0.00094
O33 -0.00004 0.00001 -0.00529
O34 0.00032 -0.00081 0.00679
O35 -0.00013 -0.00049 0.00056
O36 -0.00204 0.00061 -0.00086
Zn1 0.00338 0.00003 -0.00003
Zn2 -0.00263 -0.00004 0.00141
Zn3 -0.00048 -0.00022 0.00034
Zn4 0.00052 0.00097 0.00030
Zn5 -0.00276 0.00784 -0.00578
Zn6 0.15058 -0.01219 0.01008
Zn7 -0.00033 -0.00052 -0.00029
Zn8 -0.00102 0.00074 -0.00013
Ce1 0.00366 0.00015 -0.00174
Ce2 0.00148 -0.00013 -0.00144
Ce3 -0.00647 -0.01967 -0.01432
Ce4 0.00004 0.00047 -0.00053
Ce5 0.00000 -0.00005 -0.00108
Ce6 -0.00506 0.02007 -0.01538
Ce7 -0.00120 -0.00052 -0.00161
Ce8 -0.00366 0.00044 -0.00179
Ce9 -0.00482 -0.02225 0.01685
Ce10 0.00001 0.00004 -0.00150
Ce11 -0.00022 -0.00087 -0.00118
Ce12 -0.00507 0.01820 0.01341
Tl1 0.00055 -0.00024 0.00022
Tl2 0.00173 0.00198 0.00266
Tl3 0.00157 0.00099 0.00190
Tl4 0.00174 -0.00597 0.00890
Tl5 -0.00178 0.00098 -0.00052
Tl6 -0.01709 -0.00081 -0.00139
Tl7 -0.00302 -0.00230 -0.00249
Tl8 -0.00174 -0.00075 -0.00099

Zn6 moved by 0.00002 0.01500 -0.00001; energy -217817.729642
O1 0.00041 -0.00039 0.00100
O2 0.00086 0.00030 0.00071
O3 -0.00024 -0.00444 -0.00245
O4 -0.00409 0.06551 -0.01204
O5 0.00121 -0.00156 -0.00103
O6 0.00382 -0.00617 -0.00010
O7 0.00536 -0.01116 -0.00551
O8 0.00076 -0.00007 0.00087
O9 0.00046 0.00033 0.00611
O10 -0.00052 -0.00052 -0.00167
O11 0.00023 -0.00003 0.00121
O12 0.00001 -0.00012 0.00161
O13 -0.00002 0.00053 0.00124
O14 -0.00004 0.00019 0.00156
O15 0.00021 -0.00185 0.00140
O16 0.00001 -0.00363 0.00131
O17 0.00003 0.00018 0.00093
O18 0.00153 -0.00130 -0.00055
O19 -0.00046 -0.00005 -0.00034
O20 -0.00067 -0.00086 0.00023
O21 -0.00158 0.00076 -0.00216
O22 0.00100 -0.00113 0.00070
O23 -0.00396 0.01093 -0.00218
O24 0.00164 0.01036 -0.00388
O25 -0.01689 0.03012 -0.04606
O26 0.00046 -0.00015 0.00079
O27 0.00021 -0.00015 -0.00029
O28 -0.00073 0.00017 0.00228
O29 -0.00013 0.00041 0.00122
O30 0.00016 0.00004 0.00126
O31 0.00000 0.00013 0.00179
O32 0.00003 -0.00002 0.00180
O33 -0.00020 0.00253 0.00073
O34 0.00035 0.00191 0.00006
O35 0.00003 -0.00074 0.00093
O36 -0.00177 0.00076 -0.00131
Zn1 -0.00018 0.01713 0.00494
Zn2 -0.00215 0.00219 0.00186
Zn3 -0.00072 0.00004 -0.00028
Zn4 0.00080 0.00126 -0.00050
Zn5 -0.00844 0.01362 -0.00741
Zn6 0.01158 -0.13465 0.08136
Zn7 -0.00027 -0.00077 -0.00047
Zn8 -0.00134 0.00175 0.00059
Ce1 -0.00014 -0.00221 -0.00255
Ce2 0.00010 0.00232 -0.00323
Ce3 0.00538 0.00693 0.00654
Ce4 -0.00002 0.00046 -0.00174
Ce5 0.00010 -0.00010 -0.00218
Ce6 -0.01582 -0.00314 -0.01157
Ce7 0.00009 0.00043 -0.00282
Ce8 -0.00007 -0.00048 -0.00250
Ce9 0.02155 -0.00396 -0.01742
Ce10 -0.00014 0.00006 -0.00238
Ce11 -0.00006 -0.00067 -0.00236
Ce12 -0.00792 0.00209 0.01174
Tl1 -0.00004 -0.00084 -0.00030
Tl2 0.00023 0.00148 0.00348
Tl3 0.00160 0.00062 0.00133
Tl4 0.00803 0.00529 -0.00421
Tl5 -0.00225 0.00003 -0.00316
Tl6 0.00167 -0.00420 -0.00081
Tl7 0.00159 0.00504 0.00467
Tl8 -0.00061 -0.00049 -0.00081

Zn6 moved by -0.00002 -0.01500 0.00001; energy -217817.729603
O1 -0.00009 0.00093 -0.00198
O2 0.00076 -0.00044 -0.00033
O3 0.00010 0.00369 0.00215
O4 0.00322 -0.07328 0.01576
O5 0.00066 0.00447 -0.00170
O6 -0.00276 0.00625 -0.00069
O7 -0.00285 0.01218 0.00459
O8 0.00057 0.00048 -0.00086
O9 -0.00124 -0.00032 -0.00490
O10 0.00053 0.00073 0.00279
O11 0.00011 0.00003 0.00025
O12 -0.00019 0.00003 0.00013
O13 -0.00069 0.00027 -0.00055
O14 -0.00018 0.00013 0.00048
O15 -0.00033 0.00195 -0.00027
O16 0.00040 0.00344 0.00002
O17 0.00005 0.00027 -0.00002
O18 0.00094 -0.00030 -0.00104
O19 -0.00027 -0.00024 -0.00176
O20 -0.00048 -0.00063 -0.00075
O21 0.00253 -0.00081 0.00159
O22 -0.00124 0.00063 0.00089
O23 0.00251 -0.01037 0.00130
O24 -0.00189 -0.01117 0.00268
O25 0.01540 -0.03182 0.04259
O26 0.00056 0.00001 -0.00004
O27 -0.00025 0.00027 0.00166
O28 0.00010 -0.00027 -0.00137
O29 0.00004 0.00051 -0.00018
O30 0.00023 -0.00015 0.00019
O31 0.00006 -0.00001 0.00055
O32 0.00000 -0.00010 -0.00015
O33 0.00052 -0.00261 0.00017
O34 -0.00033 -0.00211 0.00102
O35 -0.00012 -0.00063 -0.00031
O36 0.00013 0.00106 0.00076
Zn1 0.00173 -0.01916 -0.00410
Zn2 0.00010 -0.00149 -0.00016
Zn3 -0.00017 -0.00062 0.00098
Zn4 0.00033 0.00073 0.00110
Zn5 0.00736 -0.01323 0.00657
Zn6 -0.01089 0.14233 -0.08506
Zn7 -0.00034 -0.00013 -0.00039
Zn8 -0.00110 -0.00066 0.00018
Ce1 0.00029 0.00212 -0.00010
Ce2 0.00013 -0.00219 0.00056
Ce3 -0.00428 -0.00693 -0.00696
Ce4 0.00021 0.00035 0.00064
Ce5 -0.00022 0.00006 0.00075
Ce6 0.01811 0.00345 0.00942
Ce7 0.00017 -0.00118 -0.00042
Ce8 -0.00043 0.00106 -0.00100
Ce9 -0.02246 0.00213 0.01658
Ce10 0.00000 -0.00011 -0.00006
Ce11 -0.00021 -0.00089 -0.00005
Ce12 0.00711 -0.00183 -0.01260
Tl1 0.00061 0.00074 0.00104
Tl2 -0.00005 -0.00026 -0.00143
Tl3 0.00146 0.00104 0.00223
Tl4 -0.00671 -0.00773 0.00931
Tl5 -0.00134 0.00148 0.00568
Tl6 0.00138 -0.00029 -0.00058
Tl7 -0.00559 -0.00033 -0.00495
Tl8 -0.00176 -0.00054 0.00012

Zn6 moved by 0.00240 0.00181 0.01470; energy -217817.729521
O1 0.00128 0.00099 -0.00208
O2 0.00139 -0.00009 -0.00288
O3 0.00118 0.00405 0.00274
O4 -0.00159 -0.02846 0.01816
O5 -0.00064 0.00127 0.00360
O6 0.00053 0.00042 0.00324
O7 0.00146 -0.00075 0.00846
O8 0.00075 0.00036 -0.00227
O9 -0.00006 0.00204 -0.00206
O10 0.00072 -0.00149 -0.00292
O11 0.00000 -0.00029 -0.00231
O12 -0.00028 0.00000 -0.00164
O13 -0.00051 0.00046 -0.00270
O14 -0.00010 0.00029 -0.00187
O15 -0.00026 0.00005 -0.00116
O16 0.00028 0.00019 -0.00079
O17 0.00002 0.00009 -0.00204
O18 0.00145 -0.00037 -0.00284
O19 -0.00007 0.00022 -0.00407
O20 -0.00041 -0.00053 -0.00261
O21 0.00039 0.00185 0.00429
O22 -0.00146 -0.00319 0.00481
O23 0.03243 0.00799 0.02017
O24 -0.01484 0.00429 0.01139
O25 0.01798 -0.03519 0.07209
O26 0.00076 -0.00023 -0.00160
O27 -0.00049 -0.00048 -0.00143
O28 -0.00059 0.00053 -0.00169
O29 0.00011 0.00042 -0.00205
O30 0.00014 -0.00011 -0.00187
O31 0.00012 0.00021 -0.00128
O32 -0.00003 0.00021 -0.00196
O33 0.00078 -0.00017 -0.00264
O34 -0.00076 0.00003 -0.00363
O35 0.00000 -0.00126 -0.00278
O36 -0.00084 0.00081 -0.00151
Zn1 0.00068 -0.00119 -0.00521
Zn2 0.00011 -0.00010 -0.00490
Zn3 -0.00017 -0.00032 0.00292
Zn4 0.00037 0.00063 0.00272
Zn5 0.00526 -0.01331 -0.00853
Zn6 -0.03801 0.06416 -0.15449
Zn7 -0.00073 -0.00018 0.00153
Zn8 -0.00167 -0.00046 0.00122
Ce1 0.00002 -0.00019 0.00604
Ce2 -0.00002 0.00016 0.00366
Ce3 0.00731 0.01398 0.00789
Ce4 0.00022 0.00047 0.00482
Ce5 -0.00060 -0.00019 0.00483
Ce6 0.00844 -0.01547 0.00707
Ce7 0.00032 -0.00029 0.00280
Ce8 -0.00016 0.00023 0.00382
Ce9 -0.00732 -0.01499 0.00710
Ce10 -0.00047 -0.00007 0.00378
Ce11 0.00011 -0.00135 0.00369
Ce12 -0.00514 0.01198 0.00537
Tl1 -0.00041 0.00080 0.00276
Tl2 -0.00045 0.00235 0.00237
Tl3 0.00172 0.00108 0.00376
Tl4 -0.01140 -0.00862 0.00409
Tl5 -0.00118 0.00144 0.01000
Tl6 0.00501 -0.00218 -0.01049
Tl7 0.00112 0.00833 -0.00083
Tl8 -0.00179 -0.00081 -0.00007

Zn6 moved by -0.00240 -0.00181 -0.01470; energy -217817.729533
O1 -0.00096 -0.00047 0.00109
O2 0.00023 -0.00006 0.00326
O3 -0.00133 -0.00482 -0.00311
O4 0.00088 0.02886 -0.01808
O5 0.00251 0.00167 -0.00635
O6 0.00058 -0.00034 -0.00400
O7 0.00084 0.00192 -0.00928
O8 0.00058 0.00005 0.00228
O9 -0.00072 -0.00202 0.00327
O10 -0.00068 0.00168 0.00406
O11 0.00034 0.00029 0.00376
O12 0.00010 -0.00009 0.00338
O13 -0.00021 0.00034 0.00339
O14 -0.00012 0.00003 0.00391
O15 0.00014 0.00005 0.00228
O16 0.00012 -0.00034 0.00214
O17 0.00006 0.00036 0.00295
O18 0.00101 -0.00124 0.00124
O19 -0.00067 -0.00051 0.00197
O20 -0.00073 -0.00096 0.00209
O21 0.00055 -0.00188 -0.00484
O22 0.00118 0.00265 -0.00323
O23 -0.03097 -0.00716 -0.02050
O24 0.01376 -0.00508 -0.01272
O25 -0.02055 0.03761 -0.07995
O26 0.00025 0.00009 0.00235
O27 0.00044 0.00060 0.00282
O28 -0.00003 -0.00062 0.00261
O29 -0.00021 0.00050 0.00310
O30 0.00025 0.00000 0.00331
O31 -0.00006 -0.00008 0.00362
O32 0.00005 -0.00033 0.00361
O33 -0.00045 0.00008 0.00351
O34 0.00075 -0.00023 0.00467
O35 -0.00008 -0.00011 0.00340
O36 -0.00080 0.00100 0.00096
Zn1 0.00080 -0.00069 0.00606
Zn2 -0.00216 0.00080 0.00661
Zn3 -0.00072 -0.00026 -0.00222
Zn4 0.00076 0.00136 -0.00212
Zn5 -0.00613 0.01364 0.00797
Zn6 0.03743 -0.06915 0.15832
Zn7 0.00011 -0.00072 -0.00239
Zn8 -0.00077 0.00156 -0.00044
Ce1 0.00012 0.00011 -0.00865
Ce2 0.00024 -0.00004 -0.00634
Ce3 -0.00622 -0.01383 -0.00834
Ce4 -0.00004 0.00034 -0.00592
Ce5 0.00048 0.00015 -0.00626
Ce6 -0.00608 0.01558 -0.00928
Ce7 -0.00005 -0.00046 -0.00605
Ce8 -0.00034 0.00035 -0.00731
Ce9 0.00642 0.01291 -0.00801
Ce10 0.00033 0.00002 -0.00622
Ce11 -0.00037 -0.00022 -0.00611
Ce12 0.00449 -0.01149 -0.00645
Tl1 0.00098 -0.00090 -0.00203
Tl2 0.00064 -0.00118 -0.00033
Tl3 0.00134 0.00059 -0.00021
Tl4 0.01273 0.00626 0.00109
Tl5 -0.00242 0.00012 -0.00753
Tl6 -0.00197 -0.00228 0.00910
Tl7 -0.00511 -0.00374 0.00062
Tl8 -0.00058 -0.00021 -0.00062

Zn7 moved by 0.01500 0.00000 0.00000; energy -217817.729280
O1 0.00180 -0.00119 -0.00197
O2 0.04617 -0.00588 0.02440
O3 0.00002 -0.00106 0.00175
O4 -0.00038 0.00000 0.00089
O5 0.00042 0.00133 -0.00207
O6 0.00061 -0.00014 -0.00001
O7 0.00090 0.00041 0.00016
O8 0.00297 0.00198 0.00129
O9 -0.00045 -0.00007 0.00093
O10 -0.00002 0.00017 0.00086
O11 -0.00377 0.00024 0.00084
O12 0.00019 0.00017 -0.00041
O13 -0.00844 0.00230 -0.00036
O14 0.00077 -0.00034 -0.00369
O15 0.00005 0.00003 0.00089
O16 0.00013 -0.00010 0.00125
O17 0.00565 0.00000 0.00206
O18 -0.00084 -0.00107 -0.00098
O19 0.06323 0.05772 -0.02420
O20 -0.00266 -0.00432 -0.00067
O21 0.00052 0.00003 0.00014
O22 -0.00012 -0.00020 0.00107
O23 -0.00032 0.00041 -0.00002
O24 -0.00039 -0.00037 -0.00009
O25 -0.00004 -0.00080 0.00029
O26 0.01043 -0.01278 -0.00421
O27 0.00002 0.00018 0.00120
O28 -0.00026 -0.00014 0.00096
O29 -0.00042 -0.00016 0.00313
O30 -0.00091 0.00170 0.00498
O31 0.00244 -0.00017 0.00252
O32 -0.00205 -0.00027 0.00064
O33 0.00006 -0.00003 0.00114
O34 0.00010 -0.00007 0.00055
O35 -0.00559 -0.00307 -0.00103
O36 0.03042 0.01787 -0.05695
Zn1 0.00075 -0.00082 -0.00013
Zn2 -0.00112 0.00055 0.00067
Zn3 0.00099 0.00042 0.00071
Zn4 -0.00292 -0.00092 0.00246
Zn5 -0.00009 0.00005 -0.00060
Zn6 -0.00005 0.00004 -0.00183
Zn7 -0.18362 -0.06426 0.06064
Zn8 -0.00015 0.00508 -0.00260
Ce1 0.00253 -0.00009 -0.00142
Ce2 0.00128 0.00017 -0.00198
Ce3 0.00046 -0.00004 -0.00083
Ce4 0.01310 0.01127 -0.01856
Ce5 -0.00040 -0.01811 0.01146
Ce6 0.00101 0.00018 -0.00187
Ce7 -0.00101 -0.00027 -0.00292
Ce8 -0.00299 0.00021 -0.00284
Ce9 -0.00029 -0.00093 -0.00137
Ce10 -0.00427 0.01650 0.01031
Ce11 0.00959 -0.00616 -0.00913
Ce12 -0.00019 0.00021 -0.00140
Tl1 0.02385 0.00012 -0.00612
Tl2 -0.00281 -0.00046 -0.00009
Tl3 0.00796 0.00868 0.01082
Tl4 -0.00004 -0.00112 0.00274
Tl5 -0.00199 -0.00246 -0.00015
Tl6 0.00153 -0.00244 -0.00101
Tl7 -0.00159 0.00253 -0.00051
Tl8 0.00020 -0.00018 0.00028

Zn7 moved by -0.01500 0.00000 0.00000; energy -217817.729285
O1 -0.00148 0.00168 0.00102
O2 -0.04871 0.00660 -0.02766
O3 -0.00016 0.00029 -0.00209
O4 -0.00027 -0.00011 -0.00021
O5 0.00143 0.00160 -0.00070
O6 0.00049 0.00021 -0.00074
O7 0.00143 0.00071 -0.00095
O8 -0.00166 -0.00156 -0.00128
O9 -0.00034 0.00007 0.00030
O10 0.00006 0.00003 0.00027
O11 0.00412 -0.00024 0.00061
O12 -0.00037 -0.00024 0.00217
O13 0.00774 -0.00151 0.00109
O14 -0.00098 0.00065 0.00576
O15 -0.00017 0.00008 0.00023
O16 0.00028 -0.00006 0.00008
O17 -0.00557 0.00045 -0.00116
O18 0.00331 -0.00053 -0.00061
O19 -0.06058 -0.05323 0.02015
O20 0.00154 0.00283 0.00016
O21 0.00043 -0.00005 -0.00069
O22 -0.00016 -0.00034 0.00052
O23 -0.00060 0.00015 -0.00072
O24 -0.00025 -0.00039 -0.00100
O25 -0.00099 -0.00103 -0.00200
O26 -0.00985 0.01295 0.00525
O27 -0.00007 -0.00006 0.00017
O28 -0.00037 0.00005 -0.00004
O29 0.00032 0.00109 -0.00209
O30 0.00129 -0.00182 -0.00353
O31 -0.00240 0.00029 -0.00018
O32 0.00209 0.00015 0.00102
O33 0.00025 -0.00005 -0.00028
O34 -0.00008 -0.00013 0.00050
O35 0.00554 0.00172 0.00168
O36 -0.03148 -0.01658 0.05810
Zn1 0.00074 -0.00107 0.00096
Zn2 -0.00092 0.00015 0.00103
Zn3 -0.00188 -0.00101 -0.00001
Zn4 0.00404 0.00297 -0.00186
Zn5 -0.00079 0.00022 0.00000
Zn6 -0.00011 -0.00004 -0.00096
Zn7 0.18395 0.05781 -0.05790
Zn8 -0.00225 -0.00396 0.00340
Ce1 -0.00239 0.00000 -0.00120
Ce2 -0.00106 -0.00004 -0.00068
Ce3 0.00056 0.00013 0.00037
Ce4 -0.01290 -0.01041 0.01741
Ce5 0.00029 0.01811 -0.01297
Ce6 0.00119 0.00004 -0.00034
Ce7 0.00128 -0.00048 -0.00031
Ce8 0.00249 0.00038 -0.00064
Ce9 -0.00050 -0.00106 0.00047
Ce10 0.00420 -0.01662 -0.01286
Ce11 -0.00994 0.00454 0.00668
Ce12 -0.00042 0.00025 0.00035
Tl1 -0.02372 -0.00022 0.00692
Tl2 0.00295 0.00165 0.00209
Tl3 -0.00487 -0.00688 -0.00722
Tl4 0.00127 -0.00132 0.00243
Tl5 -0.00159 0.00399 0.00267
Tl6 0.00149 -0.00203 -0.00042
Tl7 -0.00234 0.00213 0.00030
Tl8 -0.00256 -0.00086 -0.00095

Zn7 moved by 0.00002 0.01500 -0.00001; energy -217817.729341
O1 0.00064 -0.00416 0.00153
O2 -0.00134 0.00888 0.00124
O3 0.00012 -0.00076 -0.00021
O4 -0.00038 0.00000 0.00036
O5 0.00136 0.00135 -0.00067
O6 0.00054 -0.00010 -0.00031
O7 0.00125 0.00044 -0.00048
O8 -0.00168 -0.00749 -0.00073
O9 -0.00040 0.00006 0.00051
O10 0.00000 0.00005 0.00073
O11 -0.00054 -0.00005 0.00297
O12 -0.00035 -0.00219 0.00040
O13 -0.00360 -0.00144 -0.00031
O14 -0.00058 0.00252 0.00143
O15 -0.00013 -0.00001 0.00046
O16 0.00027 -0.00015 0.00058
O17 0.00211 -0.00059 0.00433
O18 0.00060 -0.00281 -0.00062
O19 0.05392 0.05873 -0.02248
O20 0.00174 -0.01167 -0.00052
O21 0.00048 0.00012 -0.00025
O22 -0.00014 -0.00034 0.00088
O23 -0.00056 0.00040 -0.00052
O24 -0.00024 -0.00027 -0.00069
O25 -0.00089 -0.00117 -0.00236
O26 -0.01362 0.06176 0.03166
O27 -0.00002 0.00000 0.00098
O28 -0.00030 0.00006 0.00002
O29 0.00014 -0.00367 0.00047
O30 0.00032 0.00599 0.00168
O31 -0.00046 -0.00004 -0.00428
O32 0.00017 0.00021 -0.00089
O33 0.00024 0.00003 0.00048
O34 -0.00005 -0.00004 0.00052
O35 0.00112 0.00004 0.00207
O36 0.01414 0.01745 -0.03519
Zn1 0.00084 -0.00080 0.00039
Zn2 -0.00095 0.00047 0.00069
Zn3 0.00041 0.00205 0.00000
Zn4 -0.00027 0.01967 -0.00223
Zn5 -0.00071 0.00062 -0.00023
Zn6 -0.00001 -0.00032 -0.00109
Zn7 -0.06502 -0.17530 0.02305
Zn8 0.00260 0.00536 -0.00557
Ce1 0.00024 -0.00133 -0.00166
Ce2 0.00026 0.00121 -0.00126
Ce3 0.00052 0.00016 -0.00026
Ce4 0.01076 0.01250 -0.01860
Ce5 -0.00590 0.00772 -0.00928
Ce6 0.00122 -0.00001 -0.00101
Ce7 0.00006 0.00235 -0.00108
Ce8 -0.00042 -0.00248 -0.00168
Ce9 -0.00052 -0.00114 -0.00031
Ce10 0.01797 -0.00035 0.01223
Ce11 -0.01803 0.00204 0.01122
Ce12 -0.00034 0.00028 -0.00054
Tl1 0.00085 -0.00430 0.00193
Tl2 -0.00154 -0.00117 -0.00140
Tl3 0.00826 0.00891 0.01002
Tl4 0.00039 -0.00091 0.00229
Tl5 -0.00209 0.00343 0.00327
Tl6 0.00146 -0.00233 -0.00064
Tl7 -0.00175 0.00209 -0.00032
Tl8 -0.00221 0.00047 -0.00070

Zn7 moved by -0.00002 -0.01500 0.00001; energy -217817.729349
O1 -0.00032 0.00475 -0.00257
O2 0.00338 -0.00917 -0.00049
O3 -0.00026 -0.00001 -0.00016
O4 -0.00027 -0.00011 0.00033
O5 0.00049 0.00157 -0.00209
O6 0.00056 0.00018 -0.00043
O7 0.00108 0.00069 -0.00032
O8 0.00307 0.00796 0.00080
O9 -0.00038 -0.00006 0.00072
O10 0.00004 0.00015 0.00039
O11 0.00089 0.00006 -0.00152
O12 0.00017 0.00212 0.00135
O13 0.00291 0.00228 0.00102
O14 0.00037 -0.00222 0.00061
O15 0.00002 0.00011 0.00066
O16 0.00014 -0.00001 0.00075
O17 -0.00204 0.00104 -0.00341
O18 0.00189 0.00121 -0.00097
O19 -0.05012 -0.05589 0.01848
O20 -0.00293 0.01020 0.00005
O21 0.00047 -0.00014 -0.00030
O22 -0.00014 -0.00021 0.00071
O23 -0.00037 0.00016 -0.00022
O24 -0.00039 -0.00049 -0.00040
O25 -0.00014 -0.00066 0.00065
O26 0.01632 -0.06686 -0.03526
O27 -0.00003 0.00012 0.00039
O28 -0.00033 -0.00015 0.00089
O29 -0.00023 0.00459 0.00057
O30 0.00007 -0.00610 -0.00025
O31 0.00050 0.00018 0.00663
O32 -0.00012 -0.00034 0.00255
O33 0.00007 -0.00012 0.00038
O34 0.00007 -0.00017 0.00052
O35 -0.00118 -0.00144 -0.00145
O36 -0.01572 -0.01456 0.03448
Zn1 0.00064 -0.00109 0.00045
Zn2 -0.00109 0.00024 0.00101
Zn3 -0.00133 -0.00263 0.00070
Zn4 0.00145 -0.01798 0.00280
Zn5 -0.00017 -0.00035 -0.00038
Zn6 -0.00015 0.00032 -0.00170
Zn7 0.05756 0.17549 -0.01775
Zn8 -0.00512 -0.00429 0.00647
Ce1 -0.00009 0.00124 -0.00095
Ce2 -0.00005 -0.00109 -0.00140
Ce3 0.00050 -0.00008 -0.00020
Ce4 -0.01052 -0.01170 0.01746
Ce5 0.00567 -0.00786 0.00779
Ce6 0.00098 0.00023 -0.00121
Ce7 0.00021 -0.00310 -0.00216
Ce8 -0.00008 0.00306 -0.00180
Ce9 -0.00027 -0.00086 -0.00058
Ce10 -0.01822 0.00033 -0.01481
Ce11 0.01779 -0.00359 -0.01368
Ce12 -0.00028 0.00018 -0.00051
Tl1 -0.00019 0.00418 -0.00122
Tl2 0.00170 0.00236 0.00341
Tl3 -0.00506 -0.00717 -0.00639
Tl4 0.00085 -0.00153 0.00291
Tl5 -0.00152 -0.00192 -0.00074
Tl6 0.00156 -0.00214 -0.00079
Tl7 -0.00219 0.00259 0.00010
Tl8 -0.00015 -0.00150 0.00002

Zn7 moved by 0.00240 0.00181 0.01470; energy -217817.729301
O1 -0.00210 0.00306 0.00277
O2 0.03560 -0.00338 0.02901
O3 0.00058 0.00191 -0.00677
O4 0.00009 -0.00032 -0.00227
O5 0.00123 0.00228 -0.00306
O6 0.00031 0.00028 -0.00288
O7 0.00204 0.00146 -0.00371
O8 -0.00128 -0.00225 0.00308
O9 -0.00037 -0.00008 -0.00184
O10 -0.00001 0.00019 -0.00173
O11 -0.00190 0.00044 -0.00061
O12 -0.00042 -0.00077 -0.00165
O13 -0.00400 0.00132 0.00465
O14 -0.00076 0.00105 -0.00373
O15 -0.00017 0.00006 -0.00186
O16 0.00029 -0.00010 -0.00161
O17 0.00272 0.00137 -0.00134
O18 0.00364 0.00027 0.00313
O19 -0.02201 -0.02336 0.01498
O20 0.00144 -0.00575 0.00210
O21 0.00024 -0.00020 -0.00277
O22 0.00012 -0.00053 -0.00173
O23 -0.00056 -0.00003 -0.00279
O24 -0.00052 -0.00025 -0.00292
O25 -0.00075 -0.00062 -0.00241
O26 -0.00927 0.04983 0.03423
O27 -0.00003 0.00017 -0.00189
O28 -0.00030 -0.00012 -0.00233
O29 0.00029 -0.00142 -0.00070
O30 0.00141 0.00259 -0.00108
O31 0.00103 -0.00104 -0.00318
O32 -0.00081 -0.00043 -0.00156
O33 0.00026 -0.00005 -0.00215
O34 -0.00005 -0.00005 -0.00226
O35 -0.00245 -0.00125 0.00520
O36 -0.03820 -0.02505 0.08293
Zn1 0.00065 -0.00102 0.00359
Zn2 -0.00133 0.00015 0.00292
Zn3 -0.00039 -0.00026 -0.00541
Zn4 0.00079 0.00699 -0.00828
Zn5 -0.00086 -0.00053 0.00158
Zn6 -0.00021 -0.00007 0.00055
Zn7 0.02451 -0.00834 -0.18802
Zn8 -0.00443 -0.01240 0.00381
Ce1 0.00108 -0.00036 0.00389
Ce2 0.00052 0.00039 0.00295
Ce3 0.00002 -0.00016 0.00455
Ce4 -0.00076 -0.00003 -0.00395
Ce5 0.00588 -0.01502 0.00801
Ce6 0.00125 0.00038 0.00401
Ce7 -0.00016 0.00054 0.00341
Ce8 -0.00141 -0.00059 0.00521
Ce9 -0.00062 -0.00140 0.00443
Ce10 0.01497 0.01694 0.01470
Ce11 -0.01265 0.00480 0.00601
Ce12 -0.00053 0.00015 0.00451
Tl1 0.00146 0.00057 -0.01275
Tl2 0.00609 0.00256 0.01696
Tl3 0.00460 0.00406 -0.00184
Tl4 0.00132 -0.00194 0.00329
Tl5 -0.00266 0.00540 0.00178
Tl6 0.00180 -0.00196 0.00144
Tl7 -0.00383 0.00266 0.00215
Tl8 -0.00043 -0.00066 -0.00079

Zn7 moved by -0.00240 -0.00181 -0.01470; energy -217817.729329
O1 0.00241 -0.00251 -0.00373
O2 -0.03698 0.00381 -0.02991
O3 -0.00071 -0.00268 0.00642
O4 -0.00074 0.00022 0.00295
O5 0.00062 0.00064 0.00031
O6 0.00079 -0.00020 0.00213
O7 0.00029 -0.00033 0.00291
O8 0.00261 0.00269 -0.00306
O9 -0.00042 0.00008 0.00306
O10 0.00005 0.00001 0.00285
O11 0.00223 -0.00044 0.00206
O12 0.00025 0.00070 0.00340
O13 0.00327 -0.00052 -0.00395
O14 0.00058 -0.00074 0.00578
O15 0.00006 0.00004 0.00298
O16 0.00012 -0.00006 0.00294
O17 -0.00263 -0.00093 0.00225
O18 -0.00116 -0.00186 -0.00471
O19 0.02018 0.02189 -0.01609
O20 -0.00259 0.00425 -0.00262
O21 0.00070 0.00017 0.00222
O22 -0.00041 -0.00002 0.00332
O23 -0.00036 0.00059 0.00205
O24 -0.00012 -0.00051 0.00183
O25 -0.00028 -0.00120 0.00071
O26 0.01126 -0.05301 -0.03454
O27 -0.00002 -0.00006 0.00327
O28 -0.00032 0.00002 0.00324
O29 -0.00038 0.00232 0.00173
O30 -0.00104 -0.00267 0.00252
O31 -0.00099 0.00119 0.00550
O32 0.00085 0.00032 0.00321
O33 0.00004 -0.00003 0.00302
O34 0.00006 -0.00015 0.00331
O35 0.00239 -0.00014 -0.00458
O36 0.03297 0.02452 -0.07791
Zn1 0.00083 -0.00087 -0.00275
Zn2 -0.00071 0.00056 -0.00122
Zn3 -0.00050 -0.00032 0.00611
Zn4 0.00034 -0.00499 0.00888
Zn5 -0.00002 0.00079 -0.00219
Zn6 0.00004 0.00008 -0.00335
Zn7 -0.01830 0.01356 0.18269
Zn8 0.00195 0.01345 -0.00299
Ce1 -0.00094 0.00026 -0.00651
Ce2 -0.00031 -0.00026 -0.00561
Ce3 0.00101 0.00025 -0.00501
Ce4 0.00096 0.00086 0.00285
Ce5 -0.00607 0.01502 -0.00942
Ce6 0.00095 -0.00016 -0.00622
Ce7 0.00042 -0.00129 -0.00665
Ce8 0.00092 0.00117 -0.00872
Ce9 -0.00017 -0.00059 -0.00533
Ce10 -0.01528 -0.01723 -0.01726
Ce11 0.01238 -0.00640 -0.00838
Ce12 -0.00008 0.00031 -0.00556
Tl1 -0.00085 -0.00068 0.01346
Tl2 -0.00587 -0.00136 -0.01460
Tl3 -0.00152 -0.00236 0.00540
Tl4 -0.00009 -0.00050 0.00190
Tl5 -0.00095 -0.00385 0.00073
Tl6 0.00123 -0.00252 -0.00286
Tl7 -0.00011 0.00201 -0.00236
Tl8 -0.00193 -0.00037 0.00010

Zn8 moved by 0.01500 0.00000 0.00000; energy -217817.729633
O1 0.03252 -0.03162 -0.01147
O2 0.00221 -0.00052 0.00111
O3 0.00394 0.00086 0.00734
O4 -0.00022 -0.00044 0.00020
O5 -0.00068 0.00267 0.00058
O6 0.00058 -0.00043 -0.00061
O7 0.00185 0.00116 -0.00068
O8 0.00508 -0.00025 -0.00019
O9 -0.00036 0.00003 0.00044
O10 0.00001 0.00008 0.00040
O11 0.00011 -0.00001 0.00033
O12 -0.00005 0.00003 0.00062
O13 -0.00106 -0.00124 -0.00257
O14 -0.00001 0.00010 0.00088
O15 -0.00001 0.00007 0.00041
O16 0.00016 -0.00009 0.00056
O17 0.00014 0.00020 0.00031
O18 0.05612 0.02576 0.01355
O19 -0.00121 -0.00025 -0.00142
O20 -0.00377 -0.00058 0.00140
O21 0.00028 0.00048 -0.00011
O22 -0.00039 -0.00053 0.00092
O23 -0.00046 0.00068 -0.00076
O24 -0.00059 -0.00039 -0.00088
O25 0.00066 -0.00051 -0.00028
O26 -0.00014 -0.00073 0.00423
O27 -0.00002 0.00005 0.00058
O28 -0.00034 -0.00005 0.00040
O29 -0.00015 0.00056 0.00050
O30 0.00003 -0.00019 0.00066
O31 0.00015 0.00015 0.00149
O32 -0.00005 -0.00010 0.00038
O33 0.00012 -0.00003 0.00029
O34 0.00004 -0.00012 0.00036
O35 -0.00135 0.00193 -0.00396
O36 0.00723 0.03121 -0.01130
Zn1 0.00129 -0.00067 0.00108
Zn2 -0.00025 0.00049 -0.00012
Zn3 0.00145 0.00408 0.01427
Zn4 0.00367 -0.00193 -0.01611
Zn5 -0.00194 0.00135 -0.00597
Zn6 -0.00028 -0.00012 -0.00181
Zn7 0.00073 0.00342 -0.00434
Zn8 -0.13494 -0.02876 -0.00517
Ce1 0.00009 -0.00005 -0.00090
Ce2 0.00016 0.00008 -0.00092
Ce3 0.00058 0.00014 0.00034
Ce4 0.00157 0.00013 -0.00035
Ce5 -0.00143 0.00045 0.00027
Ce6 0.00117 0.00002 -0.00084
Ce7 0.00007 -0.00050 -0.00144
Ce8 -0.00028 0.00041 -0.00161
Ce9 -0.00046 -0.00114 -0.00035
Ce10 -0.00311 -0.00050 -0.00036
Ce11 0.00340 -0.00060 -0.00148
Ce12 -0.00035 0.00030 -0.00035
Tl1 0.00051 -0.00552 0.00285
Tl2 0.00716 0.01092 0.00867
Tl3 0.00675 -0.00147 0.00153
Tl4 0.00671 -0.00803 0.01507
Tl5 -0.01133 0.00858 0.00122
Tl6 0.00185 -0.00226 -0.00028
Tl7 -0.00146 -0.00210 -0.00348
Tl8 0.01825 -0.00460 -0.00316

Zn8 moved by -0.01500 0.00000 0.00000; energy -217817.729642
O1 -0.03066 0.02932 0.00980
O2 -0.00059 0.00038 -0.00073
O3 -0.00421 -0.00160 -0.00800
O4 -0.00043 0.00035 0.00051
O5 0.00253 0.00023 -0.00337
O6 0.00053 0.00050 -0.00011
O7 0.00046 -0.00005 -0.00010
O8 -0.00375 0.00067 0.00022
O9 -0.00042 -0.00003 0.00080
O10 0.00003 0.00013 0.00074
O11 0.00024 0.00001 0.00112
O12 -0.00013 -0.00012 0.00113
O13 0.00036 0.00204 0.00326
O14 -0.00021 0.00022 0.00117
O15 -0.00011 0.00003 0.00072
O16 0.00025 -0.00007 0.00078
O17 -0.00006 0.00025 0.00060
O18 -0.05961 -0.03103 -0.01709
O19 0.00047 -0.00004 -0.00072
O20 0.00262 -0.00090 -0.00193
O21 0.00067 -0.00051 -0.00045
O22 0.00010 0.00000 0.00067
O23 -0.00046 -0.00011 0.00002
O24 -0.00005 -0.00037 -0.00020
O25 -0.00168 -0.00133 -0.00141
O26 0.00117 0.00059 -0.00346
O27 -0.00003 0.00006 0.00080
O28 -0.00029 -0.00004 0.00052
O29 0.00005 0.00037 0.00055
O30 0.00035 0.00008 0.00079
O31 -0.00010 -0.00002 0.00085
O32 0.00008 -0.00003 0.00128
O33 0.00019 -0.00005 0.00058
O34 -0.00002 -0.00009 0.00069
O35 0.00127 -0.00333 0.00461
O36 -0.00963 -0.02983 0.01100
Zn1 0.00020 -0.00121 -0.00031
Zn2 -0.00181 0.00022 0.00184
Zn3 -0.00241 -0.00473 -0.01365
Zn4 -0.00256 0.00385 0.01657
Zn5 0.00113 -0.00108 0.00537
Zn6 0.00012 0.00012 -0.00099
Zn7 -0.00137 -0.00429 0.00347
Zn8 0.13797 0.03687 0.00865
Ce1 0.00005 -0.00004 -0.00173
Ce2 0.00005 0.00005 -0.00176
Ce3 0.00044 -0.00004 -0.00082
Ce4 -0.00139 0.00067 -0.00074
Ce5 0.00131 -0.00050 -0.00171
Ce6 0.00102 0.00019 -0.00140
Ce7 0.00020 -0.00025 -0.00181
Ce8 -0.00022 0.00017 -0.00189
Ce9 -0.00032 -0.00085 -0.00057
Ce10 0.00298 0.00046 -0.00208
Ce11 -0.00367 -0.00096 -0.00095
Ce12 -0.00026 0.00016 -0.00072
Tl1 0.00007 0.00547 -0.00214
Tl2 -0.00703 -0.00963 -0.00652
Tl3 -0.00370 0.00313 0.00207
Tl4 -0.00548 0.00553 -0.00976
Tl5 0.00781 -0.00708 0.00130
Tl6 0.00117 -0.00222 -0.00115
Tl7 -0.00244 0.00680 0.00328
Tl8 -0.02082 0.00355 0.00248

Zn8 moved by 0.00002 0.01500 -0.00001; energy -217817.728895
O1 -0.03840 0.04228 0.01366
O2 0.00323 -0.00179 0.00448
O3 0.00103 0.00582 0.00750
O4 -0.00015 -0.00040 -0.00045
O5 0.00127 0.00256 -0.00014
O6 0.00010 0.00096 -0.00101
O7 0.00185 0.00158 -0.00104
O8 -0.00058 -0.00024 -0.00506
O9 -0.00043 0.00004 0.00031
O10 0.00001 0.00006 0.00033
O11 0.00010 -0.00012 0.00044
O12 -0.00011 -0.00001 0.00014
O13 -0.00075 -0.00185 -0.00078
O14 -0.00014 0.00020 0.00114
O15 -0.00002 0.00004 0.00023
O16 0.00017 -0.00006 0.00039
O17 0.00015 0.00003 0.00026
O18 0.04007 0.02012 0.01361
O19 -0.00288 -0.00383 0.00127
O20 0.00131 -0.00109 -0.00350
O21 0.00048 -0.00019 -0.00065
O22 0.00005 -0.00073 0.00049
O23 -0.00011 -0.00052 0.00001
O24 -0.00069 -0.00053 -0.00034
O25 -0.00067 -0.00177 0.00160
O26 -0.00080 0.00362 0.00322
O27 -0.00002 0.00003 0.00046
O28 -0.00028 -0.00001 0.00022
O29 -0.00010 0.00043 0.00012
O30 0.00015 0.00005 0.00065
O31 0.00007 0.00016 0.00111
O32 0.00002 0.00004 0.00043
O33 0.00013 -0.00006 0.00024
O34 0.00003 -0.00009 0.00040
O35 -0.00040 0.00108 -0.00170
O36 0.02976 0.11314 -0.03220
Zn1 0.00053 -0.00102 0.00246
Zn2 -0.00090 -0.00042 0.00061
Zn3 0.00261 0.00094 0.00647
Zn4 -0.00513 -0.00263 0.01380
Zn5 0.00013 -0.00214 -0.00427
Zn6 -0.00028 0.00121 -0.00254
Zn7 0.00423 0.00443 -0.01499
Zn8 -0.03707 -0.23726 -0.01108
Ce1 0.00005 -0.00008 -0.00092
Ce2 0.00020 0.00009 -0.00068
Ce3 0.00038 -0.00030 -0.00021
Ce4 0.00090 0.00245 -0.00042
Ce5 -0.00013 0.00386 0.00015
Ce6 0.00112 0.00045 -0.00027
Ce7 0.00005 -0.00040 -0.00100
Ce8 -0.00022 0.00032 -0.00147
Ce9 -0.00050 -0.00085 0.00022
Ce10 -0.00111 -0.00330 -0.00133
Ce11 0.00117 -0.00242 -0.00062
Ce12 -0.00027 0.00015 -0.00012
Tl1 -0.00773 0.00451 -0.00433
Tl2 0.01637 0.01255 0.01682
Tl3 -0.00141 0.00507 0.00406
Tl4 -0.00599 0.00034 -0.00882
Tl5 0.00508 0.03318 -0.00076
Tl6 0.00157 -0.00161 -0.00046
Tl7 -0.00809 0.00685 0.00592
Tl8 0.00092 -0.00286 -0.00208

Zn8 moved by -0.00002 -0.01500 0.00001; energy -217817.728914
O1 0.04253 -0.04467 -0.01571
O2 -0.00159 0.00163 -0.00408
O3 -0.00120 -0.00678 -0.00783
O4 -0.00050 0.00031 0.00114
O5 0.00057 0.00040 -0.00260
O6 0.00101 -0.00088 0.00029
O7 0.00046 -0.00047 0.00028
O8 0.00192 0.00065 0.00510
O9 -0.00036 -0.00003 0.00092
O10 0.00003 0.00014 0.00080
O11 0.00025 0.00013 0.00101
O12 -0.00007 -0.00008 0.00161
O13 0.00004 0.00264 0.00147
O14 -0.00008 0.00013 0.00091
O15 -0.00009 0.00006 0.00089
O16 0.00023 -0.00010 0.00095
O17 -0.00008 0.00042 0.00066
O18 -0.03925 -0.02153 -0.01553
O19 0.00215 0.00355 -0.00340
O20 -0.00247 -0.00039 0.00298
O21 0.00047 0.00017 0.00010
O22 -0.00034 0.00018 0.00110
O23 -0.00082 0.00107 -0.00075
O24 0.00006 -0.00024 -0.00075
O25 -0.00038 -0.00009 -0.00330
O26 0.00180 -0.00373 -0.00244
O27 -0.00003 0.00009 0.00092
O28 -0.00035 -0.00008 0.00070
O29 0.00001 0.00049 0.00092
O30 0.00023 -0.00016 0.00080
O31 -0.00001 -0.00003 0.00122
O32 0.00001 -0.00017 0.00122
O33 0.00017 -0.00002 0.00063
O34 -0.00001 -0.00011 0.00065
O35 0.00031 -0.00245 0.00232
O36 -0.02791 -0.10099 0.02849
Zn1 0.00095 -0.00088 -0.00168
Zn2 -0.00114 0.00112 0.00109
Zn3 -0.00353 -0.00150 -0.00576
Zn4 0.00629 0.00466 -0.01324
Zn5 -0.00098 0.00247 0.00363
Zn6 0.00011 -0.00120 -0.00025
Zn7 -0.00481 -0.00521 0.01407
Zn8 0.02894 0.23121 0.01613
Ce1 0.00009 -0.00001 -0.00171
Ce2 0.00001 0.00004 -0.00200
Ce3 0.00064 0.00040 -0.00027
Ce4 -0.00071 -0.00165 -0.00067
Ce5 0.00000 -0.00390 -0.00160
Ce6 0.00107 -0.00024 -0.00195
Ce7 0.00022 -0.00036 -0.00225
Ce8 -0.00027 0.00027 -0.00202
Ce9 -0.00029 -0.00114 -0.00113
Ce10 0.00096 0.00325 -0.00110
Ce11 -0.00144 0.00086 -0.00180
Ce12 -0.00033 0.00032 -0.00095
Tl1 0.00819 -0.00461 0.00498
Tl2 -0.01593 -0.01120 -0.01454
Tl3 0.00446 -0.00339 -0.00047
Tl4 0.00727 -0.00271 0.01406
Tl5 -0.00882 -0.03237 0.00330
Tl6 0.00146 -0.00287 -0.00097
Tl7 0.00408 -0.00221 -0.00605
Tl8 -0.00325 0.00183 0.00140

Zn8 moved by 0.00240 0.00181 0.01470; energy -217817.729901
O1 -0.00704 0.00828 0.01031
O2 0.00052 0.00078 0.00015
O3 -0.00057 0.00255 0.03499
O4 0.00018 -0.00274 -0.00350
O5 0.00512 0.00041 0.00028
O6 -0.00162 0.00028 -0.00392
O7 0.00407 0.00381 -0.00677
O8 0.00084 -0.00186 -0.00422
O9 -0.00042 0.00008 -0.00159
O10 -0.00024 0.00010 -0.00163
O11 -0.00016 -0.00012 -0.00134
O12 -0.00021 -0.00013 -0.00170
O13 -0.00102 -0.00046 -0.00081
O14 -0.00005 0.00041 -0.00100
O15 -0.00002 0.00004 -0.00163
O16 0.00024 -0.00029 -0.00155
O17 0.00033 0.00012 -0.00147
O18 0.02453 0.01575 0.01641
O19 0.00025 0.00032 -0.00178
O20 0.00024 -0.00142 -0.00077
O21 0.00049 0.00001 -0.00137
O22 0.00041 -0.00036 -0.00038
O23 -0.00047 0.00009 -0.00134
O24 -0.00032 -0.00002 -0.00180
O25 -0.00111 0.00282 0.00117
O26 0.00215 0.00085 -0.00238
O27 0.00011 0.00004 -0.00145
O28 -0.00028 -0.00002 -0.00157
O29 -0.00002 0.00012 -0.00155
O30 0.00013 0.00035 -0.00113
O31 0.00019 0.00001 -0.00120
O32 -0.00009 0.00003 -0.00147
O33 0.00016 0.00006 -0.00174
O34 0.00002 -0.00006 -0.00142
O35 -0.00174 0.00060 -0.00203
O36 0.00128 0.00436 0.00875
Zn1 0.00202 0.00039 0.01220
Zn2 -0.00085 0.00056 0.00141
Zn3 0.00611 0.00447 0.00812
Zn4 -0.00919 0.00547 0.00972
Zn5 -0.00883 -0.00785 0.00619
Zn6 0.00038 0.00033 -0.00088
Zn7 -0.00253 -0.00512 0.00185
Zn8 -0.03341 -0.04619 -0.09344
Ce1 0.00028 -0.00018 0.00287
Ce2 0.00030 0.00019 0.00306
Ce3 0.00038 -0.00090 0.00347
Ce4 0.00028 0.00078 0.00244
Ce5 0.00013 0.00205 0.00350
Ce6 0.00186 0.00102 0.00269
Ce7 -0.00002 -0.00008 0.00272
Ce8 -0.00046 0.00006 0.00237
Ce9 -0.00149 -0.00120 0.00359
Ce10 0.00043 -0.00198 0.00572
Ce11 -0.00061 -0.00080 0.00300
Ce12 -0.00157 -0.00069 0.00462
Tl1 0.00349 -0.00472 0.00141
Tl2 0.01081 0.01510 -0.00185
Tl3 0.00054 0.00130 0.00129
Tl4 0.01263 -0.01294 0.00592
Tl5 -0.00217 0.00891 -0.00588
Tl6 0.00135 -0.00225 0.00012
Tl7 -0.01016 0.01236 0.00203
Tl8 0.00444 -0.00286 -0.00586

Zn8 moved by -0.00240 -0.00181 -0.01470; energy -217817.729921
O1 0.00724 -0.00752 -0.01111
O2 0.00110 -0.00093 0.00018
O3 0.00101 -0.00232 -0.03000
O4 -0.00083 0.00263 0.00420
O5 -0.00321 0.00249 -0.00300
O6 0.00272 -0.00020 0.00318
O7 -0.00174 -0.00268 0.00596
O8 0.00050 0.00229 0.00424
O9 -0.00036 -0.00008 0.00281
O10 0.00028 0.00011 0.00275
O11 0.00051 0.00012 0.00279
O12 0.00004 0.00005 0.00344
O13 0.00032 0.00127 0.00147
O14 -0.00017 -0.00009 0.00303
O15 -0.00009 0.00006 0.00275
O16 0.00017 0.00013 0.00288
O17 -0.00026 0.00033 0.00237
O18 -0.02309 -0.01787 -0.01794
O19 -0.00097 -0.00059 -0.00038
O20 -0.00139 -0.00006 0.00022
O21 0.00046 -0.00003 0.00081
O22 -0.00069 -0.00019 0.00196
O23 -0.00045 0.00047 0.00059
O24 -0.00033 -0.00074 0.00070
O25 0.00007 -0.00460 -0.00284
O26 -0.00114 -0.00101 0.00309
O27 -0.00016 0.00008 0.00282
O28 -0.00034 -0.00007 0.00248
O29 -0.00008 0.00081 0.00258
O30 0.00025 -0.00046 0.00257
O31 -0.00013 0.00011 0.00353
O32 0.00012 -0.00016 0.00311
O33 0.00015 -0.00015 0.00260
O34 -0.00001 -0.00014 0.00246
O35 0.00168 -0.00199 0.00263
O36 -0.00316 -0.00353 -0.00927
Zn1 -0.00053 -0.00226 -0.01135
Zn2 -0.00119 0.00014 0.00030
Zn3 -0.00716 -0.00514 -0.00746
Zn4 0.01050 -0.00352 -0.00913
Zn5 0.00782 0.00799 -0.00669
Zn6 -0.00054 -0.00033 -0.00191
Zn7 0.00193 0.00427 -0.00261
Zn8 0.03162 0.04746 0.08860
Ce1 -0.00014 0.00009 -0.00548
Ce2 -0.00009 -0.00006 -0.00572
Ce3 0.00064 0.00099 -0.00393
Ce4 -0.00010 0.00001 -0.00350
Ce5 -0.00027 -0.00214 -0.00492
Ce6 0.00033 -0.00081 -0.00490
Ce7 0.00029 -0.00067 -0.00595
Ce8 -0.00004 0.00052 -0.00585
Ce9 0.00070 -0.00079 -0.00449
Ce10 -0.00058 0.00198 -0.00821
Ce11 0.00035 -0.00077 -0.00540
Ce12 0.00095 0.00115 -0.00566
Tl1 -0.00292 0.00464 -0.00062
Tl2 -0.01052 -0.01375 0.00382
Tl3 0.00249 0.00038 0.00230
Tl4 -0.01124 0.01034 -0.00074
Tl5 -0.00138 -0.00728 0.00839
Tl6 0.00168 -0.00222 -0.00153
Tl7 0.00613 -0.00756 -0.00224
Tl8 -0.00679 0.00183 0.00515

Ce1 moved by 0.01500 0.00000 0.00000; energy -217817.728926
O1 0.00009 0.00030 -0.00044
O2 0.00099 -0.00024 -0.00769
O3 0.00004 -0.00020 -0.00062
O4 0.00401 0.00015 -0.00083
O5 0.00064 0.00150 -0.00157
O6 0.00059 -0.00029 0.00161
O7 0.00334 0.00205 -0.00363
O8 0.00043 -0.00023 -0.00203
O9 0.02731 -0.00224 -0.00173
O10 0.02806 0.00200 -0.00182
O11 0.02494 -0.00004 0.00252
O12 0.00122 0.00017 0.00272
O13 0.00506 0.00037 0.00036
O14 0.02025 0.00328 0.00906
O15 0.00097 -0.00012 -0.00106
O16 0.00008 -0.00005 0.00284
O17 -0.01073 -0.00118 -0.00007
O18 0.00134 -0.00078 -0.00093
O19 -0.00258 -0.00012 0.00260
O20 -0.00065 -0.00057 0.00173
O21 -0.00564 -0.00027 -0.00131
O22 -0.00776 -0.00043 0.00066
O23 0.00110 0.00058 0.00609
O24 0.00023 -0.00050 -0.00831
O25 0.00013 -0.00104 -0.00152
O26 -0.00522 -0.00024 0.00095
O27 -0.01236 -0.00015 0.00115
O28 -0.01351 -0.00019 0.00065
O29 -0.00006 0.00005 -0.00097
O30 -0.00472 -0.00253 0.02303
O31 -0.01073 0.00159 0.00112
O32 0.02571 -0.00011 0.00232
O33 0.01492 -0.00007 0.00765
O34 0.01140 -0.00040 0.00706
O35 0.00673 -0.00066 0.00069
O36 -0.00117 0.00099 -0.00084
Zn1 -0.00038 -0.00108 0.00068
Zn2 -0.00030 0.00059 0.00080
Zn3 -0.00128 -0.00026 0.00051
Zn4 0.00170 0.00103 0.00035
Zn5 -0.00018 0.00012 0.00062
Zn6 -0.00367 -0.00021 -0.00084
Zn7 0.00215 -0.00029 0.00019
Zn8 -0.00120 0.00053 0.00060
Ce1 -0.23162 -0.00016 -0.04444
Ce2 -0.01025 0.00051 -0.00194
Ce3 0.00444 0.02564 -0.01895
Ce4 0.00136 -0.02011 -0.01572
Ce5 -0.00190 0.02487 0.01750
Ce6 0.00195 -0.02424 -0.01862
Ce7 0.00774 -0.00061 -0.00259
Ce8 0.11422 0.00030 -0.01448
Ce9 0.00416 0.02527 0.02330
Ce10 0.00110 -0.02764 0.02117
Ce11 0.00242 0.02257 -0.01794
Ce12 0.00625 -0.02703 0.02367
Tl1 -0.00134 -0.00029 0.00118
Tl2 0.00006 0.00062 0.00113
Tl3 0.00100 0.00065 0.00100
Tl4 0.00035 -0.00108 0.00234
Tl5 -0.00174 0.00080 0.00149
Tl6 0.00364 -0.00249 -0.00043
Tl7 -0.00193 0.00232 0.00015
Tl8 -0.00119 -0.00064 -0.00025

Ce1 moved by -0.01500 0.00000 0.00000; energy -217817.728928
O1 0.00023 0.00022 -0.00052
O2 0.00062 0.00007 0.00796
O3 -0.00017 -0.00056 0.00025
O4 -0.00468 -0.00023 0.00149
O5 0.00121 0.00142 -0.00117
O6 0.00052 0.00037 -0.00236
O7 -0.00104 -0.00094 0.00284
O8 0.00091 0.00065 0.00203
O9 -0.02811 0.00220 0.00269
O10 -0.02801 -0.00171 0.00266
O11 -0.02453 0.00016 -0.00083
O12 -0.00119 -0.00024 -0.00095
O13 -0.00578 0.00043 0.00038
O14 -0.01741 -0.00293 -0.00526
O15 -0.00091 0.00022 0.00214
O16 0.00017 -0.00011 -0.00156
O17 0.01080 0.00146 0.00085
O18 0.00112 -0.00082 -0.00065
O19 0.00184 -0.00018 -0.00471
O20 -0.00050 -0.00093 -0.00225
O21 0.00660 0.00025 0.00079
O22 0.00749 -0.00012 0.00097
O23 -0.00202 -0.00002 -0.00673
O24 -0.00087 -0.00025 0.00735
O25 -0.00116 -0.00079 -0.00016
O26 0.00622 0.00012 -0.00022
O27 0.01232 0.00003 0.00032
O28 0.01290 0.00031 0.00038
O29 -0.00022 0.00088 0.00204
O30 0.00379 0.00244 -0.02125
O31 0.01076 -0.00127 0.00111
O32 -0.02567 -0.00011 -0.00050
O33 -0.01809 -0.00006 -0.00868
O34 -0.00885 0.00018 -0.00726
O35 -0.00680 -0.00070 -0.00003
O36 -0.00047 0.00083 0.00028
Zn1 0.00186 -0.00081 0.00016
Zn2 -0.00175 0.00011 0.00089
Zn3 0.00039 -0.00032 0.00018
Zn4 -0.00057 0.00095 0.00026
Zn5 -0.00070 0.00015 -0.00123
Zn6 0.00351 0.00021 -0.00196
Zn7 -0.00276 -0.00061 -0.00104
Zn8 -0.00124 0.00057 0.00018
Ce1 0.23089 0.00003 0.04300
Ce2 0.01046 -0.00035 -0.00061
Ce3 -0.00367 -0.02511 0.01823
Ce4 -0.00090 0.02122 0.01473
Ce5 0.00143 -0.02449 -0.01876
Ce6 0.00000 0.02408 0.01616
Ce7 -0.00750 -0.00015 -0.00059
Ce8 -0.11449 0.00028 0.01118
Ce9 -0.00470 -0.02773 -0.02455
Ce10 -0.00154 0.02709 -0.02333
Ce11 -0.00239 -0.02448 0.01566
Ce12 -0.00665 0.02799 -0.02510
Tl1 0.00190 0.00018 -0.00043
Tl2 0.00010 0.00058 0.00092
Tl3 0.00206 0.00102 0.00255
Tl4 0.00088 -0.00136 0.00283
Tl5 -0.00185 0.00071 0.00101
Tl6 -0.00062 -0.00198 -0.00102
Tl7 -0.00202 0.00235 -0.00037
Tl8 -0.00118 -0.00039 -0.00043

Ce1 moved by 0.00002 0.01500 -0.00001; energy -217817.728979
O1 0.00030 0.00012 -0.00043
O2 0.00092 0.00713 -0.00086
O3 -0.00021 -0.00072 -0.00007
O4 -0.00018 0.00008 -0.00532
O5 0.00130 0.00092 -0.00085
O6 0.00038 -0.00484 -0.00001
O7 0.00117 -0.00156 0.00419
O8 0.00043 -0.00636 -0.00056
O9 0.00172 0.00679 -0.01017
O10 -0.00239 0.00389 0.01226
O11 -0.00260 0.01407 -0.00281
O12 0.00063 -0.01314 0.00148
O13 0.00017 -0.00110 -0.00648
O14 -0.00146 0.02727 -0.00054
O15 0.00052 -0.01080 0.00015
O16 -0.00039 -0.01058 0.00031
O17 -0.00060 0.00038 0.00269
O18 0.00123 -0.00123 -0.00041
O19 0.00096 0.00131 -0.00379
O20 -0.00055 -0.00727 -0.00014
O21 -0.00026 -0.00054 -0.00238
O22 0.00002 -0.00049 0.00284
O23 -0.00054 0.00696 0.00057
O24 -0.00016 0.00708 -0.00025
O25 -0.00070 -0.00038 -0.00075
O26 -0.00038 0.00009 0.00289
O27 -0.00034 0.00011 -0.00117
O28 -0.00023 0.00087 0.00211
O29 -0.00074 -0.01243 0.00069
O30 0.00039 0.02770 -0.00006
O31 -0.00003 0.00053 -0.00052
O32 -0.00017 0.01948 -0.00424
O33 0.00137 0.02394 0.00178
O34 -0.00126 0.02688 0.00150
O35 0.00057 -0.00122 0.00797
O36 -0.00089 0.00108 -0.00026
Zn1 0.00104 0.00147 0.00043
Zn2 -0.00111 0.00172 0.00080
Zn3 -0.00054 0.00330 -0.00001
Zn4 0.00072 0.00182 0.00005
Zn5 -0.00061 -0.00010 -0.00158
Zn6 -0.00029 -0.00216 -0.00125
Zn7 -0.00035 -0.00174 -0.00059
Zn8 -0.00123 0.00052 0.00026
Ce1 -0.00030 -0.22404 0.00282
Ce2 -0.00010 0.10482 0.00120
Ce3 0.02580 0.00176 -0.02017
Ce4 -0.02423 0.00484 0.01972
Ce5 0.02873 0.00382 0.02478
Ce6 -0.02227 0.00047 0.01695
Ce7 0.00027 0.00807 -0.00133
Ce8 0.00036 -0.01084 -0.00148
Ce9 0.02337 -0.00217 0.01741
Ce10 -0.02696 0.00089 -0.02288
Ce11 0.02549 0.00405 -0.02116
Ce12 -0.02467 0.00098 -0.01975
Tl1 -0.00010 -0.00213 0.00013
Tl2 0.00009 0.00066 0.00115
Tl3 0.00128 0.00128 0.00242
Tl4 0.00063 -0.00119 0.00242
Tl5 -0.00172 0.00084 0.00140
Tl6 0.00166 -0.00304 -0.00077
Tl7 -0.00187 0.00256 0.00019
Tl8 -0.00116 -0.00041 -0.00058

Ce1 moved by -0.00002 -0.01500 0.00001; energy -217817.728976
O1 0.00002 0.00041 -0.00055
O2 0.00069 -0.00725 0.00128
O3 0.00007 -0.00004 -0.00030
O4 -0.00047 -0.00018 0.00605
O5 0.00056 0.00201 -0.00191
O6 0.00071 0.00491 -0.00072
O7 0.00118 0.00269 -0.00497
O8 0.00089 0.00677 0.00053
O9 -0.00249 -0.00887 0.01044
O10 0.00243 -0.00175 -0.01196
O11 0.00289 -0.01124 0.00570
O12 -0.00102 0.01306 0.00018
O13 -0.00088 0.00188 0.00709
O14 0.00125 -0.02699 0.00275
O15 -0.00081 0.01090 0.00108
O16 0.00095 0.01042 0.00114
O17 0.00068 0.00021 -0.00172
O18 0.00123 -0.00037 -0.00120
O19 -0.00168 -0.00156 0.00168
O20 -0.00059 0.00577 -0.00043
O21 0.00121 0.00051 0.00182
O22 -0.00029 -0.00005 -0.00125
O23 -0.00041 -0.00639 -0.00136
O24 -0.00046 -0.00782 -0.00088
O25 -0.00033 -0.00143 -0.00095
O26 0.00139 -0.00024 -0.00215
O27 0.00027 0.00021 0.00252
O28 -0.00041 -0.00115 -0.00122
O29 0.00084 0.01334 0.00025
O30 -0.00006 -0.02784 0.00184
O31 0.00009 -0.00059 0.00290
O32 0.00018 -0.02299 0.00781
O33 -0.00120 -0.02402 -0.00106
O34 0.00143 -0.02707 -0.00073
O35 -0.00065 -0.00014 -0.00747
O36 -0.00075 0.00073 -0.00030
Zn1 0.00044 -0.00336 0.00040
Zn2 -0.00092 -0.00102 0.00091
Zn3 -0.00035 -0.00388 0.00074
Zn4 0.00041 0.00018 0.00057
Zn5 -0.00027 0.00036 0.00097
Zn6 0.00012 0.00217 -0.00154
Zn7 -0.00026 0.00084 -0.00028
Zn8 -0.00121 0.00059 0.00052
Ce1 0.00055 0.22487 -0.00708
Ce2 0.00032 -0.10493 -0.00408
Ce3 -0.02439 -0.00195 0.01947
Ce4 0.02401 -0.00422 -0.02052
Ce5 -0.02840 -0.00411 -0.02585
Ce6 0.02486 0.00003 -0.01939
Ce7 0.00001 -0.00880 -0.00198
Ce8 -0.00087 0.01142 -0.00213
Ce9 -0.02454 0.00050 -0.01847
Ce10 0.02730 -0.00066 0.02070
Ce11 -0.02622 -0.00542 0.01906
Ce12 0.02366 -0.00082 0.01852
Tl1 0.00067 0.00203 0.00062
Tl2 0.00008 0.00054 0.00090
Tl3 0.00178 0.00038 0.00115
Tl4 0.00060 -0.00125 0.00276
Tl5 -0.00187 0.00067 0.00111
Tl6 0.00137 -0.00143 -0.00065
Tl7 -0.00208 0.00211 -0.00041
Tl8 -0.00121 -0.00061 -0.00009

Ce1 moved by 0.00240 0.00181 0.01470; energy -217817.728754
O1 0.00068 0.00005 -0.00633
O2 0.00073 0.00110 -0.00981
O3 0.00075 0.00016 -0.00586
O4 0.00013 -0.00100 -0.00708
O5 0.00040 0.00245 -0.00679
O6 0.00061 -0.00086 -0.00391
O7 0.00223 0.00255 -0.00778
O8 -0.00046 -0.00081 -0.00370
O9 0.00466 -0.01131 0.02046
O10 0.00454 0.01360 0.02187
O11 0.00342 -0.00054 0.02872
O12 -0.00486 -0.00115 0.01238
O13 0.00081 -0.00079 -0.00782
O14 -0.00002 0.00484 0.03617
O15 0.00313 -0.00150 0.01181
O16 -0.00257 -0.00183 0.01210
O17 -0.00298 -0.00313 0.01107
O18 0.00132 -0.00167 -0.00517
O19 0.00033 0.00000 -0.00822
O20 0.00036 -0.00094 -0.00437
O21 -0.00096 -0.00083 -0.00500
O22 -0.00081 0.00014 -0.00327
O23 0.00122 0.00110 -0.00698
O24 -0.00221 0.00056 -0.00897
O25 0.00043 -0.00045 -0.00784
O26 0.00013 0.00002 -0.00273
O27 -0.00161 0.00522 0.01206
O28 -0.00212 -0.00539 0.01150
O29 0.00457 -0.00013 0.01124
O30 0.01681 0.00338 0.01712
O31 -0.00282 0.00349 0.01288
O32 0.00490 0.00237 0.03494
O33 0.00106 0.00341 0.03347
O34 0.00942 0.00316 0.02822
O35 0.00092 -0.00015 -0.00614
O36 -0.00215 0.00123 -0.00692
Zn1 0.00048 -0.00011 0.00602
Zn2 -0.00214 0.00074 0.00516
Zn3 0.00014 0.00020 0.00553
Zn4 0.00044 0.00032 0.00509
Zn5 -0.00042 -0.00002 0.00461
Zn6 -0.00026 -0.00149 0.00611
Zn7 -0.00001 -0.00093 0.00492
Zn8 -0.00081 0.00093 0.00447
Ce1 -0.07990 -0.02236 -0.24251
Ce2 -0.00095 0.01044 -0.06758
Ce3 -0.01719 -0.01510 0.01183
Ce4 -0.01945 0.01565 0.01633
Ce5 0.02303 0.02556 0.02529
Ce6 -0.02074 0.01498 0.01568
Ce7 0.00116 -0.00072 -0.03113
Ce8 0.03108 0.00008 -0.07230
Ce9 0.02438 0.02095 0.02335
Ce10 0.01768 -0.02608 0.01892
Ce11 -0.01414 -0.01742 0.00880
Ce12 0.01895 -0.02363 0.01899
Tl1 -0.00126 0.00058 0.00698
Tl2 0.00063 0.00065 0.00471
Tl3 0.00180 0.00199 0.00693
Tl4 0.00044 -0.00152 0.00637
Tl5 -0.00163 0.00066 0.00480
Tl6 0.00241 -0.00233 0.00458
Tl7 -0.00235 0.00195 0.00297
Tl8 -0.00136 -0.00035 0.00374

Ce1 moved by -0.00240 -0.00181 -0.01470; energy -217817.728795
O1 -0.00036 0.00047 0.00537
O2 0.00085 -0.00124 0.01009
O3 -0.00089 -0.00092 0.00549
O4 -0.00080 0.00091 0.00780
O5 0.00146 0.00047 0.00404
O6 0.00048 0.00095 0.00313
O7 0.00011 -0.00144 0.00698
O8 0.00178 0.00121 0.00371
O9 -0.00552 0.01005 -0.02040
O10 -0.00455 -0.01273 -0.02139
O11 -0.00303 0.00215 -0.02607
O12 0.00474 0.00103 -0.01054
O13 -0.00150 0.00155 0.00847
O14 0.00182 -0.00449 -0.03272
O15 -0.00321 0.00165 -0.01073
O16 0.00296 0.00172 -0.01084
O17 0.00299 0.00357 -0.01010
O18 0.00114 0.00007 0.00357
O19 -0.00108 -0.00029 0.00614
O20 -0.00150 -0.00057 0.00387
O21 0.00194 0.00082 0.00444
O22 0.00057 -0.00070 0.00482
O23 -0.00220 -0.00057 0.00625
O24 0.00163 -0.00135 0.00796
O25 -0.00147 -0.00138 0.00616
O26 0.00083 -0.00014 0.00350
O27 0.00161 -0.00507 -0.01074
O28 0.00156 0.00527 -0.01065
O29 -0.00472 0.00100 -0.01015
O30 -0.01684 -0.00343 -0.01500
O31 0.00280 -0.00338 -0.01049
O32 -0.00484 -0.00346 -0.03267
O33 -0.00271 -0.00355 -0.03375
O34 -0.00865 -0.00341 -0.02783
O35 -0.00096 -0.00118 0.00675
O36 0.00050 0.00059 0.00636
Zn1 0.00102 -0.00180 -0.00518
Zn2 0.00009 -0.00004 -0.00346
Zn3 -0.00103 -0.00077 -0.00482
Zn4 0.00070 0.00167 -0.00449
Zn5 -0.00047 0.00029 -0.00521
Zn6 0.00012 0.00150 -0.00895
Zn7 -0.00057 0.00002 -0.00577
Zn8 -0.00163 0.00017 -0.00369
Ce1 0.07970 0.02209 0.23959
Ce2 0.00114 -0.01028 0.06498
Ce3 0.01836 0.01535 -0.01224
Ce4 0.01933 -0.01464 -0.01734
Ce5 -0.02268 -0.02500 -0.02628
Ce6 0.02333 -0.01496 -0.01808
Ce7 -0.00090 -0.00003 0.02789
Ce8 -0.03155 0.00050 0.06877
Ce9 -0.02572 -0.02345 -0.02465
Ce10 -0.01754 0.02552 -0.02115
Ce11 0.01376 0.01571 -0.01129
Ce12 -0.01989 0.02455 -0.02021
Tl1 0.00182 -0.00069 -0.00621
Tl2 -0.00046 0.00055 -0.00265
Tl3 0.00126 -0.00031 -0.00337
Tl4 0.00080 -0.00091 -0.00119
Tl5 -0.00196 0.00086 -0.00230
Tl6 0.00061 -0.00213 -0.00600
Tl7 -0.00160 0.00272 -0.00318
Tl8 -0.00100 -0.00068 -0.00443

Ce2 moved by 0.01500 0.00000 0.00000; energy -217817.728917
O1 -0.00030 0.00030 -0.00053
O2 0.00078 0.00068 -0.00218
O3 0.00022 -0.00022 -0.00031
O4 0.00400 0.00013 -0.00085
O5 0.00044 0.00158 -0.00138
O6 0.00048 -0.00005 0.00645
O7 0.00394 0.00074 -0.00485
O8 -0.00028 -0.00036 -0.00685
O9 0.02731 0.00120 -0.00144
O10 0.02738 -0.00115 -0.00142
O11 0.02618 -0.00140 0.00277
O12 0.02291 -0.00051 0.00601
O13 0.00608 0.00049 0.00027
O14 0.00099 0.00005 0.00261
O15 0.01462 -0.00039 0.00365
O16 0.00037 0.00113 -0.01142
O17 -0.01257 0.00090 -0.00013
O18 0.00156 -0.00086 -0.00111
O19 -0.00221 -0.00136 0.00166
O20 -0.00139 -0.00118 0.00624
O21 -0.00609 0.00007 -0.00150
O22 -0.00763 -0.00052 0.00075
O23 0.00040 0.00079 0.00171
O24 -0.00003 -0.00066 -0.00258
O25 -0.00011 -0.00124 -0.00140
O26 -0.00556 -0.00009 0.00094
O27 -0.01122 0.00159 0.00127
O28 -0.01216 -0.00121 0.00107
O29 0.00785 0.00313 0.00754
O30 0.00015 0.00057 -0.00164
O31 -0.01208 -0.00069 0.00046
O32 0.02634 0.00276 0.00240
O33 -0.00016 0.00008 0.00214
O34 0.00100 0.00003 -0.00127
O35 0.00709 -0.00076 0.00082
O36 -0.00102 0.00092 -0.00028
Zn1 -0.00201 -0.00120 0.00036
Zn2 0.00138 0.00060 0.00061
Zn3 -0.00305 -0.00009 0.00098
Zn4 0.00381 0.00118 0.00042
Zn5 -0.00009 0.00022 0.00085
Zn6 -0.00145 -0.00001 -0.00129
Zn7 0.00086 -0.00029 -0.00021
Zn8 -0.00116 0.00065 0.00057
Ce1 -0.01029 -0.00026 -0.00065
Ce2 -0.23284 0.00173 -0.00272
Ce3 0.00515 -0.02600 -0.01973
Ce4 0.00130 0.02283 -0.02003
Ce5 -0.00245 -0.02525 0.01862
Ce6 0.00276 0.02509 -0.02022
Ce7 0.11165 -0.00016 -0.00172
Ce8 0.00779 0.00015 -0.00151
Ce9 0.00362 -0.02675 0.02021
Ce10 0.00027 0.02416 0.01701
Ce11 0.00282 -0.02668 -0.02392
Ce12 0.00612 0.02539 0.01948
Tl1 -0.00030 -0.00020 0.00061
Tl2 0.00003 0.00063 0.00094
Tl3 0.00115 0.00108 0.00086
Tl4 0.00031 -0.00122 0.00232
Tl5 -0.00178 0.00067 0.00156
Tl6 0.00234 -0.00244 -0.00068
Tl7 -0.00194 0.00231 0.00003
Tl8 -0.00130 -0.00055 -0.00048

Ce2 moved by -0.01500 0.00000 0.00000; energy -217817.728922
O1 0.00062 0.00023 -0.00046
O2 0.00085 -0.00083 0.00255
O3 -0.00035 -0.00054 -0.00005
O4 -0.00466 -0.00024 0.00150
O5 0.00141 0.00134 -0.00136
O6 0.00061 0.00013 -0.00712
O7 -0.00164 0.00041 0.00407
O8 0.00160 0.00078 0.00678
O9 -0.02806 -0.00106 0.00238
O10 -0.02732 0.00117 0.00224
O11 -0.02581 0.00132 -0.00104
O12 -0.02004 0.00048 -0.00242
O13 -0.00680 0.00033 0.00044
O14 -0.00101 0.00026 -0.00054
O15 -0.01204 0.00053 -0.00391
O16 -0.00205 -0.00128 0.01182
O17 0.01266 -0.00030 0.00093
O18 0.00091 -0.00074 -0.00048
O19 0.00148 0.00108 -0.00378
O20 0.00026 -0.00031 -0.00682
O21 0.00705 -0.00010 0.00097
O22 0.00736 -0.00002 0.00087
O23 -0.00131 -0.00023 -0.00246
O24 -0.00062 -0.00009 0.00149
O25 -0.00092 -0.00057 -0.00030
O26 0.00657 -0.00005 -0.00022
O27 0.01116 -0.00125 0.00021
O28 0.01153 0.00092 -0.00004
O29 -0.01039 -0.00225 -0.00520
O30 0.00009 -0.00068 0.00314
O31 0.01214 0.00062 0.00178
O32 -0.02630 -0.00281 -0.00053
O33 0.00027 -0.00016 -0.00131
O34 -0.00080 -0.00023 0.00229
O35 -0.00718 -0.00063 -0.00017
O36 -0.00062 0.00090 -0.00028
Zn1 0.00348 -0.00068 0.00048
Zn2 -0.00341 0.00010 0.00107
Zn3 0.00214 -0.00048 -0.00026
Zn4 -0.00267 0.00081 0.00021
Zn5 -0.00079 0.00004 -0.00146
Zn6 0.00130 0.00002 -0.00148
Zn7 -0.00148 -0.00060 -0.00064
Zn8 -0.00128 0.00046 0.00021
Ce1 0.01042 0.00012 -0.00195
Ce2 0.23155 -0.00160 -0.00079
Ce3 -0.00440 0.02566 0.01904
Ce4 -0.00088 -0.02239 0.01915
Ce5 0.00204 0.02480 -0.01984
Ce6 -0.00084 -0.02443 0.01776
Ce7 -0.11107 -0.00059 -0.00149
Ce8 -0.00831 0.00043 -0.00197
Ce9 -0.00413 0.02516 -0.02136
Ce10 -0.00067 -0.02383 -0.01923
Ce11 -0.00283 0.02555 0.02178
Ce12 -0.00649 -0.02535 -0.02077
Tl1 0.00087 0.00009 0.00012
Tl2 0.00013 0.00057 0.00111
Tl3 0.00192 0.00059 0.00270
Tl4 0.00092 -0.00122 0.00285
Tl5 -0.00181 0.00084 0.00095
Tl6 0.00069 -0.00203 -0.00075
Tl7 -0.00200 0.00237 -0.00025
Tl8 -0.00107 -0.00047 -0.00021

Ce2 moved by 0.00002 0.01500 -0.00001; energy -217817.729101
O1 0.00003 0.00039 -0.00052
O2 0.00067 -0.00644 0.00096
O3 0.00009 0.00000 -0.00034
O4 -0.00056 -0.00008 0.00647
O5 0.00057 0.00203 -0.00193
O6 0.00077 0.00521 -0.00095
O7 0.00141 0.00282 -0.00535
O8 0.00083 0.00577 0.00062
O9 -0.00183 0.01152 0.00867
O10 0.00211 0.00134 -0.01122
O11 0.00327 0.00059 0.01029
O12 0.00202 0.02623 0.00228
O13 -0.00085 0.00180 0.00611
O14 -0.00083 -0.01093 0.00079
O15 0.00134 0.02737 -0.00096
O16 -0.00089 0.02684 -0.00085
O17 0.00064 0.00033 -0.00141
O18 0.00122 -0.00040 -0.00115
O19 -0.00158 -0.00153 0.00151
O20 -0.00059 0.00483 -0.00025
O21 0.00120 0.00080 0.00183
O22 -0.00035 0.00010 -0.00134
O23 -0.00042 -0.00659 -0.00121
O24 -0.00052 -0.00797 -0.00069
O25 -0.00033 -0.00149 -0.00092
O26 0.00120 -0.00004 -0.00186
O27 0.00012 -0.00005 0.00257
O28 -0.00029 0.00091 -0.00131
O29 -0.00094 0.02579 0.00231
O30 0.00082 -0.01211 0.00041
O31 -0.00002 0.00117 0.00271
O32 -0.00103 0.01316 0.00282
O33 0.00116 -0.01074 0.00090
O34 -0.00067 -0.01179 0.00113
O35 -0.00038 -0.00019 -0.00650
O36 -0.00078 0.00076 -0.00031
Zn1 0.00046 -0.00359 0.00043
Zn2 -0.00097 -0.00106 0.00097
Zn3 -0.00034 -0.00353 0.00069
Zn4 0.00045 0.00027 0.00049
Zn5 -0.00025 0.00040 0.00104
Zn6 0.00012 0.00226 -0.00161
Zn7 -0.00020 0.00070 -0.00026
Zn8 -0.00121 0.00058 0.00051
Ce1 0.00050 0.10494 -0.00366
Ce2 0.00140 -0.20821 -0.00579
Ce3 -0.02619 0.00430 0.02089
Ce4 0.02148 0.00064 -0.01861
Ce5 -0.02462 0.00255 -0.02278
Ce6 0.02680 0.00167 -0.02086
Ce7 -0.00004 -0.01149 -0.00174
Ce8 -0.00038 0.00832 -0.00193
Ce9 -0.02599 0.00450 -0.02002
Ce10 0.02310 0.00107 0.01675
Ce11 -0.02449 -0.00316 0.01712
Ce12 0.02444 0.00719 0.01955
Tl1 0.00059 0.00175 0.00061
Tl2 0.00007 0.00053 0.00090
Tl3 0.00172 0.00045 0.00123
Tl4 0.00060 -0.00124 0.00276
Tl5 -0.00185 0.00068 0.00114
Tl6 0.00137 -0.00139 -0.00067
Tl7 -0.00209 0.00209 -0.00044
Tl8 -0.00120 -0.00061 -0.00011

Ce2 moved by -0.00002 -0.01500 0.00001; energy -217817.729105
O1 0.00029 0.00013 -0.00044
O2 0.00095 0.00630 -0.00061
O3 -0.00022 -0.00075 -0.00002
O4 -0.00009 -0.00003 -0.00572
O5 0.00130 0.00089 -0.00082
O6 0.00032 -0.00514 0.00016
O7 0.00095 -0.00173 0.00458
O8 0.00049 -0.00537 -0.00056
O9 0.00110 -0.00913 -0.00858
O10 -0.00207 -0.00324 0.01143
O11 -0.00297 -0.00276 -0.00784
O12 -0.00218 -0.02630 -0.00037
O13 0.00013 -0.00101 -0.00549
O14 0.00042 0.01125 0.00116
O15 -0.00137 -0.02726 0.00185
O16 0.00113 -0.02699 0.00190
O17 -0.00056 -0.00004 0.00237
O18 0.00124 -0.00120 -0.00044
O19 0.00085 0.00124 -0.00362
O20 -0.00055 -0.00633 -0.00025
O21 -0.00025 -0.00081 -0.00239
O22 0.00008 -0.00066 0.00293
O23 -0.00051 0.00716 0.00049
O24 -0.00011 0.00722 -0.00036
O25 -0.00070 -0.00034 -0.00076
O26 -0.00019 -0.00009 0.00260
O27 -0.00017 -0.00003 -0.00124
O28 -0.00033 -0.00082 0.00219
O29 0.00079 -0.02484 -0.00102
O30 -0.00030 0.01201 0.00091
O31 0.00007 -0.00085 -0.00034
O32 0.00110 -0.01052 0.00035
O33 -0.00063 0.01065 0.00006
O34 0.00049 0.01158 0.00002
O35 0.00030 -0.00119 0.00702
O36 -0.00087 0.00106 -0.00025
Zn1 0.00103 0.00169 0.00041
Zn2 -0.00107 0.00177 0.00075
Zn3 -0.00054 0.00295 0.00002
Zn4 0.00068 0.00172 0.00011
Zn5 -0.00064 -0.00013 -0.00166
Zn6 -0.00028 -0.00225 -0.00119
Zn7 -0.00041 -0.00160 -0.00060
Zn8 -0.00123 0.00053 0.00027
Ce1 -0.00033 -0.10479 0.00105
Ce2 -0.00125 0.20725 0.00285
Ce3 0.02765 -0.00393 -0.02163
Ce4 -0.02165 0.00045 0.01770
Ce5 0.02488 -0.00230 0.02162
Ce6 -0.02416 -0.00173 0.01837
Ce7 0.00025 0.01074 -0.00149
Ce8 -0.00011 -0.00776 -0.00154
Ce9 0.02475 -0.00675 0.01889
Ce10 -0.02283 -0.00142 -0.01896
Ce11 0.02381 0.00127 -0.01933
Ce12 -0.02551 -0.00647 -0.02086
Tl1 -0.00002 -0.00186 0.00014
Tl2 0.00009 0.00066 0.00115
Tl3 0.00133 0.00122 0.00233
Tl4 0.00064 -0.00120 0.00241
Tl5 -0.00174 0.00083 0.00137
Tl6 0.00166 -0.00308 -0.00076
Tl7 -0.00186 0.00258 0.00022
Tl8 -0.00116 -0.00042 -0.00057

Ce2 moved by 0.00240 0.00181 0.01470; energy -217817.728823
O1 0.00061 0.00009 -0.00692
O2 0.00151 0.00024 -0.00523
O3 0.00082 0.00021 -0.00644
O4 0.00028 0.00109 -0.00636
O5 0.00031 0.00261 -0.00727
O6 0.00180 0.00023 -0.00600
O7 0.00174 0.00070 -0.01092
O8 -0.00074 0.00059 -0.00675
O9 0.00416 0.01210 0.02416
O10 0.00511 -0.01325 0.01951
O11 0.00386 0.00923 0.02654
O12 0.00457 0.00306 0.03812
O13 0.00133 0.00207 -0.00658
O14 -0.00505 -0.00202 0.01154
O15 0.01138 0.00327 0.02869
O16 -0.01312 0.00351 0.02024
O17 -0.00287 0.00459 0.00924
O18 0.00147 -0.00171 -0.00565
O19 0.00035 0.00081 -0.00726
O20 0.00062 0.00065 -0.00603
O21 -0.00091 0.00063 -0.00451
O22 -0.00110 -0.00097 -0.00352
O23 0.00008 -0.00046 -0.00466
O24 -0.00093 -0.00108 -0.00486
O25 0.00052 -0.00109 -0.00746
O26 0.00045 -0.00108 -0.00318
O27 -0.00090 -0.00279 0.01357
O28 -0.00164 0.00338 0.01247
O29 0.00486 0.00341 0.02917
O30 0.00498 -0.00269 0.00882
O31 -0.00238 -0.00413 0.01192
O32 0.00353 -0.00305 0.03342
O33 -0.00211 -0.00069 0.01365
O34 0.00300 -0.00138 0.01275
O35 0.00103 -0.00324 -0.00764
O36 -0.00207 0.00104 -0.00644
Zn1 0.00051 -0.00126 0.00809
Zn2 -0.00269 0.00061 0.00582
Zn3 -0.00049 -0.00023 0.00726
Zn4 0.00085 0.00090 0.00601
Zn5 -0.00016 0.00053 0.00568
Zn6 -0.00017 -0.00158 0.00381
Zn7 -0.00074 -0.00022 0.00400
Zn8 -0.00080 0.00122 0.00468
Ce1 -0.00219 0.01513 -0.06798
Ce2 -0.03820 -0.02924 -0.23914
Ce3 -0.02432 0.01786 0.01586
Ce4 -0.01404 -0.01343 0.01380
Ce5 0.01407 -0.02480 0.02024
Ce6 -0.01609 -0.01579 0.01091
Ce7 0.01878 -0.00289 -0.07119
Ce8 0.00212 0.00213 -0.03058
Ce9 0.01797 -0.02666 0.01691
Ce10 0.01976 0.02302 0.01972
Ce11 -0.02179 0.01346 0.01720
Ce12 0.02392 0.02601 0.01977
Tl1 -0.00038 0.00112 0.00553
Tl2 0.00052 0.00052 0.00462
Tl3 0.00178 0.00148 0.00685
Tl4 0.00040 -0.00131 0.00644
Tl5 -0.00168 0.00043 0.00483
Tl6 0.00217 -0.00213 0.00387
Tl7 -0.00233 0.00160 0.00295
Tl8 -0.00138 -0.00030 0.00389

Ce2 moved by -0.00240 -0.00181 -0.01470; energy -217817.728868
O1 -0.00029 0.00043 0.00595
O2 0.00010 -0.00041 0.00562
O3 -0.00096 -0.00097 0.00609
O4 -0.00095 -0.00123 0.00706
O5 0.00156 0.00030 0.00453
O6 -0.00074 -0.00017 0.00526
O7 0.00062 0.00046 0.01020
O8 0.00205 -0.00014 0.00670
O9 -0.00498 -0.01141 -0.02359
O10 -0.00514 0.01230 -0.01940
O11 -0.00341 -0.00998 -0.02439
O12 -0.00255 -0.00305 -0.03469
O13 -0.00202 -0.00123 0.00727
O14 0.00486 0.00228 -0.00941
O15 -0.01082 -0.00319 -0.02813
O16 0.01225 -0.00373 -0.02004
O17 0.00288 -0.00416 -0.00829
O18 0.00099 0.00011 0.00405
O19 -0.00109 -0.00110 0.00520
O20 -0.00176 -0.00213 0.00552
O21 0.00188 -0.00066 0.00393
O22 0.00086 0.00044 0.00509
O23 -0.00102 0.00104 0.00389
O24 0.00030 0.00035 0.00376
O25 -0.00155 -0.00072 0.00577
O26 0.00052 0.00094 0.00394
O27 0.00090 0.00287 -0.01227
O28 0.00107 -0.00344 -0.01160
O29 -0.00577 -0.00242 -0.02743
O30 -0.00461 0.00253 -0.00734
O31 0.00235 0.00429 -0.00951
O32 -0.00338 0.00459 -0.03046
O33 0.00239 0.00064 -0.01287
O34 -0.00296 0.00121 -0.01173
O35 -0.00108 0.00183 0.00819
O36 0.00042 0.00078 0.00589
Zn1 0.00100 -0.00061 -0.00730
Zn2 0.00065 0.00010 -0.00411
Zn3 -0.00041 -0.00036 -0.00652
Zn4 0.00030 0.00110 -0.00540
Zn5 -0.00073 -0.00027 -0.00632
Zn6 0.00002 0.00159 -0.00659
Zn7 0.00014 -0.00068 -0.00486
Zn8 -0.00164 -0.00011 -0.00389
Ce1 0.00232 -0.01515 0.06535
Ce2 0.03757 0.02888 0.23547
Ce3 0.02573 -0.01799 -0.01643
Ce4 0.01408 0.01412 -0.01496
Ce5 -0.01397 0.02425 -0.02145
Ce6 0.01846 0.01617 -0.01312
Ce7 -0.01843 0.00216 0.06791
Ce8 -0.00261 -0.00154 0.02709
Ce9 -0.01902 0.02511 -0.01797
Ce10 -0.01947 -0.02259 -0.02181
Ce11 0.02110 -0.01486 -0.01948
Ce12 -0.02506 -0.02611 -0.02111
Tl1 0.00095 -0.00122 -0.00479
Tl2 -0.00035 0.00068 -0.00256
Tl3 0.00127 0.00019 -0.00330
Tl4 0.00085 -0.00112 -0.00126
Tl5 -0.00191 0.00108 -0.00232
Tl6 0.00085 -0.00234 -0.00529
Tl7 -0.00162 0.00308 -0.00317
Tl8 -0.00099 -0.00073 -0.00458

Ce3 moved by 0.01500 0.00000 0.00000; energy -217817.728917
O1 0.00012 0.00023 -0.00005
O2 0.00072 -0.00021 0.00096
O3 -0.00056 0.00037 -0.00176
O4 -0.00216 -0.00022 -0.00024
O5 -0.00255 -0.00034 0.00471
O6 0.01692 -0.00047 -0.00427
O7 -0.02123 0.00320 -0.00643
O8 0.00080 0.00026 0.00056
O9 -0.00203 0.00014 -0.00111
O10 0.01140 0.00049 -0.00650
O11 0.00046 0.00023 0.00977
O12 0.00584 -0.00011 0.00199
O13 -0.00058 0.00046 0.00141
O14 0.00581 0.00025 0.00200
O15 0.02577 0.00377 0.00318
O16 -0.01178 -0.00228 -0.00175
O17 0.00045 0.00010 -0.00638
O18 0.00111 -0.00062 -0.00012
O19 -0.00055 -0.00016 -0.00032
O20 -0.00068 -0.00083 0.00033
O21 0.00320 -0.00293 -0.00196
O22 0.03811 0.00110 -0.02359
O23 0.01859 -0.00228 -0.00031
O24 -0.00920 0.00374 -0.00005
O25 -0.00063 -0.00086 -0.00277
O26 0.00051 0.00003 0.00076
O27 0.02373 -0.00058 -0.00335
O28 0.00251 -0.00021 0.00216
O29 -0.00517 0.00047 0.00093
O30 -0.00334 -0.00003 0.00094
O31 0.00038 0.00002 -0.00062
O32 0.00008 -0.00028 0.00403
O33 -0.01233 0.00153 -0.00179
O34 0.02620 -0.00477 0.00481
O35 -0.00014 -0.00059 0.00112
O36 -0.00076 0.00099 0.00050
Zn1 0.00102 -0.00674 0.00778
Zn2 -0.00393 0.02217 -0.01612
Zn3 -0.00048 -0.00042 -0.00027
Zn4 0.00050 0.00103 -0.00021
Zn5 0.00403 0.00013 0.00196
Zn6 0.00704 0.00479 0.00377
Zn7 -0.00036 -0.00044 -0.00092
Zn8 -0.00114 0.00042 0.00027
Ce1 0.00426 0.02480 -0.02305
Ce2 0.00501 -0.02663 -0.02420
Ce3 -0.23379 -0.00980 0.03898
Ce4 0.00429 0.00046 -0.00182
Ce5 -0.00452 0.00007 -0.00242
Ce6 -0.01048 0.00424 -0.00164
Ce7 -0.00157 0.02685 0.01708
Ce8 -0.00237 -0.02412 0.01505
Ce9 0.00811 -0.00218 0.00192
Ce10 -0.00155 -0.00011 -0.00254
Ce11 0.00139 -0.00071 -0.00225
Ce12 0.11820 0.00071 0.01781
Tl1 0.00039 -0.00002 -0.00026
Tl2 0.00005 0.00052 0.00092
Tl3 0.00151 0.00075 0.00117
Tl4 -0.00134 -0.00144 0.00371
Tl5 -0.00164 0.00097 0.00139
Tl6 0.00064 -0.01658 -0.01123
Tl7 -0.00055 0.00236 0.00003
Tl8 -0.00171 -0.00059 -0.00169

Ce3 moved by -0.01500 0.00000 0.00000; energy -217817.728923
O1 0.00019 0.00030 -0.00095
O2 0.00090 0.00008 -0.00059
O3 0.00039 -0.00115 0.00140
O4 0.00130 0.00006 0.00094
O5 0.00443 0.00322 -0.00734
O6 -0.01565 0.00058 0.00342
O7 0.02361 -0.00221 0.00601
O8 0.00054 0.00015 -0.00055
O9 0.00106 -0.00014 0.00239
O10 -0.01433 -0.00027 0.00952
O11 -0.00012 -0.00023 -0.00843
O12 -0.00603 0.00001 -0.00022
O13 -0.00014 0.00035 -0.00073
O14 -0.00604 0.00009 0.00008
O15 -0.02594 -0.00378 -0.00187
O16 0.01218 0.00187 0.00297
O17 -0.00038 0.00035 0.00723
O18 0.00135 -0.00098 -0.00147
O19 -0.00018 -0.00013 -0.00180
O20 -0.00046 -0.00066 -0.00087
O21 -0.00207 0.00287 0.00140
O22 -0.03433 -0.00134 0.02264
O23 -0.01947 0.00261 -0.00054
O24 0.00850 -0.00424 -0.00094
O25 -0.00046 -0.00092 0.00109
O26 0.00051 -0.00016 -0.00001
O27 -0.02131 0.00072 0.00624
O28 -0.00296 0.00012 -0.00120
O29 0.00508 0.00044 0.00009
O30 0.00373 -0.00007 0.00049
O31 -0.00032 0.00010 0.00296
O32 -0.00006 0.00016 -0.00238
O33 0.01265 -0.00140 0.00253
O34 -0.02628 0.00462 -0.00353
O35 0.00005 -0.00079 -0.00050
O36 -0.00089 0.00082 -0.00107
Zn1 0.00071 0.00495 -0.00694
Zn2 0.00160 -0.02108 0.01759
Zn3 -0.00041 -0.00015 0.00099
Zn4 0.00063 0.00096 0.00082
Zn5 -0.00490 0.00009 -0.00272
Zn6 -0.00696 -0.00485 -0.00657
Zn7 -0.00026 -0.00046 0.00007
Zn8 -0.00129 0.00068 0.00052
Ce1 -0.00385 -0.02537 0.02072
Ce2 -0.00454 0.02726 0.02183
Ce3 0.23061 0.00969 -0.04128
Ce4 -0.00412 0.00035 0.00076
Ce5 0.00441 -0.00012 0.00101
Ce6 0.01261 -0.00390 -0.00070
Ce7 0.00158 -0.02716 -0.02008
Ce8 0.00160 0.02435 -0.01832
Ce9 -0.00887 0.00013 -0.00286
Ce10 0.00142 0.00007 0.00009
Ce11 -0.00166 -0.00085 -0.00015
Ce12 -0.11802 -0.00039 -0.01878
Tl1 0.00018 -0.00008 0.00100
Tl2 0.00012 0.00068 0.00115
Tl3 0.00155 0.00093 0.00240
Tl4 0.00260 -0.00101 0.00153
Tl5 -0.00194 0.00055 0.00112
Tl6 0.00223 0.01189 0.00965
Tl7 -0.00339 0.00233 -0.00025
Tl8 -0.00067 -0.00044 0.00099

Ce3 moved by 0.00002 0.01500 -0.00001; energy -217817.729003
O1 0.00004 0.00031 -0.00058
O2 0.00087 0.00000 0.00070
O3 0.00161 0.00002 0.00472
O4 -0.00077 -0.01437 0.00020
O5 -0.00154 0.00200 0.00107
O6 -0.00183 0.01249 -0.00471
O7 0.00714 0.00595 0.00104
O8 0.00062 0.00025 -0.00062
O9 -0.00141 -0.01236 0.00168
O10 0.00058 0.02535 0.00020
O11 0.00010 0.00528 0.00072
O12 0.00023 -0.00009 -0.00728
O13 -0.00037 0.00051 0.00022
O14 -0.00035 -0.00016 0.00884
O15 0.00041 0.01055 -0.00303
O16 -0.00014 -0.00078 0.00178
O17 0.00001 0.00422 0.00013
O18 0.00155 -0.00059 -0.00061
O19 -0.00036 -0.00008 -0.00119
O20 -0.00059 -0.00071 -0.00051
O21 -0.00243 -0.01004 -0.00322
O22 0.00125 0.01991 -0.00079
O23 0.00341 0.02157 0.01369
O24 -0.00425 0.00035 0.00148
O25 -0.00217 0.00198 -0.00600
O26 0.00052 -0.00012 0.00037
O27 -0.00159 0.02961 -0.00125
O28 0.00073 -0.01283 0.00115
O29 -0.00003 0.00030 -0.00238
O30 0.00032 -0.00018 0.00303
O31 0.00006 -0.00590 0.00086
O32 -0.00009 -0.00635 0.00094
O33 0.00028 0.00085 -0.00229
O34 -0.00111 0.01195 0.00757
O35 -0.00007 -0.00085 0.00024
O36 -0.00062 0.00076 0.00033
Zn1 -0.01691 0.00569 -0.01029
Zn2 0.02109 0.00414 -0.01015
Zn3 -0.00051 -0.00031 0.00044
Zn4 0.00065 0.00097 0.00041
Zn5 -0.00034 -0.00327 -0.00230
Zn6 0.01954 0.00690 0.00865
Zn7 -0.00039 -0.00033 -0.00065
Zn8 -0.00113 0.00020 -0.00055
Ce1 0.02524 0.00196 -0.02115
Ce2 -0.02596 0.00403 0.02076
Ce3 -0.00918 -0.22097 -0.01089
Ce4 0.00020 -0.00106 -0.00018
Ce5 -0.00020 -0.00448 -0.00030
Ce6 -0.00109 0.11272 -0.00423
Ce7 0.02542 0.00362 0.02145
Ce8 -0.02408 0.00139 -0.02113
Ce9 0.00094 0.00762 -0.00035
Ce10 -0.00021 0.00461 -0.00135
Ce11 0.00004 0.00086 -0.00092
Ce12 0.00097 -0.01398 0.00229
Tl1 0.00024 0.00016 0.00038
Tl2 0.00029 0.00136 0.00022
Tl3 0.00158 0.00086 0.00185
Tl4 0.00002 -0.00494 0.00355
Tl5 -0.00190 0.00078 0.00226
Tl6 -0.01067 -0.00159 0.00751
Tl7 -0.00212 0.00471 -0.00063
Tl8 -0.00154 -0.00050 -0.00119

Ce3 moved by -0.00002 -0.01500 0.00001; energy -217817.728998
O1 0.00029 0.00021 -0.00037
O2 0.00075 -0.00015 -0.00032
O3 -0.00172 -0.00078 -0.00506
O4 0.00023 0.01425 0.00051
O5 0.00338 0.00098 -0.00389
O6 0.00281 -0.01022 0.00263
O7 -0.00465 -0.00464 -0.00206
O8 0.00071 0.00017 0.00063
O9 0.00082 0.01237 -0.00055
O10 -0.00067 -0.02512 0.00114
O11 0.00026 -0.00527 0.00081
O12 -0.00040 0.00000 0.00893
O13 -0.00034 0.00030 0.00049
O14 0.00014 0.00049 -0.00687
O15 -0.00055 -0.00783 0.00535
O16 0.00053 0.00082 -0.00041
O17 0.00007 -0.00377 0.00083
O18 0.00091 -0.00101 -0.00098
O19 -0.00037 -0.00020 -0.00090
O20 -0.00055 -0.00077 -0.00001
O21 0.00321 0.01000 0.00270
O22 -0.00138 -0.02035 0.00221
O23 -0.00488 -0.02413 -0.01655
O24 0.00372 -0.00133 -0.00264
O25 0.00118 -0.00384 0.00435
O26 0.00049 -0.00001 0.00038
O27 0.00169 -0.02946 0.00301
O28 -0.00154 0.01276 -0.00035
O29 -0.00007 0.00063 0.00344
O30 0.00006 0.00006 -0.00157
O31 -0.00002 0.00603 0.00146
O32 0.00012 0.00622 0.00070
O33 0.00001 -0.00109 0.00319
O34 0.00105 -0.01473 -0.00523
O35 -0.00001 -0.00053 0.00037
O36 -0.00103 0.00106 -0.00089
Zn1 0.01810 -0.00760 0.01099
Zn2 -0.02276 -0.00373 0.01180
Zn3 -0.00038 -0.00028 0.00026
Zn4 0.00048 0.00102 0.00019
Zn5 -0.00058 0.00355 0.00178
Zn6 -0.02001 -0.00692 -0.01161
Zn7 -0.00022 -0.00057 -0.00021
Zn8 -0.00131 0.00091 0.00132
Ce1 -0.02553 -0.00176 0.01873
Ce2 0.02571 -0.00420 -0.02318
Ce3 0.01091 0.22183 0.01078
Ce4 -0.00001 0.00186 -0.00096
Ce5 0.00007 0.00443 -0.00116
Ce6 0.00331 -0.11273 0.00191
Ce7 -0.02469 -0.00465 -0.02439
Ce8 0.02399 -0.00054 0.01790
Ce9 -0.00170 -0.00959 -0.00050
Ce10 0.00007 -0.00466 -0.00107
Ce11 -0.00031 -0.00243 -0.00150
Ce12 -0.00182 0.01454 -0.00331
Tl1 0.00033 -0.00026 0.00035
Tl2 -0.00012 -0.00017 0.00183
Tl3 0.00148 0.00081 0.00170
Tl4 0.00121 0.00251 0.00163
Tl5 -0.00170 0.00073 0.00024
Tl6 0.01384 -0.00270 -0.00896
Tl7 -0.00184 -0.00004 0.00040
Tl8 -0.00082 -0.00052 0.00051

Ce3 moved by 0.00240 0.00181 0.01470; energy -217817.729029
O1 -0.00026 0.00051 -0.00886
O2 0.00198 0.00081 -0.00652
O3 -0.00024 0.00034 -0.00362
O4 -0.00886 -0.00240 0.00733
O5 0.00197 0.00345 -0.00586
O6 0.00286 0.00193 0.02256
O7 -0.01261 0.00008 0.00814
O8 0.00014 -0.00027 -0.00528
O9 0.00155 -0.00188 0.01169
O10 0.00044 0.00407 0.02788
O11 0.00146 0.00023 -0.00552
O12 0.00131 -0.00167 -0.00668
O13 0.00041 0.00053 -0.00567
O14 0.00121 0.00197 -0.00475
O15 0.00444 -0.00319 0.02887
O16 -0.00141 -0.00380 0.01138
O17 -0.00111 0.00059 -0.00798
O18 0.00154 -0.00177 -0.00477
O19 -0.00003 0.00039 -0.00864
O20 -0.00012 -0.00046 -0.00572
O21 0.00668 0.00384 0.00807
O22 0.00063 0.00021 0.03568
O23 0.00744 0.00553 0.03413
O24 -0.00228 -0.00232 0.00853
O25 -0.00212 -0.00043 -0.00597
O26 0.00076 -0.00046 -0.00401
O27 0.00452 0.00349 0.02911
O28 -0.00271 -0.00138 0.01191
O29 -0.00100 -0.00025 -0.00401
O30 -0.00061 0.00041 -0.00304
O31 -0.00028 -0.00080 -0.00289
O32 0.00056 -0.00042 -0.00231
O33 -0.00200 0.00387 0.00940
O34 0.00465 0.00583 0.03169
O35 0.00039 -0.00156 -0.00506
O36 -0.00183 0.00112 -0.00617
Zn1 0.01040 -0.00818 0.00715
Zn2 -0.01277 -0.01282 0.00904
Zn3 -0.00039 0.00003 0.00526
Zn4 0.00026 0.00026 0.00612
Zn5 -0.00079 -0.00037 0.00216
Zn6 0.01715 0.00813 0.00567
Zn7 -0.00091 -0.00046 0.00434
Zn8 -0.00064 0.00052 0.00386
Ce1 -0.01453 -0.01526 0.01012
Ce2 -0.02144 0.01720 0.01432
Ce3 0.00051 -0.03865 -0.21772
Ce4 0.00060 0.00037 0.01149
Ce5 -0.00220 -0.00111 0.01306
Ce6 -0.00367 0.01852 -0.06540
Ce7 0.02073 0.02795 0.02238
Ce8 0.01309 -0.02429 0.01696
Ce9 0.00081 0.00193 -0.02619
Ce10 -0.00086 0.00055 0.00921
Ce11 0.00024 -0.00165 0.00766
Ce12 -0.00142 0.00130 -0.06028
Tl1 -0.00075 0.00069 0.00521
Tl2 0.00108 0.00067 0.00437
Tl3 0.00202 0.00197 0.00705
Tl4 0.00309 -0.00280 0.01274
Tl5 -0.00143 0.00091 0.00455
Tl6 -0.01134 0.00693 0.00958
Tl7 -0.00245 0.00184 0.00083
Tl8 -0.00185 -0.00036 0.00337

Ce3 moved by -0.00240 -0.00181 -0.01470; energy -217817.729045
O1 0.00061 0.00001 0.00798
O2 -0.00036 -0.00096 0.00690
O3 0.00013 -0.00112 0.00321
O4 0.00819 0.00234 -0.00671
O5 -0.00011 -0.00052 0.00305
O6 -0.00178 -0.00088 -0.02388
O7 0.01509 0.00107 -0.00914
O8 0.00120 0.00069 0.00529
O9 -0.00238 0.00185 -0.01040
O10 -0.00122 -0.00385 -0.02624
O11 -0.00106 -0.00021 0.00701
O12 -0.00143 0.00154 0.00838
O13 -0.00112 0.00028 0.00638
O14 -0.00139 -0.00161 0.00681
O15 -0.00449 0.00465 -0.02676
O16 0.00175 0.00366 -0.00996
O17 0.00115 -0.00013 0.00881
O18 0.00093 0.00017 0.00317
O19 -0.00071 -0.00067 0.00655
O20 -0.00103 -0.00104 0.00521
O21 -0.00569 -0.00387 -0.00868
O22 -0.00011 -0.00068 -0.03422
O23 -0.00873 -0.00730 -0.03629
O24 0.00171 0.00149 -0.00972
O25 0.00113 -0.00140 0.00428
O26 0.00024 0.00033 0.00476
O27 -0.00258 -0.00331 -0.02596
O28 0.00211 0.00124 -0.01090
O29 0.00087 0.00116 0.00508
O30 0.00098 -0.00051 0.00452
O31 0.00032 0.00091 0.00525
O32 -0.00051 0.00028 0.00401
O33 0.00223 -0.00397 -0.00850
O34 -0.00461 -0.00676 -0.03006
O35 -0.00046 0.00019 0.00569
O36 0.00018 0.00069 0.00560
Zn1 -0.00895 0.00635 -0.00626
Zn2 0.01076 0.01355 -0.00723
Zn3 -0.00050 -0.00061 -0.00455
Zn4 0.00088 0.00174 -0.00554
Zn5 -0.00012 0.00066 -0.00271
Zn6 -0.01754 -0.00827 -0.00851
Zn7 0.00030 -0.00044 -0.00520
Zn8 -0.00182 0.00060 -0.00307
Ce1 0.01448 0.01507 -0.01286
Ce2 0.02126 -0.01691 -0.01698
Ce3 -0.00148 0.03934 0.21507
Ce4 -0.00039 0.00043 -0.01262
Ce5 0.00204 0.00105 -0.01446
Ce6 0.00590 -0.01837 0.06318
Ce7 -0.01997 -0.02803 -0.02518
Ce8 -0.01333 0.02439 -0.02022
Ce9 -0.00160 -0.00393 0.02528
Ce10 0.00071 -0.00061 -0.01167
Ce11 -0.00050 0.00009 -0.01012
Ce12 0.00085 -0.00086 0.05916
Tl1 0.00132 -0.00080 -0.00448
Tl2 -0.00091 0.00053 -0.00230
Tl3 0.00104 -0.00030 -0.00350
Tl4 -0.00191 0.00040 -0.00764
Tl5 -0.00218 0.00059 -0.00204
Tl6 0.01455 -0.01147 -0.01102
Tl7 -0.00151 0.00283 -0.00103
Tl8 -0.00050 -0.00067 -0.00404

Ce4 moved by 0.01500 0.00000 0.00000; energy -217817.728914
O1 -0.00044 -0.00018 0.00088
O2 -0.00841 0.00477 -0.00286
O3 -0.00054 -0.00049 0.00016
O4 -0.00037 -0.00005 0.00037
O5 0.00123 0.00138 -0.00122
O6 0.00051 0.00008 -0.00024
O7 0.00138 0.00045 -0.00026
O8 -0.01194 -0.00275 0.00114
O9 -0.00041 0.00004 0.00282
O10 -0.00020 0.00012 0.00769
O11 0.01365 0.00241 0.00425
O12 -0.01200 -0.00189 0.00254
O13 0.02299 -0.00032 0.01016
O14 -0.01236 0.00204 0.00204
O15 -0.00458 0.00007 0.00066
O16 0.00411 -0.00008 0.00049
O17 0.01423 0.00070 0.01014
O18 0.00068 -0.00207 -0.00455
O19 0.03173 0.01521 -0.01773
O20 0.01734 -0.00036 -0.00378
O21 0.00056 -0.00010 -0.00038
O22 -0.00014 -0.00016 0.00046
O23 -0.00069 0.00033 -0.00027
O24 -0.00008 -0.00037 -0.00055
O25 -0.00066 -0.00130 -0.00194
O26 -0.00281 -0.00431 -0.00133
O27 -0.00044 -0.00036 -0.00693
O28 -0.00040 0.00010 -0.00200
O29 0.02379 -0.00300 0.00064
O30 0.02224 0.00143 0.00022
O31 -0.00104 0.00053 0.00216
O32 0.00156 0.00018 -0.00148
O33 0.00591 -0.00002 0.00033
O34 -0.00458 -0.00012 0.00084
O35 0.00228 -0.00245 0.00103
O36 -0.00403 -0.00077 0.00173
Zn1 0.00085 -0.00100 0.00024
Zn2 -0.00101 0.00025 0.00093
Zn3 0.00540 0.01912 0.00971
Zn4 0.00541 -0.00361 -0.00419
Zn5 -0.00057 0.00034 -0.00022
Zn6 -0.00003 -0.00011 -0.00127
Zn7 0.01275 0.01015 -0.00470
Zn8 0.00027 0.00135 0.00025
Ce1 0.00109 -0.02437 -0.01844
Ce2 0.00108 0.02181 -0.01864
Ce3 0.00472 0.00014 -0.00046
Ce4 -0.23348 -0.01421 0.00983
Ce5 0.11868 -0.00310 -0.01835
Ce6 0.00252 0.00001 -0.00124
Ce7 0.00429 -0.02182 0.01770
Ce8 0.00406 0.02255 0.01686
Ce9 -0.00178 -0.00105 -0.00037
Ce10 0.00848 0.00047 -0.00158
Ce11 -0.01407 -0.00161 0.00325
Ce12 -0.00441 0.00029 -0.00038
Tl1 0.00189 -0.00884 0.00745
Tl2 -0.00003 0.00074 0.00013
Tl3 -0.01140 -0.00434 -0.00511
Tl4 0.00109 -0.00114 0.00219
Tl5 -0.00072 0.00066 0.00240
Tl6 0.00139 -0.00215 -0.00091
Tl7 -0.00192 0.00219 -0.00007
Tl8 -0.00273 -0.00133 -0.00019

Ce4 moved by -0.01500 0.00000 0.00000; energy -217817.728921
O1 0.00071 0.00071 -0.00180
O2 0.00996 -0.00467 0.00307
O3 0.00039 -0.00028 -0.00051
O4 -0.00027 -0.00006 0.00033
O5 0.00064 0.00153 -0.00150
O6 0.00059 -0.00001 -0.00049
O7 0.00095 0.00067 -0.00051
O8 0.01322 0.00290 -0.00124
O9 -0.00036 -0.00004 -0.00159
O10 0.00023 0.00008 -0.00647
O11 -0.01129 -0.00239 -0.00395
O12 0.01181 0.00159 -0.00068
O13 -0.02099 0.00136 -0.00759
O14 0.01213 -0.00151 0.00009
O15 0.00446 0.00003 0.00050
O16 -0.00371 -0.00009 0.00082
O17 -0.01747 -0.00033 -0.01127
O18 0.00181 0.00046 0.00291
O19 -0.03282 -0.01617 0.01724
O20 -0.01832 -0.00102 0.00342
O21 0.00038 0.00007 -0.00015
O22 -0.00016 -0.00039 0.00116
O23 -0.00023 0.00023 -0.00045
O24 -0.00056 -0.00038 -0.00053
O25 -0.00037 -0.00053 0.00025
O26 0.00360 0.00422 0.00207
O27 0.00039 0.00048 0.00842
O28 -0.00024 -0.00019 0.00293
O29 -0.02385 0.00383 0.00018
O30 -0.02185 -0.00153 0.00110
O31 0.00094 -0.00042 0.00012
O32 -0.00138 -0.00029 0.00308
O33 -0.00561 -0.00006 0.00051
O34 0.00460 -0.00008 0.00024
O35 -0.00212 0.00104 -0.00039
O36 0.00235 0.00258 -0.00229
Zn1 0.00063 -0.00089 0.00058
Zn2 -0.00103 0.00046 0.00075
Zn3 -0.00638 -0.01934 -0.00881
Zn4 -0.00402 0.00562 0.00480
Zn5 -0.00031 -0.00008 -0.00040
Zn6 -0.00014 0.00012 -0.00154
Zn7 -0.01325 -0.01109 0.00391
Zn8 -0.00270 -0.00025 0.00054
Ce1 -0.00117 0.02388 0.01559
Ce2 -0.00110 -0.02131 0.01572
Ce3 -0.00369 -0.00005 -0.00007
Ce4 0.23159 0.01567 -0.01030
Ce5 -0.11792 0.00292 0.01702
Ce6 -0.00032 0.00021 -0.00102
Ce7 -0.00380 0.02150 -0.02123
Ce8 -0.00433 -0.02237 -0.02061
Ce9 0.00099 -0.00094 -0.00054
Ce10 -0.00859 -0.00048 -0.00083
Ce11 0.01375 -0.00008 -0.00562
Ce12 0.00380 0.00016 -0.00071
Tl1 -0.00139 0.00861 -0.00658
Tl2 0.00021 0.00046 0.00192
Tl3 0.01436 0.00602 0.00846
Tl4 0.00015 -0.00130 0.00297
Tl5 -0.00286 0.00085 0.00012
Tl6 0.00163 -0.00233 -0.00053
Tl7 -0.00202 0.00248 -0.00015
Tl8 0.00034 0.00029 -0.00051

Ce4 moved by 0.00002 0.01500 -0.00001; energy -217817.728905
O1 0.00266 0.00120 -0.00621
O2 -0.00286 -0.00170 -0.00105
O3 -0.00016 -0.00055 -0.00012
O4 -0.00028 -0.00012 0.00042
O5 0.00061 0.00148 -0.00200
O6 0.00054 0.00010 -0.00021
O7 0.00109 0.00079 -0.00033
O8 0.00529 0.00136 0.00058
O9 -0.00040 -0.00414 0.00095
O10 -0.00002 0.00407 0.00032
O11 0.00060 0.02390 0.00139
O12 -0.00076 0.00136 -0.00015
O13 0.00265 0.01939 0.00497
O14 -0.00021 -0.00091 0.00307
O15 -0.00021 0.00016 0.00291
O16 0.00062 -0.00014 0.00759
O17 -0.00285 0.02261 -0.00181
O18 0.00149 -0.00064 -0.00297
O19 0.01182 0.02878 -0.01278
O20 -0.00319 0.03210 0.01231
O21 0.00052 -0.00015 -0.00021
O22 -0.00012 -0.00009 0.00080
O23 -0.00051 0.00027 -0.00049
O24 -0.00025 -0.00042 -0.00099
O25 -0.00048 -0.00077 -0.00083
O26 0.00406 -0.01345 0.00072
O27 -0.00006 0.00532 0.00032
O28 -0.00037 -0.00443 0.00059
O29 -0.00133 0.02016 0.00003
O30 -0.00047 0.00661 0.00737
O31 0.00134 -0.01159 0.00277
O32 -0.00095 -0.01251 0.00212
O33 0.00016 -0.00042 -0.00703
O34 0.00006 -0.00014 -0.00199
O35 -0.00442 -0.00963 0.00141
O36 -0.00188 -0.00158 0.00205
Zn1 0.00075 -0.00095 0.00033
Zn2 -0.00109 0.00034 0.00087
Zn3 0.01120 0.00152 0.00731
Zn4 -0.01677 0.00793 0.01115
Zn5 -0.00035 -0.00002 -0.00027
Zn6 -0.00015 0.00006 -0.00134
Zn7 0.01054 0.01172 -0.00411
Zn8 -0.00150 0.00260 0.00058
Ce1 -0.02038 0.00459 0.01676
Ce2 0.02291 0.00006 -0.01926
Ce3 0.00057 -0.00141 -0.00011
Ce4 -0.01459 -0.23504 0.00184
Ce5 0.00311 -0.01435 -0.00353
Ce6 0.00117 0.00155 -0.00127
Ce7 -0.02250 -0.00028 -0.01885
Ce8 0.02260 0.00497 0.01767
Ce9 -0.00045 0.00303 -0.00056
Ce10 0.00016 0.00882 -0.00339
Ce11 0.00174 0.11751 -0.02049
Ce12 -0.00038 -0.00379 -0.00024
Tl1 -0.00265 0.00177 -0.00228
Tl2 -0.00047 0.00043 -0.00033
Tl3 -0.00292 -0.01457 0.00144
Tl4 0.00116 -0.00133 0.00335
Tl5 -0.00218 -0.00073 0.00135
Tl6 0.00156 -0.00221 -0.00082
Tl7 -0.00185 0.00257 -0.00034
Tl8 -0.00104 -0.00099 0.00103

Ce4 moved by -0.00002 -0.01500 0.00001; energy -217817.728906
O1 -0.00233 -0.00063 0.00519
O2 0.00450 0.00134 0.00143
O3 0.00002 -0.00022 -0.00023
O4 -0.00037 0.00001 0.00029
O5 0.00124 0.00144 -0.00074
O6 0.00056 -0.00002 -0.00052
O7 0.00123 0.00034 -0.00044
O8 -0.00379 -0.00073 -0.00055
O9 -0.00039 0.00414 0.00032
O10 0.00005 -0.00387 0.00079
O11 -0.00033 -0.02394 -0.00019
O12 0.00056 -0.00131 0.00185
O13 -0.00319 -0.01846 -0.00415
O14 -0.00002 0.00108 -0.00107
O15 0.00009 -0.00005 -0.00177
O16 -0.00020 -0.00002 -0.00618
O17 0.00302 -0.02221 0.00263
O18 0.00100 -0.00092 0.00138
O19 -0.01317 -0.02914 0.01194
O20 0.00162 -0.03072 -0.01071
O21 0.00043 0.00013 -0.00031
O22 -0.00016 -0.00045 0.00081
O23 -0.00042 0.00028 -0.00023
O24 -0.00038 -0.00035 -0.00006
O25 -0.00055 -0.00105 -0.00083
O26 -0.00283 0.01322 -0.00010
O27 0.00002 -0.00522 0.00102
O28 -0.00025 0.00434 0.00036
O29 0.00117 -0.01690 -0.00045
O30 0.00084 -0.00983 -0.00766
O31 -0.00108 0.01173 -0.00034
O32 0.00076 0.01240 -0.00036
O33 0.00015 0.00034 0.00802
O34 -0.00004 -0.00007 0.00306
O35 0.00410 0.00823 -0.00092
O36 0.00023 0.00337 -0.00261
Zn1 0.00073 -0.00094 0.00049
Zn2 -0.00095 0.00036 0.00081
Zn3 -0.01198 -0.00236 -0.00654
Zn4 0.01758 -0.00592 -0.01031
Zn5 -0.00053 0.00028 -0.00035
Zn6 -0.00001 -0.00005 -0.00147
Zn7 -0.01119 -0.01249 0.00332
Zn8 -0.00096 -0.00150 0.00021
Ce1 0.02093 -0.00446 -0.01971
Ce2 -0.02233 -0.00012 0.01632
Ce3 0.00045 0.00150 -0.00037
Ce4 0.01591 0.23313 -0.00215
Ce5 -0.00337 0.01434 0.00217
Ce6 0.00103 -0.00133 -0.00099
Ce7 0.02241 -0.00072 0.01541
Ce8 -0.02356 -0.00416 -0.02147
Ce9 -0.00034 -0.00502 -0.00041
Ce10 -0.00030 -0.00885 0.00098
Ce11 -0.00197 -0.11819 0.01818
Ce12 -0.00024 0.00425 -0.00086
Tl1 0.00322 -0.00173 0.00303
Tl2 0.00064 0.00077 0.00238
Tl3 0.00598 0.01608 0.00198
Tl4 0.00008 -0.00110 0.00183
Tl5 -0.00143 0.00221 0.00112
Tl6 0.00147 -0.00226 -0.00063
Tl7 -0.00209 0.00210 0.00012
Tl8 -0.00132 -0.00005 -0.00171

Ce4 moved by 0.00240 0.00181 0.01470; energy -217817.728610
O1 0.00314 -0.00243 -0.00553
O2 0.00241 0.00217 0.01279
O3 0.00145 0.00023 -0.00603
O4 0.00008 -0.00032 -0.00553
O5 0.00067 0.00258 -0.00728
O6 0.00030 -0.00007 -0.00562
O7 0.00295 0.00210 -0.00860
O8 -0.00001 -0.00165 0.01002
O9 0.00030 0.00005 -0.00378
O10 0.00124 -0.00002 -0.00587
O11 0.01102 0.00189 0.02531
O12 -0.00154 0.00410 0.00997
O13 0.00922 0.00675 0.04434
O14 -0.00203 -0.00467 0.01041
O15 -0.00058 0.00073 -0.00389
O16 0.00042 0.00123 -0.00621
O17 -0.00396 0.00194 0.03073
O18 -0.00039 -0.00324 -0.00289
O19 -0.02784 -0.02664 0.05076
O20 -0.00543 0.01121 0.04440
O21 -0.00016 -0.00008 -0.00617
O22 -0.00009 -0.00050 -0.00564
O23 -0.00066 -0.00004 -0.00661
O24 -0.00048 -0.00048 -0.00687
O25 0.00055 -0.00062 -0.00723
O26 0.00310 -0.00005 0.01271
O27 -0.00191 0.00000 -0.00816
O28 -0.00099 -0.00027 -0.00443
O29 0.00328 0.00828 0.02737
O30 0.00294 -0.00764 0.02883
O31 -0.00449 -0.00047 0.01065
O32 0.00449 -0.00130 0.00903
O33 0.00074 -0.00208 -0.00778
O34 -0.00052 -0.00074 -0.00424
O35 -0.00104 -0.00606 0.01084
O36 -0.00158 0.00256 -0.00399
Zn1 0.00094 -0.00084 0.00637
Zn2 -0.00226 0.00061 0.00617
Zn3 0.01401 0.01522 0.00536
Zn4 -0.01282 0.01110 0.00394
Zn5 -0.00061 0.00016 0.00489
Zn6 -0.00011 -0.00117 0.00415
Zn7 -0.01459 -0.01497 0.00008
Zn8 -0.00083 0.00106 0.00331
Ce1 -0.01701 0.01629 0.01498
Ce2 -0.01610 -0.01415 0.01348
Ce3 -0.00008 0.00028 0.01198
Ce4 -0.02829 -0.02834 -0.27091
Ce5 0.03370 -0.00296 -0.06810
Ce6 0.00145 0.00017 0.00921
Ce7 0.01755 -0.02087 0.01749
Ce8 0.02009 0.02264 0.01942
Ce9 -0.00068 -0.00186 0.01156
Ce10 0.00025 0.00091 -0.02832
Ce11 0.00287 0.03009 -0.06541
Ce12 -0.00121 0.00021 0.01502
Tl1 0.00668 -0.00813 0.00177
Tl2 -0.00007 -0.00003 0.00444
Tl3 0.00504 0.00798 0.04032
Tl4 0.00000 -0.00132 0.00655
Tl5 -0.00137 0.00099 0.00479
Tl6 0.00229 -0.00212 0.00485
Tl7 -0.00255 0.00181 0.00291
Tl8 -0.00091 0.00085 0.00380

Ce4 moved by -0.00240 -0.00181 -0.01470; energy -217817.728634
O1 -0.00280 0.00292 0.00456
O2 -0.00082 -0.00239 -0.01233
O3 -0.00158 -0.00099 0.00565
O4 -0.00073 0.00022 0.00620
O5 0.00119 0.00035 0.00452
O6 0.00079 0.00014 0.00486
O7 -0.00062 -0.00097 0.00779
O8 0.00136 0.00213 -0.00993
O9 -0.00109 -0.00004 0.00497
O10 -0.00124 0.00022 0.00699
O11 -0.00996 -0.00194 -0.02457
O12 0.00141 -0.00416 -0.00826
O13 -0.00736 -0.00570 -0.04205
O14 0.00188 0.00496 -0.00840
O15 0.00048 -0.00064 0.00498
O16 -0.00003 -0.00143 0.00754
O17 0.00224 -0.00155 -0.03094
O18 0.00284 0.00161 0.00128
O19 0.02499 0.02452 -0.05016
O20 0.00389 -0.01047 -0.04354
O21 0.00111 0.00006 0.00560
O22 -0.00019 -0.00005 0.00723
O23 -0.00027 0.00061 0.00585
O24 -0.00016 -0.00027 0.00577
O25 -0.00157 -0.00120 0.00552
O26 -0.00217 -0.00009 -0.01192
O27 0.00192 0.00011 0.00960
O28 0.00037 0.00018 0.00532
O29 -0.00344 -0.00647 -0.02717
O30 -0.00265 0.00612 -0.02825
O31 0.00450 0.00062 -0.00837
O32 -0.00442 0.00121 -0.00741
O33 -0.00045 0.00206 0.00868
O34 0.00055 0.00055 0.00526
O35 0.00102 0.00462 -0.01011
O36 -0.00011 -0.00076 0.00346
Zn1 0.00055 -0.00104 -0.00553
Zn2 0.00021 0.00010 -0.00446
Zn3 -0.01471 -0.01559 -0.00461
Zn4 0.01380 -0.00899 -0.00332
Zn5 -0.00028 0.00010 -0.00549
Zn6 -0.00006 0.00118 -0.00694
Zn7 0.01389 0.01400 -0.00094
Zn8 -0.00161 0.00006 -0.00253
Ce1 0.01744 -0.01658 -0.01766
Ce2 0.01649 0.01445 -0.01615
Ce3 0.00108 -0.00018 -0.01242
Ce4 0.02994 0.02909 0.26752
Ce5 -0.03392 0.00288 0.06653
Ce6 0.00075 0.00005 -0.01139
Ce7 -0.01753 0.02054 -0.02088
Ce8 -0.02097 -0.02250 -0.02315
Ce9 -0.00011 -0.00015 -0.01244
Ce10 -0.00039 -0.00098 0.02583
Ce11 -0.00313 -0.03169 0.06286
Ce12 0.00060 0.00025 -0.01611
Tl1 -0.00605 0.00792 -0.00106
Tl2 0.00024 0.00123 -0.00239
Tl3 -0.00204 -0.00626 -0.03604
Tl4 0.00124 -0.00112 -0.00136
Tl5 -0.00222 0.00051 -0.00227
Tl6 0.00074 -0.00235 -0.00627
Tl7 -0.00140 0.00287 -0.00311
Tl8 -0.00146 -0.00188 -0.00447

Ce5 moved by 0.01500 0.00000 0.00000; energy -217817.728974
O1 -0.00012 0.00121 -0.00265
O2 0.01561 0.00097 -0.00282
O3 -0.00004 -0.00050 0.00015
O4 -0.00026 -0.00002 0.00092
O5 0.00072 0.00140 -0.00087
O6 0.00062 0.00003 0.00017
O7 0.00081 0.00051 0.00021
O8 0.01864 0.00016 0.00151
O9 -0.00008 -0.00009 -0.00119
O10 0.00036 0.00017 -0.00675
O11 0.03204 -0.00203 0.00614
O12 0.02641 -0.00255 0.00501
O13 0.01897 0.00265 -0.00837
O14 0.02674 0.00252 0.00314
O15 0.00481 0.00010 0.00168
O16 -0.00420 -0.00011 0.00111
O17 0.01493 -0.00001 -0.01066
O18 0.00325 0.00064 0.00150
O19 -0.01787 0.00143 -0.00832
O20 -0.01004 0.00170 -0.00177
O21 0.00035 0.00004 0.00051
O22 -0.00031 -0.00030 0.00194
O23 -0.00029 0.00027 0.00029
O24 -0.00042 -0.00041 0.00004
O25 -0.00066 -0.00077 0.00022
O26 -0.00137 0.00005 0.00008
O27 -0.00008 0.00052 0.00981
O28 -0.00025 -0.00025 0.00383
O29 -0.01273 0.00196 -0.00130
O30 -0.01205 -0.00188 -0.00072
O31 -0.00116 0.00003 -0.00031
O32 0.00220 -0.00086 0.00311
O33 -0.00637 -0.00001 0.00065
O34 0.00508 -0.00019 0.00141
O35 0.00339 0.00072 -0.00081
O36 0.00072 0.00118 -0.00153
Zn1 0.00059 -0.00093 -0.00010
Zn2 -0.00087 0.00043 0.00020
Zn3 -0.00830 -0.02139 -0.00899
Zn4 0.00604 0.00507 0.00567
Zn5 -0.00034 0.00006 -0.00086
Zn6 -0.00015 0.00016 -0.00197
Zn7 -0.00079 -0.00625 0.00639
Zn8 -0.00259 0.00049 0.00081
Ce1 -0.00147 0.02833 0.01861
Ce2 -0.00199 -0.02451 0.01625
Ce3 -0.00396 -0.00008 -0.00168
Ce4 0.11802 0.00352 0.01439
Ce5 -0.22432 -0.00242 0.01537
Ce6 -0.00042 0.00021 -0.00250
Ce7 0.00381 0.02385 -0.02378
Ce8 0.00489 -0.02546 -0.02467
Ce9 0.00115 -0.00078 -0.00160
Ce10 -0.01118 0.00316 -0.00265
Ce11 0.00781 -0.00222 -0.00063
Ce12 0.00428 0.00012 -0.00183
Tl1 -0.00251 0.00923 -0.00478
Tl2 0.00036 0.00074 0.00124
Tl3 0.00770 0.00163 0.00105
Tl4 0.00060 -0.00131 0.00267
Tl5 -0.00308 0.00034 0.00058
Tl6 0.00153 -0.00233 -0.00126
Tl7 -0.00194 0.00245 -0.00046
Tl8 -0.00020 -0.00038 -0.00092

Ce5 moved by -0.01500 0.00000 0.00000; energy -217817.728959
O1 0.00047 -0.00071 0.00172
O2 -0.01409 -0.00124 0.00322
O3 -0.00009 -0.00026 -0.00051
O4 -0.00039 -0.00009 -0.00022
O5 0.00114 0.00152 -0.00187
O6 0.00048 0.00005 -0.00091
O7 0.00151 0.00062 -0.00098
O8 -0.01754 0.00043 -0.00144
O9 -0.00072 0.00010 0.00242
O10 -0.00032 0.00002 0.00796
O11 -0.03478 0.00206 -0.00689
O12 -0.02652 0.00234 -0.00349
O13 -0.02243 -0.00157 0.01101
O14 -0.02687 -0.00209 -0.00131
O15 -0.00491 -0.00002 -0.00059
O16 0.00460 -0.00006 0.00026
O17 -0.01158 0.00044 0.00958
O18 -0.00083 -0.00226 -0.00309
O19 0.01707 -0.00156 0.00583
O20 0.00897 -0.00341 0.00112
O21 0.00060 -0.00006 -0.00104
O22 0.00003 -0.00025 -0.00032
O23 -0.00064 0.00030 -0.00102
O24 -0.00021 -0.00034 -0.00110
O25 -0.00037 -0.00106 -0.00189
O26 0.00263 -0.00019 0.00063
O27 0.00004 -0.00040 -0.00830
O28 -0.00037 0.00017 -0.00289
O29 0.01263 -0.00129 0.00246
O30 0.01246 0.00207 0.00226
O31 0.00138 0.00010 0.00258
O32 -0.00231 0.00076 -0.00151
O33 0.00668 -0.00005 0.00026
O34 -0.00505 0.00000 -0.00038
O35 -0.00370 -0.00215 0.00143
O36 -0.00234 0.00063 0.00104
Zn1 0.00089 -0.00096 0.00092
Zn2 -0.00117 0.00028 0.00148
Zn3 0.00773 0.02114 0.00980
Zn4 -0.00513 -0.00305 -0.00508
Zn5 -0.00054 0.00020 0.00024
Zn6 -0.00001 -0.00015 -0.00084
Zn7 -0.00010 0.00528 -0.00732
Zn8 0.00016 0.00062 -0.00005
Ce1 0.00185 -0.02886 -0.02154
Ce2 0.00249 0.02501 -0.01917
Ce3 0.00497 0.00018 0.00117
Ce4 -0.11863 -0.00263 -0.01530
Ce5 0.22754 0.00186 -0.01339
Ce6 0.00262 0.00000 0.00027
Ce7 -0.00378 -0.02409 0.02021
Ce8 -0.00561 0.02555 0.02084
Ce9 -0.00194 -0.00121 0.00065
Ce10 0.01105 -0.00322 0.00044
Ce11 -0.00810 0.00070 -0.00166
Ce12 -0.00489 0.00034 0.00069
Tl1 0.00331 -0.00943 0.00546
Tl2 -0.00020 0.00045 0.00080
Tl3 -0.00462 0.00007 0.00265
Tl4 0.00063 -0.00113 0.00249
Tl5 -0.00050 0.00117 0.00190
Tl6 0.00150 -0.00214 -0.00019
Tl7 -0.00201 0.00222 0.00023
Tl8 -0.00217 -0.00063 0.00024

Ce5 moved by 0.00002 0.01500 -0.00001; energy -217817.728829
O1 -0.00202 0.00058 -0.00888
O2 -0.00409 0.03121 -0.01675
O3 -0.00025 -0.00132 0.00012
O4 -0.00018 -0.00009 0.00091
O5 0.00114 0.00144 -0.00131
O6 0.00056 -0.00005 0.00035
O7 0.00111 0.00052 0.00003
O8 0.00917 0.02556 0.01952
O9 -0.00037 -0.00473 0.00112
O10 0.00002 0.00468 0.00086
O11 -0.00054 0.02865 0.00166
O12 0.00013 0.00937 0.01158
O13 0.00317 0.02447 0.00343
O14 0.00285 0.00484 -0.00864
O15 -0.00049 0.00008 0.00839
O16 0.00028 -0.00009 0.00341
O17 0.00002 0.02431 0.00114
O18 0.00409 -0.00255 -0.00678
O19 0.00756 0.00573 -0.00202
O20 -0.00530 -0.00109 -0.00043
O21 0.00041 -0.00006 0.00013
O22 -0.00020 -0.00010 0.00111
O23 -0.00056 0.00046 -0.00057
O24 -0.00027 -0.00035 -0.00037
O25 -0.00094 -0.00105 -0.00115
O26 0.00187 -0.01498 0.00056
O27 -0.00009 0.00616 0.00101
O28 -0.00040 -0.00506 0.00073
O29 0.00063 0.00058 -0.00128
O30 -0.00029 -0.00013 0.00204
O31 0.00011 -0.01154 0.00140
O32 -0.00012 -0.01232 0.00088
O33 0.00021 -0.00003 -0.00177
O34 0.00025 0.00016 -0.00676
O35 0.00169 -0.01407 0.00099
O36 0.00029 -0.00182 0.00691
Zn1 0.00054 -0.00078 -0.00004
Zn2 -0.00077 0.00046 0.00052
Zn3 -0.02354 0.00815 0.01762
Zn4 0.01908 0.01066 0.01245
Zn5 -0.00039 0.00021 -0.00029
Zn6 -0.00005 -0.00008 -0.00156
Zn7 -0.01825 0.00735 -0.01364
Zn8 -0.00075 0.00443 0.00199
Ce1 0.02453 0.00407 0.01987
Ce2 -0.02513 0.00236 -0.02269
Ce3 0.00060 -0.00441 -0.00080
Ce4 -0.00267 -0.01394 -0.00135
Ce5 -0.00301 -0.24419 -0.00398
Ce6 0.00118 0.00438 -0.00194
Ce7 0.02427 0.00210 -0.02083
Ce8 -0.02607 0.00304 0.01800
Ce9 -0.00045 0.00066 -0.00122
Ce10 -0.00304 0.11266 -0.00215
Ce11 -0.00032 0.00771 -0.00196
Ce12 -0.00030 -0.00137 -0.00114
Tl1 0.01773 0.00351 -0.01605
Tl2 -0.00048 0.00022 -0.00035
Tl3 0.00205 -0.00166 0.00283
Tl4 0.00128 -0.00132 0.00376
Tl5 -0.00251 -0.00257 0.00363
Tl6 0.00151 -0.00238 -0.00106
Tl7 -0.00207 0.00264 -0.00072
Tl8 -0.00248 0.00075 -0.00051

Ce5 moved by -0.00002 -0.01500 0.00001; energy -217817.728826
O1 0.00232 -0.00004 0.00782
O2 0.00585 -0.03524 0.01956
O3 0.00011 0.00056 -0.00051
O4 -0.00046 -0.00001 -0.00023
O5 0.00072 0.00148 -0.00146
O6 0.00054 0.00013 -0.00109
O7 0.00123 0.00061 -0.00085
O8 -0.00716 -0.02180 -0.01736
O9 -0.00040 0.00474 0.00012
O10 0.00002 -0.00448 0.00021
O11 0.00069 -0.02869 -0.00054
O12 -0.00018 -0.00733 -0.01080
O13 -0.00397 -0.02356 -0.00242
O14 -0.00301 -0.00665 0.00989
O15 0.00037 0.00001 -0.00722
O16 0.00012 -0.00005 -0.00209
O17 0.00027 -0.02387 -0.00039
O18 -0.00159 0.00096 0.00515
O19 -0.00847 -0.00620 0.00012
O20 0.00401 -0.00019 -0.00003
O21 0.00053 0.00004 -0.00068
O22 -0.00009 -0.00044 0.00047
O23 -0.00036 0.00009 -0.00017
O24 -0.00037 -0.00042 -0.00073
O25 -0.00009 -0.00078 -0.00056
O26 -0.00102 0.01490 0.00017
O27 0.00003 -0.00606 0.00031
O28 -0.00024 0.00497 0.00020
O29 -0.00071 0.00053 0.00231
O30 0.00069 -0.00019 -0.00059
O31 -0.00019 0.01167 0.00104
O32 0.00030 0.01220 0.00089
O33 0.00010 -0.00007 0.00262
O34 -0.00023 -0.00036 0.00789
O35 -0.00158 0.01270 -0.00040
O36 -0.00194 0.00366 -0.00756
Zn1 0.00094 -0.00111 0.00088
Zn2 -0.00127 0.00024 0.00119
Zn3 0.02222 -0.00891 -0.01668
Zn4 -0.01764 -0.00859 -0.01165
Zn5 -0.00049 0.00006 -0.00030
Zn6 -0.00011 0.00008 -0.00122
Zn7 0.01798 -0.00826 0.01303
Zn8 -0.00170 -0.00333 -0.00118
Ce1 -0.02482 -0.00386 -0.02277
Ce2 0.02495 -0.00250 0.01977
Ce3 0.00042 0.00451 0.00036
Ce4 0.00302 0.01473 0.00001
Ce5 0.00188 0.24482 0.00007
Ce6 0.00102 -0.00416 -0.00029
Ce7 -0.02364 -0.00314 0.01742
Ce8 0.02601 -0.00219 -0.02174
Ce9 -0.00034 -0.00264 0.00033
Ce10 0.00295 -0.11280 -0.00036
Ce11 0.00003 -0.00932 -0.00058
Ce12 -0.00031 0.00183 0.00013
Tl1 -0.01745 -0.00356 0.01706
Tl2 0.00067 0.00098 0.00244
Tl3 0.00107 0.00330 0.00067
Tl4 -0.00004 -0.00112 0.00144
Tl5 -0.00109 0.00406 -0.00112
Tl6 0.00152 -0.00209 -0.00036
Tl7 -0.00188 0.00203 0.00051
Tl8 0.00011 -0.00178 -0.00015

Ce5 moved by 0.00240 0.00181 0.01470; energy -217817.728924
O1 -0.00111 -0.00036 -0.00687
O2 0.00478 -0.01013 0.03268
O3 0.00047 -0.00010 -0.00548
O4 -0.00053 -0.00028 -0.00497
O5 0.00103 0.00253 -0.00659
O6 0.00034 0.00002 -0.00545
O7 0.00256 0.00181 -0.00788
O8 0.01072 0.01389 0.03752
O9 -0.00074 -0.00021 -0.00399
O10 -0.00123 0.00027 -0.00832
O11 0.01218 0.00288 0.03715
O12 0.00572 0.00964 0.02574
O13 0.00531 0.00615 0.03427
O14 0.00627 -0.00983 0.02389
O15 0.00129 0.00147 -0.00519
O16 -0.00089 0.00057 -0.00302
O17 0.00278 0.00382 0.02821
O18 0.00292 -0.00326 -0.00562
O19 -0.01339 -0.00092 0.00618
O20 -0.00192 -0.00260 0.00854
O21 0.00061 -0.00015 -0.00547
O22 0.00057 -0.00035 -0.00484
O23 -0.00102 -0.00004 -0.00658
O24 -0.00026 -0.00058 -0.00599
O25 -0.00037 -0.00131 -0.00928
O26 -0.00883 -0.00190 0.00891
O27 0.00186 0.00043 -0.00504
O28 0.00026 -0.00054 -0.00287
O29 -0.00290 0.00594 0.01052
O30 -0.00200 -0.00518 0.01137
O31 0.00146 -0.00080 0.01218
O32 -0.00200 -0.00160 0.01239
O33 -0.00148 -0.00079 -0.00377
O34 0.00146 -0.00147 -0.00689
O35 0.00831 -0.00461 0.00893
O36 -0.00306 0.00132 -0.00503
Zn1 0.00117 -0.00085 0.00570
Zn2 -0.00234 0.00053 0.00576
Zn3 -0.01798 0.01662 0.01256
Zn4 0.01584 0.00998 0.00756
Zn5 -0.00075 0.00070 0.00457
Zn6 0.00027 -0.00142 0.00416
Zn7 0.00944 -0.00886 0.00684
Zn8 -0.00041 0.00188 0.00460
Ce1 0.02029 0.02944 0.02405
Ce2 0.01545 -0.02509 0.01924
Ce3 -0.00186 -0.00008 0.01343
Ce4 0.00124 -0.00361 -0.06242
Ce5 -0.02093 -0.03221 -0.22782
Ce6 0.00088 0.00050 0.00946
Ce7 -0.01545 -0.01429 0.00869
Ce8 -0.02173 0.01544 0.01229
Ce9 -0.00028 -0.00182 0.00887
Ce10 -0.00323 0.01347 -0.06534
Ce11 0.00135 0.00265 -0.02816
Ce12 -0.00001 0.00031 0.01121
Tl1 -0.00858 -0.00888 0.01120
Tl2 0.00060 0.00068 0.00420
Tl3 0.00038 0.00239 0.00505
Tl4 0.00103 -0.00129 0.00623
Tl5 -0.00094 0.00118 0.00900
Tl6 0.00188 -0.00208 0.00408
Tl7 -0.00242 0.00148 0.00266
Tl8 -0.00210 -0.00046 0.00290

Ce5 moved by -0.00240 -0.00181 -0.01470; energy -217817.728934
O1 0.00140 0.00087 0.00588
O2 -0.00324 0.00857 -0.03176
O3 -0.00061 -0.00067 0.00511
O4 -0.00011 0.00018 0.00565
O5 0.00084 0.00040 0.00384
O6 0.00076 0.00005 0.00470
O7 -0.00023 -0.00068 0.00708
O8 -0.00901 -0.01112 -0.03623
O9 -0.00004 0.00023 0.00521
O10 0.00130 -0.00008 0.00956
O11 -0.01434 -0.00291 -0.03760
O12 -0.00596 -0.00909 -0.02459
O13 -0.00691 -0.00520 -0.03309
O14 -0.00655 0.00903 -0.02277
O15 -0.00144 -0.00140 0.00630
O16 0.00132 -0.00074 0.00432
O17 -0.00195 -0.00337 -0.02774
O18 -0.00044 0.00163 0.00404
O19 0.01250 0.00063 -0.00814
O20 0.00071 0.00115 -0.00898
O21 0.00033 0.00013 0.00491
O22 -0.00086 -0.00020 0.00643
O23 0.00009 0.00061 0.00583
O24 -0.00037 -0.00016 0.00489
O25 -0.00069 -0.00053 0.00752
O26 0.00988 0.00173 -0.00811
O27 -0.00197 -0.00034 0.00640
O28 -0.00089 0.00047 0.00374
O29 0.00290 -0.00501 -0.00952
O30 0.00246 0.00505 -0.01000
O31 -0.00138 0.00095 -0.00988
O32 0.00202 0.00154 -0.01081
O33 0.00183 0.00071 0.00461
O34 -0.00148 0.00130 0.00799
O35 -0.00844 0.00316 -0.00823
O36 0.00142 0.00050 0.00451
Zn1 0.00031 -0.00103 -0.00487
Zn2 0.00030 0.00018 -0.00406
Zn3 0.01684 -0.01703 -0.01182
Zn4 -0.01453 -0.00785 -0.00691
Zn5 -0.00014 -0.00042 -0.00517
Zn6 -0.00043 0.00141 -0.00694
Zn7 -0.01002 0.00788 -0.00774
Zn8 -0.00203 -0.00076 -0.00382
Ce1 -0.02065 -0.03021 -0.02717
Ce2 -0.01550 0.02575 -0.02218
Ce3 0.00291 0.00019 -0.01395
Ce4 -0.00120 0.00442 0.06129
Ce5 0.02373 0.03151 0.22847
Ce6 0.00133 -0.00030 -0.01167
Ce7 0.01589 0.01363 -0.01182
Ce8 0.02160 -0.01501 -0.01580
Ce9 -0.00052 -0.00018 -0.00974
Ce10 0.00308 -0.01344 0.06291
Ce11 -0.00162 -0.00421 0.02576
Ce12 -0.00063 0.00015 -0.01225
Tl1 0.00914 0.00869 -0.01051
Tl2 -0.00043 0.00052 -0.00215
Tl3 0.00270 -0.00073 -0.00152
Tl4 0.00023 -0.00114 -0.00105
Tl5 -0.00263 0.00035 -0.00645
Tl6 0.00115 -0.00239 -0.00551
Tl7 -0.00152 0.00318 -0.00288
Tl8 -0.00027 -0.00056 -0.00359

Ce6 moved by 0.01500 0.00000 0.00000; energy -217817.729276
O1 0.00029 0.00007 -0.00077
O2 0.00090 -0.00008 0.00007
O3 -0.00026 -0.00202 -0.00392
O4 -0.01215 0.00089 -0.01199
O5 -0.00131 0.00322 0.00382
O6 0.01853 0.00077 -0.00101
O7 -0.00191 -0.00278 0.00015
O8 0.00076 0.00022 0.00000
O9 0.01169 0.00013 0.00062
O10 -0.00012 -0.00004 -0.00048
O11 0.00044 0.00017 0.00333
O12 0.00576 0.00001 0.00107
O13 -0.00038 0.00044 0.00038
O14 0.00582 0.00007 0.00097
O15 0.02701 0.00097 0.00063
O16 -0.01208 0.00173 -0.00090
O17 0.00033 0.00015 -0.00195
O18 0.00119 -0.00092 -0.00064
O19 -0.00046 -0.00012 -0.00112
O20 -0.00064 -0.00072 -0.00030
O21 -0.00335 0.00135 0.00084
O22 0.00280 0.00192 -0.00021
O23 0.01747 0.00241 0.00226
O24 -0.00998 -0.00184 0.00203
O25 -0.00150 0.00151 -0.00267
O26 0.00051 -0.00008 -0.00015
O27 0.00122 0.00033 0.00324
O28 0.01137 -0.00018 -0.00733
O29 -0.00515 0.00047 0.00046
O30 -0.00344 -0.00001 0.00044
O31 0.00032 0.00028 -0.00677
O32 0.00011 -0.00023 0.00889
O33 -0.01307 -0.00086 -0.00014
O34 0.02685 0.00028 0.00181
O35 -0.00004 -0.00080 0.00071
O36 -0.00100 0.00112 -0.00036
Zn1 0.00045 0.01536 0.01231
Zn2 -0.00459 -0.01855 -0.01095
Zn3 -0.00051 -0.00021 0.00031
Zn4 0.00050 0.00085 0.00047
Zn5 0.00239 0.00007 0.00035
Zn6 0.00618 -0.01681 0.00705
Zn7 -0.00040 -0.00033 -0.00027
Zn8 -0.00114 0.00057 0.00115
Ce1 0.00118 -0.02342 -0.02094
Ce2 0.00206 0.02532 -0.02226
Ce3 -0.01110 -0.00219 -0.00301
Ce4 0.00151 0.00047 -0.00043
Ce5 -0.00158 0.00006 -0.00072
Ce6 -0.18594 -0.00046 0.00988
Ce7 -0.00025 -0.02535 0.01765
Ce8 -0.00089 0.02289 0.01545
Ce9 0.11688 0.00257 0.00748
Ce10 -0.00463 -0.00008 -0.00096
Ce11 0.00427 -0.00087 -0.00107
Ce12 0.00791 -0.00017 -0.00125
Tl1 0.00005 -0.00013 0.00033
Tl2 -0.00031 0.00042 0.00211
Tl3 0.00158 0.00077 0.00179
Tl4 -0.00071 -0.00135 0.00289
Tl5 -0.00163 0.00094 0.00177
Tl6 0.00115 0.00905 -0.00829
Tl7 0.00262 0.00326 -0.00028
Tl8 -0.00162 -0.00046 -0.00156

Ce6 moved by -0.01500 0.00000 0.00000; energy -217817.729245
O1 0.00002 0.00046 -0.00023
O2 0.00073 -0.00007 0.00031
O3 0.00011 0.00128 0.00360
O4 0.01019 -0.00105 0.01238
O5 0.00316 -0.00026 -0.00651
O6 -0.01735 -0.00083 0.00006
O7 0.00419 0.00397 -0.00093
O8 0.00058 0.00019 0.00001
O9 -0.01534 -0.00014 0.00229
O10 -0.00004 0.00024 0.00165
O11 -0.00011 -0.00016 -0.00187
O12 -0.00594 -0.00008 0.00072
O13 -0.00034 0.00036 0.00032
O14 -0.00605 0.00024 0.00112
O15 -0.02714 -0.00085 0.00074
O16 0.01249 -0.00165 0.00210
O17 -0.00023 0.00029 0.00286
O18 0.00127 -0.00068 -0.00095
O19 -0.00028 -0.00016 -0.00098
O20 -0.00051 -0.00076 -0.00024
O21 0.00641 -0.00160 -0.00223
O22 -0.00283 -0.00244 0.00177
O23 -0.01854 -0.00154 -0.00319
O24 0.00933 0.00086 -0.00306
O25 0.00043 -0.00335 0.00099
O26 0.00052 -0.00006 0.00089
O27 -0.00110 -0.00021 -0.00182
O28 -0.00971 0.00006 0.00951
O29 0.00506 0.00046 0.00056
O30 0.00383 -0.00011 0.00099
O31 -0.00028 -0.00014 0.00903
O32 -0.00007 0.00011 -0.00734
O33 0.01337 0.00059 0.00087
O34 -0.02684 -0.00042 -0.00045
O35 -0.00006 -0.00058 -0.00010
O36 -0.00064 0.00069 -0.00019
Zn1 0.00129 -0.01750 -0.01155
Zn2 0.00228 0.01894 0.01254
Zn3 -0.00038 -0.00037 0.00040
Zn4 0.00062 0.00114 0.00014
Zn5 -0.00327 0.00018 -0.00097
Zn6 -0.00612 0.01712 -0.00991
Zn7 -0.00022 -0.00057 -0.00059
Zn8 -0.00130 0.00052 -0.00038
Ce1 -0.00076 0.02375 0.01856
Ce2 -0.00157 -0.02564 0.01986
Ce3 0.01199 0.00217 0.00244
Ce4 -0.00132 0.00033 -0.00066
Ce5 0.00146 -0.00010 -0.00073
Ce6 0.18767 0.00088 -0.01443
Ce7 0.00023 0.02419 -0.02067
Ce8 0.00012 -0.02193 -0.01873
Ce9 -0.11734 -0.00443 -0.00832
Ce10 0.00449 0.00003 -0.00147
Ce11 -0.00454 -0.00070 -0.00131
Ce12 -0.00856 0.00068 0.00022
Tl1 0.00052 0.00002 0.00041
Tl2 0.00048 0.00078 -0.00005
Tl3 0.00148 0.00090 0.00177
Tl4 0.00199 -0.00111 0.00233
Tl5 -0.00196 0.00058 0.00074
Tl6 0.00171 -0.01335 0.00680
Tl7 -0.00656 0.00142 0.00004
Tl8 -0.00076 -0.00056 0.00087

Ce6 moved by 0.00002 0.01500 -0.00001; energy -217817.729238
O1 0.00030 0.00029 -0.00044
O2 0.00079 -0.00009 -0.00041
O3 -0.00172 -0.00083 -0.00468
O4 -0.00021 0.01861 -0.00053
O5 0.00351 0.00041 -0.00323
O6 0.00254 0.00172 -0.00253
O7 -0.00319 -0.00431 0.00030
O8 0.00071 0.00013 0.00055
O9 0.00119 0.02663 0.00037
O10 0.00203 -0.01177 -0.00076
O11 0.00019 -0.00515 0.00044
O12 -0.00039 0.00017 0.00868
O13 -0.00032 0.00031 0.00036
O14 0.00014 0.00073 -0.00670
O15 0.00040 0.00672 0.00799
O16 0.00020 -0.00023 -0.00017
O17 0.00009 -0.00375 0.00053
O18 0.00091 -0.00099 -0.00101
O19 -0.00037 -0.00018 -0.00104
O20 -0.00055 -0.00079 -0.00011
O21 0.00410 0.01863 0.00232
O22 -0.00101 -0.01137 0.00373
O23 -0.00007 0.00194 -0.00294
O24 0.00236 0.00215 -0.00163
O25 0.00091 -0.00318 0.00409
O26 0.00051 -0.00002 0.00034
O27 -0.00108 -0.01283 0.00016
O28 -0.00026 0.02742 0.00166
O29 -0.00004 0.00074 0.00325
O30 0.00001 0.00027 -0.00160
O31 -0.00004 0.00568 0.00150
O32 0.00016 0.00592 0.00081
O33 0.00031 0.00103 0.00327
O34 -0.00003 0.00657 -0.01082
O35 -0.00001 -0.00058 0.00031
O36 -0.00096 0.00104 -0.00091
Zn1 0.02045 -0.00048 0.01418
Zn2 -0.02164 0.00721 0.01027
Zn3 -0.00038 -0.00026 0.00032
Zn4 0.00048 0.00102 0.00027
Zn5 -0.00046 0.00311 0.00056
Zn6 -0.02027 -0.00340 -0.01363
Zn7 -0.00024 -0.00057 -0.00016
Zn8 -0.00130 0.00089 0.00129
Ce1 -0.02429 0.00002 0.01794
Ce2 0.02468 0.00192 -0.02182
Ce3 0.00459 0.11291 0.00419
Ce4 -0.00001 0.00184 -0.00065
Ce5 0.00004 0.00425 -0.00085
Ce6 0.00037 -0.18986 0.00287
Ce7 -0.02339 0.00089 -0.02184
Ce8 0.02207 -0.00002 0.01521
Ce9 -0.00265 -0.01362 -0.00389
Ce10 0.00003 -0.00452 -0.00101
Ce11 -0.00028 -0.00236 -0.00140
Ce12 -0.00071 0.00898 -0.00183
Tl1 0.00027 -0.00024 0.00043
Tl2 -0.00007 -0.00006 0.00198
Tl3 0.00151 0.00083 0.00179
Tl4 0.00112 0.00181 0.00180
Tl5 -0.00171 0.00067 0.00032
Tl6 0.01345 -0.00186 -0.00877
Tl7 -0.00199 0.00041 0.00073
Tl8 -0.00084 -0.00054 0.00048

Ce6 moved by -0.00002 -0.01500 0.00001; energy -217817.729236
O1 0.00003 0.00023 -0.00051
O2 0.00084 -0.00004 0.00079
O3 0.00161 0.00005 0.00436
O4 -0.00054 -0.01869 0.00092
O5 -0.00167 0.00247 0.00049
O6 -0.00152 -0.00382 0.00082
O7 0.00563 0.00544 -0.00110
O8 0.00062 0.00027 -0.00054
O9 -0.00205 -0.02664 0.00110
O10 -0.00179 0.01196 0.00175
O11 0.00017 0.00516 0.00099
O12 0.00022 -0.00025 -0.00701
O13 -0.00039 0.00050 0.00034
O14 -0.00036 -0.00041 0.00867
O15 -0.00053 -0.00907 -0.00564
O16 0.00020 -0.00013 0.00154
O17 -0.00002 0.00419 0.00037
O18 0.00156 -0.00061 -0.00057
O19 -0.00037 -0.00010 -0.00105
O20 -0.00060 -0.00071 -0.00041
O21 -0.00288 -0.01885 -0.00313
O22 0.00053 0.01083 -0.00211
O23 -0.00116 0.00107 0.00110
O24 -0.00295 -0.00266 0.00049
O25 -0.00192 0.00135 -0.00573
O26 0.00051 -0.00011 0.00042
O27 0.00086 0.01293 0.00108
O28 -0.00023 -0.02752 -0.00041
O29 -0.00006 0.00018 -0.00220
O30 0.00038 -0.00037 0.00306
O31 0.00008 -0.00556 0.00089
O32 -0.00012 -0.00604 0.00090
O33 -0.00001 -0.00094 -0.00238
O34 0.00001 -0.00468 0.01286
O35 -0.00007 -0.00080 0.00032
O36 -0.00068 0.00078 0.00037
Zn1 -0.01930 -0.00120 -0.01348
Zn2 0.01997 -0.00632 -0.00868
Zn3 -0.00051 -0.00031 0.00038
Zn4 0.00066 0.00097 0.00033
Zn5 -0.00044 -0.00284 -0.00119
Zn6 0.01977 0.00319 0.01071
Zn7 -0.00037 -0.00033 -0.00071
Zn8 -0.00114 0.00021 -0.00052
Ce1 0.02403 -0.00041 -0.02037
Ce2 -0.02489 -0.00149 0.01938
Ce3 -0.00351 -0.11252 -0.00450
Ce4 0.00019 -0.00103 -0.00046
Ce5 -0.00017 -0.00429 -0.00057
Ce6 0.00222 0.18997 -0.00577
Ce7 0.02406 -0.00135 0.01884
Ce8 -0.02220 0.00033 -0.01851
Ce9 0.00175 0.01149 0.00301
Ce10 -0.00018 0.00447 -0.00145
Ce11 0.00001 0.00080 -0.00106
Ce12 0.00012 -0.00857 0.00084
Tl1 0.00029 0.00013 0.00030
Tl2 0.00024 0.00126 0.00007
Tl3 0.00155 0.00084 0.00176
Tl4 0.00013 -0.00424 0.00335
Tl5 -0.00188 0.00084 0.00217
Tl6 -0.01025 -0.00276 0.00728
Tl7 -0.00197 0.00428 -0.00088
Tl8 -0.00153 -0.00049 -0.00117

Ce6 moved by 0.00240 0.00181 0.01470; energy -217817.729213
O1 0.00060 0.00012 -0.00657
O2 0.00198 0.00021 -0.00677
O3 -0.00080 -0.00145 -0.00618
O4 -0.02118 0.00322 0.01169
O5 0.00216 0.00068 -0.00416
O6 0.00488 -0.01100 0.01931
O7 -0.00677 -0.00654 0.00829
O8 0.00038 0.00039 -0.00480
O9 0.00101 0.00277 0.03281
O10 0.00240 -0.00076 0.01126
O11 0.00050 -0.00100 -0.00312
O12 0.00102 0.00152 -0.00482
O13 0.00043 0.00070 -0.00531
O14 0.00109 -0.00080 -0.00651
O15 0.00400 0.00571 0.02909
O16 -0.00131 0.00336 0.01087
O17 -0.00051 -0.00022 -0.00406
O18 0.00155 -0.00178 -0.00487
O19 -0.00003 0.00031 -0.00811
O20 -0.00020 0.00028 -0.00561
O21 0.01772 0.00491 0.02447
O22 0.00441 -0.00482 0.01038
O23 0.00465 0.01503 0.02466
O24 -0.00433 0.00300 0.00942
O25 -0.00135 0.00076 -0.00457
O26 0.00090 -0.00062 -0.00458
O27 -0.00268 -0.00139 0.01103
O28 -0.00132 0.00236 0.02861
O29 -0.00083 0.00101 -0.00341
O30 -0.00061 -0.00078 -0.00365
O31 -0.00098 0.00068 -0.00669
O32 0.00146 0.00097 -0.00470
O33 -0.00217 -0.00342 0.00994
O34 0.00382 -0.00633 0.02588
O35 0.00031 -0.00159 -0.00558
O36 -0.00293 0.00052 -0.00755
Zn1 0.01701 0.01429 0.01509
Zn2 -0.01603 0.01204 0.00738
Zn3 -0.00041 -0.00016 0.00531
Zn4 0.00036 0.00023 0.00572
Zn5 -0.00053 0.00053 -0.00052
Zn6 0.01250 -0.01331 0.00565
Zn7 -0.00106 -0.00035 0.00485
Zn8 -0.00094 0.00141 0.00427
Ce1 -0.01992 0.01414 0.01538
Ce2 -0.01530 -0.01492 0.01020
Ce3 -0.00134 0.01021 -0.06399
Ce4 0.00021 0.00047 0.00977
Ce5 -0.00165 -0.00028 0.01014
Ce6 -0.01727 -0.01867 -0.19138
Ce7 0.01463 -0.02290 0.01681
Ce8 0.01731 0.02004 0.01987
Ce9 0.01133 -0.00238 -0.06494
Ce10 -0.00141 -0.00024 0.01174
Ce11 0.00061 -0.00235 0.00927
Ce12 0.00112 0.00086 -0.02743
Tl1 -0.00069 0.00066 0.00532
Tl2 0.00192 0.00150 0.00652
Tl3 0.00214 0.00167 0.00687
Tl4 0.00106 -0.00098 0.00682
Tl5 -0.00171 0.00047 0.00411
Tl6 -0.00618 -0.00950 0.00439
Tl7 -0.00157 0.00194 0.00364
Tl8 -0.00152 -0.00040 0.00313

Ce6 moved by -0.00240 -0.00181 -0.01470; energy -217817.729253
O1 -0.00029 0.00041 0.00559
O2 -0.00036 -0.00037 0.00715
O3 0.00069 0.00070 0.00586
O4 0.01994 -0.00347 -0.01174
O5 -0.00031 0.00225 0.00139
O6 -0.00391 0.00995 -0.02095
O7 0.00919 0.00777 -0.00917
O8 0.00095 0.00004 0.00480
O9 -0.00274 -0.00273 -0.03092
O10 -0.00242 0.00092 -0.01009
O11 -0.00014 0.00098 0.00462
O12 -0.00115 -0.00156 0.00658
O13 -0.00114 0.00010 0.00602
O14 -0.00128 0.00107 0.00851
O15 -0.00405 -0.00646 -0.02725
O16 0.00165 -0.00356 -0.00949
O17 0.00059 0.00065 0.00498
O18 0.00091 0.00018 0.00329
O19 -0.00071 -0.00059 0.00602
O20 -0.00094 -0.00177 0.00510
O21 -0.01625 -0.00509 -0.02537
O22 -0.00464 0.00433 -0.00887
O23 -0.00573 -0.01375 -0.02587
O24 0.00374 -0.00372 -0.01059
O25 0.00032 -0.00259 0.00286
O26 0.00009 0.00049 0.00533
O27 0.00267 0.00145 -0.00961
O28 0.00249 -0.00240 -0.02607
O29 0.00071 -0.00008 0.00450
O30 0.00098 0.00066 0.00511
O31 0.00099 -0.00052 0.00896
O32 -0.00139 -0.00107 0.00638
O33 0.00240 0.00336 -0.00903
O34 -0.00372 0.00751 -0.02350
O35 -0.00038 0.00022 0.00620
O36 0.00132 0.00131 0.00703
Zn1 -0.01580 -0.01645 -0.01440
Zn2 0.01418 -0.01137 -0.00564
Zn3 -0.00048 -0.00043 -0.00460
Zn4 0.00077 0.00176 -0.00512
Zn5 -0.00038 -0.00028 -0.00007
Zn6 -0.01271 0.01350 -0.00841
Zn7 0.00045 -0.00055 -0.00572
Zn8 -0.00150 -0.00033 -0.00349
Ce1 0.01967 -0.01406 -0.01789
Ce2 0.01536 0.01492 -0.01296
Ce3 0.00230 -0.01016 0.06352
Ce4 -0.00001 0.00035 -0.01090
Ce5 0.00152 0.00026 -0.01159
Ce6 0.01887 0.01899 0.18674
Ce7 -0.01416 0.02169 -0.01986
Ce8 -0.01742 -0.01902 -0.02299
Ce9 -0.01209 0.00035 0.06402
Ce10 0.00124 0.00015 -0.01415
Ce11 -0.00085 0.00077 -0.01169
Ce12 -0.00178 -0.00039 0.02641
Tl1 0.00125 -0.00077 -0.00459
Tl2 -0.00179 -0.00032 -0.00448
Tl3 0.00091 0.00000 -0.00332
Tl4 0.00019 -0.00148 -0.00163
Tl5 -0.00188 0.00104 -0.00160
Tl6 0.00923 0.00505 -0.00574
Tl7 -0.00241 0.00274 -0.00384
Tl8 -0.00084 -0.00062 -0.00380

Ce7 moved by 0.01500 0.00000 0.00000; energy -217817.729006
O1 0.00063 0.00024 -0.00053
O2 0.00108 -0.00088 0.00245
O3 -0.00032 -0.00053 -0.00012
O4 -0.00442 -0.00015 0.00126
O5 0.00137 0.00135 -0.00138
O6 0.00068 0.00007 -0.00684
O7 -0.00146 0.00058 0.00363
O8 0.00161 0.00093 0.00648
O9 -0.01181 0.00105 0.00018
O10 -0.01109 -0.00089 0.00021
O11 -0.01163 -0.00080 0.00122
O12 0.01140 -0.00043 0.00042
O13 -0.00648 0.00039 0.00056
O14 0.00086 0.00018 -0.00028
O15 0.01276 0.00096 -0.00352
O16 0.00324 -0.00164 0.01199
O17 0.02760 0.00119 -0.00078
O18 0.00094 -0.00075 -0.00050
O19 0.00129 0.00096 -0.00358
O20 0.00027 -0.00033 -0.00660
O21 0.00695 -0.00010 0.00106
O22 0.00728 -0.00012 0.00103
O23 -0.00103 -0.00025 -0.00247
O24 -0.00046 -0.00016 0.00141
O25 -0.00090 -0.00058 -0.00037
O26 0.00612 -0.00006 -0.00043
O27 0.02479 0.00133 0.00260
O28 0.02634 -0.00118 0.00220
O29 0.00615 -0.00188 -0.00605
O30 0.00027 -0.00070 0.00298
O31 0.02662 -0.00224 -0.00043
O32 -0.01197 0.00072 0.00172
O33 0.00003 -0.00023 -0.00125
O34 0.00112 -0.00017 0.00245
O35 -0.00692 -0.00066 -0.00001
O36 -0.00063 0.00089 -0.00034
Zn1 0.00328 -0.00068 0.00052
Zn2 -0.00337 0.00012 0.00105
Zn3 0.00199 -0.00047 -0.00021
Zn4 -0.00267 0.00075 0.00028
Zn5 -0.00075 0.00006 -0.00136
Zn6 0.00125 -0.00004 -0.00142
Zn7 -0.00145 -0.00052 -0.00054
Zn8 -0.00128 0.00047 0.00026
Ce1 0.00770 0.00008 -0.00154
Ce2 0.11132 -0.00024 -0.00057
Ce3 -0.00090 0.02490 0.01762
Ce4 0.00402 -0.02225 0.01958
Ce5 0.00386 0.02371 -0.02013
Ce6 0.00102 -0.02339 0.01644
Ce7 -0.22062 -0.00029 -0.00516
Ce8 -0.01053 0.00093 -0.00231
Ce9 0.00165 0.02322 -0.01971
Ce10 0.00058 -0.02438 -0.02055
Ce11 0.00389 0.02573 0.02237
Ce12 0.00110 -0.02440 -0.01976
Tl1 0.00085 0.00008 0.00013
Tl2 0.00013 0.00057 0.00114
Tl3 0.00191 0.00059 0.00272
Tl4 0.00090 -0.00122 0.00287
Tl5 -0.00181 0.00083 0.00098
Tl6 0.00073 -0.00203 -0.00074
Tl7 -0.00199 0.00236 -0.00022
Tl8 -0.00107 -0.00047 -0.00018

Ce7 moved by -0.01500 0.00000 0.00000; energy -217817.728996
O1 -0.00031 0.00028 -0.00045
O2 0.00054 0.00073 -0.00208
O3 0.00019 -0.00023 -0.00024
O4 0.00377 0.00003 -0.00056
O5 0.00049 0.00158 -0.00137
O6 0.00043 0.00000 0.00616
O7 0.00380 0.00056 -0.00440
O8 -0.00030 -0.00051 -0.00658
O9 0.01104 -0.00123 0.00117
O10 0.01113 0.00127 0.00103
O11 0.01197 0.00101 0.00013
O12 -0.01451 0.00037 0.00290
O13 0.00576 0.00041 0.00011
O14 -0.00128 0.00013 0.00237
O15 -0.01536 -0.00084 0.00329
O16 -0.00090 0.00150 -0.01154
O17 -0.02753 -0.00086 0.00200
O18 0.00153 -0.00085 -0.00110
O19 -0.00199 -0.00124 0.00148
O20 -0.00141 -0.00116 0.00599
O21 -0.00598 0.00006 -0.00165
O22 -0.00754 -0.00041 0.00052
O23 0.00010 0.00081 0.00172
O24 -0.00017 -0.00060 -0.00250
O25 -0.00013 -0.00124 -0.00132
O26 -0.00510 -0.00009 0.00122
O27 -0.02486 -0.00132 -0.00141
O28 -0.02696 0.00121 -0.00156
O29 -0.00380 0.00277 0.00825
O30 0.00026 0.00059 -0.00148
O31 -0.02657 0.00239 0.00295
O32 0.01200 -0.00106 -0.00017
O33 0.00048 0.00014 0.00208
O34 -0.00129 -0.00004 -0.00142
O35 0.00684 -0.00072 0.00059
O36 -0.00102 0.00093 -0.00022
Zn1 -0.00181 -0.00120 0.00030
Zn2 0.00134 0.00058 0.00064
Zn3 -0.00288 -0.00011 0.00094
Zn4 0.00380 0.00125 0.00033
Zn5 -0.00014 0.00020 0.00075
Zn6 -0.00141 0.00005 -0.00137
Zn7 0.00084 -0.00038 -0.00033
Zn8 -0.00116 0.00064 0.00053
Ce1 -0.00754 -0.00016 -0.00114
Ce2 -0.11144 0.00037 -0.00226
Ce3 0.00224 -0.02521 -0.01826
Ce4 -0.00407 0.02266 -0.02041
Ce5 -0.00375 -0.02417 0.01898
Ce6 0.00148 0.02402 -0.01886
Ce7 0.22215 -0.00032 0.00144
Ce8 0.01003 -0.00035 -0.00125
Ce9 -0.00271 -0.02484 0.01859
Ce10 -0.00040 0.02473 0.01833
Ce11 -0.00444 -0.02682 -0.02447
Ce12 -0.00202 0.02449 0.01854
Tl1 -0.00027 -0.00018 0.00061
Tl2 0.00003 0.00062 0.00091
Tl3 0.00114 0.00108 0.00084
Tl4 0.00033 -0.00122 0.00231
Tl5 -0.00178 0.00068 0.00153
Tl6 0.00230 -0.00244 -0.00068
Tl7 -0.00196 0.00231 0.00001
Tl8 -0.00130 -0.00055 -0.00050

Ce7 moved by 0.00002 0.01500 -0.00001; energy -217817.728971
O1 0.00011 0.00063 -0.00097
O2 0.00069 -0.00676 0.00077
O3 0.00007 -0.00022 -0.00056
O4 -0.00100 -0.00006 0.00241
O5 0.00075 0.00226 -0.00199
O6 0.00083 0.00516 -0.00093
O7 0.00288 0.00221 -0.00366
O8 0.00068 0.00669 0.00061
O9 -0.00045 0.00095 -0.00098
O10 0.00003 0.00018 0.00289
O11 -0.00027 0.00001 -0.00075
O12 0.00003 0.02620 0.00208
O13 -0.00025 0.00121 0.00229
O14 0.00089 -0.01071 0.00148
O15 -0.00223 0.02810 -0.00107
O16 0.00192 0.02819 -0.00094
O17 -0.00131 -0.00132 0.01964
O18 0.00130 -0.00062 -0.00102
O19 -0.00060 -0.00213 0.00299
O20 -0.00060 0.00572 -0.00011
O21 0.00074 0.00147 0.00616
O22 -0.00024 0.00040 -0.00688
O23 -0.00060 -0.00608 -0.00105
O24 -0.00046 -0.00828 -0.00080
O25 -0.00044 -0.00120 -0.00109
O26 0.00070 -0.00049 -0.00695
O27 -0.00029 0.01248 0.00338
O28 0.00023 0.00798 0.00941
O29 -0.00031 0.02542 0.00195
O30 -0.00074 -0.01165 0.00064
O31 0.00204 0.02143 0.00681
O32 0.00015 0.00080 0.00276
O33 0.00013 -0.01204 0.00093
O34 -0.00036 -0.01338 0.00079
O35 -0.00030 -0.00021 -0.00199
O36 -0.00068 0.00056 -0.00085
Zn1 0.00053 -0.00211 0.00066
Zn2 -0.00118 -0.00328 0.00135
Zn3 -0.00040 -0.00159 0.00060
Zn4 0.00042 -0.00135 0.00110
Zn5 -0.00039 0.00031 0.00069
Zn6 0.00006 0.00080 -0.00144
Zn7 -0.00021 0.00228 0.00015
Zn8 -0.00134 0.00053 0.00071
Ce1 -0.00015 0.00838 -0.00264
Ce2 0.00051 -0.01105 -0.00254
Ce3 0.02727 0.00431 0.02327
Ce4 -0.02142 0.00075 -0.01809
Ce5 0.02375 0.00274 -0.01915
Ce6 -0.02386 0.00111 -0.02007
Ce7 -0.00019 -0.22519 -0.03789
Ce8 -0.00009 0.10643 -0.01121
Ce9 0.02469 0.00379 -0.01951
Ce10 -0.02755 0.00306 0.02071
Ce11 0.02551 -0.00238 0.01811
Ce12 -0.02805 0.00721 0.02360
Tl1 0.00033 0.00072 0.00054
Tl2 0.00013 0.00058 0.00112
Tl3 0.00144 0.00024 0.00122
Tl4 0.00067 -0.00127 0.00287
Tl5 -0.00186 0.00070 0.00130
Tl6 0.00131 -0.00011 -0.00045
Tl7 -0.00186 0.00221 -0.00041
Tl8 -0.00113 -0.00063 -0.00011

Ce7 moved by -0.00002 -0.01500 0.00001; energy -217817.728984
O1 0.00021 -0.00010 0.00001
O2 0.00094 0.00661 -0.00042
O3 -0.00021 -0.00054 0.00019
O4 0.00035 -0.00003 -0.00172
O5 0.00110 0.00066 -0.00075
O6 0.00029 -0.00510 0.00014
O7 -0.00056 -0.00111 0.00287
O8 0.00067 -0.00628 -0.00057
O9 -0.00034 -0.00077 0.00217
O10 0.00000 -0.00014 -0.00181
O11 0.00063 -0.00019 0.00224
O12 -0.00034 -0.02627 -0.00012
O13 -0.00047 -0.00042 -0.00159
O14 -0.00090 0.01101 0.00046
O15 0.00205 -0.02802 0.00195
O16 -0.00140 -0.02835 0.00198
O17 0.00140 0.00018 -0.01815
O18 0.00116 -0.00098 -0.00056
O19 -0.00015 0.00184 -0.00511
O20 -0.00056 -0.00722 -0.00039
O21 0.00020 -0.00148 -0.00662
O22 -0.00004 -0.00095 0.00859
O23 -0.00032 0.00665 0.00033
O24 -0.00018 0.00754 -0.00025
O25 -0.00059 -0.00062 -0.00060
O26 0.00031 0.00034 0.00762
O27 0.00020 -0.01564 -0.00368
O28 -0.00087 -0.00566 -0.00961
O29 0.00033 -0.02444 -0.00064
O30 0.00097 0.01154 0.00069
O31 -0.00194 -0.01831 -0.00275
O32 -0.00011 -0.00071 -0.00109
O33 -0.00004 0.01197 0.00003
O34 0.00058 0.01319 0.00038
O35 0.00022 -0.00116 0.00261
O36 -0.00095 0.00126 0.00029
Zn1 0.00095 0.00022 0.00019
Zn2 -0.00087 0.00399 0.00034
Zn3 -0.00049 0.00101 0.00009
Zn4 0.00071 0.00332 -0.00049
Zn5 -0.00049 -0.00004 -0.00130
Zn6 -0.00022 -0.00080 -0.00137
Zn7 -0.00041 -0.00317 -0.00100
Zn8 -0.00110 0.00057 0.00007
Ce1 0.00029 -0.00849 0.00004
Ce2 -0.00024 0.01118 -0.00006
Ce3 -0.02674 -0.00393 -0.02406
Ce4 0.02193 0.00033 0.01714
Ce5 -0.02421 -0.00253 0.01788
Ce6 0.02567 -0.00116 0.01758
Ce7 0.00040 0.22387 0.03516
Ce8 -0.00041 -0.10569 0.00788
Ce9 -0.02506 -0.00602 0.01835
Ce10 0.02695 -0.00337 -0.02287
Ce11 -0.02534 0.00048 -0.02032
Ce12 0.02793 -0.00653 -0.02501
Tl1 0.00023 -0.00083 0.00020
Tl2 0.00004 0.00061 0.00094
Tl3 0.00162 0.00144 0.00234
Tl4 0.00056 -0.00116 0.00230
Tl5 -0.00173 0.00081 0.00120
Tl6 0.00171 -0.00437 -0.00100
Tl7 -0.00208 0.00246 0.00019
Tl8 -0.00124 -0.00040 -0.00058

Ce7 moved by 0.00240 0.00181 0.01470; energy -217817.728777
O1 0.00083 0.00042 -0.00746
O2 0.00232 -0.00026 -0.00451
O3 0.00073 0.00013 -0.00588
O4 -0.00077 0.00004 -0.00400
O5 0.00093 0.00249 -0.00776
O6 -0.00042 0.00009 -0.00753
O7 0.00305 0.00130 -0.00732
O8 0.00281 0.00091 -0.00557
O9 -0.00306 0.00360 0.01133
O10 -0.00277 -0.00318 0.01179
O11 -0.00087 0.00486 0.01197
O12 0.00827 0.00400 0.03341
O13 -0.00099 0.00146 -0.00410
O14 0.00296 -0.00265 0.01238
O15 -0.00602 0.00382 0.02706
O16 0.01287 0.00344 0.02362
O17 0.00450 0.01463 0.01837
O18 0.00161 -0.00177 -0.00519
O19 -0.00015 0.00095 -0.00874
O20 -0.00160 0.00073 -0.00891
O21 0.00133 0.00170 -0.00656
O22 0.00111 -0.00218 -0.00727
O23 -0.00131 -0.00056 -0.00526
O24 0.00013 -0.00095 -0.00445
O25 0.00033 -0.00092 -0.00684
O26 0.00192 -0.00157 -0.00657
O27 0.00463 -0.00160 0.03141
O28 0.00414 0.00987 0.02687
O29 -0.00629 0.00290 0.02553
O30 -0.00289 -0.00308 0.01086
O31 0.00539 0.00082 0.03341
O32 -0.00172 -0.00502 0.01286
O33 0.00477 -0.00137 0.01202
O34 -0.00508 -0.00183 0.01191
O35 -0.00123 -0.00221 -0.00424
O36 -0.00166 0.00089 -0.00687
Zn1 0.00198 -0.00120 0.00610
Zn2 -0.00277 0.00046 0.00813
Zn3 -0.00062 -0.00010 0.00554
Zn4 -0.00021 0.00019 0.00814
Zn5 -0.00084 0.00033 0.00451
Zn6 0.00013 -0.00108 0.00317
Zn7 -0.00177 0.00041 0.00480
Zn8 -0.00106 0.00115 0.00464
Ce1 0.00028 0.00130 -0.03091
Ce2 0.01781 -0.00147 -0.07082
Ce3 0.02148 0.02668 0.02335
Ce4 0.01733 -0.02015 0.01874
Ce5 -0.01818 -0.01465 0.00996
Ce6 0.01674 -0.02327 0.01704
Ce7 -0.03838 -0.06346 -0.24064
Ce8 -0.00087 0.02293 -0.06919
Ce9 -0.01583 -0.01755 0.01080
Ce10 -0.02572 0.01718 0.01587
Ce11 0.02623 0.02219 0.02419
Ce12 -0.02314 0.01893 0.01716
Tl1 -0.00057 0.00080 0.00488
Tl2 0.00064 0.00059 0.00467
Tl3 0.00240 0.00136 0.00751
Tl4 0.00079 -0.00136 0.00656
Tl5 -0.00183 0.00037 0.00470
Tl6 0.00198 -0.00187 0.00451
Tl7 -0.00272 0.00169 0.00286
Tl8 -0.00114 -0.00026 0.00400

Ce7 moved by -0.00240 -0.00181 -0.01470; energy -217817.728825
O1 -0.00050 0.00011 0.00648
O2 -0.00069 0.00008 0.00492
O3 -0.00086 -0.00089 0.00550
O4 0.00014 -0.00015 0.00466
O5 0.00092 0.00043 0.00502
O6 0.00154 -0.00004 0.00683
O7 -0.00072 -0.00017 0.00650
O8 -0.00141 -0.00045 0.00555
O9 0.00235 -0.00357 -0.01014
O10 0.00287 0.00337 -0.01072
O11 0.00117 -0.00489 -0.01046
O12 -0.00922 -0.00404 -0.03112
O13 0.00025 -0.00064 0.00483
O14 -0.00321 0.00292 -0.01028
O15 0.00417 -0.00376 -0.02740
O16 -0.01179 -0.00363 -0.02294
O17 -0.00434 -0.01479 -0.01670
O18 0.00086 0.00016 0.00360
O19 -0.00058 -0.00123 0.00665
O20 0.00041 -0.00220 0.00831
O21 -0.00043 -0.00177 0.00602
O22 -0.00143 0.00169 0.00892
O23 0.00040 0.00114 0.00450
O24 -0.00078 0.00021 0.00332
O25 -0.00136 -0.00090 0.00514
O26 -0.00089 0.00142 0.00726
O27 -0.00476 0.00004 -0.03107
O28 -0.00484 -0.00920 -0.02665
O29 0.00767 -0.00192 -0.02331
O30 0.00328 0.00291 -0.00935
O31 -0.00529 0.00116 -0.02976
O32 0.00170 0.00493 -0.01112
O33 -0.00442 0.00132 -0.01121
O34 0.00506 0.00168 -0.01092
O35 0.00113 0.00082 0.00486
O36 0.00002 0.00092 0.00631
Zn1 -0.00052 -0.00068 -0.00526
Zn2 0.00074 0.00025 -0.00648
Zn3 -0.00028 -0.00049 -0.00484
Zn4 0.00133 0.00180 -0.00749
Zn5 -0.00004 -0.00007 -0.00511
Zn6 -0.00030 0.00109 -0.00596
Zn7 0.00114 -0.00129 -0.00566
Zn8 -0.00138 -0.00004 -0.00385
Ce1 -0.00014 -0.00139 0.02827
Ce2 -0.01761 0.00160 0.06823
Ce3 -0.02093 -0.02717 -0.02420
Ce4 -0.01689 0.02057 -0.01968
Ce5 0.01791 0.01448 -0.01147
Ce6 -0.01477 0.02394 -0.01950
Ce7 0.03892 0.06234 0.23758
Ce8 0.00038 -0.02232 0.06567
Ce9 0.01520 0.01568 -0.01162
Ce10 0.02516 -0.01702 -0.01819
Ce11 -0.02592 -0.02325 -0.02616
Ce12 0.02290 -0.01871 -0.01829
Tl1 0.00114 -0.00091 -0.00415
Tl2 -0.00048 0.00061 -0.00261
Tl3 0.00066 0.00030 -0.00394
Tl4 0.00044 -0.00107 -0.00138
Tl5 -0.00177 0.00114 -0.00219
Tl6 0.00105 -0.00261 -0.00594
Tl7 -0.00122 0.00299 -0.00308
Tl8 -0.00123 -0.00077 -0.00468

Ce8 moved by 0.01500 0.00000 0.00000; energy -217817.728870
O1 0.00027 0.00022 -0.00052
O2 0.00069 -0.00013 0.00868
O3 -0.00015 -0.00056 0.00024
O4 -0.00469 -0.00022 0.00137
O5 0.00118 0.00143 -0.00116
O6 0.00075 0.00039 -0.00232
O7 -0.00113 -0.00096 0.00282
O8 0.00110 0.00076 0.00223
O9 -0.01268 0.00033 0.00065
O10 -0.01226 -0.00018 0.00068
O11 -0.01151 0.00118 0.00071
O12 0.00050 -0.00023 -0.00103
O13 -0.00638 0.00042 0.00053
O14 0.02344 -0.00212 -0.00788
O15 0.00072 0.00015 0.00215
O16 0.00033 -0.00013 -0.00156
O17 0.02696 0.00031 -0.00023
O18 0.00111 -0.00082 -0.00062
O19 0.00210 -0.00006 -0.00516
O20 -0.00033 -0.00092 -0.00239
O21 0.00620 0.00027 0.00084
O22 0.00723 -0.00008 0.00115
O23 -0.00188 0.00002 -0.00668
O24 -0.00086 -0.00036 0.00721
O25 -0.00112 -0.00077 -0.00021
O26 0.00698 0.00015 -0.00039
O27 0.02549 -0.00338 0.00283
O28 0.02611 0.00305 0.00263
O29 0.00006 0.00083 0.00230
O30 -0.00193 0.00229 -0.01973
O31 0.02683 0.00025 -0.00053
O32 -0.01197 -0.00141 0.00094
O33 0.01704 0.00077 -0.00786
O34 0.01127 -0.00057 -0.00761
O35 -0.00749 -0.00065 0.00010
O36 -0.00043 0.00082 0.00036
Zn1 0.00183 -0.00079 0.00022
Zn2 -0.00174 0.00011 0.00083
Zn3 0.00048 -0.00034 0.00012
Zn4 -0.00068 0.00092 0.00027
Zn5 -0.00068 0.00014 -0.00118
Zn6 0.00333 0.00018 -0.00189
Zn7 -0.00304 -0.00062 -0.00115
Zn8 -0.00125 0.00057 0.00018
Ce1 0.11430 0.00041 0.01191
Ce2 0.00817 -0.00009 -0.00022
Ce3 -0.00133 -0.02378 0.01643
Ce4 0.00417 0.02366 0.01698
Ce5 0.00532 -0.02584 -0.02035
Ce6 0.00072 0.02207 0.01388
Ce7 -0.01014 -0.00020 -0.00060
Ce8 -0.23834 -0.00150 0.04237
Ce9 0.00077 -0.02605 -0.02279
Ce10 0.00315 0.03027 -0.02635
Ce11 0.00304 -0.02774 0.01808
Ce12 0.00081 0.02741 -0.02445
Tl1 0.00206 0.00019 -0.00046
Tl2 0.00009 0.00057 0.00092
Tl3 0.00212 0.00104 0.00262
Tl4 0.00085 -0.00136 0.00283
Tl5 -0.00186 0.00071 0.00100
Tl6 -0.00058 -0.00197 -0.00098
Tl7 -0.00200 0.00235 -0.00037
Tl8 -0.00116 -0.00038 -0.00043

Ce8 moved by -0.01500 0.00000 0.00000; energy -217817.728871
O1 0.00005 0.00030 -0.00044
O2 0.00095 -0.00003 -0.00844
O3 0.00002 -0.00020 -0.00061
O4 0.00404 0.00012 -0.00067
O5 0.00069 0.00150 -0.00159
O6 0.00034 -0.00031 0.00157
O7 0.00346 0.00208 -0.00360
O8 0.00021 -0.00034 -0.00223
O9 0.01188 -0.00015 0.00069
O10 0.01228 0.00022 0.00056
O11 0.01187 -0.00138 0.00062
O12 -0.00087 0.00015 0.00281
O13 0.00566 0.00037 0.00014
O14 -0.02727 0.00246 0.01195
O15 -0.00101 -0.00004 -0.00106
O16 0.00024 -0.00003 0.00285
O17 -0.02692 0.00031 0.00148
O18 0.00135 -0.00078 -0.00097
O19 -0.00281 -0.00024 0.00304
O20 -0.00080 -0.00057 0.00187
O21 -0.00522 -0.00028 -0.00143
O22 -0.00749 -0.00048 0.00041
O23 0.00097 0.00055 0.00599
O24 0.00021 -0.00040 -0.00820
O25 0.00009 -0.00106 -0.00147
O26 -0.00597 -0.00027 0.00117
O27 -0.02552 0.00357 -0.00166
O28 -0.02671 -0.00319 -0.00199
O29 0.00002 0.00009 -0.00122
O30 0.00386 -0.00239 0.02175
O31 -0.02682 -0.00024 0.00307
O32 0.01202 0.00152 0.00061
O33 -0.01355 -0.00092 0.00688
O34 -0.01362 0.00033 0.00749
O35 0.00742 -0.00072 0.00048
O36 -0.00121 0.00100 -0.00092
Zn1 -0.00034 -0.00111 0.00062
Zn2 -0.00030 0.00059 0.00088
Zn3 -0.00136 -0.00024 0.00059
Zn4 0.00181 0.00107 0.00032
Zn5 -0.00021 0.00012 0.00057
Zn6 -0.00349 -0.00017 -0.00092
Zn7 0.00244 -0.00029 0.00030
Zn8 -0.00119 0.00053 0.00060
Ce1 -0.11441 -0.00051 -0.01459
Ce2 -0.00793 0.00021 -0.00247
Ce3 0.00265 0.02427 -0.01708
Ce4 -0.00424 -0.02250 -0.01790
Ce5 -0.00518 0.02626 0.01919
Ce6 0.00176 -0.02219 -0.01628
Ce7 0.01042 -0.00055 -0.00264
Ce8 0.23919 0.00216 -0.04549
Ce9 -0.00183 0.02362 0.02161
Ce10 -0.00299 -0.03088 0.02424
Ce11 -0.00359 0.02578 -0.02029
Ce12 -0.00175 -0.02648 0.02311
Tl1 -0.00151 -0.00030 0.00121
Tl2 0.00007 0.00063 0.00114
Tl3 0.00093 0.00063 0.00094
Tl4 0.00039 -0.00107 0.00235
Tl5 -0.00173 0.00080 0.00150
Tl6 0.00361 -0.00250 -0.00046
Tl7 -0.00195 0.00232 0.00016
Tl8 -0.00121 -0.00065 -0.00025

Ce8 moved by 0.00002 0.01500 -0.00001; energy -217817.729039
O1 0.00022 -0.00009 -0.00012
O2 0.00106 0.00668 -0.00060
O3 -0.00019 -0.00051 0.00010
O4 0.00035 0.00015 -0.00170
O5 0.00111 0.00073 -0.00090
O6 0.00032 -0.00497 -0.00005
O7 -0.00050 -0.00109 0.00269
O8 0.00073 -0.00607 -0.00061
O9 -0.00043 0.00055 0.00225
O10 0.00001 0.00033 -0.00164
O11 0.00041 0.00045 0.00237
O12 -0.00114 -0.01095 0.00094
O13 -0.00037 -0.00020 -0.00168
O14 -0.00016 0.02604 -0.00071
O15 0.00031 -0.01169 0.00060
O16 -0.00014 -0.01188 0.00072
O17 0.00121 -0.00052 -0.01708
O18 0.00117 -0.00099 -0.00062
O19 -0.00003 0.00190 -0.00530
O20 -0.00058 -0.00699 -0.00042
O21 0.00033 -0.00130 -0.00653
O22 -0.00015 -0.00086 0.00813
O23 -0.00032 0.00605 0.00030
O24 -0.00015 0.00707 -0.00023
O25 -0.00057 -0.00065 -0.00069
O26 0.00009 0.00037 0.00746
O27 0.00125 0.01462 -0.00314
O28 -0.00195 0.00931 -0.00857
O29 0.00085 -0.01044 0.00037
O30 0.00057 0.02748 0.00034
O31 -0.00087 0.01320 -0.00062
O32 0.00005 0.00052 -0.00085
O33 -0.00231 0.02468 0.00178
O34 0.00230 0.02628 0.00173
O35 0.00025 -0.00096 0.00257
O36 -0.00096 0.00127 0.00019
Zn1 0.00098 0.00016 0.00031
Zn2 -0.00093 0.00371 0.00050
Zn3 -0.00051 0.00101 0.00015
Zn4 0.00070 0.00328 -0.00037
Zn5 -0.00050 -0.00003 -0.00117
Zn6 -0.00023 -0.00077 -0.00134
Zn7 -0.00040 -0.00321 -0.00098
Zn8 -0.00110 0.00057 0.00014
Ce1 0.00025 -0.01117 -0.00012
Ce2 -0.00003 0.00812 -0.00042
Ce3 -0.02395 0.00090 -0.02134
Ce4 0.02274 0.00486 0.01839
Ce5 -0.02574 0.00244 0.01873
Ce6 0.02332 0.00006 0.01508
Ce7 0.00075 0.10562 0.00834
Ce8 -0.00239 -0.21636 0.03001
Ce9 -0.02389 -0.00263 0.01687
Ce10 0.02815 0.00204 -0.02458
Ce11 -0.02459 0.00467 -0.02114
Ce12 0.02650 0.00063 -0.02373
Tl1 0.00018 -0.00082 0.00027
Tl2 0.00004 0.00061 0.00099
Tl3 0.00164 0.00145 0.00242
Tl4 0.00055 -0.00117 0.00236
Tl5 -0.00174 0.00080 0.00126
Tl6 0.00173 -0.00427 -0.00089
Tl7 -0.00209 0.00244 0.00022
Tl8 -0.00123 -0.00040 -0.00051

Ce8 moved by -0.00002 -0.01500 0.00001; energy -217817.729027
O1 0.00011 0.00061 -0.00086
O2 0.00057 -0.00681 0.00103
O3 0.00006 -0.00025 -0.00047
O4 -0.00100 -0.00026 0.00238
O5 0.00074 0.00219 -0.00184
O6 0.00079 0.00504 -0.00068
O7 0.00283 0.00222 -0.00348
O8 0.00061 0.00649 0.00060
O9 -0.00034 -0.00072 -0.00107
O10 0.00003 0.00003 0.00272
O11 -0.00007 -0.00026 -0.00087
O12 0.00118 0.01088 0.00072
O13 -0.00034 0.00101 0.00238
O14 -0.00012 -0.02577 0.00290
O15 -0.00025 0.01178 0.00064
O16 0.00038 0.01170 0.00073
O17 -0.00114 0.00267 0.01859
O18 0.00130 -0.00061 -0.00097
O19 -0.00072 -0.00216 0.00318
O20 -0.00057 0.00550 -0.00014
O21 0.00061 0.00129 0.00603
O22 -0.00012 0.00030 -0.00645
O23 -0.00060 -0.00547 -0.00108
O24 -0.00050 -0.00782 -0.00090
O25 -0.00046 -0.00117 -0.00100
O26 0.00092 -0.00051 -0.00682
O27 -0.00137 -0.01159 0.00293
O28 0.00128 -0.01164 0.00840
O29 -0.00115 0.01137 0.00056
O30 -0.00001 -0.02764 0.00146
O31 0.00093 -0.01608 0.00448
O32 -0.00003 -0.00085 0.00254
O33 0.00266 -0.02474 -0.00107
O34 -0.00230 -0.02645 -0.00093
O35 -0.00034 -0.00043 -0.00196
O36 -0.00068 0.00055 -0.00076
Zn1 0.00050 -0.00205 0.00052
Zn2 -0.00111 -0.00301 0.00118
Zn3 -0.00039 -0.00159 0.00056
Zn4 0.00043 -0.00130 0.00099
Zn5 -0.00038 0.00028 0.00056
Zn6 0.00007 0.00077 -0.00145
Zn7 -0.00023 0.00233 0.00012
Zn8 -0.00134 0.00053 0.00065
Ce1 -0.00010 0.01109 -0.00253
Ce2 0.00024 -0.00796 -0.00227
Ce3 0.02453 -0.00106 0.02062
Ce4 -0.02219 -0.00428 -0.01927
Ce5 0.02522 -0.00278 -0.01995
Ce6 -0.02146 0.00043 -0.01753
Ce7 -0.00050 -0.10650 -0.01163
Ce8 0.00195 0.21768 -0.03305
Ce9 0.02349 0.00095 -0.01795
Ce10 -0.02881 -0.00176 0.02242
Ce11 0.02479 -0.00599 0.01901
Ce12 -0.02666 -0.00048 0.02241
Tl1 0.00039 0.00071 0.00045
Tl2 0.00012 0.00059 0.00106
Tl3 0.00142 0.00022 0.00114
Tl4 0.00068 -0.00127 0.00281
Tl5 -0.00186 0.00071 0.00125
Tl6 0.00130 -0.00020 -0.00054
Tl7 -0.00185 0.00224 -0.00044
Tl8 -0.00113 -0.00063 -0.00018

Ce8 moved by 0.00240 0.00181 0.01470; energy -217817.728989
O1 0.00080 0.00033 -0.00665
O2 0.00373 0.00112 -0.00717
O3 0.00075 0.00017 -0.00539
O4 -0.00059 -0.00092 -0.00441
O5 0.00082 0.00234 -0.00725
O6 -0.00022 -0.00078 -0.00439
O7 0.00279 0.00213 -0.00616
O8 0.00126 -0.00041 -0.00305
O9 -0.00267 -0.00442 0.01040
O10 -0.00257 0.00448 0.01001
O11 -0.00016 -0.00286 0.01349
O12 0.00325 -0.00068 0.01293
O13 -0.00131 0.00019 -0.00464
O14 0.00516 0.00309 0.03269
O15 -0.00426 -0.00137 0.01076
O16 0.00437 -0.00188 0.01006
O17 0.00514 -0.01500 0.01553
O18 0.00143 -0.00167 -0.00460
O19 -0.00036 -0.00053 -0.01157
O20 -0.00066 -0.00101 -0.00490
O21 0.00143 -0.00138 -0.00749
O22 0.00159 0.00087 -0.00528
O23 -0.00202 0.00127 -0.00813
O24 0.00096 0.00101 -0.00643
O25 0.00026 -0.00051 -0.00722
O26 0.00216 0.00159 -0.00544
O27 0.00382 0.00412 0.03158
O28 0.00277 -0.00620 0.02440
O29 -0.00332 0.00057 0.01322
O30 -0.01522 0.00453 0.01224
O31 0.00426 0.00904 0.03040
O32 -0.00112 0.00294 0.01348
O33 0.00216 0.00287 0.03326
O34 -0.00467 0.00261 0.02611
O35 -0.00118 -0.00107 -0.00384
O36 -0.00165 0.00117 -0.00707
Zn1 0.00129 -0.00053 0.00525
Zn2 -0.00187 0.00096 0.00615
Zn3 -0.00019 0.00004 0.00459
Zn4 -0.00004 -0.00053 0.00580
Zn5 -0.00083 -0.00002 0.00396
Zn6 0.00048 -0.00080 0.00418
Zn7 -0.00185 -0.00075 0.00655
Zn8 -0.00107 0.00083 0.00438
Ce1 0.00574 -0.00100 -0.06753
Ce2 0.00161 0.00081 -0.02989
Ce3 0.01352 -0.02256 0.01809
Ce4 0.02206 0.02405 0.02059
Ce5 -0.02476 0.01571 0.01377
Ce6 0.02026 0.01989 0.01972
Ce7 -0.00194 0.00305 -0.06643
Ce8 0.00466 0.00479 -0.22690
Ce9 -0.02236 0.01144 0.01700
Ce10 -0.02006 -0.01892 0.01157
Ce11 0.01702 -0.02805 0.01417
Ce12 -0.01776 -0.01597 0.01457
Tl1 -0.00107 0.00052 0.00560
Tl2 0.00070 0.00067 0.00469
Tl3 0.00260 0.00232 0.00752
Tl4 0.00067 -0.00155 0.00640
Tl5 -0.00177 0.00062 0.00460
Tl6 0.00186 -0.00233 0.00544
Tl7 -0.00269 0.00190 0.00285
Tl8 -0.00113 -0.00027 0.00374

Ce8 moved by -0.00240 -0.00181 -0.01470; energy -217817.729035
O1 -0.00048 0.00020 0.00568
O2 -0.00206 -0.00126 0.00755
O3 -0.00088 -0.00093 0.00502
O4 -0.00004 0.00083 0.00509
O5 0.00103 0.00058 0.00451
O6 0.00133 0.00087 0.00364
O7 -0.00044 -0.00099 0.00532
O8 0.00008 0.00082 0.00309
O9 0.00197 0.00440 -0.00924
O10 0.00269 -0.00425 -0.00893
O11 0.00045 0.00290 -0.01195
O12 -0.00346 0.00057 -0.01113
O13 0.00056 0.00061 0.00535
O14 -0.00613 -0.00276 -0.03027
O15 0.00411 0.00153 -0.00972
O16 -0.00394 0.00178 -0.00877
O17 -0.00496 0.01634 -0.01365
O18 0.00104 0.00007 0.00302
O19 -0.00038 0.00023 0.00939
O20 -0.00049 -0.00050 0.00439
O21 -0.00052 0.00139 0.00698
O22 -0.00191 -0.00145 0.00686
O23 0.00113 -0.00073 0.00744
O24 -0.00163 -0.00179 0.00533
O25 -0.00129 -0.00132 0.00553
O26 -0.00113 -0.00166 0.00615
O27 -0.00397 -0.00311 -0.03082
O28 -0.00354 0.00467 -0.02485
O29 0.00324 0.00031 -0.01209
O30 0.01655 -0.00455 -0.00972
O31 -0.00416 -0.00963 -0.02760
O32 0.00110 -0.00311 -0.01176
O33 -0.00099 -0.00302 -0.03289
O34 0.00305 -0.00291 -0.02661
O35 0.00108 -0.00030 0.00447
O36 0.00001 0.00065 0.00650
Zn1 0.00018 -0.00136 -0.00441
Zn2 -0.00018 -0.00027 -0.00445
Zn3 -0.00070 -0.00061 -0.00389
Zn4 0.00117 0.00250 -0.00520
Zn5 -0.00005 0.00029 -0.00456
Zn6 -0.00066 0.00080 -0.00698
Zn7 0.00121 -0.00016 -0.00736
Zn8 -0.00137 0.00028 -0.00360
Ce1 -0.00568 0.00092 0.06498
Ce2 -0.00140 -0.00068 0.02722
Ce3 -0.01270 0.02315 -0.01875
Ce4 -0.02142 -0.02274 -0.02139
Ce5 0.02427 -0.01559 -0.01514
Ce6 -0.01845 -0.02012 -0.02234
Ce7 0.00223 -0.00382 0.06325
Ce8 -0.00453 -0.00383 0.22454
Ce9 0.02200 -0.01360 -0.01802
Ce10 0.01971 0.01870 -0.01412
Ce11 -0.01704 0.02602 -0.01646
Ce12 0.01733 0.01658 -0.01554
Tl1 0.00164 -0.00063 -0.00486
Tl2 -0.00054 0.00053 -0.00263
Tl3 0.00047 -0.00064 -0.00395
Tl4 0.00057 -0.00089 -0.00122
Tl5 -0.00182 0.00089 -0.00210
Tl6 0.00117 -0.00213 -0.00690
Tl7 -0.00125 0.00277 -0.00307
Tl8 -0.00124 -0.00076 -0.00442

Ce9 moved by 0.01500 0.00000 0.00000; energy -217817.728844
O1 -0.00017 0.00055 -0.00045
O2 0.00073 -0.00006 0.00037
O3 0.00009 0.00188 0.00511
O4 0.01884 -0.00263 -0.00393
O5 0.00398 -0.00074 -0.00765
O6 -0.01447 -0.00103 -0.00050
O7 0.00498 0.00603 -0.00002
O8 0.00055 0.00018 0.00003
O9 0.01307 0.00076 0.00377
O10 -0.00085 -0.00025 0.00164
O11 0.00000 -0.00013 -0.00183
O12 -0.00598 -0.00006 0.00087
O13 -0.00036 0.00036 0.00036
O14 -0.00614 0.00018 0.00126
O15 -0.01262 -0.00070 0.00156
O16 0.02487 0.00046 0.00070
O17 -0.00003 0.00021 0.00283
O18 0.00134 -0.00068 -0.00093
O19 -0.00029 -0.00019 -0.00100
O20 -0.00051 -0.00076 -0.00024
O21 0.03072 0.00527 0.01841
O22 0.00022 -0.00433 0.00305
O23 -0.01065 -0.00195 -0.00322
O24 0.01988 0.00094 -0.00268
O25 0.00021 -0.00398 0.00198
O26 0.00054 -0.00005 0.00090
O27 0.00079 0.00018 -0.00167
O28 0.01216 -0.00111 0.00576
O29 0.00492 0.00043 0.00044
O30 0.00370 -0.00006 0.00085
O31 -0.00009 -0.00011 0.00896
O32 -0.00006 0.00017 -0.00710
O33 0.02887 -0.00155 -0.00157
O34 -0.01263 0.00084 0.00131
O35 -0.00009 -0.00056 -0.00003
O36 -0.00056 0.00066 -0.00005
Zn1 0.00870 -0.01811 -0.00868
Zn2 0.00683 0.02052 0.01121
Zn3 -0.00037 -0.00037 0.00035
Zn4 0.00061 0.00113 0.00014
Zn5 -0.00425 0.00028 -0.00186
Zn6 0.00426 0.02217 -0.01186
Zn7 -0.00020 -0.00057 -0.00066
Zn8 -0.00129 0.00044 -0.00071
Ce1 0.00437 0.02414 0.02073
Ce2 0.00384 -0.02553 0.02016
Ce3 0.00901 0.00137 -0.00053
Ce4 -0.00129 0.00035 -0.00063
Ce5 0.00148 -0.00008 -0.00084
Ce6 0.11810 -0.00225 -0.00807
Ce7 0.00245 0.02429 -0.02076
Ce8 0.00118 -0.02321 -0.02155
Ce9 -0.24167 -0.01094 -0.01680
Ce10 0.00443 0.00002 -0.00162
Ce11 -0.00452 -0.00073 -0.00128
Ce12 -0.01418 0.00193 0.00217
Tl1 0.00052 0.00001 0.00037
Tl2 0.00069 0.00087 -0.00024
Tl3 0.00150 0.00094 0.00179
Tl4 0.00284 -0.00127 0.00254
Tl5 -0.00198 0.00058 0.00057
Tl6 0.00293 -0.01475 0.00772
Tl7 -0.00816 0.00122 -0.00016
Tl8 -0.00073 -0.00055 0.00118

Ce9 moved by -0.01500 0.00000 0.00000; energy -217817.728851
O1 0.00049 -0.00002 -0.00052
O2 0.00089 -0.00009 0.00001
O3 -0.00023 -0.00263 -0.00546
O4 -0.01746 0.00235 0.00307
O5 -0.00215 0.00370 0.00495
O6 0.01557 0.00124 -0.00021
O7 -0.00246 -0.00473 -0.00096
O8 0.00078 0.00024 -0.00003
O9 -0.01093 -0.00082 -0.00106
O10 0.00108 0.00045 -0.00048
O11 0.00036 0.00013 0.00329
O12 0.00580 -0.00001 0.00086
O13 -0.00035 0.00045 0.00034
O14 0.00591 0.00013 0.00076
O15 0.01250 0.00098 -0.00054
O16 -0.02444 -0.00072 0.00085
O17 0.00010 0.00024 -0.00191
O18 0.00113 -0.00092 -0.00066
O19 -0.00045 -0.00009 -0.00110
O20 -0.00064 -0.00072 -0.00028
O21 -0.03306 -0.00595 -0.02147
O22 -0.00072 0.00389 -0.00153
O23 0.00972 0.00233 0.00252
O24 -0.02043 -0.00157 0.00144
O25 -0.00119 0.00214 -0.00373
O26 0.00047 -0.00009 -0.00016
O27 -0.00100 -0.00008 0.00307
O28 -0.01540 0.00090 -0.00350
O29 -0.00501 0.00051 0.00066
O30 -0.00331 -0.00006 0.00064
O31 0.00016 0.00025 -0.00671
O32 0.00009 -0.00028 0.00865
O33 -0.02852 0.00161 0.00283
O34 0.01267 -0.00124 -0.00037
O35 0.00001 -0.00082 0.00064
O36 -0.00109 0.00116 -0.00051
Zn1 -0.00723 0.01597 0.00938
Zn2 -0.00890 -0.02012 -0.00969
Zn3 -0.00052 -0.00022 0.00035
Zn4 0.00052 0.00085 0.00047
Zn5 0.00339 -0.00006 0.00132
Zn6 -0.00470 -0.02182 0.00903
Zn7 -0.00041 -0.00032 -0.00020
Zn8 -0.00115 0.00065 0.00148
Ce1 -0.00449 -0.02378 -0.02306
Ce2 -0.00390 0.02520 -0.02257
Ce3 -0.00797 -0.00125 0.00011
Ce4 0.00148 0.00046 -0.00051
Ce5 -0.00161 0.00004 -0.00059
Ce6 -0.11610 0.00249 0.00566
Ce7 -0.00191 -0.02545 0.01773
Ce8 -0.00141 0.02419 0.01832
Ce9 0.24201 0.00992 0.01665
Ce10 -0.00457 -0.00007 -0.00079
Ce11 0.00425 -0.00084 -0.00115
Ce12 0.01365 -0.00173 -0.00323
Tl1 0.00004 -0.00012 0.00036
Tl2 -0.00052 0.00034 0.00229
Tl3 0.00156 0.00073 0.00177
Tl4 -0.00161 -0.00118 0.00262
Tl5 -0.00161 0.00093 0.00195
Tl6 0.00027 0.01041 -0.00918
Tl7 0.00423 0.00347 -0.00006
Tl8 -0.00165 -0.00048 -0.00187

Ce9 moved by 0.00002 0.01500 -0.00001; energy -217817.728902
O1 0.00006 0.00014 0.00047
O2 0.00073 -0.00004 0.00066
O3 0.00053 -0.00106 -0.00133
O4 -0.00016 0.01690 -0.00342
O5 0.00131 0.00067 -0.00325
O6 -0.00012 -0.00272 -0.00097
O7 0.00220 -0.01795 -0.00292
O8 0.00070 0.00009 0.00071
O9 0.00342 0.02397 0.00288
O10 -0.00270 -0.01140 -0.00207
O11 0.00019 -0.00506 0.00081
O12 -0.00007 -0.00001 0.00413
O13 -0.00036 0.00031 0.00092
O14 -0.00004 0.00057 -0.00072
O15 0.00005 -0.00185 -0.00112
O16 0.00071 0.00953 -0.00450
O17 0.00005 -0.00361 0.00082
O18 0.00123 -0.00083 -0.00049
O19 -0.00038 -0.00032 -0.00034
O20 -0.00068 -0.00099 0.00079
O21 -0.00053 0.01941 0.00075
O22 0.00464 -0.00912 0.00167
O23 -0.00353 0.00349 -0.00174
O24 0.00103 0.04057 -0.02692
O25 -0.00229 -0.00397 0.00531
O26 0.00041 0.00005 0.00092
O27 0.00208 -0.01198 -0.00181
O28 -0.00442 0.02525 0.00499
O29 0.00010 0.00063 0.00915
O30 -0.00012 0.00052 -0.00561
O31 0.00013 0.00558 0.00242
O32 -0.00007 0.00597 0.00176
O33 -0.00001 0.02348 -0.00500
O34 -0.00001 0.00291 0.00243
O35 -0.00001 -0.00049 0.00097
O36 -0.00072 0.00100 0.00025
Zn1 -0.00354 0.00063 0.00710
Zn2 0.00342 0.00833 0.00581
Zn3 -0.00050 -0.00024 -0.00020
Zn4 0.00067 0.00109 -0.00039
Zn5 -0.00077 0.00420 0.00051
Zn6 0.02133 -0.00319 -0.01886
Zn7 -0.00024 -0.00059 -0.00083
Zn8 -0.00137 0.00070 0.00019
Ce1 0.02677 -0.00151 0.01732
Ce2 -0.02560 0.00581 -0.02404
Ce3 -0.00065 0.00867 0.00187
Ce4 0.00004 0.00442 -0.00189
Ce5 0.00015 0.00162 -0.00179
Ce6 0.00481 -0.01248 -0.00156
Ce7 0.02394 0.00465 -0.02299
Ce8 -0.02526 -0.00162 0.01538
Ce9 -0.01125 -0.23429 0.03486
Ce10 0.00012 -0.00167 -0.00253
Ce11 -0.00027 -0.00514 -0.00288
Ce12 -0.00023 0.11326 0.02031
Tl1 0.00037 -0.00027 -0.00012
Tl2 0.00002 0.00049 0.00091
Tl3 0.00150 0.00081 0.00114
Tl4 0.00091 -0.00034 0.00223
Tl5 -0.00189 0.00063 0.00002
Tl6 -0.01272 -0.00308 -0.01154
Tl7 -0.00238 -0.00006 0.00157
Tl8 -0.00080 -0.00052 -0.00016

Ce9 moved by -0.00002 -0.01500 0.00001; energy -217817.728955
O1 0.00027 0.00039 -0.00145
O2 0.00090 -0.00010 -0.00029
O3 -0.00068 0.00025 0.00096
O4 -0.00047 -0.01681 0.00399
O5 0.00059 0.00218 0.00050
O6 0.00116 0.00256 0.00025
O7 -0.00004 0.01912 0.00244
O8 0.00063 0.00031 -0.00070
O9 -0.00434 -0.02403 -0.00151
O10 0.00248 0.01160 0.00309
O11 0.00014 0.00507 0.00061
O12 -0.00011 -0.00009 -0.00240
O13 -0.00036 0.00049 -0.00025
O14 -0.00019 -0.00024 0.00277
O15 -0.00016 0.00176 0.00231
O16 -0.00032 -0.01254 0.00759
O17 0.00004 0.00406 0.00006
O18 0.00124 -0.00078 -0.00111
O19 -0.00035 0.00004 -0.00179
O20 -0.00046 -0.00051 -0.00134
O21 0.00127 -0.01934 -0.00138
O22 -0.00467 0.00851 0.00003
O23 0.00256 -0.00273 0.00098
O24 -0.00138 -0.03719 0.02323
O25 0.00122 0.00217 -0.00689
O26 0.00061 -0.00018 -0.00018
O27 -0.00192 0.01210 0.00307
O28 0.00388 -0.02543 -0.00388
O29 -0.00020 0.00029 -0.00822
O30 0.00050 -0.00064 0.00700
O31 -0.00006 -0.00547 -0.00005
O32 0.00008 -0.00610 -0.00008
O33 0.00035 -0.02124 0.00725
O34 0.00004 -0.00295 -0.00134
O35 -0.00008 -0.00089 -0.00036
O36 -0.00093 0.00081 -0.00083
Zn1 0.00510 -0.00226 -0.00627
Zn2 -0.00550 -0.00737 -0.00411
Zn3 -0.00039 -0.00033 0.00091
Zn4 0.00046 0.00090 0.00100
Zn5 -0.00016 -0.00391 -0.00127
Zn6 -0.02111 0.00289 0.01581
Zn7 -0.00038 -0.00031 -0.00001
Zn8 -0.00107 0.00041 0.00060
Ce1 -0.02623 0.00117 -0.01972
Ce2 0.02632 -0.00544 0.02167
Ce3 0.00164 -0.00854 -0.00238
Ce4 0.00015 -0.00362 0.00084
Ce5 -0.00028 -0.00168 0.00038
Ce6 -0.00250 0.01264 -0.00074
Ce7 -0.02414 -0.00515 0.02004
Ce8 0.02439 0.00196 -0.01865
Ce9 0.01024 0.22771 -0.03715
Ce10 -0.00026 0.00162 0.00009
Ce11 0.00000 0.00359 0.00049
Ce12 -0.00055 -0.11192 -0.02121
Tl1 0.00020 0.00016 0.00086
Tl2 0.00015 0.00071 0.00117
Tl3 0.00156 0.00087 0.00243
Tl4 0.00034 -0.00209 0.00294
Tl5 -0.00170 0.00087 0.00247
Tl6 0.01554 -0.00156 0.00996
Tl7 -0.00157 0.00474 -0.00170
Tl8 -0.00156 -0.00051 -0.00052

Ce9 moved by 0.00240 0.00181 0.01470; energy -217817.728877
O1 0.00115 0.00025 -0.00572
O2 0.00216 0.00008 -0.00624
O3 0.00100 -0.00102 -0.00398
O4 -0.00317 0.00300 0.02657
O5 0.00084 -0.00097 -0.00683
O6 -0.00282 -0.00822 0.00832
O7 -0.00007 -0.00825 0.00835
O8 0.00051 0.00053 -0.00431
O9 -0.00173 0.00338 0.03243
O10 -0.00353 -0.00090 0.01131
O11 -0.00078 -0.00128 -0.00396
O12 -0.00099 0.00070 -0.00245
O13 -0.00030 0.00077 -0.00538
O14 -0.00085 -0.00017 -0.00313
O15 -0.00225 0.00293 0.01099
O16 0.00499 0.00350 0.02540
O17 0.00058 -0.00038 -0.00326
O18 0.00146 -0.00152 -0.00493
O19 0.00026 0.00039 -0.00837
O20 -0.00015 0.00021 -0.00591
O21 0.01574 0.00968 0.04252
O22 -0.00274 -0.00238 0.00994
O23 0.00336 0.00607 0.00817
O24 0.00049 -0.00353 0.03711
O25 0.00104 0.00096 -0.00614
O26 0.00145 -0.00062 -0.00442
O27 0.00373 -0.00144 0.00990
O28 0.00716 0.00382 0.03219
O29 0.00061 0.00193 -0.00586
O30 0.00036 -0.00116 -0.00701
O31 0.00185 0.00097 -0.00419
O32 -0.00201 0.00137 -0.00725
O33 0.00453 0.00165 0.02521
O34 -0.00177 -0.00337 0.01142
O35 -0.00035 -0.00167 -0.00588
O36 -0.00155 0.00090 -0.00661
Zn1 -0.00606 0.01001 0.00601
Zn2 0.00832 0.01951 0.00796
Zn3 -0.00022 -0.00020 0.00526
Zn4 0.00024 0.00026 0.00554
Zn5 -0.00170 0.00022 0.00118
Zn6 -0.01371 -0.01345 0.00726
Zn7 -0.00119 -0.00035 0.00449
Zn8 -0.00114 0.00121 0.00413
Ce1 0.02771 0.02143 0.02264
Ce2 0.01807 -0.02261 0.01582
Ce3 0.00406 0.00138 -0.02613
Ce4 -0.00005 0.00083 0.01126
Ce5 -0.00088 -0.00057 0.00868
Ce6 0.02796 -0.00520 -0.06755
Ce7 -0.01544 -0.01441 0.00920
Ce8 -0.02500 0.01350 0.01617
Ce9 -0.05631 0.00386 -0.23363
Ce10 0.00000 0.00019 0.00929
Ce11 -0.00065 -0.00284 0.01201
Ce12 0.00077 -0.00754 -0.05796
Tl1 -0.00079 0.00087 0.00536
Tl2 0.00043 0.00090 0.00466
Tl3 0.00220 0.00161 0.00683
Tl4 0.00018 -0.00101 0.00461
Tl5 -0.00197 0.00015 0.00417
Tl6 0.01171 -0.01675 0.01072
Tl7 -0.00381 0.00296 0.01018
Tl8 -0.00089 -0.00016 0.00385

Ce9 moved by -0.00240 -0.00181 -0.01470; energy -217817.728901
O1 -0.00084 0.00027 0.00474
O2 -0.00054 -0.00024 0.00663
O3 -0.00116 0.00027 0.00357
O4 0.00373 -0.00316 -0.02670
O5 0.00101 0.00394 0.00411
O6 0.00399 0.00826 -0.00914
O7 0.00244 0.00951 -0.00932
O8 0.00082 -0.00010 0.00432
O9 0.00254 -0.00335 -0.03016
O10 0.00359 0.00105 -0.01010
O11 0.00112 0.00126 0.00544
O12 0.00079 -0.00077 0.00425
O13 -0.00042 0.00003 0.00609
O14 0.00061 0.00047 0.00520
O15 0.00208 -0.00286 -0.00981
O16 -0.00456 -0.00445 -0.02351
O17 -0.00050 0.00080 0.00421
O18 0.00101 -0.00009 0.00334
O19 -0.00099 -0.00068 0.00627
O20 -0.00100 -0.00169 0.00539
O21 -0.01788 -0.01021 -0.04499
O22 0.00241 0.00190 -0.00846
O23 -0.00428 -0.00545 -0.00898
O24 -0.00103 0.00376 -0.03840
O25 -0.00207 -0.00278 0.00439
O26 -0.00045 0.00049 0.00516
O27 -0.00381 0.00150 -0.00848
O28 -0.00842 -0.00393 -0.03081
O29 -0.00069 -0.00096 0.00693
O30 0.00004 0.00102 0.00840
O31 -0.00176 -0.00080 0.00653
O32 0.00199 -0.00145 0.00882
O33 -0.00413 -0.00005 -0.02280
O34 0.00172 0.00319 -0.01029
O35 0.00027 0.00031 0.00650
O36 -0.00011 0.00092 0.00605
Zn1 0.00759 -0.01194 -0.00513
Zn2 -0.01053 -0.01910 -0.00634
Zn3 -0.00066 -0.00038 -0.00455
Zn4 0.00089 0.00173 -0.00494
Zn5 0.00085 0.00001 -0.00174
Zn6 0.01359 0.01350 -0.00995
Zn7 0.00057 -0.00055 -0.00535
Zn8 -0.00130 -0.00011 -0.00335
Ce1 -0.02698 -0.02099 -0.02484
Ce2 -0.01766 0.02230 -0.01842
Ce3 -0.00305 -0.00127 0.02569
Ce4 0.00023 0.00000 -0.01239
Ce5 0.00078 0.00055 -0.01016
Ce6 -0.02577 0.00545 0.06538
Ce7 0.01561 0.01349 -0.01256
Ce8 0.02406 -0.01268 -0.01948
Ce9 0.05631 -0.00750 0.23174
Ce10 -0.00011 -0.00027 -0.01175
Ce11 0.00036 0.00124 -0.01438
Ce12 -0.00140 0.00800 0.05688
Tl1 0.00136 -0.00098 -0.00463
Tl2 -0.00026 0.00030 -0.00259
Tl3 0.00086 0.00006 -0.00327
Tl4 0.00106 -0.00144 0.00058
Tl5 -0.00162 0.00136 -0.00165
Tl6 -0.00878 0.01249 -0.01220
Tl7 -0.00009 0.00170 -0.01052
Tl8 -0.00149 -0.00087 -0.00454

Ce10 moved by 0.01500 0.00000 0.00000; energy -217817.729009
O1 0.00137 0.00384 -0.00485
O2 0.01967 0.00233 -0.00013
O3 0.00024 -0.00029 -0.00035
O4 -0.00028 -0.00007 0.00044
O5 0.00074 0.00152 -0.00097
O6 0.00060 0.00003 -0.00019
O7 0.00101 0.00055 0.00000
O8 0.02061 0.00112 0.00175
O9 0.00005 0.00001 -0.00644
O10 0.00029 0.00010 -0.00154
O11 0.00073 0.00077 0.00310
O12 0.02735 0.00030 0.00144
O13 0.00050 -0.00116 -0.00065
O14 0.02878 -0.00036 0.00068
O15 0.00523 0.00007 0.00096
O16 -0.00457 -0.00003 0.00108
O17 0.00060 0.00020 -0.00077
O18 0.00328 -0.00221 0.00499
O19 -0.00346 -0.00577 -0.00166
O20 -0.01267 0.00116 -0.00008
O21 0.00035 0.00009 0.00054
O22 -0.00020 -0.00029 0.00122
O23 -0.00032 0.00031 -0.00005
O24 -0.00047 -0.00041 -0.00019
O25 -0.00051 -0.00072 -0.00011
O26 0.00209 0.00234 0.00291
O27 0.00021 0.00038 0.00350
O28 -0.00005 -0.00082 0.00910
O29 -0.01221 0.00002 0.00014
O30 -0.01181 0.00046 0.00042
O31 0.01695 0.00191 0.00501
O32 0.00600 0.00042 -0.01346
O33 -0.00639 0.00004 0.00059
O34 0.00510 -0.00005 0.00067
O35 0.01318 0.00069 -0.01206
O36 0.00287 -0.00074 -0.00488
Zn1 0.00058 -0.00079 0.00026
Zn2 -0.00091 0.00026 0.00046
Zn3 -0.00459 0.02153 -0.01394
Zn4 0.00497 -0.01963 0.01504
Zn5 -0.00046 0.00001 -0.00082
Zn6 -0.00016 -0.00007 -0.00178
Zn7 -0.00467 0.01781 0.01352
Zn8 -0.00427 -0.00048 0.00154
Ce1 0.00154 -0.02695 0.01965
Ce2 0.00072 0.02285 0.01569
Ce3 -0.00097 -0.00010 -0.00076
Ce4 0.00865 0.00061 -0.00166
Ce5 -0.01111 -0.00302 -0.00171
Ce6 -0.00346 0.00022 -0.00173
Ce7 0.00049 -0.02783 -0.02445
Ce8 0.00265 0.02899 -0.02618
Ce9 0.00411 -0.00081 -0.00117
Ce10 -0.22023 -0.00212 0.02253
Ce11 0.12051 -0.00329 0.00165
Ce12 0.00127 0.00010 -0.00121
Tl1 -0.00225 -0.01411 -0.01172
Tl2 0.00066 0.00093 0.00192
Tl3 0.00383 0.00073 0.00342
Tl4 0.00069 -0.00130 0.00305
Tl5 -0.00282 0.00081 0.00151
Tl6 0.00156 -0.00222 -0.00095
Tl7 -0.00210 0.00262 -0.00061
Tl8 0.00095 -0.00039 -0.00175

Ce10 moved by -0.01500 0.00000 0.00000; energy -217817.729008
O1 -0.00102 -0.00329 0.00386
O2 -0.01806 -0.00233 0.00068
O3 -0.00037 -0.00047 -0.00003
O4 -0.00037 -0.00003 0.00024
O5 0.00112 0.00141 -0.00179
O6 0.00050 0.00005 -0.00056
O7 0.00132 0.00059 -0.00080
O8 -0.01930 -0.00079 -0.00154
O9 -0.00083 0.00000 0.00773
O10 -0.00026 0.00010 0.00265
O11 -0.00056 -0.00077 -0.00167
O12 -0.02756 -0.00050 -0.00002
O13 -0.00143 0.00202 0.00140
O14 -0.02899 0.00076 0.00107
O15 -0.00533 0.00005 0.00012
O16 0.00496 -0.00012 0.00027
O17 -0.00031 0.00026 0.00166
O18 -0.00085 0.00063 -0.00665
O19 0.00275 0.00542 -0.00045
O20 0.01153 -0.00245 -0.00047
O21 0.00060 -0.00012 -0.00108
O22 -0.00007 -0.00026 0.00036
O23 -0.00060 0.00025 -0.00070
O24 -0.00016 -0.00036 -0.00089
O25 -0.00052 -0.00110 -0.00158
O26 0.00128 -0.00228 -0.00112
O27 -0.00025 -0.00026 -0.00214
O28 -0.00058 0.00072 -0.00809
O29 0.01211 0.00110 0.00103
O30 0.01221 -0.00081 0.00115
O31 -0.01424 -0.00183 -0.00409
O32 -0.00803 -0.00065 0.01420
O33 0.00670 -0.00013 0.00030
O34 -0.00508 -0.00017 0.00032
O35 -0.01660 -0.00224 0.01448
O36 -0.00447 0.00252 0.00428
Zn1 0.00090 -0.00110 0.00058
Zn2 -0.00113 0.00044 0.00124
Zn3 0.00398 -0.02249 0.01481
Zn4 -0.00405 0.02125 -0.01429
Zn5 -0.00042 0.00024 0.00022
Zn6 0.00000 0.00008 -0.00101
Zn7 0.00379 -0.01841 -0.01428
Zn8 0.00183 0.00158 -0.00074
Ce1 -0.00108 0.02730 -0.02252
Ce2 -0.00021 -0.02309 -0.01856
Ce3 0.00199 0.00018 0.00033
Ce4 -0.00843 0.00018 0.00053
Ce5 0.01112 0.00295 0.00036
Ce6 0.00566 0.00000 -0.00048
Ce7 -0.00049 0.02667 0.02094
Ce8 -0.00350 -0.02794 0.02243
Ce9 -0.00490 -0.00118 0.00024
Ce10 0.22061 0.00240 -0.02495
Ce11 -0.12085 0.00159 -0.00413
Ce12 -0.00189 0.00036 0.00015
Tl1 0.00301 0.01422 0.01251
Tl2 -0.00049 0.00027 0.00015
Tl3 -0.00076 0.00092 0.00017
Tl4 0.00054 -0.00114 0.00213
Tl5 -0.00078 0.00069 0.00098
Tl6 0.00147 -0.00225 -0.00048
Tl7 -0.00185 0.00205 0.00040
Tl8 -0.00333 -0.00063 0.00109

Ce10 moved by 0.00002 0.01500 -0.00001; energy -217817.729115
O1 0.00219 0.00017 0.00628
O2 0.00418 0.00355 0.00276
O3 0.00008 0.00037 -0.00027
O4 -0.00041 -0.00001 0.00003
O5 0.00081 0.00146 -0.00122
O6 0.00055 0.00009 -0.00091
O7 0.00117 0.00055 -0.00054
O8 -0.00166 0.00195 -0.00529
O9 -0.00035 0.00493 0.00021
O10 0.00007 -0.00482 0.00043
O11 0.00081 -0.01211 0.00111
O12 -0.00243 0.00430 -0.01299
O13 -0.00326 -0.01130 -0.00098
O14 -0.00147 0.02075 0.00392
O15 0.00045 0.00023 -0.00705
O16 0.00002 0.00008 -0.00205
O17 -0.00026 -0.01160 0.00004
O18 -0.00118 0.00067 0.00406
O19 -0.00510 -0.00433 -0.00017
O20 0.00292 -0.00009 0.00030
O21 0.00050 0.00005 -0.00046
O22 -0.00015 -0.00043 0.00072
O23 -0.00033 0.00014 0.00013
O24 -0.00036 -0.00040 -0.00051
O25 -0.00017 -0.00078 -0.00039
O26 0.00008 0.01834 0.00191
O27 0.00003 -0.00634 0.00071
O28 -0.00032 0.00514 0.00016
O29 -0.00021 0.00036 0.00220
O30 -0.00006 0.00137 -0.00102
O31 0.00025 0.02797 0.00065
O32 0.00038 0.02838 -0.00117
O33 0.00018 0.00020 0.00285
O34 -0.00027 -0.00001 0.00887
O35 -0.00341 0.01899 -0.00097
O36 -0.00162 0.00295 -0.00580
Zn1 0.00091 -0.00109 0.00066
Zn2 -0.00120 0.00027 0.00098
Zn3 0.02052 0.00479 -0.01551
Zn4 -0.01841 -0.00452 -0.01441
Zn5 -0.00048 0.00007 -0.00045
Zn6 -0.00015 0.00009 -0.00145
Zn7 0.01640 -0.00092 0.01442
Zn8 -0.00171 -0.00272 -0.00115
Ce1 -0.02754 0.00056 -0.02339
Ce2 0.02391 0.00145 0.01779
Ce3 0.00042 0.00469 -0.00020
Ce4 0.00056 0.00926 -0.00076
Ce5 0.00309 0.11272 -0.00140
Ce6 0.00104 -0.00439 -0.00073
Ce7 -0.02422 0.00300 0.01932
Ce8 0.03061 0.00203 -0.02636
Ce9 -0.00034 -0.00264 0.00001
Ce10 -0.00266 -0.20627 0.01964
Ce11 0.00284 -0.01205 -0.00039
Ce12 -0.00023 0.00190 -0.00035
Tl1 -0.01467 -0.00140 0.01428
Tl2 0.00054 0.00089 0.00208
Tl3 0.00084 0.00287 0.00135
Tl4 0.00005 -0.00113 0.00153
Tl5 -0.00120 0.00335 -0.00045
Tl6 0.00152 -0.00213 -0.00057
Tl7 -0.00190 0.00211 0.00025
Tl8 -0.00015 -0.00153 -0.00035

Ce10 moved by -0.00002 -0.01500 0.00001; energy -217817.729119
O1 -0.00188 0.00035 -0.00733
O2 -0.00254 -0.00114 -0.00131
O3 -0.00021 -0.00113 -0.00011
O4 -0.00023 -0.00010 0.00065
O5 0.00105 0.00146 -0.00152
O6 0.00055 -0.00002 0.00016
O7 0.00116 0.00058 -0.00026
O8 0.00326 -0.00409 0.00647
O9 -0.00042 -0.00492 0.00097
O10 -0.00002 0.00502 0.00071
O11 -0.00027 0.01210 0.00046
O12 0.00225 -0.00640 0.01383
O13 0.00273 0.01210 0.00163
O14 0.00118 -0.01772 -0.00331
O15 -0.00057 -0.00012 0.00824
O16 0.00039 -0.00025 0.00337
O17 0.00011 0.01204 0.00099
O18 0.00368 -0.00232 -0.00566
O19 0.00429 0.00406 -0.00195
O20 -0.00413 -0.00165 -0.00079
O21 0.00044 -0.00007 -0.00010
O22 -0.00014 -0.00011 0.00087
O23 -0.00059 0.00043 -0.00087
O24 -0.00027 -0.00035 -0.00059
O25 -0.00086 -0.00104 -0.00131
O26 0.00101 -0.01847 -0.00097
O27 -0.00009 0.00645 0.00069
O28 -0.00032 -0.00522 0.00070
O29 0.00013 0.00037 -0.00121
O30 0.00045 -0.00126 0.00243
O31 -0.00017 -0.02788 0.00141
O32 -0.00044 -0.02851 0.00249
O33 0.00013 -0.00027 -0.00200
O34 0.00028 -0.00020 -0.00773
O35 0.00323 -0.02042 0.00169
O36 -0.00005 -0.00109 0.00518
Zn1 0.00057 -0.00080 0.00018
Zn2 -0.00084 0.00044 0.00072
Zn3 -0.02182 -0.00512 0.01637
Zn4 0.01985 0.00681 0.01513
Zn5 -0.00040 0.00020 -0.00015
Zn6 -0.00002 -0.00009 -0.00134
Zn7 -0.01670 -0.00022 -0.01513
Zn8 -0.00074 0.00383 0.00194
Ce1 0.02723 -0.00096 0.02050
Ce2 -0.02410 -0.00106 -0.02069
Ce3 0.00060 -0.00459 -0.00029
Ce4 -0.00041 -0.00840 -0.00036
Ce5 -0.00331 -0.11273 -0.00013
Ce6 0.00116 0.00461 -0.00147
Ce7 0.02491 -0.00343 -0.02276
Ce8 -0.03059 -0.00175 0.02257
Ce9 -0.00045 0.00065 -0.00087
Ce10 0.00245 0.20553 -0.02137
Ce11 -0.00303 0.01059 -0.00190
Ce12 -0.00038 -0.00145 -0.00071
Tl1 0.01499 0.00109 -0.01339
Tl2 -0.00037 0.00031 -0.00001
Tl3 0.00221 -0.00119 0.00222
Tl4 0.00118 -0.00131 0.00366
Tl5 -0.00239 -0.00185 0.00298
Tl6 0.00151 -0.00234 -0.00085
Tl7 -0.00205 0.00256 -0.00046
Tl8 -0.00223 0.00051 -0.00035

Ce10 moved by 0.00240 0.00181 0.01470; energy -217817.729024
O1 -0.00025 0.00212 -0.00668
O2 0.00555 -0.00756 0.02599
O3 0.00039 0.00022 -0.00603
O4 -0.00045 -0.00033 -0.00542
O5 0.00071 0.00239 -0.00686
O6 0.00029 -0.00050 -0.00549
O7 0.00236 0.00168 -0.00705
O8 0.00619 0.00783 0.02635
O9 -0.00131 0.00058 -0.00714
O10 -0.00063 -0.00047 -0.00336
O11 -0.00136 -0.00028 0.01381
O12 0.00233 -0.00954 0.02050
O13 0.00450 0.00238 0.00700
O14 0.00403 0.00447 0.02738
O15 0.00091 -0.00101 -0.00656
O16 -0.00055 -0.00072 -0.00319
O17 0.00189 -0.00029 0.01332
O18 0.00293 -0.00025 -0.00509
O19 -0.00795 -0.00728 0.00546
O20 -0.00478 0.00555 0.00781
O21 0.00054 -0.00032 -0.00580
O22 0.00067 -0.00041 -0.00432
O23 -0.00084 0.00059 -0.00615
O24 -0.00039 0.00031 -0.00560
O25 0.00023 -0.00069 -0.00666
O26 -0.00775 0.00480 0.02722
O27 0.00066 -0.00049 -0.00246
O28 0.00102 0.00049 -0.00536
O29 -0.00186 -0.00143 0.01361
O30 -0.00112 0.00147 0.01371
O31 0.00651 0.00192 0.02918
O32 -0.00892 0.00192 0.01997
O33 -0.00092 0.00063 -0.00300
O34 0.00093 0.00128 -0.00575
O35 0.00222 -0.00145 0.03094
O36 -0.00253 -0.00086 -0.00991
Zn1 0.00118 -0.00073 0.00575
Zn2 -0.00236 0.00074 0.00571
Zn3 -0.01190 -0.01404 0.00859
Zn4 0.01397 -0.01404 0.01289
Zn5 -0.00056 0.00006 0.00425
Zn6 0.00017 -0.00113 0.00363
Zn7 0.01248 0.01579 0.01615
Zn8 -0.00092 -0.00014 0.00726
Ce1 0.01865 -0.02540 0.01839
Ce2 0.02061 0.02113 0.01924
Ce3 -0.00102 0.00044 0.01035
Ce4 0.00115 -0.00065 -0.02752
Ce5 -0.00295 0.01222 -0.06473
Ce6 0.00063 -0.00019 0.01168
Ce7 -0.02159 0.01695 0.01473
Ce8 -0.02076 -0.01783 0.01118
Ce9 -0.00009 -0.00244 0.01024
Ce10 -0.01232 -0.00528 -0.21871
Ce11 0.01468 -0.00161 -0.06742
Ce12 -0.00058 0.00026 0.00872
Tl1 -0.01170 0.00932 0.01556
Tl2 0.00133 0.00107 0.00537
Tl3 0.00184 0.00125 0.00267
Tl4 0.00083 -0.00157 0.00632
Tl5 -0.00179 0.00038 0.00472
Tl6 0.00195 -0.00221 0.00397
Tl7 -0.00257 0.00183 0.00291
Tl8 -0.00162 -0.00081 0.00367

Ce10 moved by -0.00240 -0.00181 -0.01470; energy -217817.729053
O1 0.00057 -0.00156 0.00572
O2 -0.00385 0.00868 -0.02473
O3 -0.00053 -0.00098 0.00565
O4 -0.00019 0.00022 0.00611
O5 0.00114 0.00054 0.00411
O6 0.00081 0.00058 0.00475
O7 -0.00002 -0.00054 0.00624
O8 -0.00473 -0.00814 -0.02589
O9 0.00057 -0.00060 0.00844
O10 0.00067 0.00069 0.00448
O11 0.00168 0.00032 -0.01241
O12 -0.00264 0.00828 -0.01988
O13 -0.00527 -0.00161 -0.00625
O14 -0.00431 -0.00327 -0.02601
O15 -0.00105 0.00115 0.00774
O16 0.00098 0.00056 0.00452
O17 -0.00178 0.00078 -0.01245
O18 -0.00043 -0.00134 0.00354
O19 0.00713 0.00691 -0.00749
O20 0.00353 -0.00707 -0.00826
O21 0.00041 0.00029 0.00525
O22 -0.00096 -0.00014 0.00590
O23 -0.00008 -0.00004 0.00541
O24 -0.00025 -0.00108 0.00451
O25 -0.00127 -0.00113 0.00498
O26 0.01011 -0.00474 -0.02541
O27 -0.00072 0.00063 0.00380
O28 -0.00168 -0.00060 0.00627
O29 0.00183 0.00232 -0.01262
O30 0.00154 -0.00152 -0.01231
O31 -0.00570 -0.00188 -0.02743
O32 0.00760 -0.00216 -0.01958
O33 0.00126 -0.00073 0.00383
O34 -0.00094 -0.00152 0.00680
O35 -0.00313 0.00000 -0.02999
O36 0.00088 0.00264 0.00925
Zn1 0.00030 -0.00117 -0.00492
Zn2 0.00033 -0.00004 -0.00402
Zn3 0.01092 0.01340 -0.00801
Zn4 -0.01271 0.01577 -0.01225
Zn5 -0.00033 0.00020 -0.00485
Zn6 -0.00034 0.00114 -0.00642
Zn7 -0.01285 -0.01638 -0.01685
Zn8 -0.00153 0.00120 -0.00642
Ce1 -0.01879 0.02583 -0.02127
Ce2 -0.02083 -0.02147 -0.02231
Ce3 0.00205 -0.00037 -0.01082
Ce4 -0.00094 0.00147 0.02638
Ce5 0.00287 -0.01219 0.06330
Ce6 0.00160 0.00042 -0.01396
Ce7 0.02227 -0.01790 -0.01811
Ce8 0.02046 0.01859 -0.01461
Ce9 -0.00072 0.00046 -0.01114
Ce10 0.01225 0.00508 0.21774
Ce11 -0.01482 0.00004 0.06502
Ce12 -0.00005 0.00019 -0.00975
Tl1 0.01206 -0.00936 -0.01474
Tl2 -0.00115 0.00014 -0.00328
Tl3 0.00123 0.00043 0.00087
Tl4 0.00041 -0.00087 -0.00114
Tl5 -0.00180 0.00113 -0.00222
Tl6 0.00107 -0.00226 -0.00539
Tl7 -0.00139 0.00285 -0.00312
Tl8 -0.00076 -0.00021 -0.00437

Ce11 moved by 0.01500 0.00000 0.00000; energy -217817.728851
O1 -0.00162 -0.00399 0.00492
O2 -0.01136 -0.00061 -0.00121
O3 -0.00055 -0.00062 0.00029
O4 -0.00038 -0.00001 0.00050
O5 0.00117 0.00130 -0.00152
O6 0.00051 0.00009 -0.00031
O7 0.00127 0.00052 -0.00052
O8 -0.01429 -0.00147 -0.00040
O9 -0.00053 0.00006 0.00795
O10 -0.00006 -0.00001 0.00273
O11 0.00099 -0.00023 -0.00231
O12 -0.01265 0.00090 0.00138
O13 0.00187 0.00203 0.00145
O14 -0.01223 -0.00054 0.00104
O15 -0.00520 0.00009 0.00036
O16 0.00468 -0.00007 0.00043
O17 -0.00082 -0.00044 0.00101
O18 -0.00044 0.00079 -0.00749
O19 0.00329 0.00648 0.00028
O20 0.02052 -0.00231 -0.00225
O21 0.00062 -0.00011 -0.00081
O22 -0.00010 -0.00024 0.00061
O23 -0.00062 0.00022 -0.00044
O24 -0.00013 -0.00039 -0.00068
O25 -0.00061 -0.00119 -0.00159
O26 0.02578 -0.00635 -0.01627
O27 -0.00008 -0.00014 -0.00194
O28 -0.00037 0.00065 -0.00739
O29 0.02808 0.00223 -0.00021
O30 0.02453 -0.00141 0.00142
O31 0.00901 0.00010 -0.00518
O32 0.00717 -0.00324 0.01374
O33 0.00654 -0.00018 0.00041
O34 -0.00504 -0.00017 0.00068
O35 0.02216 -0.00236 0.01877
O36 -0.00545 0.00275 0.00575
Zn1 0.00090 -0.00111 0.00031
Zn2 -0.00109 0.00041 0.00103
Zn3 0.00721 -0.01985 0.01256
Zn4 0.00836 0.02515 -0.01669
Zn5 -0.00042 0.00033 0.00007
Zn6 0.00001 0.00008 -0.00117
Zn7 0.00944 -0.01823 -0.01251
Zn8 0.00232 0.00185 -0.00082
Ce1 0.00235 0.02600 -0.01921
Ce2 0.00278 -0.02429 -0.02082
Ce3 0.00204 0.00021 -0.00012
Ce4 -0.01385 0.00233 0.00445
Ce5 0.00789 -0.00022 -0.00054
Ce6 0.00551 -0.00004 -0.00106
Ce7 0.00443 0.02484 0.02105
Ce8 0.00322 -0.02420 0.01805
Ce9 -0.00477 -0.00112 -0.00022
Ce10 0.12068 0.00278 -0.00622
Ce11 -0.24112 -0.00153 -0.00425
Ce12 -0.00182 0.00036 -0.00024
Tl1 0.00618 0.01374 0.01091
Tl2 -0.00057 0.00030 -0.00011
Tl3 -0.00117 0.00145 -0.00115
Tl4 0.00058 -0.00109 0.00185
Tl5 -0.00059 0.00057 0.00103
Tl6 0.00142 -0.00225 -0.00072
Tl7 -0.00178 0.00205 0.00027
Tl8 -0.00377 -0.00059 0.00102

Ce11 moved by -0.01500 0.00000 0.00000; energy -217817.728853
O1 0.00190 0.00454 -0.00590
O2 0.01299 0.00030 0.00155
O3 0.00040 -0.00014 -0.00068
O4 -0.00026 -0.00009 0.00018
O5 0.00069 0.00163 -0.00125
O6 0.00059 -0.00001 -0.00044
O7 0.00107 0.00062 -0.00030
O8 0.01561 0.00209 0.00040
O9 -0.00026 -0.00005 -0.00667
O10 0.00010 0.00021 -0.00162
O11 -0.00045 0.00024 0.00376
O12 0.01246 -0.00081 0.00049
O13 -0.00236 -0.00118 -0.00069
O14 0.01200 0.00070 0.00111
O15 0.00509 0.00003 0.00077
O16 -0.00428 -0.00008 0.00085
O17 0.00069 0.00091 -0.00012
O18 0.00290 -0.00238 0.00582
O19 -0.00423 -0.00695 -0.00220
O20 -0.02175 0.00074 0.00212
O21 0.00032 0.00008 0.00025
O22 -0.00019 -0.00030 0.00097
O23 -0.00030 0.00033 -0.00031
O24 -0.00050 -0.00037 -0.00042
O25 -0.00042 -0.00063 -0.00013
O26 -0.02815 0.00677 0.01924
O27 0.00002 0.00026 0.00329
O28 -0.00025 -0.00075 0.00837
O29 -0.02815 -0.00148 0.00093
O30 -0.02414 0.00155 -0.00016
O31 -0.01140 0.00017 0.00635
O32 -0.00517 0.00317 -0.01289
O33 -0.00623 0.00009 0.00039
O34 0.00506 -0.00004 0.00038
O35 -0.01871 0.00098 -0.01602
O36 0.00380 -0.00094 -0.00636
Zn1 0.00058 -0.00078 0.00054
Zn2 -0.00095 0.00029 0.00068
Zn3 -0.00813 0.01891 -0.01165
Zn4 -0.00704 -0.02359 0.01751
Zn5 -0.00046 -0.00007 -0.00066
Zn6 -0.00018 -0.00007 -0.00161
Zn7 -0.01008 0.01763 0.01182
Zn8 -0.00475 -0.00075 0.00164
Ce1 -0.00247 -0.02569 0.01640
Ce2 -0.00287 0.02404 0.01794
Ce3 -0.00101 -0.00012 -0.00033
Ce4 0.01397 -0.00142 -0.00578
Ce5 -0.00803 0.00015 -0.00103
Ce6 -0.00331 0.00026 -0.00116
Ce7 -0.00388 -0.02599 -0.02455
Ce8 -0.00342 0.02518 -0.02171
Ce9 0.00399 -0.00087 -0.00065
Ce10 -0.12067 -0.00273 0.00370
Ce11 0.24126 -0.00063 -0.00027
Ce12 0.00120 0.00009 -0.00076
Tl1 -0.00561 -0.01367 -0.01003
Tl2 0.00075 0.00091 0.00220
Tl3 0.00421 0.00027 0.00460
Tl4 0.00066 -0.00135 0.00333
Tl5 -0.00300 0.00093 0.00148
Tl6 0.00161 -0.00222 -0.00070
Tl7 -0.00217 0.00262 -0.00048
Tl8 0.00137 -0.00045 -0.00169

Ce11 moved by 0.00002 0.01500 -0.00001; energy -217817.728964
O1 -0.00267 0.00069 0.00415
O2 0.00222 -0.00212 -0.00095
O3 -0.00038 -0.00031 0.00035
O4 -0.00042 0.00005 0.00095
O5 0.00117 0.00132 -0.00045
O6 0.00059 0.00014 0.00003
O7 0.00107 0.00021 0.00025
O8 -0.00294 0.00391 -0.00050
O9 -0.00032 0.00459 0.00158
O10 0.00002 -0.00447 0.00083
O11 0.00087 -0.01347 -0.00066
O12 0.00036 0.00216 0.00228
O13 0.00443 -0.00762 -0.00146
O14 0.00031 -0.00083 -0.00114
O15 0.00007 0.00030 -0.00146
O16 -0.00023 0.00012 -0.00651
O17 -0.00104 -0.01206 -0.00139
O18 0.00139 -0.00007 0.00001
O19 0.00163 -0.01632 -0.00681
O20 -0.00134 0.01413 -0.00511
O21 0.00051 0.00012 0.00039
O22 -0.00019 -0.00035 0.00140
O23 -0.00044 0.00015 0.00047
O24 -0.00032 -0.00053 0.00066
O25 -0.00069 -0.00115 -0.00036
O26 -0.00008 0.01515 0.00023
O27 0.00004 -0.00603 0.00106
O28 -0.00030 0.00485 0.00158
O29 0.00146 0.03225 0.00614
O30 0.00161 0.01598 -0.01054
O31 0.00342 0.02734 0.00457
O32 -0.00318 0.02711 0.00342
O33 0.00015 -0.00027 0.00966
O34 -0.00009 -0.00015 0.00404
O35 -0.00101 0.01540 -0.00428
O36 -0.00077 0.00129 -0.00230
Zn1 0.00072 -0.00104 -0.00014
Zn2 -0.00088 0.00026 0.00035
Zn3 -0.01200 -0.00086 -0.00499
Zn4 0.01978 -0.00796 -0.01129
Zn5 -0.00046 0.00027 -0.00079
Zn6 0.00001 0.00011 -0.00201
Zn7 -0.00567 0.00221 0.00577
Zn8 -0.00104 -0.00108 0.00053
Ce1 0.02385 0.00457 -0.02284
Ce2 -0.02579 -0.00202 0.01747
Ce3 0.00059 0.00169 -0.00135
Ce4 -0.00064 0.11781 0.01673
Ce5 -0.00149 0.00849 0.00205
Ce6 0.00102 -0.00148 -0.00249
Ce7 0.02620 -0.00167 0.01736
Ce8 -0.02728 0.00551 -0.02579
Ce9 -0.00035 -0.00536 -0.00202
Ce10 -0.00238 -0.01136 -0.00013
Ce11 -0.00075 -0.22503 0.01194
Ce12 -0.00022 0.00481 -0.00185
Tl1 0.00266 0.00209 0.00458
Tl2 0.00073 0.00101 0.00174
Tl3 0.00181 0.00799 -0.00243
Tl4 0.00050 -0.00115 0.00160
Tl5 -0.00154 0.00171 0.00085
Tl6 0.00134 -0.00221 -0.00133
Tl7 -0.00202 0.00218 -0.00019
Tl8 -0.00162 -0.00092 -0.00154

Ce11 moved by -0.00002 -0.01500 0.00001; energy -217817.728974
O1 0.00303 -0.00020 -0.00515
O2 -0.00062 0.00222 0.00130
O3 0.00025 -0.00046 -0.00071
O4 -0.00023 -0.00015 -0.00026
O5 0.00069 0.00160 -0.00228
O6 0.00051 -0.00007 -0.00077
O7 0.00126 0.00091 -0.00102
O8 0.00435 -0.00373 0.00049
O9 -0.00048 -0.00458 -0.00038
O10 0.00000 0.00467 0.00034
O11 -0.00078 0.01346 0.00223
O12 -0.00056 -0.00238 -0.00058
O13 -0.00537 0.00846 0.00205
O14 -0.00052 0.00130 0.00312
O15 -0.00019 -0.00021 0.00258
O16 0.00064 -0.00028 0.00792
O17 0.00141 0.01250 0.00240
O18 0.00108 -0.00156 -0.00154
O19 -0.00220 0.01598 0.00434
O20 -0.00012 -0.01813 0.00634
O21 0.00045 -0.00014 -0.00093
O22 -0.00009 -0.00020 0.00021
O23 -0.00049 0.00042 -0.00120
O24 -0.00032 -0.00022 -0.00172
O25 -0.00034 -0.00067 -0.00132
O26 0.00095 -0.01552 0.00058
O27 -0.00008 0.00614 0.00036
O28 -0.00031 -0.00492 -0.00070
O29 -0.00159 -0.03442 -0.00732
O30 -0.00118 -0.01246 0.00989
O31 -0.00323 -0.02714 -0.00243
O32 0.00309 -0.02710 -0.00201
O33 0.00016 0.00020 -0.00866
O34 0.00011 -0.00005 -0.00297
O35 0.00115 -0.01685 0.00489
O36 -0.00089 0.00056 0.00180
Zn1 0.00076 -0.00085 0.00097
Zn2 -0.00116 0.00045 0.00134
Zn3 0.01123 0.00057 0.00567
Zn4 -0.01894 0.01032 0.01199
Zn5 -0.00042 0.00000 0.00017
Zn6 -0.00017 -0.00010 -0.00079
Zn7 0.00500 -0.00338 -0.00668
Zn8 -0.00141 0.00220 0.00023
Ce1 -0.02323 -0.00490 0.01987
Ce2 0.02642 0.00239 -0.02043
Ce3 0.00044 -0.00160 0.00085
Ce4 0.00095 -0.11790 -0.01766
Ce5 0.00141 -0.00855 -0.00337
Ce6 0.00118 0.00169 0.00028
Ce7 -0.02634 0.00120 -0.02085
Ce8 0.02625 -0.00515 0.02193
Ce9 -0.00045 0.00336 0.00109
Ce10 0.00218 0.01126 -0.00205
Ce11 0.00086 0.22629 -0.01069
Ce12 -0.00039 -0.00434 0.00072
Tl1 -0.00209 -0.00238 -0.00391
Tl2 -0.00057 0.00019 0.00029
Tl3 0.00129 -0.00632 0.00614
Tl4 0.00073 -0.00130 0.00357
Tl5 -0.00206 -0.00020 0.00167
Tl6 0.00168 -0.00226 -0.00011
Tl7 -0.00192 0.00249 -0.00004
Tl8 -0.00073 -0.00009 0.00083

Ce11 moved by 0.00240 0.00181 0.01470; energy -217817.728941
O1 0.00125 0.00101 -0.00635
O2 0.00099 -0.00911 0.00834
O3 0.00043 0.00008 -0.00533
O4 0.00006 -0.00026 -0.00526
O5 -0.00016 0.00244 -0.00832
O6 0.00032 -0.00054 -0.00491
O7 0.00257 0.00174 -0.00758
O8 0.00176 0.00895 0.00863
O9 0.00096 0.00122 -0.00481
O10 0.00059 -0.00101 -0.00282
O11 0.00575 -0.00184 0.01019
O12 -0.00147 -0.00212 0.01275
O13 -0.00197 0.00584 0.00870
O14 -0.00188 0.00120 0.01196
O15 -0.00073 -0.00033 -0.00375
O16 0.00048 -0.00141 -0.00767
O17 -0.00465 -0.00160 0.01107
O18 0.00044 0.00019 -0.00575
O19 -0.00201 -0.00763 0.00627
O20 -0.00078 0.00710 0.03133
O21 -0.00012 -0.00038 -0.00597
O22 -0.00019 -0.00033 -0.00444
O23 -0.00071 0.00064 -0.00562
O24 -0.00033 0.00022 -0.00599
O25 0.00050 -0.00070 -0.00648
O26 -0.00533 0.00553 0.03268
O27 -0.00069 -0.00128 -0.00326
O28 -0.00176 0.00132 -0.00723
O29 0.00491 0.01263 0.03826
O30 0.00468 0.00040 0.02955
O31 -0.00600 0.00496 0.02803
O32 0.01031 0.00505 0.02559
O33 0.00087 0.00196 -0.00535
O34 -0.00062 0.00051 -0.00267
O35 0.01067 -0.00266 0.03779
O36 -0.00217 -0.00009 -0.00518
Zn1 0.00101 -0.00076 0.00557
Zn2 -0.00241 0.00087 0.00594
Zn3 0.01142 -0.01672 0.00889
Zn4 -0.01467 -0.01011 0.01051
Zn5 -0.00019 -0.00001 0.00431
Zn6 -0.00008 -0.00110 0.00361
Zn7 -0.00714 0.00924 0.00530
Zn8 -0.00088 0.00115 0.00438
Ce1 -0.01313 -0.01495 0.00848
Ce2 -0.02474 0.01372 0.01755
Ce3 -0.00027 0.00055 0.00870
Ce4 0.00213 -0.00415 -0.06018
Ce5 0.00154 0.00028 -0.02731
Ce6 0.00190 -0.00026 0.00922
Ce7 0.02660 0.02205 0.02320
Ce8 0.01577 -0.02248 0.01320
Ce9 -0.00114 -0.00317 0.01278
Ce10 0.02180 -0.00022 -0.06869
Ce11 -0.04065 -0.01569 -0.22372
Ce12 -0.00075 0.00087 0.01069
Tl1 0.00725 0.01268 0.00841
Tl2 0.00041 0.00064 0.00422
Tl3 0.00255 -0.00116 0.00604
Tl4 0.00059 -0.00144 0.00616
Tl5 -0.00209 0.00003 0.00324
Tl6 0.00212 -0.00230 0.00390
Tl7 -0.00236 0.00203 0.00277
Tl8 -0.00052 -0.00122 0.00636

Ce11 moved by -0.00240 -0.00181 -0.01470; energy -217817.728967
O1 -0.00095 -0.00050 0.00543
O2 0.00057 0.00899 -0.00790
O3 -0.00058 -0.00084 0.00497
O4 -0.00071 0.00016 0.00594
O5 0.00199 0.00049 0.00554
O6 0.00078 0.00062 0.00416
O7 -0.00025 -0.00061 0.00677
O8 -0.00045 -0.00856 -0.00856
O9 -0.00177 -0.00124 0.00602
O10 -0.00056 0.00124 0.00391
O11 -0.00536 0.00192 -0.00877
O12 0.00135 0.00203 -0.01107
O13 0.00132 -0.00502 -0.00791
O14 0.00172 -0.00086 -0.00994
O15 0.00064 0.00044 0.00486
O16 -0.00009 0.00129 0.00909
O17 0.00470 0.00212 -0.01024
O18 0.00201 -0.00177 0.00415
O19 0.00123 0.00724 -0.00823
O20 -0.00046 -0.00934 -0.03138
O21 0.00108 0.00036 0.00542
O22 -0.00009 -0.00021 0.00601
O23 -0.00022 -0.00009 0.00486
O24 -0.00031 -0.00098 0.00489
O25 -0.00153 -0.00113 0.00479
O26 0.00515 -0.00560 -0.03139
O27 0.00065 0.00143 0.00461
O28 0.00118 -0.00145 0.00820
O29 -0.00502 -0.01400 -0.03898
O30 -0.00433 0.00031 -0.02857
O31 0.00456 -0.00487 -0.02684
O32 -0.00971 -0.00521 -0.02448
O33 -0.00058 -0.00210 0.00620
O34 0.00066 -0.00073 0.00367
O35 -0.00843 0.00113 -0.03594
O36 0.00049 0.00191 0.00466
Zn1 0.00047 -0.00113 -0.00473
Zn2 0.00035 -0.00017 -0.00423
Zn3 -0.01220 0.01593 -0.00816
Zn4 0.01570 0.01209 -0.00998
Zn5 -0.00069 0.00027 -0.00492
Zn6 -0.00008 0.00111 -0.00640
Zn7 0.00652 -0.01013 -0.00623
Zn8 -0.00155 -0.00004 -0.00360
Ce1 0.01336 0.01501 -0.01099
Ce2 0.02542 -0.01383 -0.02043
Ce3 0.00128 -0.00047 -0.00913
Ce4 -0.00194 0.00481 0.05906
Ce5 -0.00166 -0.00035 0.02588
Ce6 0.00028 0.00049 -0.01143
Ce7 -0.02695 -0.02334 -0.02693
Ce8 -0.01644 0.02350 -0.01674
Ce9 0.00037 0.00121 -0.01373
Ce10 -0.02184 0.00016 0.06622
Ce11 0.04047 0.01687 0.22360
Ce12 0.00013 -0.00044 -0.01172
Tl1 -0.00658 -0.01264 -0.00767
Tl2 -0.00025 0.00056 -0.00217
Tl3 0.00049 0.00282 -0.00253
Tl4 0.00064 -0.00099 -0.00099
Tl5 -0.00150 0.00148 -0.00075
Tl6 0.00091 -0.00217 -0.00532
Tl7 -0.00158 0.00265 -0.00298
Tl8 -0.00184 0.00017 -0.00701

Ce12 moved by 0.01500 0.00000 0.00000; energy -217817.728635
O1 -0.00021 0.00048 -0.00050
O2 0.00075 -0.00003 0.00051
O3 -0.00150 -0.00295 0.00586
O4 -0.00284 -0.00522 -0.00049
O5 0.00768 0.00149 -0.00432
O6 -0.01325 0.00503 -0.00188
O7 0.03951 0.01808 -0.03272
O8 0.00053 0.00019 0.00023
O9 -0.00199 0.00029 0.00169
O10 0.01914 0.00105 0.01139
O11 -0.00049 -0.00024 -0.00711
O12 -0.00591 -0.00005 0.00121
O13 -0.00027 0.00035 0.00022
O14 -0.00606 0.00012 0.00156
O15 -0.01215 0.00256 0.00241
O16 0.02389 0.00101 -0.00124
O17 -0.00009 0.00039 0.00802
O18 0.00143 -0.00086 -0.00065
O19 -0.00027 -0.00025 -0.00078
O20 -0.00050 -0.00069 -0.00011
O21 0.00303 0.00337 0.00110
O22 0.03154 -0.00306 0.02297
O23 -0.01085 -0.00220 -0.00250
O24 0.01810 0.00072 -0.00474
O25 -0.00282 0.00264 0.00373
O26 0.00054 -0.00008 0.00066
O27 0.01971 0.00097 0.00480
O28 0.00130 -0.00044 -0.00167
O29 0.00487 0.00049 0.00037
O30 0.00365 -0.00012 0.00082
O31 0.00003 0.00013 0.00360
O32 -0.00010 0.00010 -0.00158
O33 0.02629 -0.00237 -0.00012
O34 -0.01215 -0.00231 0.00253
O35 -0.00009 -0.00067 0.00042
O36 -0.00111 0.00032 -0.00020
Zn1 0.01374 0.01095 -0.00782
Zn2 0.00188 -0.01730 0.01486
Zn3 -0.00040 -0.00022 0.00013
Zn4 0.00059 0.00103 0.00004
Zn5 -0.00890 -0.00212 -0.01556
Zn6 0.00456 -0.00754 -0.00614
Zn7 -0.00019 -0.00048 -0.00067
Zn8 -0.00126 0.00058 -0.00088
Ce1 0.00641 -0.02444 0.02059
Ce2 0.00629 0.02528 0.01970
Ce3 0.11817 0.00128 -0.02088
Ce4 -0.00402 0.00034 -0.00079
Ce5 0.00452 -0.00002 -0.00112
Ce6 0.00933 -0.00034 -0.00094
Ce7 0.00183 -0.02813 -0.02180
Ce8 0.00114 0.02665 -0.02299
Ce9 -0.01428 -0.00069 0.00284
Ce10 0.00151 0.00005 -0.00174
Ce11 -0.00164 -0.00070 -0.00142
Ce12 -0.26938 -0.01731 0.01653
Tl1 0.00037 -0.00020 0.00021
Tl2 0.00082 0.00133 0.00092
Tl3 0.00150 0.00084 0.00170
Tl4 0.00422 -0.00173 0.00233
Tl5 -0.00196 0.00058 0.00028
Tl6 0.00043 0.01089 0.00998
Tl7 -0.00366 0.00375 -0.00088
Tl8 -0.00095 -0.00050 0.00004

Ce12 moved by -0.01500 0.00000 0.00000; energy -217817.728630
O1 0.00053 0.00005 -0.00049
O2 0.00088 -0.00011 -0.00015
O3 0.00139 0.00222 -0.00626
O4 0.00240 0.00506 0.00113
O5 -0.00591 0.00143 0.00162
O6 0.01446 -0.00510 0.00123
O7 -0.03668 -0.01599 0.02993
O8 0.00081 0.00021 -0.00024
O9 0.00139 -0.00028 -0.00041
O10 -0.01573 -0.00073 -0.00834
O11 0.00084 0.00024 0.00845
O12 0.00573 -0.00005 0.00050
O13 -0.00044 0.00045 0.00045
O14 0.00585 0.00022 0.00044
O15 0.01203 -0.00268 -0.00137
O16 -0.02350 -0.00122 0.00271
O17 0.00017 0.00005 -0.00720
O18 0.00103 -0.00074 -0.00095
O19 -0.00047 -0.00003 -0.00135
O20 -0.00064 -0.00080 -0.00043
O21 -0.00230 -0.00351 -0.00172
O22 -0.03526 0.00283 -0.02383
O23 0.00994 0.00298 0.00189
O24 -0.01886 -0.00161 0.00364
O25 0.00184 -0.00448 -0.00552
O26 0.00047 -0.00006 0.00008
O27 -0.02215 -0.00075 -0.00217
O28 -0.00210 0.00037 0.00264
O29 -0.00496 0.00043 0.00070
O30 -0.00327 0.00003 0.00065
O31 0.00002 0.00000 -0.00128
O32 0.00014 -0.00022 0.00322
O33 -0.02600 0.00228 0.00128
O34 0.01220 0.00233 -0.00158
O35 0.00002 -0.00071 0.00018
O36 -0.00053 0.00150 -0.00038
Zn1 -0.01236 -0.01280 0.00862
Zn2 -0.00390 0.01835 -0.01341
Zn3 -0.00049 -0.00036 0.00060
Zn4 0.00054 0.00096 0.00058
Zn5 0.00805 0.00236 0.01506
Zn6 -0.00499 0.00750 0.00339
Zn7 -0.00042 -0.00042 -0.00017
Zn8 -0.00118 0.00052 0.00168
Ce1 -0.00650 0.02390 -0.02289
Ce2 -0.00630 -0.02469 -0.02208
Ce3 -0.11805 -0.00117 0.02027
Ce4 0.00420 0.00047 -0.00028
Ce5 -0.00465 -0.00002 -0.00025
Ce6 -0.00715 0.00051 -0.00132
Ce7 -0.00130 0.02786 0.01882
Ce8 -0.00139 -0.02650 0.01979
Ce9 0.01356 -0.00106 -0.00385
Ce10 -0.00165 -0.00010 -0.00066
Ce11 0.00138 -0.00087 -0.00099
Ce12 0.27171 0.01610 -0.01712
Tl1 0.00019 0.00009 0.00054
Tl2 -0.00067 -0.00014 0.00114
Tl3 0.00156 0.00083 0.00187
Tl4 -0.00301 -0.00071 0.00284
Tl5 -0.00162 0.00093 0.00225
Tl6 0.00279 -0.01557 -0.01150
Tl7 -0.00027 0.00094 0.00069
Tl8 -0.00143 -0.00052 -0.00073

Ce12 moved by 0.00002 0.01500 -0.00001; energy -217817.728721
O1 0.00021 0.00051 -0.00064
O2 0.00085 0.00003 0.00034
O3 -0.00231 -0.00165 0.00501
O4 0.00497 -0.01354 -0.00132
O5 0.00373 -0.00070 0.00212
O6 -0.00375 -0.00349 -0.00102
O7 0.01851 0.03066 -0.02630
O8 0.00067 0.00018 -0.00017
O9 0.00248 -0.01151 0.00302
O10 -0.00011 0.02335 -0.00156
O11 0.00022 0.00511 0.00053
O12 -0.00008 -0.00018 -0.00186
O13 -0.00036 0.00051 0.00030
O14 -0.00022 0.00014 0.00330
O15 0.00021 -0.00162 0.00192
O16 0.00099 0.01759 0.00929
O17 -0.00001 0.00406 0.00002
O18 0.00134 -0.00066 -0.00053
O19 -0.00041 0.00001 -0.00106
O20 -0.00052 -0.00068 -0.00073
O21 -0.00284 -0.01066 -0.00242
O22 0.00109 0.01772 -0.00208
O23 0.00284 0.00312 0.00091
O24 -0.00283 0.03589 0.02497
O25 -0.00018 0.00535 -0.00396
O26 0.00053 -0.00015 0.00043
O27 -0.00138 0.02574 -0.00047
O28 -0.00269 -0.01197 0.00270
O29 -0.00027 -0.00023 -0.00753
O30 0.00057 -0.00031 0.00763
O31 -0.00001 -0.00562 0.00124
O32 -0.00002 -0.00609 0.00126
O33 0.00042 0.02031 0.00612
O34 -0.00043 0.00203 -0.00156
O35 -0.00006 -0.00086 0.00038
O36 -0.00117 0.00031 -0.00032
Zn1 0.01004 0.01146 -0.00710
Zn2 -0.00709 0.00528 -0.00373
Zn3 -0.00042 -0.00031 0.00029
Zn4 0.00051 0.00101 0.00035
Zn5 -0.00297 -0.00691 -0.01345
Zn6 -0.01781 0.00201 0.01312
Zn7 -0.00033 -0.00040 -0.00051
Zn8 -0.00115 0.00047 -0.00055
Ce1 -0.02723 0.00099 -0.02138
Ce2 0.02571 0.00678 0.02046
Ce3 0.00131 -0.01418 0.00248
Ce4 0.00015 -0.00362 -0.00008
Ce5 -0.00017 -0.00162 -0.00042
Ce6 0.00066 0.00887 -0.00150
Ce7 -0.02453 0.00638 0.02086
Ce8 0.02650 0.00097 -0.02271
Ce9 0.00142 0.11111 -0.02254
Ce10 -0.00020 0.00165 -0.00136
Ce11 0.00000 0.00379 -0.00110
Ce12 -0.01806 -0.25828 0.00451
Tl1 0.00027 0.00004 0.00032
Tl2 0.00069 0.00144 0.00119
Tl3 0.00155 0.00077 0.00192
Tl4 0.00168 -0.00227 0.00215
Tl5 -0.00183 0.00070 0.00165
Tl6 0.01505 -0.00395 0.01025
Tl7 -0.00223 0.00576 -0.00005
Tl8 -0.00158 -0.00056 -0.00111

Ce12 moved by -0.00002 -0.01500 0.00001; energy -217817.728696
O1 0.00011 0.00001 -0.00035
O2 0.00077 -0.00018 0.00002
O3 0.00221 0.00092 -0.00541
O4 -0.00577 0.01357 0.00214
O5 -0.00190 0.00369 -0.00496
O6 0.00482 0.00379 0.00026
O7 -0.01540 -0.02959 0.02421
O8 0.00067 0.00024 0.00016
O9 -0.00350 0.01151 -0.00187
O10 0.00005 -0.02314 0.00279
O11 0.00012 -0.00510 0.00095
O12 -0.00009 0.00010 0.00359
O13 -0.00036 0.00029 0.00038
O14 0.00000 0.00017 -0.00127
O15 -0.00031 0.00190 -0.00074
O16 -0.00051 -0.01447 -0.00614
O17 0.00010 -0.00361 0.00091
O18 0.00113 -0.00095 -0.00108
O19 -0.00032 -0.00029 -0.00107
O20 -0.00063 -0.00081 0.00018
O21 0.00402 0.01065 0.00201
O22 -0.00152 -0.01841 0.00367
O23 -0.00387 -0.00278 -0.00170
O24 0.00249 -0.04032 -0.02869
O25 -0.00085 -0.00728 0.00229
O26 0.00049 0.00001 0.00030
O27 0.00139 -0.02562 0.00211
O28 0.00229 0.01191 -0.00188
O29 0.00017 0.00115 0.00847
O30 -0.00019 0.00020 -0.00626
O31 0.00008 0.00575 0.00105
O32 0.00003 0.00597 0.00035
O33 -0.00002 -0.02270 -0.00406
O34 0.00046 -0.00241 0.00266
O35 -0.00003 -0.00052 0.00021
O36 -0.00047 0.00152 -0.00026
Zn1 -0.00856 -0.01349 0.00794
Zn2 0.00501 -0.00484 0.00545
Zn3 -0.00047 -0.00027 0.00044
Zn4 0.00062 0.00098 0.00028
Zn5 0.00208 0.00720 0.01302
Zn6 0.01800 -0.00195 -0.01617
Zn7 -0.00029 -0.00050 -0.00033
Zn8 -0.00129 0.00064 0.00135
Ce1 0.02781 -0.00083 0.01900
Ce2 -0.02502 -0.00686 -0.02282
Ce3 -0.00008 0.01434 -0.00306
Ce4 0.00004 0.00442 -0.00099
Ce5 0.00004 0.00158 -0.00101
Ce6 0.00149 -0.00868 -0.00079
Ce7 0.02433 -0.00736 -0.02377
Ce8 -0.02744 -0.00014 0.01952
Ce9 -0.00219 -0.11405 0.02151
Ce10 0.00005 -0.00169 -0.00105
Ce11 -0.00027 -0.00536 -0.00125
Ce12 0.01611 0.26243 -0.00556
Tl1 0.00030 -0.00014 0.00043
Tl2 -0.00053 -0.00026 0.00087
Tl3 0.00151 0.00091 0.00165
Tl4 -0.00044 -0.00017 0.00305
Tl5 -0.00176 0.00081 0.00086
Tl6 -0.01224 -0.00032 -0.01179
Tl7 -0.00172 -0.00112 -0.00019
Tl8 -0.00078 -0.00047 0.00044

Ce12 moved by 0.00240 0.00181 0.01470; energy -217817.728361
O1 0.00094 0.00006 -0.00647
O2 0.00198 0.00087 -0.00647
O3 0.00331 0.00266 -0.00775
O4 0.00340 0.00097 0.00693
O5 -0.00286 0.00622 -0.01032
O6 0.00147 0.00573 0.00774
O7 -0.03403 -0.02927 0.06782
O8 0.00046 -0.00023 -0.00478
O9 -0.00374 -0.00144 0.01224
O10 -0.00222 0.00146 0.03116
O11 -0.00232 -0.00014 -0.00834
O12 -0.00075 -0.00067 -0.00328
O13 -0.00025 0.00049 -0.00617
O14 -0.00055 0.00094 -0.00285
O15 -0.00164 -0.00355 0.01178
O16 0.00217 -0.00410 0.02844
O17 0.00132 0.00033 -0.00611
O18 0.00143 -0.00171 -0.00537
O19 0.00037 0.00060 -0.00927
O20 -0.00010 -0.00045 -0.00642
O21 -0.00119 0.00206 0.00815
O22 0.01866 -0.00503 0.05236
O23 0.00194 -0.00192 0.00798
O24 -0.00466 0.02010 0.05142
O25 0.00360 -0.00434 -0.01074
O26 0.00144 -0.00057 -0.00425
O27 0.00800 0.00189 0.02577
O28 0.00329 -0.00136 0.01151
O29 0.00030 -0.00168 -0.00808
O30 0.00023 0.00110 -0.00576
O31 0.00082 -0.00041 -0.00240
O32 -0.00081 -0.00011 -0.00333
O33 0.00303 0.00704 0.02402
O34 -0.00167 0.00358 0.01145
O35 -0.00039 -0.00162 -0.00560
O36 -0.00164 0.00149 -0.00686
Zn1 -0.01196 -0.01419 0.00760
Zn2 0.00924 -0.01498 0.00788
Zn3 -0.00021 0.00009 0.00569
Zn4 0.00022 0.00037 0.00595
Zn5 -0.00051 -0.00033 0.02790
Zn6 -0.01501 0.01092 0.00627
Zn7 -0.00115 -0.00046 0.00469
Zn8 -0.00104 0.00096 0.00513
Ce1 0.02184 -0.02280 0.01782
Ce2 0.02411 0.02491 0.01953
Ce3 0.03738 0.00122 -0.06609
Ce4 -0.00040 0.00023 0.01499
Ce5 -0.00056 -0.00083 0.01125
Ce6 0.00165 -0.00022 -0.02777
Ce7 -0.02150 0.01995 0.01572
Ce8 -0.02022 -0.01807 0.01393
Ce9 0.00024 0.03290 -0.06285
Ce10 -0.00049 0.00035 0.00798
Ce11 -0.00011 -0.00147 0.01007
Ce12 -0.02967 -0.02916 -0.30360
Tl1 -0.00068 0.00071 0.00557
Tl2 -0.00001 0.00000 0.00415
Tl3 0.00213 0.00178 0.00731
Tl4 -0.00104 -0.00150 0.00625
Tl5 -0.00167 0.00064 0.00551
Tl6 0.01357 0.00972 0.01433
Tl7 -0.00264 0.00056 0.00221
Tl8 -0.00096 -0.00026 0.00444

Ce12 moved by -0.00240 -0.00181 -0.01470; energy -217817.728366
O1 -0.00062 0.00046 0.00551
O2 -0.00036 -0.00102 0.00687
O3 -0.00349 -0.00346 0.00737
O4 -0.00401 -0.00105 -0.00631
O5 0.00473 -0.00334 0.00760
O6 -0.00032 -0.00561 -0.00854
O7 0.03902 0.03252 -0.07143
O8 0.00088 0.00064 0.00480
O9 0.00298 0.00142 -0.01095
O10 0.00386 -0.00117 -0.02913
O11 0.00260 0.00015 0.00972
O12 0.00055 0.00058 0.00506
O13 -0.00047 0.00031 0.00687
O14 0.00031 -0.00062 0.00494
O15 0.00147 0.00368 -0.01060
O16 -0.00168 0.00534 -0.02630
O17 -0.00121 0.00012 0.00702
O18 0.00104 0.00011 0.00379
O19 -0.00111 -0.00088 0.00717
O20 -0.00105 -0.00105 0.00590
O21 0.00208 -0.00211 -0.00881
O22 -0.02199 0.00486 -0.05240
O23 -0.00287 0.00243 -0.00882
O24 0.00440 -0.02371 -0.05391
O25 -0.00466 0.00254 0.00906
O26 -0.00043 0.00044 0.00501
O27 -0.00878 -0.00168 -0.02378
O28 -0.00394 0.00124 -0.01055
O29 -0.00039 0.00254 0.00908
O30 0.00016 -0.00118 0.00720
O31 -0.00076 0.00053 0.00478
O32 0.00083 -0.00003 0.00501
O33 -0.00262 -0.00792 -0.02244
O34 0.00163 -0.00381 -0.01035
O35 0.00030 0.00025 0.00622
O36 -0.00001 0.00032 0.00631
Zn1 0.01353 0.01239 -0.00673
Zn2 -0.01143 0.01590 -0.00620
Zn3 -0.00068 -0.00067 -0.00499
Zn4 0.00091 0.00163 -0.00535
Zn5 -0.00029 0.00066 -0.02884
Zn6 0.01504 -0.01104 -0.00907
Zn7 0.00054 -0.00044 -0.00556
Zn8 -0.00140 0.00015 -0.00435
Ce1 -0.02141 0.02227 -0.02029
Ce2 -0.02345 -0.02429 -0.02194
Ce3 -0.03635 -0.00113 0.06579
Ce4 0.00057 0.00058 -0.01605
Ce5 0.00046 0.00078 -0.01270
Ce6 0.00056 0.00043 0.02554
Ce7 0.02142 -0.02044 -0.01887
Ce8 0.01950 0.01845 -0.01742
Ce9 -0.00103 -0.03488 0.06211
Ce10 0.00036 -0.00041 -0.01046
Ce11 -0.00016 -0.00008 -0.01251
Ce12 0.02786 0.02921 0.30514
Tl1 0.00125 -0.00082 -0.00484
Tl2 0.00018 0.00120 -0.00209
Tl3 0.00093 -0.00011 -0.00375
Tl4 0.00228 -0.00093 -0.00108
Tl5 -0.00192 0.00086 -0.00301
Tl6 -0.01074 -0.01440 -0.01594
Tl7 -0.00130 0.00413 -0.00242
Tl8 -0.00141 -0.00077 -0.00514

Tl1 moved by 0.01500 0.00000 0.00000; energy -217817.730112
O1 -0.00059 0.00297 -0.00160
O2 0.02827 0.00023 -0.01816
O3 0.00040 -0.00042 -0.00221
O4 0.00021 -0.00022 0.00137
O5 0.00145 0.00150 0.00001
O6 0.00052 0.00020 -0.00019
O7 0.00125 0.00055 0.00015
O8 0.00190 -0.00069 -0.00146
O9 -0.00037 0.00006 0.00116
O10 0.00006 0.00006 0.00106
O11 0.00235 -0.00038 0.00137
O12 0.00011 -0.00034 0.00200
O13 0.00650 0.00223 -0.00347
O14 0.00006 0.00070 0.00551
O15 -0.00001 0.00000 0.00105
O16 0.00015 -0.00012 0.00106
O17 -0.00272 -0.00010 0.00121
O18 0.00433 -0.00363 -0.00069
O19 -0.00643 0.00130 -0.00193
O20 -0.00122 -0.00044 -0.00142
O21 0.00028 0.00002 0.00022
O22 -0.00022 -0.00041 0.00132
O23 -0.00047 0.00028 0.00020
O24 -0.00047 -0.00027 -0.00010
O25 -0.00163 -0.00061 -0.00140
O26 -0.00510 0.00197 0.00137
O27 -0.00005 -0.00003 0.00128
O28 -0.00033 0.00002 0.00109
O29 -0.00023 0.00028 -0.00032
O30 -0.00037 -0.00003 -0.00092
O31 -0.00146 0.00037 0.00185
O32 0.00131 0.00041 0.00041
O33 0.00005 0.00000 0.00082
O34 0.00006 -0.00008 0.00135
O35 0.00754 -0.00345 -0.00489
O36 -0.00004 0.00007 -0.00757
Zn1 0.00039 -0.00080 0.00037
Zn2 -0.00056 0.00014 0.00024
Zn3 -0.00279 0.00064 -0.00006
Zn4 0.00218 -0.00015 0.00127
Zn5 -0.00080 0.00013 -0.00060
Zn6 -0.00035 -0.00033 -0.00202
Zn7 0.02371 0.00002 -0.00326
Zn8 -0.00103 -0.00748 0.00464
Ce1 -0.00155 -0.00043 -0.00257
Ce2 -0.00047 0.00037 -0.00195
Ce3 0.00062 0.00000 -0.00130
Ce4 0.00179 -0.00249 0.00598
Ce5 -0.00301 0.01761 -0.01148
Ce6 0.00086 0.00010 -0.00206
Ce7 0.00069 -0.00032 -0.00260
Ce8 0.00153 0.00019 -0.00341
Ce9 -0.00015 -0.00091 -0.00160
Ce10 -0.00276 -0.01489 -0.01113
Ce11 0.00582 0.00156 0.00458
Ce12 -0.00022 0.00021 -0.00153
Tl1 -0.07388 -0.00654 0.04378
Tl2 0.00302 0.00200 0.00497
Tl3 0.00865 -0.00938 -0.00164
Tl4 0.00126 -0.00139 0.00281
Tl5 0.00153 0.01074 0.00802
Tl6 0.00151 -0.00217 -0.00102
Tl7 -0.00339 0.00304 -0.00052
Tl8 0.00228 0.00854 -0.00750

Tl1 moved by -0.01500 0.00000 0.00000; energy -217817.730116
O1 0.00093 -0.00240 0.00061
O2 -0.02505 -0.00010 0.01664
O3 -0.00052 -0.00033 0.00180
O4 -0.00084 0.00011 -0.00068
O5 0.00039 0.00141 -0.00277
O6 0.00057 -0.00013 -0.00057
O7 0.00108 0.00059 -0.00096
O8 -0.00054 0.00112 0.00147
O9 -0.00041 -0.00005 0.00006
O10 -0.00002 0.00014 0.00007
O11 -0.00201 0.00038 0.00008
O12 -0.00028 0.00026 -0.00026
O13 -0.00724 -0.00139 0.00412
O14 -0.00028 -0.00039 -0.00344
O15 -0.00010 0.00010 0.00007
O16 0.00025 -0.00004 0.00028
O17 0.00282 0.00054 -0.00028
O18 -0.00186 0.00196 -0.00087
O19 0.00566 -0.00169 -0.00010
O20 0.00004 -0.00108 0.00091
O21 0.00066 -0.00005 -0.00077
O22 -0.00007 -0.00013 0.00027
O23 -0.00045 0.00028 -0.00094
O24 -0.00017 -0.00049 -0.00098
O25 0.00060 -0.00120 -0.00028
O26 0.00608 -0.00205 -0.00055
O27 0.00000 0.00014 0.00009
O28 -0.00029 -0.00012 -0.00017
O29 0.00012 0.00064 0.00137
O30 0.00074 -0.00006 0.00238
O31 0.00150 -0.00024 0.00050
O32 -0.00128 -0.00053 0.00122
O33 0.00025 -0.00008 0.00005
O34 -0.00004 -0.00013 -0.00031
O35 -0.00766 0.00211 0.00548
O36 -0.00105 0.00167 0.00709
Zn1 0.00108 -0.00109 0.00048
Zn2 -0.00148 0.00056 0.00146
Zn3 0.00189 -0.00118 0.00075
Zn4 -0.00105 0.00212 -0.00067
Zn5 -0.00008 0.00012 -0.00001
Zn6 0.00018 0.00033 -0.00077
Zn7 -0.02386 -0.00095 0.00226
Zn8 -0.00146 0.00844 -0.00379
Ce1 0.00170 0.00033 -0.00005
Ce2 0.00069 -0.00024 -0.00071
Ce3 0.00041 0.00009 0.00084
Ce4 -0.00148 0.00338 -0.00719
Ce5 0.00281 -0.01757 0.00999
Ce6 0.00133 0.00012 -0.00016
Ce7 -0.00043 -0.00042 -0.00065
Ce8 -0.00203 0.00040 -0.00008
Ce9 -0.00063 -0.00108 0.00069
Ce10 0.00249 0.01477 0.00863
Ce11 -0.00596 -0.00317 -0.00703
Ce12 -0.00040 0.00024 0.00048
Tl1 0.07199 0.00599 -0.04128
Tl2 -0.00282 -0.00078 -0.00284
Tl3 -0.00565 0.01133 0.00530
Tl4 -0.00003 -0.00105 0.00237
Tl5 -0.00517 -0.00909 -0.00543
Tl6 0.00152 -0.00230 -0.00040
Tl7 -0.00057 0.00165 0.00025
Tl8 -0.00457 -0.00967 0.00691

Tl1 moved by 0.00002 0.01500 -0.00001; energy -217817.730283
O1 -0.00107 -0.00260 0.00084
O2 0.00475 0.00986 -0.00215
O3 0.00008 -0.00045 0.00073
O4 -0.00053 0.00003 0.00004
O5 0.00142 0.00151 -0.00012
O6 0.00056 -0.00012 -0.00050
O7 0.00136 0.00035 -0.00089
O8 0.00110 -0.00551 0.00003
O9 -0.00036 0.00004 -0.00007
O10 0.00001 0.00007 0.00038
O11 0.00038 0.00034 0.00322
O12 -0.00002 -0.00206 0.00062
O13 0.00122 -0.00314 0.00573
O14 0.00008 0.00236 0.00124
O15 -0.00001 0.00004 0.00018
O16 0.00016 -0.00011 0.00023
O17 -0.00009 0.00014 0.00147
O18 0.00064 -0.00675 0.00286
O19 0.00071 0.00110 -0.00177
O20 -0.00092 -0.00604 -0.00015
O21 0.00060 0.00013 -0.00071
O22 -0.00014 -0.00037 0.00064
O23 -0.00073 0.00046 -0.00101
O24 -0.00008 -0.00028 -0.00120
O25 -0.00071 -0.00137 -0.00460
O26 -0.00079 0.00021 0.00135
O27 -0.00002 0.00003 0.00044
O28 -0.00032 -0.00001 -0.00003
O29 -0.00016 -0.00241 -0.00024
O30 0.00001 0.00365 0.00003
O31 -0.00027 0.00009 -0.00028
O32 0.00033 0.00043 -0.00327
O33 0.00010 0.00000 -0.00002
O34 0.00005 -0.00009 0.00013
O35 -0.00103 0.00483 -0.00084
O36 0.00106 0.00458 0.00215
Zn1 0.00093 -0.00081 0.00043
Zn2 -0.00100 0.00037 0.00086
Zn3 -0.00102 0.01742 0.00110
Zn4 0.00061 0.00229 -0.00105
Zn5 -0.00102 0.00126 -0.00032
Zn6 0.00010 -0.00079 -0.00046
Zn7 -0.00018 -0.00469 0.00072
Zn8 -0.00666 0.00514 -0.00401
Ce1 -0.00016 -0.00212 -0.00039
Ce2 -0.00003 0.00187 -0.00036
Ce3 0.00054 0.00025 0.00048
Ce4 -0.00871 0.00214 -0.00757
Ce5 0.00935 0.00343 -0.01169
Ce6 0.00103 -0.00007 -0.00036
Ce7 0.00026 0.00039 -0.00088
Ce8 -0.00001 -0.00047 -0.00111
Ce9 -0.00033 -0.00121 0.00049
Ce10 -0.01416 -0.00119 0.01071
Ce11 0.01350 0.00145 0.00916
Ce12 -0.00046 0.00032 0.00025
Tl1 -0.00601 -0.05029 -0.00814
Tl2 -0.00037 0.00040 -0.00021
Tl3 -0.00747 0.00863 0.00597
Tl4 0.00071 -0.00078 0.00243
Tl5 0.00634 0.01449 0.00969
Tl6 0.00137 -0.00220 -0.00039
Tl7 -0.00196 0.00046 -0.00069
Tl8 0.00742 0.00542 -0.00913

Tl1 moved by -0.00002 -0.01500 0.00001; energy -217817.730282
O1 0.00132 0.00312 -0.00183
O2 -0.00325 -0.01004 0.00253
O3 -0.00022 -0.00033 -0.00110
O4 -0.00011 -0.00013 0.00067
O5 0.00045 0.00142 -0.00263
O6 0.00054 0.00019 -0.00023
O7 0.00098 0.00078 0.00010
O8 0.00019 0.00594 0.00001
O9 -0.00042 -0.00004 0.00132
O10 0.00003 0.00014 0.00076
O11 -0.00005 -0.00032 -0.00174
O12 -0.00016 0.00198 0.00114
O13 -0.00193 0.00432 -0.00516
O14 -0.00031 -0.00205 0.00078
O15 -0.00011 0.00006 0.00096
O16 0.00025 -0.00005 0.00112
O17 0.00019 0.00031 -0.00055
O18 0.00186 0.00507 -0.00456
O19 -0.00141 -0.00133 -0.00038
O20 -0.00018 0.00455 -0.00039
O21 0.00034 -0.00016 0.00017
O22 -0.00014 -0.00017 0.00096
O23 -0.00020 0.00010 0.00028
O24 -0.00055 -0.00048 0.00013
O25 -0.00036 -0.00046 0.00286
O26 0.00183 -0.00039 -0.00063
O27 -0.00003 0.00009 0.00095
O28 -0.00030 -0.00008 0.00096
O29 0.00007 0.00334 0.00131
O30 0.00038 -0.00376 0.00144
O31 0.00033 0.00003 0.00262
O32 -0.00031 -0.00056 0.00496
O33 0.00021 -0.00008 0.00090
O34 -0.00003 -0.00012 0.00092
O35 0.00089 -0.00704 0.00075
O36 -0.00251 -0.00278 -0.00263
Zn1 0.00055 -0.00107 0.00040
Zn2 -0.00104 0.00034 0.00084
Zn3 0.00015 -0.01813 -0.00044
Zn4 0.00053 -0.00030 0.00169
Zn5 0.00014 -0.00098 -0.00028
Zn6 -0.00026 0.00079 -0.00233
Zn7 -0.00059 0.00379 -0.00153
Zn8 0.00434 -0.00398 0.00486
Ce1 0.00032 0.00203 -0.00227
Ce2 0.00025 -0.00174 -0.00236
Ce3 0.00049 -0.00017 -0.00098
Ce4 0.00874 -0.00137 0.00639
Ce5 -0.00931 -0.00366 0.01018
Ce6 0.00117 0.00029 -0.00189
Ce7 -0.00001 -0.00115 -0.00240
Ce8 -0.00050 0.00105 -0.00239
Ce9 -0.00046 -0.00078 -0.00143
Ce10 0.01417 0.00127 -0.01323
Ce11 -0.01392 -0.00300 -0.01168
Ce12 -0.00016 0.00014 -0.00134
Tl1 0.00676 0.05060 0.00952
Tl2 0.00052 0.00077 0.00221
Tl3 0.01028 -0.00681 -0.00227
Tl4 0.00056 -0.00165 0.00275
Tl5 -0.00965 -0.01278 -0.00690
Tl6 0.00165 -0.00227 -0.00106
Tl7 -0.00198 0.00423 0.00041
Tl8 -0.01005 -0.00653 0.00867

Tl1 moved by 0.00240 0.00181 0.01470; energy -217817.730118
O1 -0.00222 -0.00259 0.00324
O2 -0.01702 0.00160 0.02423
O3 -0.00020 0.00009 -0.00236
O4 -0.00026 -0.00018 -0.00203
O5 0.00115 0.00296 -0.00369
O6 0.00048 0.00002 -0.00253
O7 0.00177 0.00107 -0.00371
O8 0.00339 -0.00093 0.00339
O9 -0.00033 0.00001 -0.00208
O10 0.00000 0.00010 -0.00195
O11 -0.00106 0.00065 -0.00168
O12 0.00020 -0.00052 -0.00152
O13 -0.00277 0.00040 0.00910
O14 0.00061 0.00070 -0.00283
O15 0.00007 0.00008 -0.00186
O16 0.00007 -0.00009 -0.00171
O17 0.00159 0.00045 -0.00114
O18 0.00362 -0.00060 0.00460
O19 0.00057 -0.00011 0.00758
O20 -0.00329 -0.00318 0.00376
O21 0.00044 -0.00014 -0.00290
O22 0.00013 -0.00041 -0.00178
O23 -0.00064 0.00021 -0.00299
O24 -0.00030 -0.00018 -0.00309
O25 -0.00074 -0.00120 -0.00509
O26 0.00153 -0.00084 0.00448
O27 -0.00003 0.00017 -0.00178
O28 -0.00032 -0.00013 -0.00207
O29 -0.00041 -0.00071 -0.00133
O30 -0.00129 0.00141 -0.00220
O31 0.00071 -0.00028 -0.00096
O32 -0.00046 -0.00038 -0.00326
O33 0.00005 -0.00005 -0.00224
O34 0.00011 -0.00007 -0.00222
O35 -0.00254 0.00774 0.01262
O36 -0.00609 0.00066 0.00216
Zn1 0.00092 -0.00091 0.00277
Zn2 -0.00177 0.00039 0.00321
Zn3 -0.00236 0.00363 -0.00917
Zn4 0.00054 0.00174 -0.00632
Zn5 -0.00036 0.00039 0.00162
Zn6 0.00004 -0.00081 0.00108
Zn7 -0.00289 0.00067 -0.01301
Zn8 0.00060 -0.00476 0.00170
Ce1 0.00058 -0.00059 0.00510
Ce2 0.00024 0.00055 0.00380
Ce3 -0.00009 0.00008 0.00464
Ce4 0.00617 -0.00246 0.00030
Ce5 -0.00440 -0.01296 0.00992
Ce6 0.00101 0.00015 0.00380
Ce7 0.00001 -0.00011 0.00287
Ce8 -0.00075 0.00010 0.00346
Ce9 -0.00034 -0.00148 0.00455
Ce10 -0.01398 0.01099 0.01400
Ce11 0.01267 0.00398 0.00682
Ce12 -0.00047 0.00019 0.00466
Tl1 0.02882 -0.01555 -0.07684
Tl2 0.00135 0.00101 0.00392
Tl3 -0.00276 0.00386 -0.00570
Tl4 0.00113 -0.00123 0.00346
Tl5 0.00475 0.01488 0.00479
Tl6 0.00157 -0.00212 0.00146
Tl7 -0.00205 0.00077 0.00708
Tl8 -0.00473 -0.00607 0.00185

Tl1 moved by -0.00240 -0.00181 -0.01470; energy -217817.730098
O1 0.00246 0.00308 -0.00417
O2 0.01985 -0.00158 -0.02466
O3 0.00005 -0.00084 0.00197
O4 -0.00039 0.00007 0.00270
O5 0.00073 -0.00001 0.00095
O6 0.00062 0.00006 0.00177
O7 0.00057 0.00007 0.00289
O8 -0.00205 0.00138 -0.00336
O9 -0.00045 -0.00001 0.00330
O10 0.00003 0.00010 0.00306
O11 0.00140 -0.00066 0.00311
O12 -0.00038 0.00046 0.00325
O13 0.00206 0.00068 -0.00862
O14 -0.00085 -0.00040 0.00486
O15 -0.00019 0.00002 0.00296
O16 0.00034 -0.00006 0.00303
O17 -0.00150 0.00000 0.00202
O18 -0.00112 -0.00105 -0.00616
O19 -0.00141 -0.00009 -0.00969
O20 0.00214 0.00172 -0.00425
O21 0.00051 0.00012 0.00233
O22 -0.00041 -0.00014 0.00335
O23 -0.00029 0.00035 0.00223
O24 -0.00034 -0.00058 0.00199
O25 -0.00030 -0.00063 0.00336
O26 -0.00054 0.00070 -0.00372
O27 -0.00002 -0.00005 0.00314
O28 -0.00031 0.00004 0.00297
O29 0.00031 0.00164 0.00236
O30 0.00170 -0.00154 0.00365
O31 -0.00066 0.00041 0.00328
O32 0.00050 0.00028 0.00492
O33 0.00026 -0.00003 0.00309
O34 -0.00008 -0.00013 0.00325
O35 0.00246 -0.01019 -0.01286
O36 0.00448 0.00114 -0.00264
Zn1 0.00056 -0.00098 -0.00192
Zn2 -0.00028 0.00031 -0.00150
Zn3 0.00147 -0.00425 0.00986
Zn4 0.00060 0.00025 0.00688
Zn5 -0.00053 -0.00013 -0.00221
Zn6 -0.00020 0.00080 -0.00385
Zn7 0.00224 -0.00155 0.01210
Zn8 -0.00303 0.00581 -0.00093
Ce1 -0.00043 0.00050 -0.00771
Ce2 -0.00002 -0.00043 -0.00643
Ce3 0.00111 0.00001 -0.00507
Ce4 -0.00599 0.00328 -0.00134
Ce5 0.00429 0.01299 -0.01133
Ce6 0.00118 0.00007 -0.00599
Ce7 0.00026 -0.00064 -0.00607
Ce8 0.00025 0.00048 -0.00691
Ce9 -0.00044 -0.00051 -0.00542
Ce10 0.01401 -0.01118 -0.01657
Ce11 -0.01303 -0.00560 -0.00926
Ce12 -0.00015 0.00027 -0.00568
Tl1 -0.02967 0.01608 0.07944
Tl2 -0.00116 0.00018 -0.00184
Tl3 0.00589 -0.00231 0.00912
Tl4 0.00013 -0.00121 0.00173
Tl5 -0.00820 -0.01307 -0.00226
Tl6 0.00146 -0.00235 -0.00287
Tl7 -0.00188 0.00385 -0.00704
Tl8 0.00231 0.00501 -0.00261

Tl2 moved by 0.01500 0.00000 0.00000; energy -217817.730206
O1 0.00284 -0.00186 -0.00068
O2 -0.00090 0.00056 -0.00143
O3 0.00849 0.00588 0.00291
O4 0.00132 0.00120 0.00043
O5 -0.00235 -0.00049 -0.00210
O6 0.00165 0.00082 -0.00096
O7 0.00010 -0.00055 0.00186
O8 0.00043 0.00004 0.00001
O9 -0.00030 0.00000 0.00035
O10 0.00033 0.00007 0.00042
O11 0.00006 0.00003 0.00057
O12 -0.00010 -0.00012 0.00056
O13 -0.00091 0.00063 0.00100
O14 -0.00005 0.00026 0.00060
O15 -0.00007 0.00005 0.00012
O16 0.00016 0.00014 0.00057
O17 0.00015 0.00024 0.00027
O18 -0.00629 0.00113 -0.00039
O19 0.00117 0.00143 -0.00118
O20 -0.00015 -0.00120 0.00114
O21 -0.00068 -0.00001 -0.00092
O22 -0.00064 -0.00021 0.00042
O23 -0.00051 -0.00051 -0.00155
O24 -0.00092 -0.00061 -0.00101
O25 0.00207 -0.00349 -0.00055
O26 0.00171 -0.00127 -0.00192
O27 -0.00022 0.00006 0.00045
O28 -0.00037 -0.00005 0.00004
O29 -0.00006 0.00034 0.00042
O30 0.00018 0.00008 0.00052
O31 0.00010 0.00004 0.00069
O32 -0.00007 -0.00006 0.00056
O33 0.00016 -0.00018 0.00023
O34 0.00001 -0.00008 0.00003
O35 -0.00017 -0.00111 0.00044
O36 0.02330 0.01337 0.02819
Zn1 -0.00098 -0.00021 -0.00782
Zn2 0.00022 -0.00078 0.00152
Zn3 0.00004 -0.00027 -0.00033
Zn4 -0.00034 0.00187 0.00058
Zn5 0.00274 0.00313 -0.00164
Zn6 -0.00172 0.00013 -0.00173
Zn7 -0.00319 -0.00207 0.00637
Zn8 0.00587 0.01663 0.00808
Ce1 0.00005 -0.00004 -0.00076
Ce2 0.00006 0.00005 -0.00088
Ce3 0.00047 0.00024 0.00076
Ce4 -0.00003 -0.00015 -0.00063
Ce5 0.00022 -0.00060 -0.00016
Ce6 0.00068 -0.00004 0.00085
Ce7 0.00018 -0.00033 -0.00106
Ce8 -0.00024 0.00025 -0.00111
Ce9 0.00024 -0.00107 -0.00020
Ce10 0.00051 0.00043 -0.00010
Ce11 -0.00079 -0.00012 -0.00084
Ce12 0.00045 0.00084 -0.00082
Tl1 0.00322 -0.00051 0.00122
Tl2 -0.06050 -0.02516 -0.02716
Tl3 0.00110 0.00210 -0.00237
Tl4 -0.00441 0.00253 0.00171
Tl5 0.00012 -0.00545 0.00260
Tl6 0.00405 -0.00028 0.00152
Tl7 0.01445 0.00160 -0.00475
Tl8 0.00804 -0.00721 -0.00300

Tl2 moved by -0.01500 0.00000 0.00000; energy -217817.730196
O1 -0.00251 0.00238 -0.00029
O2 0.00251 -0.00070 0.00180
O3 -0.00913 -0.00741 -0.00313
O4 -0.00204 -0.00131 0.00035
O5 0.00418 0.00347 -0.00065
O6 -0.00053 -0.00075 0.00023
O7 0.00222 0.00167 -0.00263
O8 0.00091 0.00038 0.00000
O9 -0.00048 0.00000 0.00089
O10 -0.00029 0.00014 0.00071
O11 0.00029 -0.00002 0.00089
O12 -0.00008 0.00004 0.00118
O13 0.00018 0.00017 -0.00030
O14 -0.00017 0.00007 0.00144
O15 -0.00004 0.00005 0.00101
O16 0.00025 -0.00031 0.00077
O17 -0.00007 0.00020 0.00064
O18 0.00870 -0.00271 -0.00119
O19 -0.00189 -0.00170 -0.00091
O20 -0.00099 -0.00029 -0.00165
O21 0.00161 -0.00002 0.00033
O22 0.00037 -0.00035 0.00114
O23 -0.00038 0.00109 0.00083
O24 0.00025 -0.00014 -0.00010
O25 -0.00318 0.00176 -0.00113
O26 -0.00068 0.00114 0.00266
O27 0.00017 0.00006 0.00092
O28 -0.00026 -0.00004 0.00087
O29 -0.00004 0.00058 0.00063
O30 0.00020 -0.00019 0.00093
O31 -0.00005 0.00009 0.00164
O32 0.00009 -0.00006 0.00109
O33 0.00014 0.00010 0.00064
O34 0.00001 -0.00012 0.00102
O35 0.00008 -0.00027 0.00018
O36 -0.02562 -0.01207 -0.03035
Zn1 0.00252 -0.00164 0.00865
Zn2 -0.00228 0.00146 0.00022
Zn3 -0.00092 -0.00031 0.00103
Zn4 0.00146 0.00013 0.00003
Zn5 -0.00357 -0.00289 0.00101
Zn6 0.00162 -0.00016 -0.00113
Zn7 0.00257 0.00116 -0.00717
Zn8 -0.00831 -0.01566 -0.00740
Ce1 0.00010 -0.00005 -0.00188
Ce2 0.00016 0.00008 -0.00180
Ce3 0.00054 -0.00016 -0.00123
Ce4 0.00021 0.00096 -0.00048
Ce5 -0.00034 0.00055 -0.00127
Ce6 0.00147 0.00027 -0.00310
Ce7 0.00008 -0.00042 -0.00218
Ce8 -0.00026 0.00033 -0.00238
Ce9 -0.00098 -0.00093 -0.00071
Ce10 -0.00065 -0.00048 -0.00233
Ce11 0.00052 -0.00143 -0.00157
Ce12 -0.00104 -0.00038 -0.00023
Tl1 -0.00262 0.00039 -0.00049
Tl2 0.06212 0.02785 0.03069
Tl3 0.00192 -0.00043 0.00590
Tl4 0.00560 -0.00498 0.00346
Tl5 -0.00371 0.00700 -0.00011
Tl6 -0.00102 -0.00416 -0.00288
Tl7 -0.01870 0.00306 0.00465
Tl8 -0.01025 0.00597 0.00218

Tl2 moved by 0.00002 0.01500 -0.00001; energy -217817.730349
O1 0.00145 -0.00300 -0.00182
O2 0.00065 0.00037 -0.00110
O3 0.00603 0.00865 0.00167
O4 0.00053 0.00162 0.00039
O5 -0.00133 0.00272 -0.00030
O6 0.00179 0.00094 0.00016
O7 -0.00013 -0.00127 0.00238
O8 0.00057 -0.00002 -0.00013
O9 -0.00040 0.00000 0.00051
O10 0.00025 0.00005 0.00070
O11 0.00003 0.00001 0.00079
O12 -0.00009 -0.00007 0.00079
O13 -0.00067 0.00069 0.00079
O14 -0.00010 0.00019 0.00084
O15 -0.00007 0.00010 0.00055
O16 0.00017 0.00019 0.00078
O17 0.00023 0.00022 0.00052
O18 0.00117 -0.00456 -0.00237
O19 0.00014 0.00068 -0.00043
O20 -0.00028 -0.00136 0.00077
O21 -0.00016 0.00017 -0.00082
O22 -0.00042 -0.00080 0.00060
O23 -0.00054 -0.00047 -0.00107
O24 -0.00027 -0.00080 -0.00105
O25 -0.00035 -0.00445 -0.00041
O26 0.00086 -0.00028 -0.00055
O27 -0.00016 0.00005 0.00074
O28 -0.00029 -0.00003 0.00029
O29 -0.00007 0.00037 0.00069
O30 0.00018 0.00006 0.00081
O31 0.00012 0.00005 0.00103
O32 -0.00008 -0.00007 0.00081
O33 0.00015 -0.00022 0.00045
O34 0.00001 -0.00013 0.00034
O35 -0.00025 -0.00057 0.00059
O36 0.00863 0.00849 0.00881
Zn1 0.00138 -0.00132 -0.01022
Zn2 -0.00070 -0.00075 0.00059
Zn3 -0.00009 0.00008 0.00048
Zn4 0.00005 0.00167 0.00105
Zn5 0.00328 0.00498 -0.00188
Zn6 -0.00148 0.00087 0.00055
Zn7 -0.00138 -0.00223 0.00202
Zn8 0.00896 0.01241 0.01188
Ce1 0.00009 0.00001 -0.00126
Ce2 0.00014 0.00000 -0.00140
Ce3 0.00043 0.00082 -0.00024
Ce4 0.00023 0.00023 -0.00119
Ce5 0.00008 -0.00041 -0.00060
Ce6 0.00092 -0.00056 -0.00006
Ce7 0.00011 -0.00039 -0.00161
Ce8 -0.00028 0.00031 -0.00165
Ce9 -0.00013 -0.00111 -0.00017
Ce10 0.00026 0.00027 -0.00081
Ce11 -0.00044 -0.00036 -0.00115
Ce12 0.00043 0.00108 -0.00135
Tl1 0.00168 -0.00026 0.00060
Tl2 -0.02607 -0.04195 -0.01186
Tl3 0.00225 0.00251 -0.00215
Tl4 -0.00144 0.00917 0.00116
Tl5 -0.00422 0.00556 -0.00092
Tl6 0.00334 -0.00039 0.00094
Tl7 0.00293 -0.00390 -0.00085
Tl8 -0.00767 0.00619 0.00329

Tl2 moved by -0.00002 -0.01500 0.00001; energy -217817.730326
O1 -0.00113 0.00351 0.00089
O2 0.00095 -0.00049 0.00144
O3 -0.00706 -0.01035 -0.00174
O4 -0.00117 -0.00171 0.00029
O5 0.00322 0.00017 -0.00242
O6 -0.00071 -0.00089 -0.00087
O7 0.00247 0.00239 -0.00319
O8 0.00077 0.00043 0.00014
O9 -0.00038 0.00000 0.00071
O10 -0.00022 0.00015 0.00042
O11 0.00032 0.00000 0.00065
O12 -0.00008 -0.00002 0.00094
O13 -0.00005 0.00012 -0.00009
O14 -0.00012 0.00014 0.00119
O15 -0.00004 0.00000 0.00057
O16 0.00024 -0.00035 0.00054
O17 -0.00015 0.00022 0.00038
O18 0.00143 0.00288 0.00076
O19 -0.00086 -0.00093 -0.00170
O20 -0.00087 -0.00015 -0.00129
O21 0.00111 -0.00018 0.00027
O22 0.00013 0.00023 0.00098
O23 -0.00039 0.00102 0.00030
O24 -0.00038 0.00005 -0.00007
O25 -0.00066 0.00259 -0.00126
O26 0.00016 0.00013 0.00127
O27 0.00011 0.00007 0.00062
O28 -0.00033 -0.00006 0.00061
O29 -0.00003 0.00055 0.00034
O30 0.00020 -0.00016 0.00063
O31 -0.00006 0.00008 0.00129
O32 0.00010 -0.00005 0.00083
O33 0.00016 0.00014 0.00040
O34 0.00001 -0.00007 0.00069
O35 0.00017 -0.00081 0.00001
O36 -0.01035 -0.00651 -0.00936
Zn1 0.00010 -0.00054 0.01114
Zn2 -0.00135 0.00148 0.00107
Zn3 -0.00080 -0.00064 0.00024
Zn4 0.00108 0.00034 -0.00046
Zn5 -0.00419 -0.00469 0.00126
Zn6 0.00129 -0.00087 -0.00329
Zn7 0.00075 0.00131 -0.00276
Zn8 -0.01160 -0.01135 -0.01132
Ce1 0.00005 -0.00010 -0.00134
Ce2 0.00008 0.00013 -0.00125
Ce3 0.00059 -0.00071 -0.00021
Ce4 -0.00005 0.00057 0.00011
Ce5 -0.00020 0.00035 -0.00081
Ce6 0.00128 0.00076 -0.00214
Ce7 0.00016 -0.00036 -0.00161
Ce8 -0.00022 0.00028 -0.00181
Ce9 -0.00066 -0.00089 -0.00072
Ce10 -0.00040 -0.00031 -0.00159
Ce11 0.00017 -0.00119 -0.00123
Ce12 -0.00104 -0.00062 0.00032
Tl1 -0.00109 0.00012 0.00016
Tl2 0.02709 0.04424 0.01380
Tl3 0.00084 -0.00085 0.00563
Tl4 0.00271 -0.01165 0.00405
Tl5 0.00056 -0.00401 0.00335
Tl6 -0.00028 -0.00407 -0.00231
Tl7 -0.00683 0.00858 0.00060
Tl8 0.00542 -0.00737 -0.00413

Tl2 moved by 0.00240 0.00181 0.01470; energy -217817.730087
O1 0.00216 -0.00327 0.00156
O2 -0.00166 0.00123 -0.00421
O3 0.00114 -0.00112 0.00951
O4 0.00169 -0.00020 -0.00220
O5 0.00087 0.00108 0.00140
O6 0.00031 0.00149 -0.00291
O7 0.00199 0.00127 -0.00061
O8 0.00051 -0.00018 -0.00062
O9 -0.00032 0.00000 -0.00155
O10 0.00028 0.00008 -0.00111
O11 0.00004 -0.00002 -0.00112
O12 -0.00015 -0.00010 -0.00095
O13 -0.00053 0.00116 0.00030
O14 -0.00001 0.00031 -0.00105
O15 -0.00009 0.00015 -0.00155
O16 0.00020 0.00022 -0.00102
O17 0.00004 0.00029 -0.00137
O18 -0.00312 -0.00137 -0.00084
O19 0.00270 0.00367 -0.00415
O20 0.00000 -0.00111 0.00079
O21 -0.00068 -0.00002 -0.00131
O22 -0.00048 -0.00044 -0.00029
O23 -0.00069 -0.00099 -0.00166
O24 -0.00036 -0.00092 -0.00197
O25 0.00084 -0.00255 0.00164
O26 0.00200 -0.00226 -0.00416
O27 -0.00020 0.00008 -0.00108
O28 -0.00034 -0.00005 -0.00155
O29 -0.00001 0.00038 -0.00124
O30 0.00016 -0.00006 -0.00107
O31 0.00015 -0.00004 -0.00092
O32 -0.00009 -0.00005 -0.00097
O33 0.00018 -0.00026 -0.00140
O34 0.00001 -0.00014 -0.00147
O35 -0.00026 -0.00127 -0.00048
O36 0.02854 0.01582 0.04732
Zn1 -0.00383 -0.00673 0.00520
Zn2 0.00108 -0.00129 0.00137
Zn3 0.00027 0.00008 0.00065
Zn4 -0.00024 0.00269 0.00119
Zn5 -0.00068 0.00048 -0.00071
Zn6 -0.00214 0.00257 0.00010
Zn7 -0.00197 -0.00325 0.01700
Zn8 0.00850 0.01977 -0.00288
Ce1 0.00017 0.00008 0.00244
Ce2 0.00002 -0.00007 0.00236
Ce3 0.00039 -0.00062 0.00339
Ce4 -0.00078 -0.00102 0.00309
Ce5 0.00021 -0.00152 0.00271
Ce6 0.00208 0.00095 0.00459
Ce7 0.00025 -0.00028 0.00209
Ce8 -0.00036 0.00026 0.00206
Ce9 -0.00152 -0.00114 0.00348
Ce10 0.00092 0.00110 0.00307
Ce11 -0.00139 0.00007 0.00216
Ce12 -0.00021 0.00060 0.00244
Tl1 0.00471 -0.00134 0.00294
Tl2 -0.03968 -0.02074 -0.06943
Tl3 -0.00128 -0.00265 -0.00045
Tl4 0.00003 0.00027 -0.00029
Tl5 -0.00020 -0.00446 -0.00114
Tl6 0.00391 0.00014 0.00134
Tl7 0.00016 0.00211 -0.00443
Tl8 -0.00328 0.00316 -0.00208

Tl2 moved by -0.00240 -0.00181 -0.01470; energy -217817.730032
O1 -0.00187 0.00386 -0.00254
O2 0.00333 -0.00137 0.00459
O3 -0.00131 0.00035 -0.00992
O4 -0.00230 0.00010 0.00287
O5 0.00096 0.00185 -0.00411
O6 0.00078 -0.00139 0.00215
O7 0.00035 -0.00013 -0.00015
O8 0.00084 0.00060 0.00061
O9 -0.00046 0.00000 0.00276
O10 -0.00023 0.00012 0.00223
O11 0.00030 0.00002 0.00256
O12 -0.00003 0.00001 0.00268
O13 -0.00018 -0.00037 0.00035
O14 -0.00020 0.00001 0.00308
O15 -0.00003 -0.00005 0.00266
O16 0.00021 -0.00037 0.00235
O17 0.00004 0.00015 0.00227
O18 0.00571 -0.00023 -0.00077
O19 -0.00349 -0.00402 0.00204
O20 -0.00116 -0.00037 -0.00139
O21 0.00160 -0.00001 0.00076
O22 0.00019 -0.00010 0.00189
O23 -0.00024 0.00152 0.00092
O24 -0.00026 0.00014 0.00089
O25 -0.00188 0.00069 -0.00331
O26 -0.00100 0.00216 0.00495
O27 0.00015 0.00003 0.00245
O28 -0.00029 -0.00004 0.00245
O29 -0.00009 0.00054 0.00227
O30 0.00023 -0.00005 0.00251
O31 -0.00009 0.00017 0.00324
O32 0.00011 -0.00007 0.00261
O33 0.00012 0.00018 0.00226
O34 0.00001 -0.00006 0.00250
O35 0.00017 -0.00010 0.00106
O36 -0.03314 -0.01513 -0.05148
Zn1 0.00522 0.00472 -0.00440
Zn2 -0.00308 0.00195 0.00030
Zn3 -0.00117 -0.00066 0.00010
Zn4 0.00139 -0.00072 -0.00058
Zn5 -0.00017 -0.00019 0.00006
Zn6 0.00192 -0.00250 -0.00290
Zn7 0.00133 0.00239 -0.01823
Zn8 -0.01113 -0.01895 0.00373
Ce1 -0.00003 -0.00017 -0.00505
Ce2 0.00019 0.00019 -0.00500
Ce3 0.00064 0.00070 -0.00383
Ce4 0.00098 0.00185 -0.00417
Ce5 -0.00035 0.00149 -0.00411
Ce6 0.00014 -0.00072 -0.00673
Ce7 0.00002 -0.00048 -0.00531
Ce8 -0.00014 0.00033 -0.00553
Ce9 0.00070 -0.00084 -0.00435
Ce10 -0.00109 -0.00116 -0.00549
Ce11 0.00116 -0.00166 -0.00455
Ce12 -0.00041 -0.00013 -0.00350
Tl1 -0.00420 0.00123 -0.00220
Tl2 0.04304 0.02324 0.07534
Tl3 0.00439 0.00435 0.00412
Tl4 0.00120 -0.00266 0.00543
Tl5 -0.00341 0.00601 0.00366
Tl6 -0.00083 -0.00456 -0.00277
Tl7 -0.00406 0.00254 0.00418
Tl8 0.00084 -0.00421 0.00141

Tl3 moved by 0.01500 0.00000 0.00000; energy -217817.730380
O1 0.00147 -0.00125 0.00479
O2 -0.00276 0.00020 0.00148
O3 0.00050 0.00081 0.00151
O4 -0.00034 0.00002 -0.00005
O5 0.00098 0.00138 -0.00146
O6 0.00059 0.00013 -0.00057
O7 0.00117 0.00057 -0.00065
O8 -0.00311 -0.00051 -0.00144
O9 -0.00037 0.00000 0.00034
O10 0.00004 0.00010 0.00039
O11 0.00126 0.00017 0.00140
O12 -0.00032 -0.00045 0.00107
O13 -0.00064 0.00094 0.00807
O14 -0.00030 0.00059 0.00142
O15 -0.00014 0.00007 0.00030
O16 0.00026 -0.00006 0.00033
O17 -0.00171 0.00033 -0.00048
O18 -0.00074 -0.00006 -0.00231
O19 0.01574 0.01011 0.00884
O20 0.00391 0.00065 -0.00128
O21 0.00046 -0.00001 -0.00067
O22 -0.00012 -0.00036 0.00045
O23 -0.00036 0.00015 -0.00071
O24 -0.00033 -0.00040 -0.00081
O25 -0.00024 -0.00096 -0.00074
O26 -0.00026 -0.00049 -0.00169
O27 -0.00005 0.00006 0.00027
O28 -0.00034 -0.00005 0.00006
O29 0.00019 0.00062 -0.00044
O30 0.00065 -0.00064 -0.00086
O31 -0.00047 0.00001 0.00062
O32 0.00046 -0.00011 0.00072
O33 0.00025 -0.00005 0.00003
O34 -0.00008 -0.00011 0.00025
O35 0.00100 0.00012 0.00299
O36 -0.00383 0.00172 0.00099
Zn1 0.00069 -0.00109 0.00059
Zn2 -0.00111 0.00028 0.00116
Zn3 0.00581 0.00662 -0.00383
Zn4 0.00626 -0.00963 0.01042
Zn5 -0.00020 0.00009 0.00003
Zn6 -0.00012 0.00007 -0.00120
Zn7 0.00614 0.00619 0.00080
Zn8 0.00401 -0.00237 -0.00107
Ce1 -0.00047 -0.00030 -0.00092
Ce2 -0.00028 0.00026 -0.00103
Ce3 0.00049 0.00010 0.00026
Ce4 -0.01288 -0.00404 0.00582
Ce5 0.00614 0.00045 -0.00300
Ce6 0.00115 0.00009 -0.00049
Ce7 0.00052 -0.00047 -0.00078
Ce8 0.00035 0.00040 -0.00076
Ce9 -0.00042 -0.00103 0.00024
Ce10 0.00224 -0.00070 -0.00121
Ce11 -0.00284 -0.00054 0.00026
Ce12 -0.00034 0.00025 0.00009
Tl1 0.00748 -0.00906 -0.00417
Tl2 -0.00030 0.00131 -0.00185
Tl3 -0.03890 -0.00284 -0.01860
Tl4 -0.00063 -0.00233 -0.00442
Tl5 0.00889 0.00293 0.00091
Tl6 0.00165 -0.00215 0.00004
Tl7 -0.00163 0.00193 0.00008
Tl8 -0.00417 0.00239 0.00044

Tl3 moved by -0.01500 0.00000 0.00000; energy -217817.730333
O1 -0.00165 0.00215 -0.00574
O2 0.00434 -0.00034 -0.00109
O3 -0.00071 -0.00161 -0.00190
O4 -0.00032 -0.00012 0.00073
O5 0.00088 0.00155 -0.00130
O6 0.00051 -0.00006 -0.00016
O7 0.00117 0.00056 -0.00015
O8 0.00443 0.00091 0.00149
O9 -0.00041 0.00000 0.00089
O10 -0.00001 0.00011 0.00074
O11 -0.00089 -0.00016 0.00006
O12 0.00014 0.00036 0.00068
O13 0.00006 -0.00012 -0.00734
O14 0.00008 -0.00027 0.00063
O15 0.00002 0.00003 0.00082
O16 0.00015 -0.00010 0.00100
O17 0.00175 0.00012 0.00137
O18 0.00322 -0.00156 0.00071
O19 -0.01655 -0.01068 -0.01168
O20 -0.00505 -0.00206 0.00067
O21 0.00049 -0.00001 0.00011
O22 -0.00016 -0.00018 0.00114
O23 -0.00057 0.00040 -0.00004
O24 -0.00031 -0.00036 -0.00028
O25 -0.00081 -0.00088 -0.00101
O26 0.00123 0.00033 0.00246
O27 0.00000 0.00006 0.00110
O28 -0.00029 -0.00004 0.00086
O29 -0.00028 0.00031 0.00146
O30 -0.00026 0.00051 0.00228
O31 0.00051 0.00012 0.00171
O32 -0.00042 -0.00001 0.00093
O33 0.00006 -0.00003 0.00083
O34 0.00010 -0.00009 0.00080
O35 -0.00105 -0.00149 -0.00232
O36 0.00215 0.00009 -0.00157
Zn1 0.00080 -0.00080 0.00024
Zn2 -0.00094 0.00042 0.00055
Zn3 -0.00665 -0.00705 0.00440
Zn4 -0.00509 0.01178 -0.01001
Zn5 -0.00067 0.00020 -0.00063
Zn6 -0.00004 -0.00007 -0.00158
Zn7 -0.00670 -0.00711 -0.00171
Zn8 -0.00644 0.00352 0.00190
Ce1 0.00060 0.00020 -0.00170
Ce2 0.00049 -0.00013 -0.00164
Ce3 0.00053 0.00000 -0.00073
Ce4 0.01289 0.00481 -0.00669
Ce5 -0.00618 -0.00052 0.00150
Ce6 0.00105 0.00013 -0.00173
Ce7 -0.00025 -0.00029 -0.00245
Ce8 -0.00084 0.00019 -0.00271
Ce9 -0.00036 -0.00097 -0.00114
Ce10 -0.00235 0.00067 -0.00126
Ce11 0.00254 -0.00106 -0.00265
Ce12 -0.00028 0.00020 -0.00114
Tl1 -0.00682 0.00871 0.00480
Tl2 0.00052 -0.00010 0.00397
Tl3 0.04230 0.00439 0.02300
Tl4 0.00193 -0.00010 0.00967
Tl5 -0.01239 -0.00143 0.00170
Tl6 0.00137 -0.00232 -0.00147
Tl7 -0.00231 0.00272 -0.00029
Tl8 0.00172 -0.00342 -0.00113

Tl3 moved by 0.00002 0.01500 -0.00001; energy -217817.730324
O1 -0.00020 0.00188 -0.00303
O2 -0.00033 -0.00101 -0.00189
O3 0.00014 -0.00160 -0.00094
O4 -0.00011 -0.00006 0.00016
O5 0.00048 0.00132 -0.00263
O6 0.00056 -0.00019 -0.00092
O7 0.00128 0.00069 -0.00091
O8 0.00200 0.00164 0.00214
O9 -0.00035 -0.00006 0.00025
O10 0.00005 0.00017 0.00006
O11 0.00041 0.00016 -0.00040
O12 -0.00010 0.00042 0.00060
O13 0.00277 0.00394 -0.00143
O14 -0.00014 -0.00033 0.00039
O15 -0.00008 0.00006 0.00012
O16 0.00022 -0.00007 0.00035
O17 -0.00077 0.00088 -0.00143
O18 0.00462 -0.00001 -0.00088
O19 0.01146 0.01701 0.01023
O20 -0.00150 0.00320 0.00686
O21 0.00030 0.00011 -0.00075
O22 -0.00021 -0.00024 0.00024
O23 -0.00030 0.00043 -0.00109
O24 -0.00043 -0.00035 -0.00098
O25 -0.00012 -0.00031 -0.00059
O26 0.00101 -0.00390 0.00035
O27 -0.00005 0.00013 0.00007
O28 -0.00035 -0.00013 0.00003
O29 -0.00020 0.00173 0.00121
O30 0.00037 -0.00212 -0.00067
O31 0.00049 -0.00020 0.00139
O32 -0.00039 -0.00030 0.00097
O33 0.00016 -0.00005 -0.00016
O34 -0.00001 -0.00011 -0.00007
O35 -0.00115 -0.00298 -0.00002
O36 -0.00067 -0.00187 0.00250
Zn1 0.00060 -0.00077 0.00082
Zn2 -0.00110 0.00056 0.00132
Zn3 0.00540 0.00028 -0.00338
Zn4 -0.01040 0.00873 -0.00942
Zn5 -0.00022 0.00011 0.00013
Zn6 -0.00023 -0.00021 -0.00110
Zn7 0.00743 0.00757 0.00057
Zn8 -0.00352 0.00479 0.00073
Ce1 -0.00011 0.00041 -0.00017
Ce2 0.00035 -0.00032 -0.00067
Ce3 0.00042 0.00007 0.00093
Ce4 -0.00510 -0.01493 0.00950
Ce5 0.00071 -0.00250 0.00106
Ce6 0.00103 0.00010 -0.00025
Ce7 -0.00011 -0.00098 -0.00097
Ce8 -0.00004 0.00091 -0.00034
Ce9 -0.00029 -0.00102 0.00032
Ce10 -0.00016 0.00200 -0.00105
Ce11 0.00045 0.00639 -0.00424
Ce12 -0.00031 0.00016 0.00044
Tl1 -0.00993 0.00760 0.00419
Tl2 0.00135 0.00228 -0.00290
Tl3 -0.00188 -0.04589 -0.01845
Tl4 -0.00110 -0.00040 0.00874
Tl5 -0.00353 -0.00324 0.00133
Tl6 0.00190 -0.00236 -0.00019
Tl7 -0.00186 0.00285 -0.00041
Tl8 0.00138 0.01000 0.00428

Tl3 moved by -0.00002 -0.01500 0.00001; energy -217817.730300
O1 0.00030 -0.00117 0.00208
O2 0.00195 0.00084 0.00229
O3 -0.00031 0.00080 0.00057
O4 -0.00054 -0.00004 0.00053
O5 0.00136 0.00160 -0.00016
O6 0.00054 0.00027 0.00018
O7 0.00105 0.00044 0.00011
O8 -0.00065 -0.00121 -0.00212
O9 -0.00043 0.00007 0.00099
O10 -0.00001 0.00004 0.00107
O11 -0.00006 -0.00015 0.00184
O12 -0.00008 -0.00050 0.00114
O13 -0.00343 -0.00315 0.00205
O14 -0.00008 0.00064 0.00166
O15 -0.00004 0.00004 0.00100
O16 0.00019 -0.00009 0.00099
O17 0.00085 -0.00043 0.00233
O18 -0.00210 -0.00154 -0.00070
O19 -0.01258 -0.01753 -0.01321
O20 0.00032 -0.00450 -0.00758
O21 0.00064 -0.00014 0.00020
O22 -0.00008 -0.00030 0.00135
O23 -0.00062 0.00014 0.00035
O24 -0.00020 -0.00041 -0.00010
O25 -0.00090 -0.00151 -0.00110
O26 0.00001 0.00376 0.00042
O27 0.00000 -0.00002 0.00131
O28 -0.00028 0.00004 0.00089
O29 0.00011 -0.00079 -0.00016
O30 0.00002 0.00199 0.00211
O31 -0.00043 0.00033 0.00095
O32 0.00041 0.00017 0.00069
O33 0.00014 -0.00003 0.00103
O34 0.00002 -0.00010 0.00112
O35 0.00105 0.00160 0.00065
O36 -0.00097 0.00369 -0.00310
Zn1 0.00088 -0.00111 0.00000
Zn2 -0.00095 0.00015 0.00039
Zn3 -0.00622 -0.00092 0.00403
Zn4 0.01132 -0.00668 0.00986
Zn5 -0.00065 0.00016 -0.00074
Zn6 0.00007 0.00021 -0.00169
Zn7 -0.00814 -0.00850 -0.00148
Zn8 0.00107 -0.00367 0.00008
Ce1 0.00026 -0.00049 -0.00246
Ce2 -0.00013 0.00045 -0.00200
Ce3 0.00060 0.00002 -0.00140
Ce4 0.00530 0.01572 -0.01047
Ce5 -0.00087 0.00246 -0.00248
Ce6 0.00116 0.00012 -0.00198
Ce7 0.00038 0.00022 -0.00228
Ce8 -0.00045 -0.00032 -0.00314
Ce9 -0.00050 -0.00096 -0.00123
Ce10 0.00002 -0.00205 -0.00141
Ce11 -0.00072 -0.00792 0.00177
Ce12 -0.00031 0.00030 -0.00150
Tl1 0.01076 -0.00784 -0.00357
Tl2 -0.00119 -0.00108 0.00507
Tl3 0.00546 0.04722 0.02307
Tl4 0.00231 -0.00206 -0.00351
Tl5 -0.00008 0.00471 0.00117
Tl6 0.00112 -0.00212 -0.00125
Tl7 -0.00208 0.00183 0.00020
Tl8 -0.00365 -0.01064 -0.00476

Tl3 moved by 0.00240 0.00181 0.01470; energy -217817.730048
O1 0.00453 -0.00528 0.00421
O2 -0.00388 -0.00302 0.00399
O3 0.00268 0.00023 -0.00119
O4 0.00004 -0.00015 -0.00207
O5 0.00090 0.00156 -0.00329
O6 0.00053 -0.00025 -0.00295
O7 0.00182 0.00116 -0.00367
O8 -0.00037 0.00188 0.00209
O9 -0.00029 0.00009 -0.00204
O10 0.00007 0.00002 -0.00216
O11 0.00206 -0.00022 -0.00276
O12 -0.00022 0.00068 -0.00060
O13 0.00793 0.00064 0.00383
O14 -0.00012 -0.00045 -0.00014
O15 -0.00009 0.00010 -0.00212
O16 0.00019 -0.00005 -0.00214
O17 -0.00328 0.00035 -0.00420
O18 -0.00124 -0.00293 0.00244
O19 0.02177 0.02341 0.03588
O20 0.00111 0.00682 0.00127
O21 0.00009 0.00025 -0.00303
O22 -0.00003 -0.00062 -0.00216
O23 -0.00023 0.00027 -0.00334
O24 -0.00084 -0.00025 -0.00345
O25 0.00076 0.00000 -0.00147
O26 -0.00274 -0.00151 0.00093
O27 -0.00008 0.00000 -0.00236
O28 -0.00037 -0.00002 -0.00235
O29 0.00027 0.00194 -0.00394
O30 0.00049 -0.00268 -0.00399
O31 -0.00120 0.00012 -0.00073
O32 0.00120 -0.00005 -0.00072
O33 0.00020 -0.00008 -0.00257
O34 -0.00002 -0.00010 -0.00221
O35 0.00236 0.00185 0.00478
O36 -0.00217 -0.00137 0.00606
Zn1 0.00062 -0.00076 0.00326
Zn2 -0.00134 0.00061 0.00305
Zn3 -0.00502 -0.00492 -0.00799
Zn4 0.00973 -0.00705 -0.00688
Zn5 -0.00055 -0.00012 0.00189
Zn6 -0.00023 -0.00045 0.00072
Zn7 0.01043 0.00954 -0.00613
Zn8 -0.00092 0.00278 -0.00055
Ce1 -0.00079 0.00059 0.00408
Ce2 -0.00082 -0.00049 0.00408
Ce3 -0.00010 0.00013 0.00535
Ce4 -0.00917 -0.00239 0.04050
Ce5 0.00022 0.00082 0.00241
Ce6 0.00110 0.00012 0.00418
Ce7 0.00109 -0.00101 0.00423
Ce8 0.00069 0.00101 0.00410
Ce9 -0.00038 -0.00164 0.00487
Ce10 0.00187 -0.00032 -0.00049
Ce11 -0.00329 -0.00407 0.00391
Ce12 -0.00039 0.00036 0.00521
Tl1 -0.00324 0.00351 -0.00718
Tl2 -0.00388 -0.00289 -0.00110
Tl3 -0.02488 -0.02483 -0.07770
Tl4 -0.00432 0.00131 0.00885
Tl5 0.00031 0.00003 -0.00014
Tl6 0.00226 -0.00232 0.00308
Tl7 -0.00183 0.00234 0.00045
Tl8 0.00097 0.00778 0.00004

Tl3 moved by -0.00240 -0.00181 -0.01470; energy -217817.729962
O1 -0.00430 0.00588 -0.00511
O2 0.00554 0.00289 -0.00362
O3 -0.00279 -0.00100 0.00085
O4 -0.00069 0.00005 0.00277
O5 0.00096 0.00134 0.00057
O6 0.00058 0.00033 0.00221
O7 0.00051 -0.00004 0.00288
O8 0.00172 -0.00149 -0.00210
O9 -0.00049 -0.00008 0.00327
O10 -0.00003 0.00018 0.00330
O11 -0.00173 0.00022 0.00423
O12 0.00004 -0.00077 0.00233
O13 -0.00863 0.00012 -0.00335
O14 -0.00010 0.00077 0.00217
O15 -0.00002 0.00000 0.00324
O16 0.00022 -0.00011 0.00348
O17 0.00339 0.00010 0.00513
O18 0.00373 0.00136 -0.00400
O19 -0.02414 -0.02573 -0.04091
O20 -0.00233 -0.00816 -0.00228
O21 0.00085 -0.00027 0.00248
O22 -0.00026 0.00006 0.00375
O23 -0.00068 0.00029 0.00260
O24 0.00019 -0.00050 0.00235
O25 -0.00177 -0.00181 -0.00020
O26 0.00378 0.00139 -0.00018
O27 0.00003 0.00012 0.00374
O28 -0.00026 -0.00007 0.00327
O29 -0.00037 -0.00104 0.00499
O30 -0.00010 0.00260 0.00545
O31 0.00126 0.00000 0.00306
O32 -0.00118 -0.00007 0.00236
O33 0.00011 0.00000 0.00343
O34 0.00004 -0.00011 0.00326
O35 -0.00247 -0.00324 -0.00420
O36 0.00056 0.00322 -0.00663
Zn1 0.00086 -0.00112 -0.00243
Zn2 -0.00069 0.00010 -0.00136
Zn3 0.00409 0.00433 0.00883
Zn4 -0.00866 0.00910 0.00766
Zn5 -0.00034 0.00038 -0.00251
Zn6 0.00007 0.00046 -0.00352
Zn7 -0.01117 -0.01056 0.00532
Zn8 -0.00151 -0.00173 0.00131
Ce1 0.00094 -0.00069 -0.00671
Ce2 0.00105 0.00062 -0.00676
Ce3 0.00112 -0.00004 -0.00582
Ce4 0.00949 0.00321 -0.04249
Ce5 -0.00036 -0.00086 -0.00386
Ce6 0.00109 0.00010 -0.00641
Ce7 -0.00083 0.00027 -0.00748
Ce8 -0.00120 -0.00043 -0.00760
Ce9 -0.00041 -0.00036 -0.00578
Ce10 -0.00203 0.00026 -0.00193
Ce11 0.00305 0.00252 -0.00634
Ce12 -0.00022 0.00010 -0.00628
Tl1 0.00376 -0.00359 0.00803
Tl2 0.00404 0.00409 0.00311
Tl3 0.02978 0.02825 0.08540
Tl4 0.00542 -0.00369 -0.00364
Tl5 -0.00387 0.00150 0.00260
Tl6 0.00078 -0.00215 -0.00447
Tl7 -0.00211 0.00233 -0.00068
Tl8 -0.00332 -0.00879 -0.00083

Tl4 moved by 0.01500 0.00000 0.00000; energy -217817.729939
O1 0.00616 -0.00147 0.00505
O2 0.00003 -0.00027 0.00082
O3 0.01131 -0.00022 0.00158
O4 0.00005 0.00010 0.00340
O5 -0.00431 -0.00003 -0.00037
O6 0.00286 -0.00255 -0.00259
O7 -0.00151 0.00102 0.00584
O8 0.00027 0.00037 -0.00101
O9 0.00014 0.00004 0.00084
O10 0.00073 0.00003 0.00091
O11 0.00013 0.00000 0.00087
O12 -0.00005 -0.00011 0.00072
O13 -0.00115 -0.00004 0.00034
O14 -0.00002 0.00024 0.00104
O15 0.00001 0.00005 -0.00003
O16 -0.00003 0.00017 0.00117
O17 0.00011 0.00015 0.00055
O18 -0.00348 0.00114 -0.00166
O19 0.00084 0.00057 0.00097
O20 0.00021 -0.00111 -0.00043
O21 -0.00071 0.00018 -0.00168
O22 -0.00213 -0.00030 -0.00201
O23 0.00290 0.00247 -0.00150
O24 -0.00457 -0.00118 0.00051
O25 0.02979 0.00887 -0.00419
O26 0.00082 0.00034 -0.00012
O27 -0.00050 0.00009 0.00049
O28 -0.00075 -0.00008 0.00027
O29 -0.00010 0.00037 0.00060
O30 0.00014 0.00010 0.00083
O31 0.00005 0.00009 0.00104
O32 0.00000 -0.00005 0.00081
O33 0.00015 -0.00015 0.00082
O34 0.00000 -0.00011 0.00010
O35 -0.00015 -0.00062 0.00008
O36 -0.00010 0.00255 -0.00131
Zn1 -0.00190 -0.00595 -0.00828
Zn2 0.00185 0.00448 0.00458
Zn3 0.00025 -0.00050 0.00076
Zn4 -0.00013 0.00044 0.00272
Zn5 0.02317 -0.00843 -0.00753
Zn6 -0.00122 0.00734 -0.01437
Zn7 -0.00096 -0.00068 0.00043
Zn8 0.00491 -0.00606 0.01232
Ce1 -0.00019 -0.00003 -0.00145
Ce2 -0.00019 0.00004 -0.00150
Ce3 -0.00148 -0.00054 0.00270
Ce4 0.00057 0.00095 -0.00132
Ce5 -0.00007 0.00064 -0.00037
Ce6 -0.00026 0.00061 -0.00051
Ce7 0.00041 -0.00032 -0.00149
Ce8 -0.00002 0.00023 -0.00171
Ce9 0.00184 -0.00072 -0.00128
Ce10 0.00001 -0.00059 -0.00094
Ce11 -0.00018 -0.00090 -0.00120
Ce12 0.00331 0.00129 -0.00291
Tl1 0.00093 0.00002 0.00077
Tl2 -0.00490 -0.00149 0.00151
Tl3 0.00022 -0.00087 -0.00277
Tl4 -0.09622 -0.00145 -0.00290
Tl5 0.00608 0.00725 0.01431
Tl6 0.01470 -0.01358 0.00948
Tl7 0.00200 0.00248 -0.00063
Tl8 0.01030 0.00576 -0.01120

Tl4 moved by -0.01500 0.00000 0.00000; energy -217817.729903
O1 -0.00584 0.00199 -0.00633
O2 0.00159 0.00013 -0.00045
O3 -0.01223 0.00022 -0.00196
O4 -0.00071 -0.00019 -0.00271
O5 0.00615 0.00288 -0.00234
O6 -0.00173 0.00266 0.00190
O7 0.00381 0.00009 -0.00669
O8 0.00103 0.00004 0.00098
O9 -0.00094 -0.00004 0.00039
O10 -0.00071 0.00018 0.00021
O11 0.00021 0.00000 0.00058
O12 -0.00013 0.00002 0.00101
O13 0.00044 0.00085 0.00035
O14 -0.00020 0.00009 0.00099
O15 -0.00012 0.00005 0.00116
O16 0.00043 -0.00033 0.00015
O17 -0.00003 0.00029 0.00035
O18 0.00594 -0.00276 0.00009
O19 -0.00157 -0.00084 -0.00305
O20 -0.00134 -0.00038 -0.00012
O21 0.00167 -0.00018 0.00109
O22 0.00188 -0.00025 0.00356
O23 -0.00381 -0.00194 0.00079
O24 0.00391 0.00043 -0.00165
O25 -0.03350 -0.01206 0.00294
O26 0.00020 -0.00046 0.00084
O27 0.00046 0.00003 0.00087
O28 0.00013 -0.00001 0.00064
O29 0.00001 0.00055 0.00043
O30 0.00025 -0.00021 0.00061
O31 0.00001 0.00004 0.00128
O32 0.00002 -0.00007 0.00083
O33 0.00015 0.00007 0.00003
O34 0.00002 -0.00009 0.00095
O35 0.00006 -0.00076 0.00053
O36 -0.00156 -0.00072 0.00074
Zn1 0.00348 0.00408 0.00912
Zn2 -0.00394 -0.00371 -0.00281
Zn3 -0.00113 -0.00008 -0.00005
Zn4 0.00124 0.00153 -0.00204
Zn5 -0.02449 0.00882 0.00711
Zn6 0.00112 -0.00741 0.01169
Zn7 0.00034 -0.00023 -0.00128
Zn8 -0.00728 0.00721 -0.01167
Ce1 0.00034 -0.00006 -0.00116
Ce2 0.00042 0.00009 -0.00115
Ce3 0.00246 0.00063 -0.00319
Ce4 -0.00037 -0.00013 0.00023
Ce5 -0.00005 -0.00067 -0.00104
Ce6 0.00244 -0.00039 -0.00171
Ce7 -0.00016 -0.00043 -0.00174
Ce8 -0.00049 0.00035 -0.00176
Ce9 -0.00262 -0.00129 0.00042
Ce10 -0.00014 0.00053 -0.00148
Ce11 -0.00009 -0.00067 -0.00119
Ce12 -0.00392 -0.00082 0.00192
Tl1 -0.00037 -0.00013 -0.00003
Tl2 0.00511 0.00265 0.00056
Tl3 0.00277 0.00255 0.00633
Tl4 0.10111 -0.00032 0.00791
Tl5 -0.00971 -0.00584 -0.01202
Tl6 -0.01151 0.00882 -0.01066
Tl7 -0.00592 0.00222 0.00040
Tl8 -0.01262 -0.00658 0.01025

Tl4 moved by 0.00002 0.01500 -0.00001; energy -217817.730246
O1 -0.00020 0.00289 0.00049
O2 0.00094 -0.00029 0.00032
O3 -0.00802 0.00711 -0.00206
O4 -0.00033 -0.00296 -0.00072
O5 0.00400 0.00333 -0.00133
O6 -0.00084 0.00187 -0.00134
O7 0.00231 0.00338 -0.00159
O8 0.00090 0.00045 0.00034
O9 -0.00056 -0.00009 0.00066
O10 -0.00020 0.00024 0.00070
O11 0.00018 0.00004 0.00081
O12 -0.00009 -0.00003 0.00095
O13 -0.00052 0.00052 0.00013
O14 -0.00011 0.00014 0.00118
O15 -0.00004 0.00004 0.00040
O16 0.00021 -0.00006 0.00061
O17 0.00003 0.00026 0.00055
O18 0.00147 0.00108 0.00040
O19 -0.00061 -0.00046 -0.00108
O20 -0.00078 -0.00061 -0.00006
O21 0.00056 -0.00053 -0.00104
O22 0.00054 0.00079 0.00133
O23 0.00101 0.00019 0.00234
O24 -0.00196 -0.00081 0.00076
O25 0.01150 0.00928 -0.00496
O26 0.00041 -0.00002 0.00069
O27 0.00012 0.00016 0.00087
O28 -0.00017 -0.00015 0.00052
O29 -0.00005 0.00049 0.00060
O30 0.00020 -0.00010 0.00082
O31 0.00003 0.00003 0.00130
O32 0.00001 -0.00011 0.00094
O33 0.00018 -0.00007 0.00052
O34 0.00005 -0.00020 0.00118
O35 0.00002 -0.00083 0.00034
O36 -0.00170 -0.00085 0.00095
Zn1 -0.00287 0.00466 0.01257
Zn2 0.00062 0.00068 0.00243
Zn3 -0.00046 -0.00062 -0.00011
Zn4 0.00073 0.00128 -0.00060
Zn5 -0.00393 -0.00957 0.00077
Zn6 0.00462 0.00651 -0.01055
Zn7 -0.00020 -0.00014 -0.00123
Zn8 -0.00801 0.00203 -0.01062
Ce1 0.00021 -0.00001 -0.00165
Ce2 0.00011 0.00004 -0.00142
Ce3 0.00030 -0.00368 -0.00136
Ce4 0.00017 0.00029 -0.00064
Ce5 -0.00015 -0.00012 -0.00076
Ce6 0.00099 0.00314 -0.00120
Ce7 0.00013 -0.00043 -0.00176
Ce8 -0.00039 0.00034 -0.00206
Ce9 -0.00045 -0.00011 -0.00033
Ce10 -0.00015 0.00006 -0.00157
Ce11 -0.00001 -0.00071 -0.00146
Ce12 -0.00081 -0.00083 -0.00061
Tl1 0.00011 0.00039 0.00033
Tl2 0.00382 0.01106 0.00059
Tl3 0.00041 0.00168 0.00441
Tl4 0.00055 -0.05432 0.01357
Tl5 0.00277 0.00182 0.00906
Tl6 -0.00829 0.00350 -0.00564
Tl7 -0.00475 0.00639 0.00023
Tl8 0.00643 0.00258 -0.00696

Tl4 moved by -0.00002 -0.01500 0.00001; energy -217817.730286
O1 0.00054 -0.00232 -0.00146
O2 0.00069 0.00014 0.00006
O3 0.00709 -0.00711 0.00166
O4 -0.00030 0.00284 0.00138
O5 -0.00211 -0.00041 -0.00142
O6 0.00192 -0.00176 0.00063
O7 0.00003 -0.00222 0.00077
O8 0.00041 -0.00004 -0.00036
O9 -0.00022 0.00010 0.00056
O10 0.00025 -0.00004 0.00043
O11 0.00016 -0.00004 0.00064
O12 -0.00009 -0.00005 0.00078
O13 -0.00019 0.00029 0.00055
O14 -0.00011 0.00018 0.00085
O15 -0.00008 0.00006 0.00072
O16 0.00020 -0.00010 0.00073
O17 0.00005 0.00018 0.00035
O18 0.00097 -0.00267 -0.00197
O19 -0.00014 0.00016 -0.00104
O20 -0.00035 -0.00088 -0.00049
O21 0.00038 0.00047 0.00051
O22 -0.00084 -0.00133 0.00025
O23 -0.00194 0.00037 -0.00307
O24 0.00135 0.00005 -0.00181
O25 -0.01314 -0.01120 0.00341
O26 0.00061 -0.00010 0.00005
O27 -0.00017 -0.00004 0.00050
O28 -0.00046 0.00006 0.00039
O29 -0.00004 0.00043 0.00044
O30 0.00019 -0.00002 0.00062
O31 0.00003 0.00010 0.00102
O32 0.00002 -0.00001 0.00071
O33 0.00012 -0.00001 0.00035
O34 -0.00003 0.00000 -0.00014
O35 -0.00010 -0.00054 0.00028
O36 0.00009 0.00267 -0.00145
Zn1 0.00424 -0.00647 -0.01151
Zn2 -0.00262 0.00003 -0.00070
Zn3 -0.00043 0.00003 0.00081
Zn4 0.00039 0.00070 0.00127
Zn5 0.00309 0.00973 -0.00139
Zn6 -0.00490 -0.00651 0.00783
Zn7 -0.00040 -0.00076 0.00035
Zn8 0.00554 -0.00102 0.01127
Ce1 -0.00007 -0.00008 -0.00097
Ce2 0.00011 0.00008 -0.00123
Ce3 0.00073 0.00377 0.00092
Ce4 0.00001 0.00052 -0.00044
Ce5 0.00003 0.00009 -0.00065
Ce6 0.00123 -0.00292 -0.00099
Ce7 0.00013 -0.00032 -0.00147
Ce8 -0.00010 0.00024 -0.00142
Ce9 -0.00036 -0.00187 -0.00057
Ce10 0.00001 -0.00012 -0.00085
Ce11 -0.00026 -0.00086 -0.00094
Ce12 0.00019 0.00127 -0.00044
Tl1 0.00044 -0.00049 0.00040
Tl2 -0.00367 -0.00975 0.00138
Tl3 0.00265 0.00002 -0.00085
Tl4 0.00191 0.05105 -0.00868
Tl5 -0.00634 -0.00024 -0.00658
Tl6 0.01153 -0.00802 0.00430
Tl7 0.00077 -0.00167 -0.00045
Tl8 -0.00866 -0.00360 0.00615

Tl4 moved by 0.00240 0.00181 0.01470; energy -217817.730291
O1 0.00853 -0.00252 0.01627
O2 0.00049 0.00012 -0.00043
O3 -0.00140 0.00211 0.00635
O4 0.00069 -0.00007 0.00122
O5 0.00052 -0.00055 0.00161
O6 0.00009 -0.00190 -0.00192
O7 0.00336 0.00027 -0.00013
O8 -0.00153 -0.00020 -0.00404
O9 0.00026 0.00008 -0.00098
O10 0.00069 0.00001 -0.00152
O11 0.00012 -0.00013 -0.00119
O12 -0.00012 -0.00007 -0.00122
O13 -0.00024 -0.00026 -0.00073
O14 -0.00005 0.00032 -0.00076
O15 -0.00005 -0.00014 -0.00194
O16 0.00017 -0.00031 -0.00084
O17 -0.00005 0.00015 -0.00142
O18 -0.00191 0.00018 -0.00131
O19 0.00037 -0.00022 -0.00256
O20 0.00152 -0.00090 -0.00360
O21 -0.00088 -0.00022 -0.00053
O22 -0.00181 -0.00038 0.00023
O23 -0.00105 0.00296 -0.00309
O24 -0.00117 0.00006 -0.00078
O25 0.00363 -0.00072 0.00553
O26 0.00087 0.00121 -0.00226
O27 -0.00054 0.00000 -0.00144
O28 -0.00083 0.00000 -0.00125
O29 -0.00002 0.00034 -0.00158
O30 0.00015 0.00004 -0.00104
O31 0.00001 0.00004 -0.00084
O32 0.00006 0.00006 -0.00104
O33 0.00015 0.00013 -0.00106
O34 -0.00001 0.00014 -0.00208
O35 -0.00015 -0.00069 -0.00112
O36 -0.00004 0.00363 0.00113
Zn1 -0.00462 0.00594 0.00075
Zn2 0.00323 0.00352 0.00076
Zn3 0.00034 -0.00027 0.00160
Zn4 -0.00073 -0.00083 0.00991
Zn5 -0.00096 0.00024 -0.00457
Zn6 -0.00592 -0.00464 -0.00133
Zn7 -0.00025 -0.00074 0.00032
Zn8 0.01098 -0.01143 0.00373
Ce1 -0.00019 -0.00021 0.00246
Ce2 -0.00020 0.00023 0.00250
Ce3 0.00125 0.00045 0.01008
Ce4 -0.00020 0.00122 0.00324
Ce5 0.00001 0.00120 0.00282
Ce6 0.00114 -0.00021 0.00326
Ce7 0.00045 -0.00009 0.00227
Ce8 0.00001 0.00007 0.00202
Ce9 -0.00008 -0.00119 0.00149
Ce10 0.00038 -0.00115 0.00257
Ce11 -0.00084 -0.00175 0.00257
Ce12 -0.00003 -0.00017 0.00283
Tl1 0.00058 -0.00014 0.00128
Tl2 -0.00112 0.00009 -0.00146
Tl3 -0.00561 0.00660 0.00794
Tl4 -0.02023 0.00315 -0.04955
Tl5 0.00988 0.00991 0.00423
Tl6 0.01156 -0.01014 0.00154
Tl7 -0.00085 0.00285 -0.00121
Tl8 -0.00780 -0.00504 -0.00173

Tl4 moved by -0.00240 -0.00181 -0.01470; energy -217817.730205
O1 -0.00883 0.00325 -0.01926
O2 0.00114 -0.00027 0.00079
O3 0.00122 -0.00280 -0.00679
O4 -0.00133 -0.00004 -0.00051
O5 0.00128 0.00348 -0.00437
O6 0.00101 0.00200 0.00125
O7 -0.00102 0.00086 -0.00060
O8 0.00289 0.00062 0.00407
O9 -0.00103 -0.00008 0.00221
O10 -0.00064 0.00020 0.00264
O11 0.00022 0.00014 0.00264
O12 -0.00005 -0.00001 0.00296
O13 -0.00047 0.00107 0.00140
O14 -0.00017 0.00000 0.00280
O15 -0.00006 0.00024 0.00305
O16 0.00024 0.00015 0.00218
O17 0.00013 0.00030 0.00232
O18 0.00443 -0.00180 -0.00029
O19 -0.00113 -0.00007 0.00043
O20 -0.00270 -0.00058 0.00309
O21 0.00181 0.00019 -0.00001
O22 0.00151 -0.00016 0.00140
O23 0.00013 -0.00239 0.00241
O24 0.00052 -0.00082 -0.00027
O25 -0.00464 -0.00106 -0.00725
O26 0.00015 -0.00137 0.00302
O27 0.00048 0.00012 0.00281
O28 0.00019 -0.00009 0.00217
O29 -0.00007 0.00058 0.00262
O30 0.00023 -0.00016 0.00249
O31 0.00005 0.00008 0.00317
O32 -0.00003 -0.00019 0.00269
O33 0.00016 -0.00021 0.00194
O34 0.00003 -0.00034 0.00312
O35 0.00006 -0.00068 0.00173
O36 -0.00161 -0.00185 -0.00173
Zn1 0.00602 -0.00778 -0.00001
Zn2 -0.00519 -0.00276 0.00093
Zn3 -0.00124 -0.00032 -0.00089
Zn4 0.00187 0.00284 -0.00945
Zn5 0.00024 -0.00005 0.00387
Zn6 0.00571 0.00467 -0.00160
Zn7 -0.00037 -0.00015 -0.00117
Zn8 -0.01366 0.01278 -0.00291
Ce1 0.00033 0.00011 -0.00508
Ce2 0.00042 -0.00010 -0.00517
Ce3 -0.00021 -0.00036 -0.01040
Ce4 0.00039 -0.00043 -0.00434
Ce5 -0.00014 -0.00126 -0.00424
Ce6 0.00105 0.00043 -0.00546
Ce7 -0.00019 -0.00066 -0.00551
Ce8 -0.00050 0.00052 -0.00551
Ce9 -0.00070 -0.00079 -0.00241
Ce10 -0.00053 0.00111 -0.00501
Ce11 0.00059 0.00019 -0.00498
Ce12 -0.00057 0.00062 -0.00390
Tl1 -0.00002 0.00004 -0.00054
Tl2 0.00129 0.00108 0.00358
Tl3 0.00888 -0.00508 -0.00450
Tl4 0.02206 -0.00577 0.05703
Tl5 -0.01370 -0.00858 -0.00171
Tl6 -0.00841 0.00556 -0.00305
Tl7 -0.00306 0.00180 0.00098
Tl8 0.00551 0.00408 0.00111

Tl5 moved by 0.01500 0.00000 0.00000; energy -217817.730264
O1 0.01776 0.01735 -0.00322
O2 0.00134 -0.00091 -0.00057
O3 0.00193 -0.00166 -0.00103
O4 -0.00004 -0.00008 0.00039
O5 -0.00019 0.00120 -0.00118
O6 0.00037 -0.00036 -0.00080
O7 0.00149 0.00044 -0.00068
O8 0.00335 0.00070 0.00105
O9 -0.00036 0.00000 0.00059
O10 0.00002 0.00011 0.00049
O11 0.00012 0.00000 0.00044
O12 -0.00006 0.00005 0.00085
O13 -0.00069 0.00006 -0.00078
O14 -0.00006 0.00005 0.00083
O15 -0.00004 0.00005 0.00049
O16 0.00020 -0.00011 0.00066
O17 0.00009 0.00026 0.00041
O18 0.00619 -0.00810 -0.00036
O19 -0.00123 -0.00049 -0.00187
O20 -0.00247 -0.00033 0.00114
O21 0.00035 -0.00002 0.00013
O22 -0.00032 -0.00007 0.00106
O23 -0.00081 0.00071 -0.00059
O24 0.00006 -0.00026 -0.00087
O25 0.00221 0.00027 0.00412
O26 0.00045 -0.00093 0.00196
O27 -0.00003 0.00006 0.00068
O28 -0.00034 -0.00005 0.00051
O29 -0.00009 0.00059 0.00060
O30 0.00012 -0.00024 0.00078
O31 0.00013 0.00007 0.00135
O32 -0.00006 -0.00012 0.00078
O33 0.00013 -0.00002 0.00040
O34 0.00002 -0.00010 0.00046
O35 -0.00065 0.00078 -0.00061
O36 0.00105 -0.00558 -0.00132
Zn1 0.00051 -0.00061 0.00073
Zn2 -0.00045 0.00059 0.00042
Zn3 0.00088 -0.00364 0.00917
Zn4 0.00247 0.00388 -0.00837
Zn5 -0.00230 -0.00039 -0.00267
Zn6 -0.00010 -0.00044 -0.00074
Zn7 -0.00052 -0.00074 -0.00121
Zn8 -0.01082 0.00751 0.00070
Ce1 0.00013 0.00002 -0.00117
Ce2 0.00012 0.00001 -0.00123
Ce3 0.00066 -0.00006 0.00012
Ce4 0.00116 0.00003 -0.00027
Ce5 -0.00134 -0.00074 0.00043
Ce6 0.00126 0.00020 -0.00107
Ce7 0.00011 -0.00044 -0.00165
Ce8 -0.00031 0.00035 -0.00173
Ce9 -0.00058 -0.00108 -0.00060
Ce10 -0.00109 0.00057 -0.00113
Ce11 0.00107 -0.00052 -0.00174
Ce12 -0.00047 0.00019 -0.00039
Tl1 0.00365 0.00786 0.00541
Tl2 0.00200 -0.00181 0.00266
Tl3 0.01214 -0.00092 0.00235
Tl4 0.00852 0.00336 0.01286
Tl5 -0.05131 -0.01719 -0.01342
Tl6 0.00216 -0.00254 -0.00107
Tl7 -0.00218 0.00614 -0.00216
Tl8 0.00465 -0.00288 -0.00054

Tl5 moved by -0.01500 0.00000 0.00000; energy -217817.730323
O1 -0.01638 -0.01557 0.00194
O2 0.00027 0.00078 0.00095
O3 -0.00204 0.00090 0.00065
O4 -0.00060 -0.00004 0.00031
O5 0.00202 0.00169 -0.00157
O6 0.00073 0.00043 0.00006
O7 0.00084 0.00071 -0.00008
O8 -0.00201 -0.00029 -0.00102
O9 -0.00042 0.00001 0.00065
O10 0.00002 0.00009 0.00065
O11 0.00023 0.00001 0.00103
O12 -0.00011 -0.00014 0.00090
O13 -0.00002 0.00075 0.00151
O14 -0.00016 0.00027 0.00122
O15 -0.00007 0.00005 0.00064
O16 0.00020 -0.00005 0.00069
O17 -0.00001 0.00019 0.00051
O18 -0.00373 0.00677 -0.00131
O19 0.00052 0.00023 -0.00022
O20 0.00132 -0.00117 -0.00165
O21 0.00059 0.00000 -0.00067
O22 0.00003 -0.00047 0.00054
O23 -0.00010 -0.00015 -0.00013
O24 -0.00072 -0.00050 -0.00019
O25 -0.00327 -0.00208 -0.00580
O26 0.00057 0.00079 -0.00121
O27 -0.00002 0.00005 0.00072
O28 -0.00029 -0.00004 0.00042
O29 -0.00001 0.00033 0.00046
O30 0.00026 0.00014 0.00068
O31 -0.00007 0.00006 0.00099
O32 0.00009 -0.00001 0.00088
O33 0.00017 -0.00006 0.00048
O34 -0.00001 -0.00010 0.00060
O35 0.00057 -0.00217 0.00123
O36 -0.00271 0.00725 0.00072
Zn1 0.00096 -0.00128 0.00011
Zn2 -0.00158 0.00012 0.00127
Zn3 -0.00175 0.00313 -0.00854
Zn4 -0.00132 -0.00183 0.00891
Zn5 0.00145 0.00058 0.00203
Zn6 -0.00008 0.00048 -0.00212
Zn7 -0.00012 -0.00017 0.00039
Zn8 0.00833 -0.00642 0.00010
Ce1 0.00001 -0.00012 -0.00148
Ce2 0.00009 0.00012 -0.00147
Ce3 0.00036 0.00014 -0.00061
Ce4 -0.00099 0.00078 -0.00088
Ce5 0.00124 0.00068 -0.00189
Ce6 0.00093 0.00002 -0.00117
Ce7 0.00015 -0.00031 -0.00161
Ce8 -0.00019 0.00023 -0.00179
Ce9 -0.00021 -0.00090 -0.00033
Ce10 0.00095 -0.00062 -0.00132
Ce11 -0.00134 -0.00103 -0.00068
Ce12 -0.00013 0.00026 -0.00071
Tl1 -0.00305 -0.00812 -0.00475
Tl2 -0.00183 0.00298 -0.00058
Tl3 -0.00915 0.00256 0.00113
Tl4 -0.00726 -0.00573 -0.00751
Tl5 0.04667 0.01731 0.01642
Tl6 0.00088 -0.00194 -0.00035
Tl7 -0.00172 -0.00142 0.00194
Tl8 -0.00705 0.00189 -0.00012

Tl5 moved by 0.00002 0.01500 -0.00001; energy -217817.729963
O1 0.00935 0.01763 -0.00290
O2 0.00027 -0.00058 -0.00215
O3 -0.00065 -0.00472 -0.00267
O4 0.00019 0.00001 0.00064
O5 0.00010 -0.00275 -0.00303
O6 0.00035 -0.00039 -0.00063
O7 0.00110 0.00070 -0.00064
O8 0.00123 0.00182 0.00376
O9 -0.00037 -0.00004 0.00079
O10 0.00002 0.00015 0.00062
O11 0.00023 0.00006 0.00066
O12 -0.00003 0.00000 0.00136
O13 -0.00123 0.00249 -0.00083
O14 -0.00010 0.00005 0.00082
O15 -0.00007 0.00002 0.00070
O16 0.00022 -0.00013 0.00083
O17 -0.00011 0.00040 0.00048
O18 0.00026 0.01682 -0.00145
O19 0.00093 0.00068 -0.00239
O20 -0.00169 0.00014 0.00165
O21 0.00017 -0.00008 0.00039
O22 -0.00026 0.00009 0.00119
O23 -0.00091 0.00077 -0.00080
O24 0.00009 -0.00018 -0.00072
O25 0.00014 0.00668 0.00660
O26 0.00069 -0.00220 0.00033
O27 -0.00004 0.00009 0.00080
O28 -0.00034 -0.00007 0.00067
O29 -0.00006 0.00068 0.00075
O30 0.00021 -0.00039 0.00072
O31 0.00007 -0.00001 0.00140
O32 -0.00003 -0.00010 0.00109
O33 0.00015 -0.00001 0.00052
O34 0.00001 -0.00008 0.00055
O35 0.00050 -0.00428 0.00145
O36 -0.00155 -0.00453 0.00049
Zn1 0.00054 -0.00043 0.00082
Zn2 -0.00068 0.00079 0.00081
Zn3 -0.00533 -0.00079 -0.01296
Zn4 0.00383 0.00356 -0.00766
Zn5 -0.00211 0.00239 0.00602
Zn6 -0.00031 -0.00068 -0.00065
Zn7 -0.00349 0.00223 0.00443
Zn8 0.00670 0.03364 0.00340
Ce1 0.00011 0.00004 -0.00145
Ce2 0.00003 -0.00001 -0.00166
Ce3 0.00072 0.00006 -0.00012
Ce4 0.00000 -0.00107 -0.00011
Ce5 -0.00048 -0.00333 0.00017
Ce6 0.00128 0.00004 -0.00143
Ce7 0.00021 -0.00043 -0.00203
Ce8 -0.00029 0.00034 -0.00189
Ce9 -0.00057 -0.00111 -0.00103
Ce10 0.00000 0.00257 -0.00196
Ce11 -0.00032 0.00017 -0.00205
Ce12 -0.00048 0.00017 -0.00062
Tl1 0.01005 0.01347 0.01119
Tl2 -0.00606 0.00539 -0.00382
Tl3 0.00372 -0.00314 0.00120
Tl4 0.00715 -0.00024 0.01087
Tl5 -0.01922 -0.09434 -0.00561
Tl6 0.00199 -0.00295 -0.00124
Tl7 0.00141 0.01283 -0.00586
Tl8 -0.00729 0.00211 0.00214

Tl5 moved by -0.00002 -0.01500 0.00001; energy -217817.729955
O1 -0.00792 -0.01611 0.00165
O2 0.00135 0.00042 0.00258
O3 0.00047 0.00399 0.00222
O4 -0.00085 -0.00014 0.00003
O5 0.00178 0.00573 0.00027
O6 0.00074 0.00047 -0.00012
O7 0.00123 0.00046 -0.00014
O8 0.00010 -0.00136 -0.00377
O9 -0.00041 0.00004 0.00045
O10 0.00002 0.00006 0.00052
O11 0.00012 -0.00006 0.00080
O12 -0.00014 -0.00008 0.00039
O13 0.00051 -0.00170 0.00150
O14 -0.00012 0.00027 0.00124
O15 -0.00004 0.00008 0.00043
O16 0.00018 -0.00003 0.00052
O17 0.00018 0.00005 0.00044
O18 0.00135 -0.01662 -0.00046
O19 -0.00168 -0.00102 0.00026
O20 0.00055 -0.00162 -0.00219
O21 0.00078 0.00004 -0.00094
O22 -0.00003 -0.00063 0.00040
O23 0.00002 -0.00022 0.00010
O24 -0.00076 -0.00059 -0.00032
O25 -0.00108 -0.00853 -0.00802
O26 0.00031 0.00209 0.00044
O27 -0.00002 0.00002 0.00059
O28 -0.00029 -0.00002 0.00025
O29 -0.00004 0.00025 0.00030
O30 0.00017 0.00028 0.00073
O31 -0.00001 0.00014 0.00094
O32 0.00006 -0.00003 0.00057
O33 0.00016 -0.00007 0.00036
O34 0.00001 -0.00013 0.00051
O35 -0.00058 0.00293 -0.00078
O36 -0.00011 0.00628 -0.00110
Zn1 0.00094 -0.00148 0.00005
Zn2 -0.00137 -0.00010 0.00090
Zn3 0.00438 0.00013 0.01352
Zn4 -0.00266 -0.00158 0.00825
Zn5 0.00125 -0.00226 -0.00658
Zn6 0.00014 0.00076 -0.00224
Zn7 0.00296 -0.00312 -0.00541
Zn8 -0.00894 -0.03192 -0.00253
Ce1 0.00003 -0.00013 -0.00120
Ce2 0.00019 0.00013 -0.00103
Ce3 0.00030 0.00001 -0.00037
Ce4 0.00019 0.00188 -0.00099
Ce5 0.00035 0.00331 -0.00161
Ce6 0.00092 0.00020 -0.00080
Ce7 0.00006 -0.00033 -0.00123
Ce8 -0.00020 0.00025 -0.00162
Ce9 -0.00022 -0.00087 0.00012
Ce10 -0.00012 -0.00264 -0.00052
Ce11 0.00004 -0.00174 -0.00039
Ce12 -0.00013 0.00028 -0.00047
Tl1 -0.00978 -0.01380 -0.01077
Tl2 0.00639 -0.00419 0.00601
Tl3 -0.00066 0.00482 0.00242
Tl4 -0.00595 -0.00230 -0.00565
Tl5 0.01539 0.09294 0.00863
Tl6 0.00105 -0.00152 -0.00019
Tl7 -0.00546 -0.00826 0.00580
Tl8 0.00483 -0.00308 -0.00281

Tl5 moved by 0.00240 0.00181 0.01470; energy -217817.730194
O1 0.00389 0.00528 0.00634
O2 0.00039 -0.00141 -0.00018
O3 -0.00091 -0.00396 0.00154
O4 -0.00003 0.00130 -0.00111
O5 0.00153 -0.00214 -0.00089
O6 0.00031 -0.00022 -0.00104
O7 0.00182 -0.00087 -0.00438
O8 0.00102 0.00248 -0.00358
O9 -0.00048 0.00008 -0.00107
O10 -0.00016 0.00002 -0.00130
O11 -0.00023 -0.00018 -0.00150
O12 -0.00019 0.00020 -0.00135
O13 -0.00182 -0.00054 -0.00164
O14 -0.00001 0.00007 -0.00084
O15 -0.00006 0.00002 -0.00100
O16 0.00024 -0.00023 -0.00110
O17 0.00034 0.00012 -0.00141
O18 0.00039 -0.00008 0.00428
O19 0.00115 -0.00043 -0.00175
O20 -0.00082 -0.00011 -0.00011
O21 0.00019 0.00041 -0.00054
O22 0.00028 -0.00049 0.00016
O23 -0.00228 0.00047 -0.00359
O24 0.00184 0.00042 -0.00412
O25 -0.00124 0.00676 0.02653
O26 0.00128 -0.00013 -0.00015
O27 0.00010 -0.00004 -0.00106
O28 -0.00023 0.00004 -0.00109
O29 -0.00005 0.00068 -0.00100
O30 0.00011 -0.00039 -0.00071
O31 0.00036 0.00010 -0.00032
O32 -0.00022 0.00002 -0.00064
O33 0.00010 0.00004 -0.00150
O34 0.00004 -0.00001 -0.00126
O35 -0.00129 0.00065 0.00038
O36 0.00002 -0.00037 0.00117
Zn1 0.00129 -0.00005 0.00066
Zn2 -0.00101 0.00087 0.00119
Zn3 0.00607 -0.00840 0.00741
Zn4 -0.00317 -0.00200 0.00050
Zn5 -0.00551 0.01176 0.00671
Zn6 0.00166 -0.00451 0.00790
Zn7 -0.00210 0.00179 0.00056
Zn8 -0.00186 0.00353 -0.00614
Ce1 0.00032 0.00012 0.00220
Ce2 0.00040 -0.00007 0.00220
Ce3 0.00069 0.00103 0.00300
Ce4 0.00135 0.00028 0.00289
Ce5 -0.00096 0.00178 0.00709
Ce6 0.00166 -0.00080 0.00175
Ce7 -0.00012 -0.00034 0.00181
Ce8 -0.00051 0.00032 0.00164
Ce9 -0.00113 -0.00223 0.00263
Ce10 0.00004 -0.00128 0.00235
Ce11 -0.00018 -0.00103 0.00071
Ce12 -0.00133 0.00060 0.00387
Tl1 0.00852 0.01084 0.00396
Tl2 0.00097 -0.00131 -0.00169
Tl3 0.00307 0.00017 0.00052
Tl4 0.01572 0.00737 0.00513
Tl5 -0.02639 -0.02049 -0.05831
Tl6 0.00066 -0.00292 0.00000
Tl7 -0.00422 -0.00151 0.00197
Tl8 0.00065 -0.00106 -0.00270

Tl5 moved by -0.00240 -0.00181 -0.01470; energy -217817.730177
O1 -0.00356 -0.00477 -0.00731
O2 0.00122 0.00127 0.00052
O3 0.00074 0.00316 -0.00186
O4 -0.00062 -0.00137 0.00179
O5 0.00034 0.00501 -0.00183
O6 0.00078 0.00030 0.00030
O7 0.00051 0.00198 0.00355
O8 0.00031 -0.00209 0.00357
O9 -0.00031 -0.00007 0.00229
O10 0.00020 0.00018 0.00243
O11 0.00058 0.00019 0.00295
O12 0.00001 -0.00029 0.00309
O13 0.00111 0.00134 0.00230
O14 -0.00021 0.00026 0.00288
O15 -0.00005 0.00008 0.00212
O16 0.00017 0.00007 0.00243
O17 -0.00027 0.00033 0.00232
O18 0.00202 -0.00150 -0.00580
O19 -0.00188 0.00015 -0.00039
O20 -0.00031 -0.00139 -0.00046
O21 0.00076 -0.00043 0.00001
O22 -0.00056 -0.00006 0.00143
O23 0.00135 0.00009 0.00283
O24 -0.00245 -0.00118 0.00301
O25 0.00047 -0.00807 -0.02563
O26 -0.00027 0.00000 0.00087
O27 -0.00015 0.00015 0.00244
O28 -0.00040 -0.00013 0.00200
O29 -0.00005 0.00023 0.00203
O30 0.00028 0.00029 0.00214
O31 -0.00031 0.00003 0.00264
O32 0.00025 -0.00014 0.00227
O33 0.00020 -0.00012 0.00236
O34 -0.00002 -0.00019 0.00231
O35 0.00122 -0.00204 0.00019
O36 -0.00168 0.00221 -0.00171
Zn1 0.00020 -0.00183 0.00016
Zn2 -0.00103 -0.00016 0.00050
Zn3 -0.00705 0.00800 -0.00670
Zn4 0.00432 0.00399 0.00022
Zn5 0.00452 -0.01125 -0.00717
Zn6 -0.00179 0.00447 -0.01054
Zn7 0.00150 -0.00270 -0.00138
Zn8 -0.00060 -0.00261 0.00682
Ce1 -0.00018 -0.00022 -0.00481
Ce2 -0.00018 0.00020 -0.00486
Ce3 0.00034 -0.00093 -0.00346
Ce4 -0.00120 0.00053 -0.00397
Ce5 0.00085 -0.00185 -0.00860
Ce6 0.00055 0.00101 -0.00396
Ce7 0.00039 -0.00041 -0.00504
Ce8 0.00001 0.00027 -0.00512
Ce9 0.00033 0.00023 -0.00352
Ce10 -0.00018 0.00125 -0.00478
Ce11 -0.00008 -0.00054 -0.00309
Ce12 0.00070 -0.00014 -0.00490
Tl1 -0.00811 -0.01123 -0.00321
Tl2 -0.00079 0.00250 0.00370
Tl3 -0.00008 0.00153 0.00310
Tl4 -0.01418 -0.00962 0.00004
Tl5 0.02268 0.02155 0.05805
Tl6 0.00235 -0.00156 -0.00142
Tl7 0.00023 0.00610 -0.00219
Tl8 -0.00299 0.00003 0.00197

Tl6 moved by 0.01500 0.00000 0.00000; energy -217817.730327
O1 -0.00090 0.00018 -0.00245
O2 0.00075 0.00000 -0.00004
O3 -0.00224 -0.00059 0.00083
O4 -0.00613 0.00020 0.00095
O5 0.00236 0.00308 -0.00091
O6 0.00088 0.00101 -0.00061
O7 -0.00086 -0.00154 0.00035
O8 0.00046 0.00013 -0.00032
O9 -0.00356 0.00003 0.00029
O10 -0.00341 0.00012 0.00065
O11 0.00014 -0.00002 0.00044
O12 -0.00009 -0.00003 0.00068
O13 -0.00016 0.00036 0.00014
O14 -0.00011 0.00016 0.00101
O15 0.00001 0.00040 0.00162
O16 0.00022 0.00014 -0.00094
O17 0.00004 0.00023 0.00017
O18 0.00164 -0.00122 -0.00075
O19 -0.00053 -0.00029 -0.00175
O20 -0.00053 -0.00059 -0.00080
O21 0.00829 0.00241 -0.00132
O22 0.00885 0.00066 0.00239
O23 -0.00181 0.00154 0.00436
O24 0.00584 -0.00056 -0.00082
O25 -0.00594 -0.00201 0.00137
O26 0.00056 -0.00005 0.00008
O27 0.00245 -0.00003 0.00079
O28 0.00237 -0.00006 -0.00019
O29 -0.00005 0.00047 0.00008
O30 0.00017 -0.00008 0.00019
O31 0.00006 0.00006 0.00085
O32 -0.00001 -0.00004 0.00055
O33 0.00035 -0.00020 -0.00347
O34 0.00039 -0.00054 0.00374
O35 -0.00006 -0.00066 0.00016
O36 -0.00147 0.00088 -0.00096
Zn1 0.00251 -0.00097 -0.00042
Zn2 -0.00281 -0.00119 0.00070
Zn3 -0.00052 -0.00025 0.00050
Zn4 0.00051 0.00087 0.00081
Zn5 0.00289 0.00633 -0.00381
Zn6 0.01852 0.00010 -0.00088
Zn7 -0.00029 -0.00050 -0.00013
Zn8 -0.00088 0.00061 0.00016
Ce1 0.00220 0.00010 -0.00074
Ce2 0.00093 -0.00008 -0.00077
Ce3 -0.00021 -0.01212 -0.01176
Ce4 -0.00003 0.00045 0.00027
Ce5 -0.00005 -0.00003 -0.00033
Ce6 0.00088 0.01188 -0.01034
Ce7 -0.00065 -0.00058 -0.00099
Ce8 -0.00235 0.00052 -0.00107
Ce9 0.00087 -0.01521 0.01157
Ce10 -0.00003 -0.00002 -0.00077
Ce11 -0.00023 -0.00095 -0.00054
Ce12 -0.00155 0.01397 0.01043
Tl1 0.00028 -0.00020 0.00045
Tl2 0.00260 0.00239 0.00280
Tl3 0.00167 0.00123 0.00247
Tl4 0.01364 -0.01098 0.01173
Tl5 -0.00116 0.00122 0.00021
Tl6 -0.04606 0.00818 -0.00897
Tl7 0.00320 -0.00743 -0.00622
Tl8 -0.00190 -0.00082 -0.00079

Tl6 moved by -0.01500 0.00000 0.00000; energy -217817.730283
O1 0.00123 0.00034 0.00149
O2 0.00088 -0.00014 0.00040
O3 0.00211 -0.00020 -0.00116
O4 0.00548 -0.00023 -0.00028
O5 -0.00051 -0.00011 -0.00186
O6 0.00017 -0.00093 -0.00012
O7 0.00321 0.00263 -0.00113
O8 0.00087 0.00028 0.00032
O9 0.00278 -0.00002 0.00092
O10 0.00345 0.00007 0.00046
O11 0.00021 0.00002 0.00100
O12 -0.00009 -0.00006 0.00105
O13 -0.00055 0.00044 0.00054
O14 -0.00011 0.00017 0.00102
O15 -0.00014 -0.00030 -0.00050
O16 0.00020 -0.00029 0.00228
O17 0.00003 0.00022 0.00073
O18 0.00083 -0.00039 -0.00085
O19 -0.00021 0.00000 -0.00038
O20 -0.00062 -0.00089 0.00026
O21 -0.00728 -0.00244 0.00084
O22 -0.00916 -0.00127 -0.00074
O23 0.00024 -0.00097 -0.00479
O24 -0.00562 -0.00019 0.00042
O25 0.00496 0.00012 -0.00297
O26 0.00045 -0.00008 0.00066
O27 -0.00251 0.00014 0.00060
O28 -0.00300 -0.00002 0.00111
O29 -0.00005 0.00045 0.00095
O30 0.00022 -0.00004 0.00124
O31 0.00000 0.00007 0.00148
O32 0.00004 -0.00008 0.00109
O33 -0.00003 0.00012 0.00431
O34 -0.00038 0.00034 -0.00273
O35 -0.00003 -0.00072 0.00044
O36 -0.00017 0.00093 0.00036
Zn1 -0.00102 -0.00093 0.00121
Zn2 0.00081 0.00187 0.00100
Zn3 -0.00037 -0.00032 0.00022
Zn4 0.00062 0.00112 -0.00020
Zn5 -0.00380 -0.00592 0.00314
Zn6 -0.01860 -0.00013 -0.00191
Zn7 -0.00033 -0.00040 -0.00071
Zn8 -0.00156 0.00050 0.00063
Ce1 -0.00205 -0.00019 -0.00185
Ce2 -0.00072 0.00021 -0.00188
Ce3 0.00138 0.01240 0.01139
Ce4 0.00021 0.00036 -0.00134
Ce5 -0.00008 -0.00002 -0.00108
Ce6 0.00145 -0.01180 0.00821
Ce7 0.00092 -0.00018 -0.00224
Ce8 0.00185 0.00007 -0.00240
Ce9 -0.00178 0.01304 -0.01238
Ce10 -0.00011 -0.00003 -0.00165
Ce11 -0.00004 -0.00062 -0.00185
Ce12 0.00081 -0.01335 -0.01141
Tl1 0.00028 0.00008 0.00030
Tl2 -0.00247 -0.00123 -0.00077
Tl3 0.00140 0.00045 0.00111
Tl4 -0.01257 0.00887 -0.00681
Tl5 -0.00244 0.00028 0.00226
Tl6 0.04891 -0.01278 0.00651
Tl7 -0.00714 0.01194 0.00588
Tl8 -0.00046 -0.00021 0.00013

Tl6 moved by 0.00002 0.01500 -0.00001; energy -217817.730279
O1 0.00081 0.00007 0.00115
O2 0.00084 0.00003 -0.00002
O3 -0.00035 -0.00216 0.00032
O4 0.00127 0.00013 0.00004
O5 -0.00019 -0.00410 0.00009
O6 0.00052 -0.00591 -0.00003
O7 -0.00086 -0.00067 -0.00010
O8 0.00080 0.00021 0.00017
O9 0.00013 0.00001 0.00196
O10 0.00023 0.00018 -0.00077
O11 0.00017 0.00000 0.00059
O12 -0.00007 -0.00008 0.00083
O13 -0.00037 0.00049 0.00026
O14 -0.00011 0.00020 0.00093
O15 -0.00001 -0.00267 0.00033
O16 0.00023 -0.00351 0.00107
O17 0.00004 0.00022 0.00017
O18 0.00103 -0.00063 -0.00059
O19 -0.00024 -0.00003 -0.00095
O20 -0.00060 -0.00072 -0.00030
O21 0.00294 -0.00078 0.00375
O22 -0.00043 0.00586 -0.00013
O23 0.00070 0.00892 -0.00069
O24 0.00169 0.00851 0.00235
O25 0.00203 0.00047 -0.00098
O26 0.00056 -0.00018 0.00037
O27 -0.00023 0.00028 -0.00298
O28 -0.00096 0.00023 0.00382
O29 -0.00006 0.00041 0.00051
O30 0.00019 0.00000 0.00073
O31 0.00003 0.00003 0.00139
O32 0.00001 -0.00005 0.00090
O33 0.00006 0.00235 0.00091
O34 0.00003 0.00243 0.00009
O35 -0.00004 -0.00080 0.00028
O36 -0.00143 0.00036 -0.00116
Zn1 0.00080 0.00095 0.00013
Zn2 -0.00090 0.01831 0.00169
Zn3 -0.00044 -0.00031 0.00032
Zn4 0.00067 0.00106 0.00001
Zn5 0.00524 0.00311 -0.00342
Zn6 -0.00149 -0.00193 -0.00087
Zn7 -0.00051 -0.00054 -0.00010
Zn8 -0.00124 0.00118 0.00031
Ce1 -0.00018 -0.00084 -0.00127
Ce2 -0.00010 0.00091 -0.00129
Ce3 -0.01381 0.00055 0.01145
Ce4 0.00018 0.00043 -0.00044
Ce5 -0.00016 -0.00017 -0.00051
Ce6 0.01222 0.00062 -0.01039
Ce7 0.00034 0.00175 -0.00152
Ce8 0.00001 -0.00174 -0.00163
Ce9 -0.01288 -0.00168 -0.01316
Ce10 -0.00006 0.00008 -0.00120
Ce11 -0.00014 -0.00076 -0.00127
Ce12 0.01300 -0.00166 0.00989
Tl1 0.00035 -0.00002 0.00048
Tl2 0.00201 0.00243 0.00287
Tl3 0.00162 0.00072 0.00170
Tl4 -0.01067 0.00456 -0.00435
Tl5 -0.00210 0.00004 0.00070
Tl6 0.01191 -0.04878 -0.00855
Tl7 -0.01088 0.01259 0.00730
Tl8 -0.00119 0.00010 -0.00125

Tl6 moved by -0.00002 -0.01500 0.00001; energy -217817.730347
O1 -0.00049 0.00046 -0.00214
O2 0.00079 -0.00017 0.00039
O3 0.00018 0.00140 -0.00065
O4 -0.00192 -0.00027 0.00066
O5 0.00197 0.00706 -0.00274
O6 0.00064 0.00599 -0.00073
O7 0.00316 0.00181 -0.00068
O8 0.00053 0.00020 -0.00017
O9 -0.00090 -0.00002 -0.00074
O10 -0.00019 0.00003 0.00190
O11 0.00017 0.00000 0.00085
O12 -0.00010 0.00000 0.00090
O13 -0.00034 0.00032 0.00042
O14 -0.00011 0.00013 0.00110
O15 -0.00010 0.00278 0.00078
O16 0.00017 0.00336 0.00025
O17 0.00004 0.00023 0.00072
O18 0.00143 -0.00096 -0.00100
O19 -0.00050 -0.00026 -0.00118
O20 -0.00054 -0.00077 -0.00025
O21 -0.00201 0.00013 -0.00399
O22 0.00013 -0.00551 0.00241
O23 -0.00160 -0.00833 -0.00001
O24 -0.00238 -0.00931 -0.00338
O25 -0.00298 -0.00230 -0.00073
O26 0.00046 0.00005 0.00037
O27 0.00017 -0.00016 0.00432
O28 0.00034 -0.00033 -0.00294
O29 -0.00004 0.00051 0.00051
O30 0.00019 -0.00011 0.00071
O31 0.00003 0.00009 0.00093
O32 0.00001 -0.00007 0.00074
O33 0.00024 -0.00244 -0.00003
O34 0.00000 -0.00263 0.00096
O35 -0.00004 -0.00058 0.00032
O36 -0.00021 0.00145 0.00058
Zn1 0.00066 -0.00283 0.00066
Zn2 -0.00118 -0.01754 0.00000
Zn3 -0.00045 -0.00028 0.00040
Zn4 0.00047 0.00092 0.00061
Zn5 -0.00599 -0.00289 0.00276
Zn6 0.00130 0.00198 -0.00193
Zn7 -0.00010 -0.00036 -0.00075
Zn8 -0.00119 -0.00008 0.00049
Ce1 0.00032 0.00076 -0.00134
Ce2 0.00031 -0.00078 -0.00136
Ce3 0.01466 -0.00057 -0.01180
Ce4 0.00000 0.00037 -0.00063
Ce5 0.00003 0.00012 -0.00089
Ce6 -0.01017 -0.00027 0.00827
Ce7 -0.00007 -0.00251 -0.00168
Ce8 -0.00051 0.00233 -0.00184
Ce9 0.01230 -0.00015 0.01237
Ce10 -0.00009 -0.00013 -0.00121
Ce11 -0.00012 -0.00081 -0.00112
Ce12 -0.01346 0.00198 -0.01088
Tl1 0.00022 -0.00009 0.00027
Tl2 -0.00188 -0.00125 -0.00084
Tl3 0.00144 0.00095 0.00188
Tl4 0.01170 -0.00697 0.00941
Tl5 -0.00150 0.00147 0.00183
Tl6 -0.00892 0.04405 0.00606
Tl7 0.00721 -0.00801 -0.00775
Tl8 -0.00119 -0.00112 0.00054

Tl6 moved by 0.00240 0.00181 0.01470; energy -217817.730054
O1 0.00008 0.00071 -0.00345
O2 0.00128 0.00023 -0.00288
O3 -0.00204 -0.00049 0.00362
O4 -0.00173 0.00268 0.00445
O5 -0.00015 0.00239 0.00407
O6 0.00308 -0.00071 0.00310
O7 -0.00153 -0.00216 0.00606
O8 0.00046 0.00016 -0.00207
O9 -0.00111 0.00033 -0.00113
O10 -0.00073 -0.00030 -0.00187
O11 0.00006 -0.00023 -0.00202
O12 -0.00001 0.00002 -0.00158
O13 0.00008 0.00052 -0.00233
O14 -0.00001 0.00024 -0.00160
O15 0.00025 -0.00053 -0.00110
O16 -0.00020 -0.00069 -0.00182
O17 -0.00005 0.00023 -0.00227
O18 0.00173 -0.00099 -0.00210
O19 -0.00038 -0.00022 -0.00508
O20 -0.00040 -0.00019 -0.00302
O21 0.00262 -0.00316 0.01126
O22 0.00155 0.00739 0.01350
O23 -0.00359 0.00218 0.01126
O24 0.00842 0.00101 0.01258
O25 -0.00014 -0.00244 0.00416
O26 0.00080 -0.00036 -0.00174
O27 0.00053 -0.00051 -0.00310
O28 0.00040 0.00089 -0.00212
O29 -0.00010 0.00045 -0.00219
O30 0.00009 -0.00016 -0.00187
O31 0.00009 0.00002 -0.00137
O32 0.00000 0.00015 -0.00161
O33 -0.00038 0.00040 -0.00350
O34 0.00097 0.00050 -0.00197
O35 -0.00004 -0.00107 -0.00212
O36 -0.00186 0.00054 -0.00370
Zn1 0.00086 -0.00122 -0.00586
Zn2 -0.00165 0.00280 -0.00864
Zn3 -0.00049 -0.00026 0.00243
Zn4 0.00051 0.00056 0.00275
Zn5 -0.00144 -0.00085 -0.00710
Zn6 0.00341 -0.00034 -0.01113
Zn7 -0.00061 -0.00039 0.00183
Zn8 -0.00074 0.00089 0.00107
Ce1 0.00067 -0.00018 0.00401
Ce2 0.00025 0.00019 0.00331
Ce3 -0.01164 0.00626 0.01033
Ce4 -0.00010 0.00033 0.00516
Ce5 -0.00059 -0.00037 0.00427
Ce6 -0.00497 -0.00578 0.00349
Ce7 0.00000 0.00012 0.00367
Ce8 -0.00081 -0.00009 0.00460
Ce9 0.00661 -0.01399 0.01138
Ce10 -0.00029 0.00012 0.00353
Ce11 -0.00016 -0.00140 0.00355
Ce12 0.01171 0.01308 0.01469
Tl1 -0.00001 0.00026 0.00256
Tl2 0.00286 0.00268 0.00304
Tl3 0.00230 0.00140 0.00543
Tl4 0.01118 -0.00697 0.00456
Tl5 -0.00208 0.00023 0.00185
Tl6 -0.01277 -0.01365 -0.07857
Tl7 -0.00796 0.01067 -0.00110
Tl8 -0.00207 -0.00088 0.00043

Tl6 moved by -0.00240 -0.00181 -0.01470; energy -217817.730088
O1 0.00024 -0.00019 0.00249
O2 0.00035 -0.00037 0.00328
O3 0.00195 -0.00027 -0.00401
O4 0.00106 -0.00279 -0.00380
O5 0.00201 0.00055 -0.00685
O6 -0.00199 0.00076 -0.00389
O7 0.00386 0.00328 -0.00688
O8 0.00088 0.00025 0.00209
O9 0.00032 -0.00033 0.00238
O10 0.00074 0.00051 0.00302
O11 0.00029 0.00024 0.00349
O12 -0.00016 -0.00011 0.00334
O13 -0.00081 0.00028 0.00305
O14 -0.00021 0.00008 0.00367
O15 -0.00037 0.00063 0.00224
O16 0.00061 0.00051 0.00317
O17 0.00013 0.00022 0.00320
O18 0.00073 -0.00062 0.00052
O19 -0.00035 -0.00006 0.00302
O20 -0.00075 -0.00131 0.00252
O21 -0.00160 0.00281 -0.01157
O22 -0.00183 -0.00706 -0.01123
O23 0.00234 -0.00156 -0.01178
O24 -0.00808 -0.00175 -0.01291
O25 -0.00086 0.00064 -0.00588
O26 0.00022 0.00023 0.00251
O27 -0.00057 0.00061 0.00449
O28 -0.00101 -0.00096 0.00306
O29 0.00000 0.00047 0.00326
O30 0.00029 0.00006 0.00334
O31 -0.00003 0.00010 0.00372
O32 0.00002 -0.00027 0.00328
O33 0.00067 -0.00048 0.00437
O34 -0.00093 -0.00070 0.00304
O35 -0.00004 -0.00031 0.00275
O36 0.00023 0.00127 0.00317
Zn1 0.00063 -0.00066 0.00674
Zn2 -0.00039 -0.00205 0.01035
Zn3 -0.00039 -0.00032 -0.00173
Zn4 0.00062 0.00143 -0.00216
Zn5 0.00049 0.00106 0.00655
Zn6 -0.00351 0.00033 0.00835
Zn7 0.00000 -0.00051 -0.00271
Zn8 -0.00170 0.00021 -0.00028
Ce1 -0.00052 0.00008 -0.00668
Ce2 -0.00003 -0.00006 -0.00602
Ce3 0.01250 -0.00613 -0.01073
Ce4 0.00029 0.00048 -0.00632
Ce5 0.00047 0.00034 -0.00574
Ce6 0.00718 0.00602 -0.00578
Ce7 0.00027 -0.00087 -0.00695
Ce8 0.00031 0.00067 -0.00811
Ce9 -0.00734 0.01179 -0.01219
Ce10 0.00015 -0.00017 -0.00601
Ce11 -0.00010 -0.00016 -0.00600
Ce12 -0.01214 -0.01242 -0.01549
Tl1 0.00058 -0.00037 -0.00184
Tl2 -0.00274 -0.00151 -0.00100
Tl3 0.00075 0.00026 -0.00194
Tl4 -0.01004 0.00458 0.00068
Tl5 -0.00151 0.00128 0.00065
Tl6 0.01506 0.00853 0.07479
Tl7 0.00404 -0.00603 0.00096
Tl8 -0.00029 -0.00013 -0.00112

Tl7 moved by 0.01500 0.00000 0.00000; energy -217817.730269
O1 -0.00142 0.00137 0.00013
O2 0.00161 -0.00008 0.00031
O3 0.00737 -0.00796 -0.00116
O4 0.00082 -0.00149 -0.00349
O5 0.01007 0.01259 -0.00825
O6 -0.00245 0.00025 -0.00123
O7 0.00381 0.00197 -0.00177
O8 0.00077 0.00026 0.00026
O9 -0.00053 -0.00002 0.00021
O10 -0.00009 0.00012 0.00074
O11 0.00016 0.00001 0.00097
O12 -0.00014 -0.00004 0.00114
O13 -0.00042 0.00052 0.00055
O14 -0.00021 0.00014 0.00126
O15 -0.00021 0.00003 0.00083
O16 0.00045 -0.00018 0.00093
O17 0.00008 0.00023 0.00077
O18 0.00327 -0.00072 -0.00053
O19 -0.00079 -0.00058 -0.00050
O20 -0.00071 -0.00089 -0.00018
O21 -0.00040 0.00169 0.00547
O22 -0.00052 -0.00112 0.00350
O23 -0.00218 0.00009 -0.00051
O24 0.00127 -0.00025 -0.00033
O25 0.00055 0.00032 -0.00056
O26 0.00019 0.00019 0.00109
O27 0.00002 0.00006 0.00111
O28 -0.00037 0.00002 0.00142
O29 0.00000 0.00046 0.00081
O30 0.00024 -0.00005 0.00101
O31 0.00004 0.00006 0.00155
O32 0.00000 -0.00007 0.00099
O33 0.00030 0.00000 0.00068
O34 -0.00011 -0.00009 0.00084
O35 -0.00002 -0.00069 0.00037
O36 -0.00272 -0.00131 0.00110
Zn1 0.00650 -0.00646 0.01203
Zn2 0.00566 0.00508 -0.00753
Zn3 -0.00057 -0.00023 0.00001
Zn4 0.00089 0.00098 -0.00012
Zn5 -0.01027 -0.00202 0.00067
Zn6 0.00097 0.00361 0.00118
Zn7 0.00007 -0.00022 -0.00244
Zn8 -0.00074 -0.00558 -0.00729
Ce1 0.00012 0.00006 -0.00172
Ce2 0.00014 -0.00005 -0.00169
Ce3 0.00193 -0.00011 -0.00093
Ce4 0.00014 0.00053 -0.00116
Ce5 -0.00003 -0.00012 -0.00116
Ce6 0.00568 0.00010 -0.00142
Ce7 0.00011 -0.00027 -0.00240
Ce8 -0.00028 0.00017 -0.00246
Ce9 -0.00658 -0.00139 -0.00130
Ce10 -0.00020 0.00005 -0.00181
Ce11 0.00007 -0.00083 -0.00163
Ce12 -0.00200 -0.00003 -0.00091
Tl1 -0.00114 -0.00004 0.00052
Tl2 0.01686 0.00548 -0.00017
Tl3 0.00187 0.00094 0.00185
Tl4 0.00459 -0.00399 0.00341
Tl5 -0.00205 0.00418 -0.00141
Tl6 0.00667 -0.01121 -0.00652
Tl7 -0.05043 0.00106 0.00477
Tl8 0.00424 0.00547 0.01003

Tl7 moved by -0.01500 0.00000 0.00000; energy -217817.730333
O1 0.00174 -0.00081 -0.00110
O2 0.00004 -0.00007 0.00006
O3 -0.00684 0.00641 0.00077
O4 -0.00138 0.00137 0.00423
O5 -0.00832 -0.01022 0.00565
O6 0.00355 -0.00017 0.00047
O7 -0.00145 -0.00083 0.00095
O8 0.00056 0.00016 -0.00025
O9 -0.00025 0.00002 0.00102
O10 0.00013 0.00008 0.00039
O11 0.00018 -0.00001 0.00048
O12 -0.00003 -0.00004 0.00059
O13 -0.00030 0.00029 0.00013
O14 -0.00001 0.00018 0.00078
O15 0.00009 0.00007 0.00029
O16 -0.00004 0.00002 0.00041
O17 0.00001 0.00022 0.00014
O18 -0.00081 -0.00088 -0.00106
O19 0.00004 0.00030 -0.00159
O20 -0.00044 -0.00060 -0.00034
O21 0.00132 -0.00173 -0.00603
O22 0.00023 0.00060 -0.00189
O23 0.00123 0.00047 -0.00021
O24 -0.00191 -0.00050 -0.00075
O25 -0.00155 -0.00209 -0.00113
O26 0.00082 -0.00032 -0.00033
O27 -0.00007 0.00005 0.00027
O28 -0.00025 -0.00012 -0.00051
O29 -0.00010 0.00046 0.00023
O30 0.00015 -0.00006 0.00044
O31 0.00002 0.00007 0.00078
O32 0.00002 -0.00005 0.00065
O33 0.00001 -0.00009 0.00019
O34 0.00013 -0.00012 0.00021
O35 -0.00007 -0.00071 0.00023
O36 0.00112 0.00310 -0.00164
Zn1 -0.00497 0.00446 -0.01100
Zn2 -0.00772 -0.00447 0.00930
Zn3 -0.00032 -0.00035 0.00069
Zn4 0.00024 0.00100 0.00073
Zn5 0.00933 0.00232 -0.00129
Zn6 -0.00115 -0.00356 -0.00394
Zn7 -0.00068 -0.00067 0.00154
Zn8 -0.00173 0.00660 0.00800
Ce1 0.00003 -0.00015 -0.00091
Ce2 0.00008 0.00018 -0.00098
Ce3 -0.00091 0.00018 0.00046
Ce4 0.00005 0.00028 0.00006
Ce5 -0.00010 0.00007 -0.00026
Ce6 -0.00350 0.00014 -0.00078
Ce7 0.00015 -0.00049 -0.00084
Ce8 -0.00022 0.00042 -0.00103
Ce9 0.00580 -0.00059 0.00037
Ce10 0.00005 -0.00010 -0.00062
Ce11 -0.00032 -0.00073 -0.00078
Ce12 0.00138 0.00048 -0.00015
Tl1 0.00167 -0.00006 0.00024
Tl2 -0.01629 -0.00423 0.00212
Tl3 0.00119 0.00073 0.00170
Tl4 -0.00334 0.00154 0.00177
Tl5 -0.00158 -0.00269 0.00391
Tl6 -0.00367 0.00690 0.00519
Tl7 0.04551 0.00495 -0.00525
Tl8 -0.00661 -0.00658 -0.01081

Tl7 moved by 0.00002 0.01500 -0.00001; energy -217817.730162
O1 -0.00153 -0.00417 -0.00140
O2 0.00021 0.00002 0.00079
O3 0.00227 0.00779 -0.00066
O4 -0.00197 0.00338 -0.00139
O5 0.00724 0.02680 -0.00908
O6 0.00086 0.00044 0.00279
O7 0.00155 -0.00303 0.00522
O8 0.00078 -0.00012 0.00003
O9 -0.00052 0.00008 0.00043
O10 0.00022 -0.00014 0.00119
O11 0.00023 -0.00002 0.00107
O12 -0.00011 -0.00003 0.00121
O13 -0.00007 -0.00015 0.00083
O14 -0.00011 0.00014 0.00133
O15 -0.00005 0.00026 0.00113
O16 0.00016 0.00037 0.00119
O17 0.00000 0.00016 0.00074
O18 0.00169 -0.00500 -0.00427
O19 -0.00033 -0.00013 -0.00087
O20 -0.00066 -0.00101 -0.00048
O21 0.00099 0.00400 0.00075
O22 -0.00110 -0.00519 0.00147
O23 0.00031 -0.00050 -0.00227
O24 -0.00035 -0.00196 -0.00370
O25 -0.00300 -0.00814 -0.00014
O26 0.00030 0.00009 0.00040
O27 -0.00008 0.00005 0.00112
O28 -0.00023 -0.00001 0.00059
O29 -0.00002 0.00046 0.00081
O30 0.00021 -0.00004 0.00093
O31 -0.00002 0.00014 0.00140
O32 0.00006 -0.00004 0.00109
O33 0.00020 -0.00031 0.00042
O34 -0.00006 -0.00030 0.00061
O35 -0.00008 0.00057 0.00092
O36 -0.00197 0.00388 -0.00080
Zn1 -0.00523 -0.00246 -0.00959
Zn2 0.00669 0.00039 -0.01181
Zn3 -0.00072 0.00025 0.00151
Zn4 0.00079 0.00128 0.00022
Zn5 -0.00828 0.02445 -0.00672
Zn6 0.00457 0.00265 0.00374
Zn7 -0.00011 -0.00071 -0.00009
Zn8 -0.00564 0.00511 0.01066
Ce1 0.00006 0.00018 -0.00173
Ce2 0.00008 -0.00018 -0.00205
Ce3 0.00052 0.00243 -0.00102
Ce4 -0.00005 0.00064 -0.00109
Ce5 0.00005 0.00027 -0.00163
Ce6 0.00202 -0.00184 -0.00143
Ce7 0.00016 -0.00050 -0.00227
Ce8 -0.00024 0.00039 -0.00220
Ce9 -0.00152 -0.00341 0.00064
Ce10 0.00021 -0.00025 -0.00174
Ce11 -0.00041 -0.00094 -0.00144
Ce12 0.00109 0.00366 -0.00296
Tl1 0.00096 -0.00195 -0.00105
Tl2 -0.00070 -0.00563 0.00170
Tl3 0.00114 0.00134 0.00178
Tl4 0.00078 0.00282 0.00260
Tl5 0.00203 0.01135 -0.00464
Tl6 -0.00827 0.00812 0.00821
Tl7 -0.00365 -0.06832 0.00511
Tl8 0.00860 0.00258 0.01384

Tl7 moved by -0.00002 -0.01500 0.00001; energy -217817.730075
O1 0.00181 0.00465 0.00045
O2 0.00144 -0.00014 -0.00045
O3 -0.00173 -0.00936 0.00033
O4 0.00139 -0.00346 0.00218
O5 -0.00658 -0.02625 0.00691
O6 0.00025 -0.00039 -0.00355
O7 0.00076 0.00416 -0.00609
O8 0.00056 0.00053 -0.00001
O9 -0.00026 -0.00007 0.00081
O10 -0.00019 0.00034 -0.00008
O11 0.00011 0.00003 0.00037
O12 -0.00007 -0.00006 0.00052
O13 -0.00064 0.00098 -0.00015
O14 -0.00011 0.00018 0.00069
O15 -0.00007 -0.00017 -0.00001
O16 0.00024 -0.00055 0.00013
O17 0.00008 0.00028 0.00016
O18 0.00082 0.00338 0.00272
O19 -0.00040 -0.00013 -0.00123
O20 -0.00049 -0.00048 -0.00004
O21 -0.00010 -0.00403 -0.00126
O22 0.00083 0.00464 0.00009
O23 -0.00122 0.00108 0.00149
O24 -0.00029 0.00124 0.00257
O25 0.00189 0.00628 -0.00152
O26 0.00072 -0.00024 0.00033
O27 0.00003 0.00007 0.00024
O28 -0.00039 -0.00008 0.00033
O29 -0.00008 0.00046 0.00023
O30 0.00017 -0.00007 0.00051
O31 0.00008 -0.00001 0.00092
O32 -0.00004 -0.00008 0.00055
O33 0.00010 0.00024 0.00043
O34 0.00008 0.00011 0.00043
O35 0.00000 -0.00198 -0.00032
O36 0.00043 -0.00207 0.00015
Zn1 0.00675 0.00069 0.01047
Zn2 -0.00880 0.00038 0.01361
Zn3 -0.00018 -0.00083 -0.00083
Zn4 0.00035 0.00072 0.00037
Zn5 0.00747 -0.02460 0.00630
Zn6 -0.00467 -0.00272 -0.00642
Zn7 -0.00051 -0.00021 -0.00074
Zn8 0.00326 -0.00395 -0.00998
Ce1 0.00009 -0.00028 -0.00088
Ce2 0.00014 0.00032 -0.00060
Ce3 0.00049 -0.00233 0.00059
Ce4 0.00023 0.00017 0.00001
Ce5 -0.00018 -0.00034 0.00022
Ce6 0.00016 0.00204 -0.00079
Ce7 0.00010 -0.00025 -0.00096
Ce8 -0.00026 0.00019 -0.00127
Ce9 0.00075 0.00138 -0.00160
Ce10 -0.00035 0.00021 -0.00067
Ce11 0.00015 -0.00062 -0.00095
Ce12 -0.00171 -0.00321 0.00198
Tl1 -0.00042 0.00183 0.00185
Tl2 0.00072 0.00683 0.00036
Tl3 0.00193 0.00031 0.00177
Tl4 0.00051 -0.00523 0.00256
Tl5 -0.00554 -0.00974 0.00695
Tl6 0.01107 -0.01248 -0.00945
Tl7 0.00040 0.07633 -0.00604
Tl8 -0.01113 -0.00359 -0.01470

Tl7 moved by 0.00240 0.00181 0.01470; energy -217817.730483
O1 0.00003 -0.00060 -0.00040
O2 0.00145 0.00045 -0.00187
O3 0.00291 -0.00377 0.00419
O4 -0.00310 -0.00137 -0.00173
O5 0.00082 0.00303 0.00177
O6 0.00011 0.00143 -0.00004
O7 0.00106 0.00240 0.00011
O8 0.00089 0.00004 -0.00071
O9 -0.00071 0.00000 -0.00173
O10 -0.00022 0.00011 -0.00038
O11 0.00007 -0.00005 -0.00071
O12 -0.00010 -0.00004 -0.00051
O13 -0.00013 0.00077 -0.00086
O14 -0.00007 0.00024 -0.00046
O15 -0.00007 0.00071 -0.00057
O16 0.00019 0.00077 -0.00098
O17 0.00006 0.00025 -0.00087
O18 0.00077 -0.00212 -0.00188
O19 -0.00013 0.00049 -0.00280
O20 -0.00062 -0.00066 -0.00120
O21 0.00371 -0.00097 -0.00233
O22 0.00033 0.00024 0.00215
O23 -0.00195 -0.00128 0.00052
O24 0.00018 -0.00282 -0.00094
O25 -0.00024 0.00091 0.00177
O26 0.00082 -0.00050 -0.00084
O27 0.00015 0.00005 -0.00016
O28 -0.00007 -0.00009 -0.00169
O29 -0.00004 0.00040 -0.00098
O30 0.00012 -0.00004 -0.00064
O31 0.00008 0.00002 -0.00028
O32 -0.00002 0.00000 -0.00074
O33 0.00015 -0.00069 -0.00125
O34 0.00005 -0.00068 -0.00060
O35 0.00002 -0.00163 -0.00177
O36 0.00142 0.00175 -0.00044
Zn1 0.00776 -0.00761 0.00102
Zn2 -0.00477 -0.00430 0.00091
Zn3 -0.00054 0.00013 0.00143
Zn4 0.00050 0.00110 0.00101
Zn5 0.00016 -0.00163 -0.00361
Zn6 0.00300 0.00566 -0.00206
Zn7 -0.00062 -0.00065 0.00163
Zn8 -0.00496 0.00596 0.00240
Ce1 0.00033 0.00030 0.00157
Ce2 0.00025 -0.00031 0.00160
Ce3 0.00088 -0.00019 0.00052
Ce4 0.00012 0.00023 0.00232
Ce5 -0.00038 -0.00060 0.00201
Ce6 0.00180 0.00066 0.00248
Ce7 0.00002 -0.00067 0.00120
Ce8 -0.00052 0.00061 0.00105
Ce9 -0.00158 0.00026 0.00980
Ce10 -0.00055 0.00031 0.00168
Ce11 0.00023 -0.00089 0.00153
Ce12 -0.00118 0.00068 0.00154
Tl1 -0.00025 -0.00080 0.00727
Tl2 -0.00199 -0.00010 -0.00251
Tl3 0.00172 0.00062 0.00237
Tl4 0.00076 -0.00083 0.00167
Tl5 -0.00337 -0.00309 0.00324
Tl6 -0.00478 0.00498 -0.00160
Tl7 -0.00500 -0.00127 -0.02305
Tl8 0.00497 0.00473 0.00239

Tl7 moved by -0.00240 -0.00181 -0.01470; energy -217817.730486
O1 0.00028 0.00110 -0.00060
O2 0.00019 -0.00059 0.00224
O3 -0.00297 0.00301 -0.00461
O4 0.00252 0.00126 0.00257
O5 0.00104 -0.00007 -0.00454
O6 0.00098 -0.00133 -0.00068
O7 0.00128 -0.00126 -0.00085
O8 0.00044 0.00037 0.00072
O9 -0.00008 0.00000 0.00295
O10 0.00025 0.00009 0.00151
O11 0.00028 0.00006 0.00216
O12 -0.00008 -0.00005 0.00225
O13 -0.00058 0.00004 0.00154
O14 -0.00015 0.00008 0.00250
O15 -0.00005 -0.00060 0.00169
O16 0.00022 -0.00091 0.00231
O17 0.00002 0.00020 0.00178
O18 0.00171 0.00051 0.00026
O19 -0.00061 -0.00077 0.00069
O20 -0.00053 -0.00083 0.00066
O21 -0.00276 0.00095 0.00185
O22 -0.00062 -0.00082 -0.00052
O23 0.00102 0.00182 -0.00126
O24 -0.00082 0.00203 -0.00013
O25 -0.00081 -0.00278 -0.00349
O26 0.00019 0.00036 0.00159
O27 -0.00020 0.00007 0.00154
O28 -0.00055 0.00000 0.00260
O29 -0.00006 0.00052 0.00202
O30 0.00026 -0.00007 0.00208
O31 -0.00002 0.00010 0.00261
O32 0.00005 -0.00013 0.00239
O33 0.00016 0.00059 0.00211
O34 -0.00003 0.00048 0.00165
O35 -0.00011 0.00026 0.00239
O36 -0.00306 0.00007 -0.00017
Zn1 -0.00620 0.00560 -0.00025
Zn2 0.00276 0.00496 0.00065
Zn3 -0.00035 -0.00071 -0.00072
Zn4 0.00063 0.00089 -0.00039
Zn5 -0.00112 0.00205 0.00291
Zn6 -0.00310 -0.00555 -0.00073
Zn7 0.00000 -0.00025 -0.00250
Zn8 0.00257 -0.00492 -0.00155
Ce1 -0.00019 -0.00038 -0.00419
Ce2 -0.00003 0.00043 -0.00427
Ce3 0.00015 0.00029 -0.00100
Ce4 0.00007 0.00058 -0.00342
Ce5 0.00025 0.00056 -0.00343
Ce6 0.00042 -0.00045 -0.00468
Ce7 0.00024 -0.00009 -0.00444
Ce8 0.00002 -0.00002 -0.00454
Ce9 0.00076 -0.00224 -0.01053
Ce10 0.00041 -0.00036 -0.00411
Ce11 -0.00050 -0.00068 -0.00393
Ce12 0.00056 -0.00021 -0.00261
Tl1 0.00079 0.00072 -0.00680
Tl2 0.00210 0.00126 0.00462
Tl3 0.00134 0.00106 0.00120
Tl4 0.00047 -0.00158 0.00351
Tl5 -0.00018 0.00470 -0.00073
Tl6 0.00774 -0.00937 0.00009
Tl7 0.00100 0.00587 0.02303
Tl8 -0.00744 -0.00587 -0.00302

Tl8 moved by 0.01500 0.00000 0.00000; energy -217817.729927
O1 -0.00608 -0.00119 -0.00002
O2 0.00073 0.00024 -0.00131
O3 -0.00489 -0.00147 -0.00163
O4 -0.00096 -0.00023 0.00042
O5 0.01360 -0.00481 0.01062
O6 0.00093 0.00041 -0.00006
O7 0.00049 0.00072 -0.00092
O8 -0.00245 0.00073 0.00197
O9 -0.00044 -0.00004 0.00072
O10 -0.00004 0.00015 0.00060
O11 0.00035 0.00002 0.00091
O12 -0.00009 -0.00005 0.00118
O13 0.00066 0.00197 0.00252
O14 -0.00020 0.00016 0.00108
O15 -0.00008 0.00002 0.00066
O16 0.00021 -0.00012 0.00062
O17 -0.00022 0.00031 0.00040
O18 0.04654 -0.01788 -0.01022
O19 -0.00053 -0.00001 -0.00222
O20 0.00052 -0.00149 -0.00225
O21 0.00090 -0.00132 -0.00132
O22 0.00046 0.00085 -0.00035
O23 -0.00018 -0.00023 0.00065
O24 -0.00015 -0.00037 0.00026
O25 -0.00670 -0.00180 -0.00144
O26 -0.00038 -0.00009 -0.00162
O27 0.00002 0.00006 0.00062
O28 -0.00027 -0.00005 0.00040
O29 0.00006 0.00048 0.00032
O30 0.00032 -0.00015 0.00064
O31 -0.00012 -0.00002 0.00094
O32 0.00012 -0.00007 0.00115
O33 0.00015 -0.00001 0.00048
O34 0.00002 -0.00008 0.00067
O35 0.00150 -0.00281 0.00361
O36 -0.00488 -0.00037 -0.00104
Zn1 0.00146 -0.00098 -0.00002
Zn2 -0.00374 0.00058 0.00326
Zn3 -0.00071 -0.00474 -0.01350
Zn4 0.00447 0.00242 0.00508
Zn5 0.00550 -0.00329 0.00506
Zn6 0.00047 0.00057 -0.00217
Zn7 0.00106 -0.00147 0.00021
Zn8 0.01838 0.00262 0.00269
Ce1 0.00007 -0.00002 -0.00150
Ce2 -0.00001 0.00005 -0.00151
Ce3 -0.00001 -0.00031 -0.00079
Ce4 -0.00144 0.00054 -0.00004
Ce5 0.00092 -0.00134 -0.00165
Ce6 0.00068 0.00046 -0.00144
Ce7 0.00025 -0.00032 -0.00161
Ce8 -0.00023 0.00025 -0.00169
Ce9 0.00006 -0.00062 -0.00027
Ce10 0.00206 0.00103 -0.00214
Ce11 -0.00269 -0.00121 -0.00007
Ce12 -0.00007 -0.00017 -0.00030
Tl1 0.00367 0.00876 -0.00489
Tl2 0.00920 -0.00584 -0.00168
Tl3 -0.00137 0.00334 0.00415
Tl4 0.01202 0.00620 -0.00685
Tl5 0.00406 -0.00536 0.00291
Tl6 0.00080 -0.00223 -0.00151
Tl7 0.00343 0.01223 0.00418
Tl8 -0.09728 0.01744 0.00903

Tl8 moved by -0.01500 0.00000 0.00000; energy -217817.729981
O1 0.00647 0.00182 -0.00098
O2 0.00098 -0.00038 0.00160
O3 0.00477 0.00066 0.00119
O4 0.00032 0.00013 0.00027
O5 -0.01154 0.00762 -0.01279
O6 0.00015 -0.00034 -0.00070
O7 0.00187 0.00040 0.00014
O8 0.00380 -0.00030 -0.00192
O9 -0.00035 0.00004 0.00051
O10 0.00008 0.00005 0.00053
O11 -0.00001 -0.00002 0.00055
O12 -0.00008 -0.00003 0.00056
O13 -0.00137 -0.00111 -0.00183
O14 -0.00002 0.00016 0.00095
O15 -0.00004 0.00008 0.00047
O16 0.00019 -0.00004 0.00072
O17 0.00030 0.00014 0.00052
O18 -0.04069 0.01442 0.00741
O19 -0.00023 -0.00028 0.00011
O20 -0.00169 0.00001 0.00174
O21 0.00003 0.00132 0.00080
O22 -0.00076 -0.00142 0.00197
O23 -0.00075 0.00080 -0.00140
O24 -0.00049 -0.00039 -0.00136
O25 0.00572 0.00002 -0.00025
O26 0.00140 -0.00006 0.00241
O27 -0.00007 0.00006 0.00076
O28 -0.00036 -0.00004 0.00052
O29 -0.00016 0.00044 0.00074
O30 0.00006 0.00003 0.00082
O31 0.00018 0.00014 0.00140
O32 -0.00009 -0.00006 0.00050
O33 0.00016 -0.00007 0.00039
O34 0.00000 -0.00012 0.00038
O35 -0.00156 0.00140 -0.00298
O36 0.00323 0.00210 0.00047
Zn1 0.00000 -0.00090 0.00088
Zn2 0.00175 0.00011 -0.00164
Zn3 -0.00021 0.00411 0.01405
Zn4 -0.00336 -0.00045 -0.00461
Zn5 -0.00645 0.00356 -0.00557
Zn6 -0.00064 -0.00058 -0.00061
Zn7 -0.00169 0.00060 -0.00112
Zn8 -0.02069 -0.00150 -0.00189
Ce1 0.00008 -0.00007 -0.00113
Ce2 0.00022 0.00008 -0.00116
Ce3 0.00104 0.00041 0.00032
Ce4 0.00163 0.00026 -0.00107
Ce5 -0.00105 0.00125 0.00022
Ce6 0.00153 -0.00024 -0.00079
Ce7 0.00002 -0.00043 -0.00164
Ce8 -0.00028 0.00034 -0.00181
Ce9 -0.00086 -0.00138 -0.00065
Ce10 -0.00222 -0.00104 -0.00031
Ce11 0.00245 -0.00034 -0.00236
Ce12 -0.00055 0.00063 -0.00078
Tl1 -0.00318 -0.00870 0.00556
Tl2 -0.00909 0.00727 0.00389
Tl3 0.00451 -0.00169 -0.00057
Tl4 -0.01091 -0.00885 0.01232
Tl5 -0.00764 0.00676 -0.00038
Tl6 0.00224 -0.00224 0.00008
Tl7 -0.00743 -0.00748 -0.00429
Tl8 0.09124 -0.01664 -0.00920

Tl8 moved by 0.00002 0.01500 -0.00001; energy -217817.730253
O1 0.00681 0.00408 0.00124
O2 -0.00096 -0.00072 0.00206
O3 -0.00109 0.00143 0.00048
O4 -0.00095 -0.00016 0.00011
O5 -0.00206 0.00501 -0.00305
O6 0.00054 0.00016 -0.00019
O7 0.00095 0.00072 -0.00061
O8 0.00128 0.00005 -0.00120
O9 -0.00039 0.00002 0.00049
O10 0.00000 0.00009 0.00045
O11 0.00038 0.00000 0.00050
O12 -0.00012 0.00007 0.00077
O13 -0.00002 -0.00136 -0.00008
O14 -0.00008 0.00005 0.00124
O15 -0.00005 0.00007 0.00048
O16 0.00020 -0.00008 0.00055
O17 -0.00026 0.00022 0.00013
O18 -0.02400 0.01395 0.00600
O19 -0.00106 -0.00222 -0.00486
O20 -0.00046 0.00037 -0.00033
O21 0.00063 -0.00001 -0.00037
O22 -0.00004 -0.00006 0.00047
O23 -0.00048 0.00052 -0.00034
O24 -0.00037 -0.00044 -0.00057
O25 -0.00006 -0.00153 -0.00028
O26 0.00062 0.00024 0.00080
O27 -0.00001 0.00004 0.00056
O28 -0.00032 -0.00004 0.00035
O29 -0.00004 0.00067 0.00028
O30 0.00026 -0.00036 0.00046
O31 -0.00008 0.00010 0.00123
O32 0.00013 -0.00008 0.00089
O33 0.00016 -0.00005 0.00033
O34 0.00001 -0.00012 0.00047
O35 -0.00100 0.00144 0.00049
O36 -0.00044 0.00179 -0.00035
Zn1 0.00104 -0.00103 0.00023
Zn2 -0.00123 -0.00004 0.00123
Zn3 -0.00219 0.00075 0.00719
Zn4 0.00065 0.00017 0.00044
Zn5 -0.00166 -0.00020 -0.00300
Zn6 0.00016 0.00004 -0.00175
Zn7 0.00003 0.00053 -0.00076
Zn8 -0.00531 -0.00182 -0.00104
Ce1 -0.00005 0.00005 -0.00115
Ce2 0.00007 -0.00003 -0.00112
Ce3 0.00044 0.00005 -0.00009
Ce4 -0.00071 -0.00006 0.00101
Ce5 0.00007 0.00125 -0.00085
Ce6 0.00115 0.00009 -0.00102
Ce7 0.00017 -0.00049 -0.00136
Ce8 -0.00011 0.00041 -0.00155
Ce9 -0.00044 -0.00100 -0.00010
Ce10 0.00005 -0.00105 -0.00144
Ce11 -0.00020 -0.00120 -0.00187
Ce12 -0.00030 0.00019 -0.00029
Tl1 0.00952 0.00597 -0.00763
Tl2 -0.00662 0.00745 0.00511
Tl3 0.00438 0.01099 0.00843
Tl4 0.00678 0.00186 -0.00340
Tl5 -0.00416 0.00338 0.00077
Tl6 0.00121 -0.00162 -0.00112
Tl7 0.00410 0.00540 0.00400
Tl8 0.01549 -0.05389 -0.00752

Tl8 moved by -0.00002 -0.01500 0.00001; energy -217817.730268
O1 -0.00662 -0.00366 -0.00228
O2 0.00256 0.00057 -0.00163
O3 0.00098 -0.00215 -0.00085
O4 0.00029 0.00006 0.00057
O5 0.00383 -0.00197 0.00018
O6 0.00055 -0.00007 -0.00054
O7 0.00139 0.00041 -0.00016
O8 0.00006 0.00036 0.00118
O9 -0.00040 -0.00002 0.00075
O10 0.00004 0.00012 0.00069
O11 -0.00003 0.00001 0.00097
O12 -0.00006 -0.00016 0.00098
O13 -0.00071 0.00214 0.00079
O14 -0.00014 0.00027 0.00082
O15 -0.00006 0.00003 0.00066
O16 0.00020 -0.00008 0.00081
O17 0.00034 0.00023 0.00080
O18 0.02728 -0.01556 -0.00790
O19 0.00033 0.00193 0.00279
O20 -0.00069 -0.00189 -0.00020
O21 0.00031 0.00000 -0.00015
O22 -0.00025 -0.00051 0.00114
O23 -0.00045 0.00003 -0.00038
O24 -0.00027 -0.00032 -0.00050
O25 -0.00106 -0.00033 -0.00143
O26 0.00041 -0.00035 -0.00004
O27 -0.00004 0.00008 0.00084
O28 -0.00030 -0.00005 0.00058
O29 -0.00006 0.00025 0.00078
O30 0.00013 0.00025 0.00100
O31 0.00014 0.00003 0.00111
O32 -0.00010 -0.00004 0.00077
O33 0.00015 -0.00004 0.00056
O34 0.00001 -0.00008 0.00059
O35 0.00090 -0.00279 0.00012
O36 -0.00116 0.00003 -0.00022
Zn1 0.00045 -0.00087 0.00061
Zn2 -0.00078 0.00072 0.00040
Zn3 0.00134 -0.00130 -0.00644
Zn4 0.00046 0.00181 0.00020
Zn5 0.00073 0.00048 0.00237
Zn6 -0.00031 -0.00001 -0.00106
Zn7 -0.00066 -0.00143 -0.00011
Zn8 0.00279 0.00285 0.00183
Ce1 0.00019 -0.00014 -0.00151
Ce2 0.00015 0.00016 -0.00158
Ce3 0.00059 0.00004 -0.00042
Ce4 0.00091 0.00088 -0.00216
Ce5 -0.00019 -0.00126 -0.00061
Ce6 0.00105 0.00013 -0.00123
Ce7 0.00009 -0.00026 -0.00190
Ce8 -0.00038 0.00018 -0.00197
Ce9 -0.00036 -0.00099 -0.00083
Ce10 -0.00020 0.00098 -0.00102
Ce11 -0.00006 -0.00037 -0.00057
Ce12 -0.00032 0.00027 -0.00081
Tl1 -0.00871 -0.00597 0.00813
Tl2 0.00654 -0.00611 -0.00289
Tl3 -0.00142 -0.00966 -0.00501
Tl4 -0.00559 -0.00431 0.00871
Tl5 0.00059 -0.00180 0.00174
Tl6 0.00182 -0.00284 -0.00031
Tl7 -0.00796 -0.00078 -0.00411
Tl8 -0.01827 0.05296 0.00731

Tl8 moved by 0.00240 0.00181 0.01470; energy -217817.730194
O1 0.00011 -0.00034 0.00328
O2 0.00192 0.00058 -0.00159
O3 -0.00355 -0.00227 0.00291
O4 -0.00095 -0.00038 0.00011
O5 0.01402 -0.00845 0.02913
O6 0.00207 -0.00025 -0.00263
O7 -0.00042 0.00161 -0.00398
O8 0.00071 -0.00032 -0.00069
O9 -0.00033 0.00002 -0.00128
O10 -0.00005 0.00013 -0.00157
O11 0.00026 -0.00010 -0.00129
O12 -0.00005 -0.00019 -0.00107
O13 0.00022 0.00016 -0.00082
O14 -0.00003 0.00044 -0.00095
O15 0.00000 -0.00002 -0.00157
O16 0.00008 -0.00021 -0.00150
O17 -0.00020 0.00019 -0.00150
O18 -0.00844 0.00502 0.01073
O19 -0.00062 0.00012 -0.00249
O20 -0.00110 -0.00234 -0.00334
O21 0.00058 -0.00257 -0.00452
O22 0.00085 0.00242 -0.00337
O23 0.00018 0.00035 -0.00088
O24 -0.00066 -0.00009 -0.00129
O25 -0.00130 0.00101 0.00093
O26 -0.00047 0.00023 -0.00089
O27 0.00001 0.00000 -0.00161
O28 -0.00031 -0.00002 -0.00178
O29 -0.00002 0.00018 -0.00200
O30 0.00007 0.00016 -0.00133
O31 -0.00004 0.00002 -0.00103
O32 0.00012 0.00002 -0.00153
O33 0.00005 0.00004 -0.00164
O34 0.00012 0.00000 -0.00145
O35 0.00147 0.00012 -0.00276
O36 0.00084 0.00106 0.00266
Zn1 0.00146 0.00007 0.00031
Zn2 -0.00606 0.00203 0.01273
Zn3 -0.00628 0.00451 0.00607
Zn4 0.00419 0.00193 0.00222
Zn5 0.01091 -0.00543 0.00354
Zn6 0.00067 -0.00036 -0.00134
Zn7 0.00055 -0.00085 -0.00084
Zn8 -0.00139 -0.00112 -0.00430
Ce1 0.00014 -0.00026 0.00280
Ce2 -0.00005 0.00027 0.00291
Ce3 -0.00091 -0.00085 0.00374
Ce4 -0.00009 0.00170 0.00369
Ce5 -0.00047 -0.00026 0.00251
Ce6 -0.00016 0.00099 0.00243
Ce7 0.00031 -0.00015 0.00272
Ce8 -0.00032 0.00014 0.00242
Ce9 0.00118 -0.00075 0.00357
Ce10 -0.00110 0.00003 0.00288
Ce11 0.00077 -0.00205 0.00550
Ce12 0.00012 -0.00061 0.00438
Tl1 -0.00513 -0.00662 0.00308
Tl2 -0.00179 0.00402 -0.00074
Tl3 0.00218 0.00687 0.00278
Tl4 -0.00736 -0.00608 0.00136
Tl5 -0.00136 0.00255 -0.00116
Tl6 0.00091 -0.00304 0.00007
Tl7 0.00996 0.01842 0.00037
Tl8 -0.00607 -0.01140 -0.06110

Tl8 moved by -0.00240 -0.00181 -0.01470; energy -217817.730228
O1 0.00016 0.00078 -0.00422
O2 -0.00026 -0.00073 0.00190
O3 0.00335 0.00148 -0.00322
O4 0.00030 0.00027 0.00060
O5 -0.01095 0.01105 -0.02919
O6 -0.00094 0.00032 0.00185
O7 0.00273 -0.00047 0.00316
O8 0.00063 0.00073 0.00068
O9 -0.00045 -0.00002 0.00250
O10 0.00009 0.00007 0.00268
O11 0.00008 0.00010 0.00272
O12 -0.00012 0.00011 0.00279
O13 -0.00094 0.00066 0.00147
O14 -0.00019 -0.00012 0.00297
O15 -0.00011 0.00012 0.00267
O16 0.00032 0.00005 0.00282
O17 0.00029 0.00026 0.00239
O18 0.01103 -0.00665 -0.01213
O19 -0.00011 -0.00039 0.00032
O20 -0.00003 0.00088 0.00281
O21 0.00036 0.00251 0.00392
O22 -0.00113 -0.00293 0.00491
O23 -0.00109 0.00021 0.00015
O24 0.00001 -0.00066 0.00020
O25 0.00025 -0.00280 -0.00258
O26 0.00150 -0.00038 0.00161
O27 -0.00006 0.00012 0.00296
O28 -0.00032 -0.00007 0.00268
O29 -0.00008 0.00074 0.00303
O30 0.00032 -0.00028 0.00276
O31 0.00010 0.00010 0.00334
O32 -0.00010 -0.00015 0.00317
O33 0.00026 -0.00012 0.00249
O34 -0.00010 -0.00021 0.00248
O35 -0.00159 -0.00152 0.00336
O36 -0.00247 0.00077 -0.00319
Zn1 0.00002 -0.00195 0.00051
Zn2 0.00396 -0.00129 -0.01077
Zn3 0.00551 -0.00515 -0.00533
Zn4 -0.00313 0.00005 -0.00159
Zn5 -0.01158 0.00559 -0.00408
Zn6 -0.00083 0.00036 -0.00146
Zn7 -0.00117 -0.00005 0.00002
Zn8 -0.00113 0.00219 0.00500
Ce1 0.00000 0.00017 -0.00539
Ce2 0.00027 -0.00015 -0.00555
Ce3 0.00191 0.00092 -0.00417
Ce4 0.00028 -0.00093 -0.00474
Ce5 0.00033 0.00020 -0.00388
Ce6 0.00234 -0.00075 -0.00462
Ce7 -0.00005 -0.00060 -0.00592
Ce8 -0.00018 0.00045 -0.00587
Ce9 -0.00194 -0.00123 -0.00444
Ce10 0.00097 -0.00007 -0.00527
Ce11 -0.00105 0.00051 -0.00794
Ce12 -0.00072 0.00105 -0.00540
Tl1 0.00570 0.00657 -0.00226
Tl2 0.00194 -0.00279 0.00274
Tl3 0.00089 -0.00527 0.00087
Tl4 0.00850 0.00359 0.00372
Tl5 -0.00225 -0.00098 0.00363
Tl6 0.00211 -0.00144 -0.00149
Tl7 -0.01365 -0.01342 -0.00060
Tl8 0.00218 0.01062 0.05740
```

The force constants are Φ(iα, jβ) = −ΔF(jβ)/Δu(iα), with the forces at rest taken off. In the first cell the force on O1 changes by -0.08639 eV/Å along its shift, so its spring that way is 0.08639/0.015 = 5.759 eV/Å² from this one sense. The two senses are averaged, and symmetry supplies the other atoms.

An exact Φ is symmetric, and each row sums to zero over the atoms, since moving the whole crystal costs nothing. The raw one is asymmetric by 0.00031 eV/Å² in root mean square and 0.0053 at most, and its sums miss zero by up to 0.0035. Both faults were taken out. That repair, weighted by the masses and applied to a mode's eigenvector, measures the mode's noise, which is taken as no less than the root-mean-square asymmetry divided by the mode's mean mass, weighted by the squared displacements. For the lowest mode its size is 1.96e-05 eV/Å²/amu, which is worth 521.47 × √1.96e-05 = 2.3 cm⁻¹. A mode whose frequency is under its own noise can't be told from zero.

Each site's own block of Φ gives the springs that hold it when all other atoms stand still, and the frequencies at which it would rattle alone:

| Site | Atoms | Principal springs (eV/Å²) | Lone frequencies (cm⁻¹) |
| --- | --- | --- | --- |
| O1 | 1 | 3.50 8.01 13.11 | 244 369 472 |
| O2 | 1 | 6.32 7.99 12.47 | 328 368 460 |
| O3 | 1 | 3.13 4.05 13.84 | 230 262 485 |
| O4 | 1 | 3.14 7.25 20.14 | 231 351 585 |
| O5 | 1 | 3.77 10.84 15.52 | 253 429 514 |
| O6 | 1 | 5.14 7.58 19.94 | 296 359 582 |
| O7 | 1 | 1.32 8.29 20.70 | 150 375 593 |
| O8 | 1 | 5.92 7.74 15.33 | 317 363 510 |
| O9 | 1 | 7.47 8.84 9.19 | 356 388 395 |
| O10 | 1 | 6.78 7.35 9.87 | 339 354 410 |
| O11 | 1 | 7.94 8.74 9.43 | 367 385 400 |
| O12 | 1 | 7.55 8.59 10.24 | 358 382 417 |
| O13 | 1 | 4.84 8.60 10.38 | 287 382 420 |
| O14 | 1 | 7.95 9.59 10.78 | 368 404 428 |
| O15 | 1 | 8.17 8.44 9.44 | 373 379 401 |
| O16 | 1 | 6.64 6.96 9.69 | 336 344 406 |
| O17 | 1 | 6.01 6.72 9.90 | 320 338 410 |
| O18 | 1 | 3.64 9.13 12.95 | 249 394 469 |
| O19 | 1 | 1.08 6.00 19.73 | 135 319 579 |
| O20 | 1 | 3.78 7.67 14.26 | 253 361 492 |
| O21 | 1 | 4.39 4.89 12.67 | 273 288 464 |
| O22 | 1 | 5.41 9.54 12.46 | 303 403 460 |
| O23 | 1 | 4.41 5.35 11.98 | 274 301 451 |
| O24 | 1 | 5.40 10.00 12.80 | 303 412 466 |
| O25 | 1 | 3.93 10.02 13.80 | 258 413 484 |
| O26 | 1 | 5.62 9.52 16.77 | 309 402 534 |
| O27 | 1 | 8.07 9.41 9.87 | 370 400 410 |
| O28 | 1 | 7.81 8.38 9.42 | 364 377 400 |
| O29 | 1 | 8.15 8.97 9.48 | 372 390 402 |
| O30 | 1 | 5.55 5.93 10.01 | 307 318 412 |
| O31 | 1 | 8.25 8.78 10.45 | 374 386 422 |
| O32 | 1 | 7.33 9.20 9.78 | 353 395 408 |
| O33 | 1 | 7.75 9.57 10.10 | 363 403 414 |
| O34 | 1 | 7.95 8.21 9.64 | 368 374 405 |
| O35 | 1 | 5.90 7.80 10.81 | 317 364 429 |
| O36 | 1 | 3.09 8.63 18.54 | 229 383 561 |
| Zn1 | 1 | 9.31 11.53 18.19 | 197 219 275 |
| Zn2 | 1 | 4.37 9.74 18.01 | 135 201 274 |
| Zn3 | 1 | 4.91 9.86 13.77 | 143 203 239 |
| Zn4 | 1 | 5.58 11.64 17.02 | 152 220 266 |
| Zn5 | 1 | 4.19 8.19 20.27 | 132 185 290 |
| Zn6 | 1 | 4.57 9.83 16.09 | 138 202 259 |
| Zn7 | 1 | 7.25 11.26 18.86 | 174 216 280 |
| Zn8 | 1 | 5.90 8.44 16.38 | 157 187 261 |
| Ce1 | 1 | 12.74 14.97 18.63 | 157 170 190 |
| Ce2 | 1 | 13.80 15.48 16.14 | 164 173 177 |
| Ce3 | 1 | 12.22 15.14 17.96 | 154 171 187 |
| Ce4 | 1 | 14.51 16.41 18.63 | 168 178 190 |
| Ce5 | 1 | 14.34 16.30 16.38 | 167 178 178 |
| Ce6 | 1 | 11.86 12.62 13.67 | 152 156 163 |
| Ce7 | 1 | 12.95 14.76 17.95 | 159 169 187 |
| Ce8 | 1 | 12.13 14.88 19.47 | 153 170 194 |
| Ce9 | 1 | 12.78 16.52 18.16 | 158 179 188 |
| Ce10 | 1 | 12.63 14.05 17.01 | 157 165 182 |
| Ce11 | 1 | 14.40 15.89 16.12 | 167 176 177 |
| Ce12 | 1 | 16.49 18.40 21.43 | 179 189 204 |
| Tl1 | 1 | 2.04 3.73 8.16 | 52 70 104 |
| Tl2 | 1 | 1.51 2.90 7.05 | 45 62 97 |
| Tl3 | 1 | 1.91 2.70 6.35 | 50 60 92 |
| Tl4 | 1 | 2.82 4.30 6.62 | 61 76 94 |
| Tl5 | 1 | 2.37 4.04 6.84 | 56 73 95 |
| Tl6 | 1 | 2.25 3.83 5.25 | 55 71 84 |
| Tl7 | 1 | 1.56 3.24 4.88 | 46 66 81 |
| Tl8 | 1 | 3.07 3.95 6.89 | 64 73 96 |

### The modes

Dividing Φ by the square roots of the two masses gives the dynamical matrix, whose eigenvalues are the squared frequencies. Three are the crystal's rigid translations, which leaves 189 optical modes. The matrix was first split by the point group's representations, so that each mode has a label however close two frequencies lie. By symmetry the optical modes are 189A, allowed in both Raman and infrared spectra.

For the highest mode the eigenvalue is 1.6261 eV/Å²/amu, and 521.47 × √1.6261 = 665.0 cm⁻¹. These are transverse frequencies, without the field of a long polar wave. The number of atoms that take part is the inverse of the sum of the squares of their shares of the kinetic energy.

| Mode | cm⁻¹ | THz | Symmetry | Allowed in | Atoms taking part | Kinetic energy and motion |
| --- | --- | --- | --- | --- | --- | --- |
| 1 | 26.0 | 0.78 | A | Raman and infrared | 9.5 | Tl 76% |
| 2 | 29.6 | 0.89 | A | Raman and infrared | 5.4 | Tl 85% |
| 3 | 31.8 | 0.95 | A | Raman and infrared | 6.6 | Tl 76%, Ce 15% |
| 4 | 34.5 | 1.04 | A | Raman and infrared | 9.5 | Tl 77%, Ce 15% |
| 5 | 35.9 | 1.07 | A | Raman and infrared | 7.1 | Tl 86% |
| 6 | 38.3 | 1.15 | A | Raman and infrared | 6.0 | Tl 74% |
| 7 | 40.9 | 1.22 | A | Raman and infrared | 3.9 | Tl 81% |
| 8 | 42.0 | 1.26 | A | Raman and infrared | 7.2 | Tl 73% |
| 9 | 44.7 | 1.34 | A | Raman and infrared | 8.1 | Tl 79% |
| 10 | 45.2 | 1.35 | A | Raman and infrared | 5.1 | Tl 88% |
| 11 | 48.7 | 1.46 | A | Raman and infrared | 5.3 | Tl 84% |
| 12 | 50.5 | 1.51 | A | Raman and infrared | 10.5 | Tl 79% |
| 13 | 52.6 | 1.58 | A | Raman and infrared | 9.2 | Tl 74% |
| 14 | 56.2 | 1.69 | A | Raman and infrared | 7.7 | Tl 83% |
| 15 | 57.9 | 1.74 | A | Raman and infrared | 11.1 | Tl 71% |
| 16 | 60.2 | 1.81 | A | Raman and infrared | 7.7 | Tl 87% |
| 17 | 61.3 | 1.84 | A | Raman and infrared | 9.7 | Tl 83% |
| 18 | 62.9 | 1.89 | A | Raman and infrared | 8.6 | Tl 75% |
| 19 | 66.5 | 1.99 | A | Raman and infrared | 12.0 | Tl 71% |
| 20 | 67.0 | 2.01 | A | Raman and infrared | 21.7 | Tl 32%, Ce 31%, O 26% |
| 21 | 71.3 | 2.14 | A | Raman and infrared | 8.9 | Tl 64%, O 22% |
| 22 | 73.1 | 2.19 | A | Raman and infrared | 14.9 | Tl 60%, Ce 19% |
| 23 | 74.8 | 2.24 | A | Raman and infrared | 14.2 | Tl 61% |
| 24 | 76.6 | 2.30 | A | Raman and infrared | 10.7 | Tl 54%, O 21% |
| 25 | 78.0 | 2.34 | A | Raman and infrared | 4.3 | Tl 86% |
| 26 | 79.6 | 2.39 | A | Raman and infrared | 7.4 | Tl 66% |
| 27 | 84.2 | 2.52 | A | Raman and infrared | 12.1 | Tl 47%, Zn 23%, Ce 16% |
| 28 | 84.9 | 2.55 | A | Raman and infrared | 15.5 | Tl 47%, Zn 33% |
| 29 | 88.4 | 2.65 | A | Raman and infrared | 12.9 | Tl 40%, Zn 27%, O 17% |
| 30 | 92.3 | 2.77 | A | Raman and infrared | 23.4 | Ce 46%, Zn 28% |
| 31 | 94.0 | 2.82 | A | Raman and infrared | 16.7 | Zn 35%, Ce 29%, Tl 25% |
| 32 | 97.8 | 2.93 | A | Raman and infrared | 8.3 | Ce 79% |
| 33 | 99.6 | 2.99 | A | Raman and infrared | 16.1 | Zn 49%, Ce 34% |
| 34 | 100.5 | 3.01 | A | Raman and infrared | 11.1 | Ce 73%, Zn 20% |
| 35 | 101.1 | 3.03 | A | Raman and infrared | 12.7 | Ce 77% |
| 36 | 102.7 | 3.08 | A | Raman and infrared | 17.3 | Ce 58%, Zn 27% |
| 37 | 103.3 | 3.10 | A | Raman and infrared | 13.5 | Ce 71% |
| 38 | 104.1 | 3.12 | A | Raman and infrared | 13.0 | Ce 73%, Zn 17% |
| 39 | 107.0 | 3.21 | A | Raman and infrared | 16.0 | Ce 59%, Zn 27% |
| 40 | 107.6 | 3.22 | A | Raman and infrared | 9.7 | Ce 68%, Zn 21% |
| 41 | 108.7 | 3.26 | A | Raman and infrared | 18.6 | Ce 59%, Zn 26% |
| 42 | 108.7 | 3.26 | A | Raman and infrared | 11.1 | Ce 73%, Zn 16% |
| 43 | 111.2 | 3.33 | A | Raman and infrared | 16.3 | Ce 44%, Zn 43% |
| 44 | 111.8 | 3.35 | A | Raman and infrared | 14.5 | Zn 46%, Ce 41% |
| 45 | 117.1 | 3.51 | A | Raman and infrared | 13.6 | Ce 47%, Zn 38% |
| 46 | 117.3 | 3.52 | A | Raman and infrared | 20.0 | Zn 45%, Ce 40% |
| 47 | 121.5 | 3.64 | A | Raman and infrared | 17.1 | Ce 58%, Zn 24%, O 16% |
| 48 | 122.1 | 3.66 | A | Raman and infrared | 12.4 | Ce 67%, Zn 22% |
| 49 | 123.2 | 3.69 | A | Raman and infrared | 17.5 | Ce 60%, Zn 26% |
| 50 | 124.6 | 3.73 | A | Raman and infrared | 15.3 | Ce 56%, Zn 31% |
| 51 | 126.3 | 3.79 | A | Raman and infrared | 15.0 | Ce 50%, Zn 35% |
| 52 | 127.7 | 3.83 | A | Raman and infrared | 13.7 | Ce 59%, Zn 31% |
| 53 | 129.2 | 3.87 | A | Raman and infrared | 12.5 | Zn 54%, Ce 29% |
| 54 | 131.1 | 3.93 | A | Raman and infrared | 13.4 | Ce 59%, Zn 29% |
| 55 | 132.2 | 3.96 | A | Raman and infrared | 15.8 | Ce 53%, Zn 34% |
| 56 | 134.2 | 4.02 | A | Raman and infrared | 9.6 | Ce 77% |
| 57 | 135.3 | 4.06 | A | Raman and infrared | 18.7 | Zn 48%, Ce 37% |
| 58 | 139.2 | 4.17 | A | Raman and infrared | 13.4 | Ce 55%, Zn 29% |
| 59 | 142.1 | 4.26 | A | Raman and infrared | 15.2 | Ce 43%, Zn 40% |
| 60 | 143.2 | 4.29 | A | Raman and infrared | 15.5 | Zn 41%, Ce 25%, O 25% |
| 61 | 149.3 | 4.47 | A | Raman and infrared | 25.3 | Ce 39%, O 32%, Zn 27% |
| 62 | 151.1 | 4.53 | A | Raman and infrared | 19.1 | Zn 43%, Ce 29%, O 25% |
| 63 | 157.1 | 4.71 | A | Raman and infrared | 26.6 | Ce 37%, Zn 33%, O 26% |
| 64 | 160.7 | 4.82 | A | Raman and infrared | 23.7 | Zn 36%, Ce 33%, O 29% |
| 65 | 161.2 | 4.83 | A | Raman and infrared | 21.4 | O 41%, Zn 37%, Ce 15% |
| 66 | 166.4 | 4.99 | A | Raman and infrared | 23.6 | Zn 43%, O 28%, Ce 25% |
| 67 | 167.7 | 5.03 | A | Raman and infrared | 19.4 | Zn 45%, O 30%, Ce 21% |
| 68 | 170.0 | 5.10 | A | Raman and infrared | 22.4 | O 81% |
| 69 | 171.5 | 5.14 | A | Raman and infrared | 25.7 | O 42%, Ce 30%, Zn 25% |
| 70 | 180.0 | 5.40 | A | Raman and infrared | 23.6 | Zn 33%, O 33%, Ce 33% |
| 71 | 180.4 | 5.41 | A | Raman and infrared | 13.5 | Zn 47%, O 28%, Ce 21% |
| 72 | 184.3 | 5.52 | A | Raman and infrared | 33.1 | O 61%, Ce 24% |
| 73 | 185.9 | 5.57 | A | Raman and infrared | 23.7 | Ce 55%, O 30% |
| 74 | 189.0 | 5.67 | A | Raman and infrared | 22.2 | Ce 48%, O 28%, Zn 21% |
| 75 | 191.4 | 5.74 | A | Raman and infrared | 29.9 | Ce 41%, O 38%, Zn 19% |
| 76 | 193.4 | 5.80 | A | Raman and infrared | 21.9 | Ce 55%, O 29% |
| 77 | 195.8 | 5.87 | A | Raman and infrared | 33.5 | O 73%, Ce 21% |
| 78 | 197.0 | 5.91 | A | Raman and infrared | 27.8 | O 52%, Ce 35% |
| 79 | 200.1 | 6.00 | A | Raman and infrared | 21.6 | Ce 47%, O 29%, Zn 22% |
| 80 | 201.3 | 6.03 | A | Raman and infrared | 30.6 | O 77% |
| 81 | 205.2 | 6.15 | A | Raman and infrared | 16.6 | O 65%, Ce 25% |
| 82 | 208.9 | 6.26 | A | Raman and infrared | 14.3 | Ce 58%, O 26% |
| 83 | 211.6 | 6.34 | A | Raman and infrared | 18.0 | Ce 40%, O 36%, Zn 23% |
| 84 | 213.3 | 6.39 | A | Raman and infrared | 26.2 | Ce 45%, O 40% |
| 85 | 218.4 | 6.55 | A | Raman and infrared | 16.5 | O 59%, Ce 23%, Zn 17% |
| 86 | 221.9 | 6.65 | A | Raman and infrared | 12.6 | O 64%, Ce 21% |
| 87 | 222.7 | 6.68 | A | Raman and infrared | 27.2 | O 51%, Ce 27%, Zn 20% |
| 88 | 224.5 | 6.73 | A | Raman and infrared | 27.3 | O 52%, Ce 36% |
| 89 | 226.2 | 6.78 | A | Raman and infrared | 24.9 | O 79% |
| 90 | 227.8 | 6.83 | A | Raman and infrared | 27.4 | O 63%, Ce 27% |
| 91 | 232.2 | 6.96 | A | Raman and infrared | 36.5 | O 69%, Ce 21% |
| 92 | 234.3 | 7.03 | A | Raman and infrared | 31.7 | O 63%, Ce 29% |
| 93 | 236.2 | 7.08 | A | Raman and infrared | 36.0 | O 72%, Ce 21% |
| 94 | 239.2 | 7.17 | A | Raman and infrared | 25.4 | O 53%, Ce 24%, Zn 22% |
| 95 | 239.9 | 7.19 | A | Raman and infrared | 31.0 | O 60%, Ce 21%, Zn 18% |
| 96 | 240.9 | 7.22 | A | Raman and infrared | 27.7 | O 75%, Ce 17% |
| 97 | 242.3 | 7.26 | A | Raman and infrared | 34.9 | O 71%, Ce 18% |
| 98 | 246.3 | 7.39 | A | Raman and infrared | 28.6 | O 67%, Ce 20% |
| 99 | 251.1 | 7.53 | A | Raman and infrared | 22.8 | O 71%, Ce 18% |
| 100 | 251.8 | 7.55 | A | Raman and infrared | 32.7 | O 70%, Ce 20% |
| 101 | 253.7 | 7.60 | A | Raman and infrared | 32.4 | O 66%, Ce 26% |
| 102 | 257.0 | 7.70 | A | Raman and infrared | 23.1 | O 69%, Ce 16% |
| 103 | 259.7 | 7.79 | A | Raman and infrared | 32.9 | O 75% |
| 104 | 261.0 | 7.82 | A | Raman and infrared | 31.5 | O 76% |
| 105 | 264.5 | 7.93 | A | Raman and infrared | 10.8 | O 77%, Zn 15% |
| 106 | 268.4 | 8.05 | A | Raman and infrared | 25.3 | O 76% |
| 107 | 269.1 | 8.07 | A | Raman and infrared | 22.3 | O 78% |
| 108 | 271.1 | 8.13 | A | Raman and infrared | 25.6 | O 68%, Ce 19% |
| 109 | 276.7 | 8.30 | A | Raman and infrared | 23.6 | O 52%, Ce 30%, Zn 18% |
| 110 | 279.5 | 8.38 | A | Raman and infrared | 21.1 | O 76% |
| 111 | 281.3 | 8.43 | A | Raman and infrared | 18.4 | O 82% |
| 112 | 287.9 | 8.63 | A | Raman and infrared | 13.8 | O 86% |
| 113 | 289.0 | 8.66 | A | Raman and infrared | 18.3 | O 84% |
| 114 | 293.2 | 8.79 | A | Raman and infrared | 9.7 | O 89% |
| 115 | 297.2 | 8.91 | A | Raman and infrared | 21.0 | O 86% |
| 116 | 301.8 | 9.05 | A | Raman and infrared | 21.9 | O 90% |
| 117 | 306.8 | 9.20 | A | Raman and infrared | 22.8 | O 93% |
| 118 | 310.3 | 9.30 | A | Raman and infrared | 20.6 | O 88% |
| 119 | 315.6 | 9.46 | A | Raman and infrared | 21.4 | O 92% |
| 120 | 328.9 | 9.86 | A | Raman and infrared | 21.2 | O 91% |
| 121 | 330.0 | 9.89 | A | Raman and infrared | 17.3 | O 91% |
| 122 | 333.6 | 10.00 | A | Raman and infrared | 20.3 | O 93% |
| 123 | 337.1 | 10.10 | A | Raman and infrared | 19.4 | O 93% |
| 124 | 338.3 | 10.14 | A | Raman and infrared | 17.3 | O 95% |
| 125 | 341.6 | 10.24 | A | Raman and infrared | 13.8 | O 96% |
| 126 | 345.2 | 10.35 | A | Raman and infrared | 17.8 | O 97% |
| 127 | 347.2 | 10.41 | A | Raman and infrared | 14.9 | O 97% |
| 128 | 348.2 | 10.44 | A | Raman and infrared | 16.6 | O 96% |
| 129 | 349.0 | 10.46 | A | Raman and infrared | 21.1 | O 92% |
| 130 | 351.9 | 10.55 | A | Raman and infrared | 15.7 | O 96% |
| 131 | 352.8 | 10.58 | A | Raman and infrared | 26.2 | O 94% |
| 132 | 357.9 | 10.73 | A | Raman and infrared | 18.5 | O 96% |
| 133 | 359.4 | 10.77 | A | Raman and infrared | 21.8 | O 94% |
| 134 | 365.1 | 10.95 | A | Raman and infrared | 18.3 | O 95% |
| 135 | 365.9 | 10.97 | A | Raman and infrared | 16.0 | O 93% |
| 136 | 368.6 | 11.05 | A | Raman and infrared | 17.7 | O 97% |
| 137 | 371.6 | 11.14 | A | Raman and infrared | 28.7 | O 89% |
| 138 | 371.7 | 11.14 | A | Raman and infrared | 18.3 | O 94% |
| 139 | 374.1 | 11.22 | A | Raman and infrared | 17.5 | O 94% |
| 140 | 384.6 | 11.53 | A | Raman and infrared | 19.2 | O 96% |
| 141 | 385.9 | 11.57 | A | Raman and infrared | 20.2 | O 93% |
| 142 | 392.3 | 11.76 | A | Raman and infrared | 20.3 | O 92% |
| 143 | 395.6 | 11.86 | A | Raman and infrared | 21.2 | O 93% |
| 144 | 403.8 | 12.11 | A | Raman and infrared | 9.8 | O 93% |
| 145 | 404.4 | 12.13 | A | Raman and infrared | 21.8 | O 96% |
| 146 | 408.5 | 12.25 | A | Raman and infrared | 12.3 | O 91% |
| 147 | 410.2 | 12.30 | A | Raman and infrared | 23.2 | O 95% |
| 148 | 417.7 | 12.52 | A | Raman and infrared | 14.3 | O 94% |
| 149 | 422.9 | 12.68 | A | Raman and infrared | 24.9 | O 93%; stretches Zn–O |
| 150 | 426.0 | 12.77 | A | Raman and infrared | 14.7 | O 98% |
| 151 | 427.3 | 12.81 | A | Raman and infrared | 14.9 | O 98% |
| 152 | 431.1 | 12.92 | A | Raman and infrared | 16.9 | O 98% |
| 153 | 432.3 | 12.96 | A | Raman and infrared | 21.7 | O 95% |
| 154 | 434.7 | 13.03 | A | Raman and infrared | 17.4 | O 98% |
| 155 | 437.9 | 13.13 | A | Raman and infrared | 19.9 | O 97% |
| 156 | 440.6 | 13.21 | A | Raman and infrared | 15.4 | O 97% |
| 157 | 441.6 | 13.24 | A | Raman and infrared | 18.8 | O 98% |
| 158 | 445.1 | 13.34 | A | Raman and infrared | 21.8 | O 96% |
| 159 | 446.3 | 13.38 | A | Raman and infrared | 20.2 | O 98% |
| 160 | 447.4 | 13.41 | A | Raman and infrared | 21.7 | O 97% |
| 161 | 450.6 | 13.51 | A | Raman and infrared | 19.1 | O 96% |
| 162 | 458.6 | 13.75 | A | Raman and infrared | 21.0 | O 95% |
| 163 | 459.8 | 13.78 | A | Raman and infrared | 17.7 | O 95%; stretches Zn–O |
| 164 | 471.9 | 14.15 | A | Raman and infrared | 13.1 | O 90%; stretches Zn–O |
| 165 | 476.8 | 14.29 | A | Raman and infrared | 7.9 | O 88%; stretches Zn–O |
| 166 | 480.2 | 14.40 | A | Raman and infrared | 15.2 | O 94%; stretches Zn–O |
| 167 | 486.5 | 14.58 | A | Raman and infrared | 12.3 | O 95%; stretches Zn–O |
| 168 | 499.5 | 14.97 | A | Raman and infrared | 25.3 | O 96%; stretches Zn–O |
| 169 | 504.6 | 15.13 | A | Raman and infrared | 21.0 | O 93% |
| 170 | 511.3 | 15.33 | A | Raman and infrared | 16.1 | O 93%; stretches Zn–O |
| 171 | 516.8 | 15.49 | A | Raman and infrared | 18.1 | O 97%; stretches Zn–O |
| 172 | 522.6 | 15.67 | A | Raman and infrared | 10.6 | O 90%; stretches Zn–O |
| 173 | 525.7 | 15.76 | A | Raman and infrared | 24.9 | O 97% |
| 174 | 528.8 | 15.85 | A | Raman and infrared | 4.9 | O 88%; stretches Zn–O |
| 175 | 529.9 | 15.89 | A | Raman and infrared | 19.8 | O 94% |
| 176 | 533.5 | 15.99 | A | Raman and infrared | 17.4 | O 96% |
| 177 | 541.1 | 16.22 | A | Raman and infrared | 23.4 | O 95% |
| 178 | 544.9 | 16.34 | A | Raman and infrared | 15.1 | O 96% |
| 179 | 556.4 | 16.68 | A | Raman and infrared | 1.7 | O 88%; stretches Zn–O |
| 180 | 564.1 | 16.91 | A | Raman and infrared | 20.1 | O 96% |
| 181 | 569.0 | 17.06 | A | Raman and infrared | 20.7 | O 98% |
| 182 | 571.4 | 17.13 | A | Raman and infrared | 14.2 | O 100% |
| 183 | 583.3 | 17.49 | A | Raman and infrared | 6.6 | O 98%; stretches Zn–O |
| 184 | 595.0 | 17.84 | A | Raman and infrared | 4.8 | O 94%; stretches Zn–O |
| 185 | 609.9 | 18.28 | A | Raman and infrared | 4.5 | O 95%; stretches Zn–O |
| 186 | 613.0 | 18.38 | A | Raman and infrared | 5.3 | O 95%; stretches Zn–O |
| 187 | 633.7 | 19.00 | A | Raman and infrared | 2.5 | O 96%; stretches Zn–O |
| 188 | 643.9 | 19.30 | A | Raman and infrared | 6.7 | O 95%; stretches Zn–O |
| 189 | 665.0 | 19.94 | A | Raman and infrared | 3.6 | O 97%; stretches Zn–O |

The eigenvectors of the lowest and highest modes follow, weighted by mass and of unit length, with one partner of any degenerate set:

| Atom | 26 cm⁻¹ (A) | 30 cm⁻¹ (A) | 32 cm⁻¹ (A) | 644 cm⁻¹ (A) | 665 cm⁻¹ (A) |
| --- | --- | --- | --- | --- | --- |
| O1 | -0.004 0.004 0.014 | 0.068 0.011 0.014 | -0.030 -0.016 -0.013 | 0.000 0.004 -0.009 | -0.001 -0.001 0.009 |
| O2 | 0.048 -0.014 -0.013 | 0.025 0.007 0.008 | -0.019 -0.005 -0.002 | -0.024 0.008 -0.027 | 0.005 -0.005 0.015 |
| O3 | -0.054 0.039 -0.010 | -0.039 0.019 0.007 | -0.013 -0.010 -0.003 | 0.015 0.020 -0.068 | -0.002 0.000 0.159 |
| O4 | 0.022 0.021 0.004 | -0.006 0.023 0.037 | 0.059 0.001 0.019 | 0.133 -0.383 -0.081 | 0.123 -0.485 -0.123 |
| O5 | -0.080 0.004 -0.040 | -0.039 0.008 -0.016 | -0.023 -0.024 -0.026 | -0.017 0.012 -0.004 | 0.041 -0.014 0.005 |
| O6 | -0.031 -0.020 0.002 | -0.034 0.010 -0.013 | 0.020 -0.023 -0.006 | -0.312 0.101 -0.057 | -0.500 0.085 -0.132 |
| O7 | -0.144 0.128 -0.011 | -0.042 0.016 -0.008 | -0.041 0.060 -0.004 | -0.260 -0.262 0.376 | 0.335 0.348 -0.362 |
| O8 | 0.030 -0.022 0.003 | 0.019 0.004 0.007 | -0.010 0.008 0.002 | 0.006 0.002 -0.005 | 0.000 0.002 0.007 |
| O9 | 0.011 -0.019 -0.004 | -0.024 0.021 0.019 | 0.042 -0.005 0.005 | 0.032 -0.015 0.043 | 0.011 -0.018 -0.002 |
| O10 | 0.010 -0.007 -0.017 | -0.021 0.023 0.002 | 0.042 -0.001 -0.006 | -0.164 0.011 -0.034 | 0.065 0.009 0.022 |
| O11 | 0.025 -0.017 -0.010 | -0.006 0.020 0.007 | 0.035 0.001 0.000 | -0.038 0.007 -0.006 | 0.010 0.004 0.009 |
| O12 | 0.027 -0.016 0.003 | -0.004 0.016 0.005 | 0.032 0.001 0.002 | -0.008 0.003 -0.024 | -0.004 0.001 0.011 |
| O13 | 0.037 -0.024 -0.006 | 0.013 -0.005 0.010 | 0.006 -0.014 -0.005 | -0.039 -0.008 -0.024 | 0.008 0.003 0.013 |
| O14 | 0.024 -0.021 -0.007 | -0.010 0.016 0.006 | 0.040 0.005 0.002 | 0.003 -0.001 -0.019 | -0.001 -0.002 0.016 |
| O15 | 0.023 -0.008 0.006 | -0.019 0.024 -0.001 | 0.046 -0.001 0.001 | -0.015 0.022 0.038 | -0.021 0.007 0.001 |
| O16 | 0.010 -0.007 0.020 | -0.020 0.020 0.005 | 0.042 -0.002 0.016 | 0.010 -0.172 -0.025 | 0.009 0.060 0.019 |
| O17 | 0.031 -0.020 0.007 | -0.003 0.012 0.012 | 0.030 0.010 -0.004 | 0.041 -0.001 -0.002 | -0.010 0.000 0.010 |
| O18 | -0.021 -0.019 -0.001 | 0.035 -0.038 0.008 | -0.025 0.006 -0.008 | 0.001 0.000 -0.008 | 0.001 0.002 0.008 |
| O19 | 0.072 -0.051 0.008 | 0.028 0.002 0.024 | -0.092 0.071 -0.005 | 0.109 0.112 -0.086 | -0.029 -0.030 0.030 |
| O20 | 0.035 -0.027 0.021 | 0.025 0.008 0.004 | 0.022 0.018 0.023 | 0.017 -0.043 -0.027 | -0.006 0.010 0.014 |
| O21 | -0.006 -0.012 -0.004 | -0.035 0.016 0.013 | 0.033 -0.012 0.005 | 0.001 0.029 0.011 | 0.026 0.052 0.010 |
| O22 | -0.012 -0.006 0.001 | -0.022 0.022 0.002 | 0.037 -0.010 0.002 | 0.251 -0.116 0.125 | -0.039 -0.047 -0.020 |
| O23 | -0.005 0.011 0.001 | -0.030 0.025 0.000 | 0.035 0.004 0.000 | 0.045 0.017 0.027 | 0.042 0.018 0.007 |
| O24 | 0.000 0.005 -0.002 | -0.029 0.013 0.007 | 0.042 -0.004 0.011 | -0.123 0.312 0.136 | -0.052 -0.044 -0.014 |
| O25 | -0.015 0.058 0.026 | -0.032 0.005 0.001 | -0.002 -0.001 0.019 | 0.007 -0.006 -0.016 | -0.011 0.042 0.002 |
| O26 | 0.032 -0.034 0.000 | 0.015 0.002 0.005 | 0.011 0.016 0.010 | 0.010 -0.041 -0.028 | -0.005 0.011 0.013 |
| O27 | 0.020 -0.015 0.006 | -0.019 0.021 0.007 | 0.046 -0.005 0.003 | 0.123 -0.009 -0.059 | -0.053 0.000 0.030 |
| O28 | 0.020 -0.010 -0.004 | -0.017 0.021 0.011 | 0.047 -0.002 0.003 | -0.035 0.012 0.034 | -0.011 0.002 -0.009 |
| O29 | 0.028 -0.016 0.015 | -0.008 0.017 0.004 | 0.034 0.000 0.016 | 0.006 -0.037 -0.006 | 0.004 0.010 0.009 |
| O30 | 0.031 -0.021 -0.003 | 0.001 0.017 0.008 | 0.025 0.007 0.022 | -0.001 0.041 -0.003 | 0.000 -0.010 0.010 |
| O31 | 0.031 -0.016 0.001 | -0.004 0.020 0.008 | 0.030 -0.001 0.005 | -0.001 0.001 -0.018 | -0.002 0.001 0.015 |
| O32 | 0.026 -0.019 -0.002 | -0.004 0.015 0.014 | 0.032 0.006 0.001 | 0.003 -0.007 -0.021 | 0.002 -0.005 0.011 |
| O33 | 0.019 -0.019 -0.003 | -0.018 0.022 0.007 | 0.045 -0.006 0.012 | -0.010 0.122 -0.053 | 0.000 -0.047 0.030 |
| O34 | 0.014 -0.018 0.000 | -0.020 0.019 0.003 | 0.043 -0.007 0.003 | 0.012 -0.026 0.025 | 0.001 -0.007 -0.009 |
| O35 | 0.036 -0.014 0.001 | 0.015 0.006 0.015 | 0.006 0.006 -0.003 | -0.003 -0.003 -0.008 | 0.003 0.001 0.009 |
| O36 | -0.028 -0.015 -0.042 | 0.033 -0.023 0.009 | -0.018 0.006 0.014 | -0.016 -0.029 0.029 | 0.007 0.010 0.001 |
| Zn1 | -0.036 0.030 -0.021 | -0.105 0.060 0.021 | 0.043 0.006 -0.011 | 0.105 0.141 0.057 | 0.012 0.009 0.113 |
| Zn2 | -0.054 -0.021 -0.003 | -0.048 0.044 -0.012 | 0.053 -0.017 0.003 | 0.035 0.021 -0.042 | 0.055 -0.009 -0.028 |
| Zn3 | 0.050 -0.044 -0.011 | 0.032 -0.006 0.007 | -0.067 -0.011 -0.011 | 0.002 0.005 0.007 | 0.000 -0.002 -0.005 |
| Zn4 | 0.057 -0.065 0.022 | 0.048 -0.001 0.006 | -0.009 0.016 -0.024 | -0.008 0.005 0.006 | 0.002 0.000 -0.006 |
| Zn5 | -0.113 0.077 -0.024 | -0.078 0.014 -0.020 | -0.012 0.005 0.012 | -0.008 -0.009 -0.027 | -0.009 -0.009 0.003 |
| Zn6 | -0.007 0.017 -0.017 | -0.068 0.014 0.002 | 0.071 -0.028 0.004 | 0.022 0.035 -0.041 | -0.005 0.050 -0.019 |
| Zn7 | 0.092 -0.053 -0.023 | 0.046 0.001 0.020 | -0.060 0.015 0.020 | -0.020 -0.016 0.019 | 0.006 0.004 -0.009 |
| Zn8 | -0.047 -0.015 -0.014 | 0.056 -0.046 0.004 | -0.032 -0.003 -0.037 | 0.004 0.010 0.002 | -0.004 -0.007 -0.018 |
| Ce1 | 0.053 -0.058 -0.007 | -0.041 0.059 0.020 | 0.127 0.006 0.005 | 0.014 -0.012 0.006 | -0.008 0.005 -0.008 |
| Ce2 | 0.057 -0.040 0.003 | -0.035 0.055 0.018 | 0.121 -0.005 0.015 | 0.013 0.014 0.005 | -0.006 -0.005 -0.004 |
| Ce3 | 0.052 -0.034 0.048 | -0.060 0.063 -0.007 | 0.148 -0.023 0.014 | -0.009 -0.005 -0.014 | 0.014 -0.013 0.013 |
| Ce4 | 0.102 -0.068 0.014 | 0.005 0.042 0.032 | 0.053 0.029 0.035 | -0.007 -0.004 0.024 | 0.001 0.001 -0.012 |
| Ce5 | 0.086 -0.049 -0.026 | 0.001 0.034 0.011 | 0.098 0.004 0.007 | 0.003 -0.004 0.012 | 0.000 0.001 -0.008 |
| Ce6 | 0.018 -0.029 -0.004 | -0.091 0.062 0.006 | 0.118 -0.018 -0.002 | 0.002 0.002 -0.013 | 0.011 0.012 0.016 |
| Ce7 | 0.080 -0.032 0.013 | -0.038 0.063 0.013 | 0.115 0.002 0.014 | -0.011 0.015 0.005 | 0.006 -0.007 -0.008 |
| Ce8 | 0.078 -0.061 0.002 | -0.041 0.059 0.014 | 0.123 -0.010 0.015 | -0.013 -0.013 0.008 | 0.008 0.007 -0.009 |
| Ce9 | 0.032 -0.045 -0.034 | -0.074 0.056 0.038 | 0.133 -0.032 0.010 | -0.004 -0.011 -0.011 | -0.015 0.014 0.013 |
| Ce10 | 0.092 -0.061 -0.002 | 0.016 0.036 0.023 | 0.047 0.011 0.015 | 0.002 0.002 0.010 | 0.000 0.000 -0.007 |
| Ce11 | 0.099 -0.053 0.027 | 0.020 0.043 0.013 | 0.060 0.011 0.009 | -0.003 0.004 0.012 | 0.000 0.000 -0.008 |
| Ce12 | 0.003 -0.006 0.002 | -0.073 0.066 0.011 | 0.113 -0.003 0.022 | 0.012 0.001 -0.079 | -0.038 -0.032 0.064 |
| Tl1 | 0.297 -0.031 0.050 | 0.098 0.011 0.007 | -0.264 0.214 -0.176 | 0.001 0.000 0.002 | 0.000 0.000 -0.002 |
| Tl2 | -0.396 0.228 -0.035 | 0.115 -0.201 0.080 | -0.091 -0.011 0.068 | -0.001 -0.001 0.000 | 0.002 0.003 -0.003 |
| Tl3 | 0.182 -0.141 0.042 | 0.090 -0.115 0.148 | -0.528 0.028 0.204 | -0.001 -0.001 0.001 | 0.000 0.000 -0.002 |
| Tl4 | -0.030 0.213 0.004 | -0.043 0.057 0.330 | -0.013 -0.036 0.058 | -0.001 -0.002 0.001 | 0.003 -0.004 -0.001 |
| Tl5 | -0.033 0.058 0.190 | 0.376 -0.045 -0.082 | -0.277 0.030 0.104 | 0.000 0.000 0.002 | 0.000 0.000 -0.001 |
| Tl6 | -0.136 0.102 0.024 | 0.040 -0.107 0.040 | 0.199 -0.030 0.002 | -0.002 -0.003 -0.003 | 0.003 0.002 0.007 |
| Tl7 | -0.379 -0.011 0.067 | -0.168 -0.074 -0.580 | -0.106 -0.173 -0.277 | -0.001 -0.001 0.001 | -0.004 0.004 -0.001 |
| Tl8 | -0.169 0.132 -0.307 | -0.039 -0.222 -0.189 | -0.124 -0.010 -0.122 | 0.000 0.000 0.002 | 0.000 0.000 -0.001 |

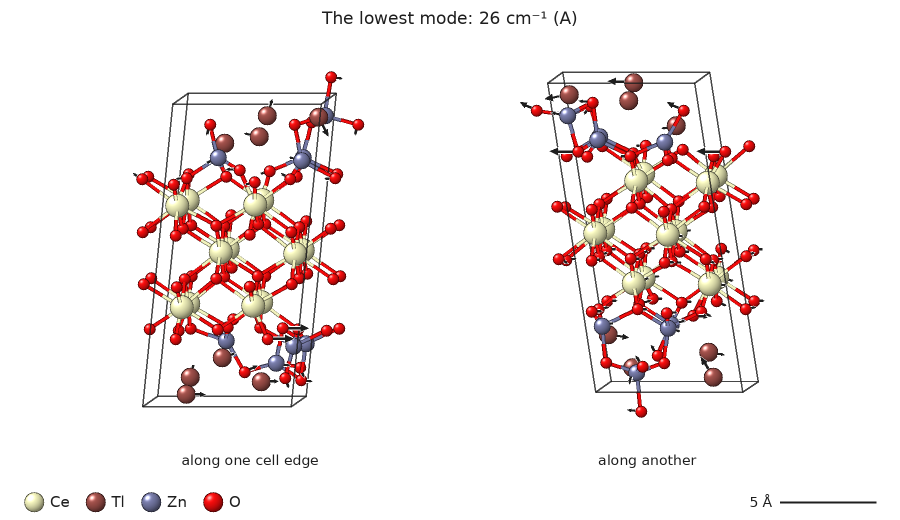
The lowest mode of polymorph S1 of Ce3Tl2Zn2O9, at 26 cm⁻¹ (A). Its kinetic energy and motion: Tl 76%. The arrows give the atoms' displacements, much enlarged and seen along two edges of the cell. Those under 15% of the largest are left out.

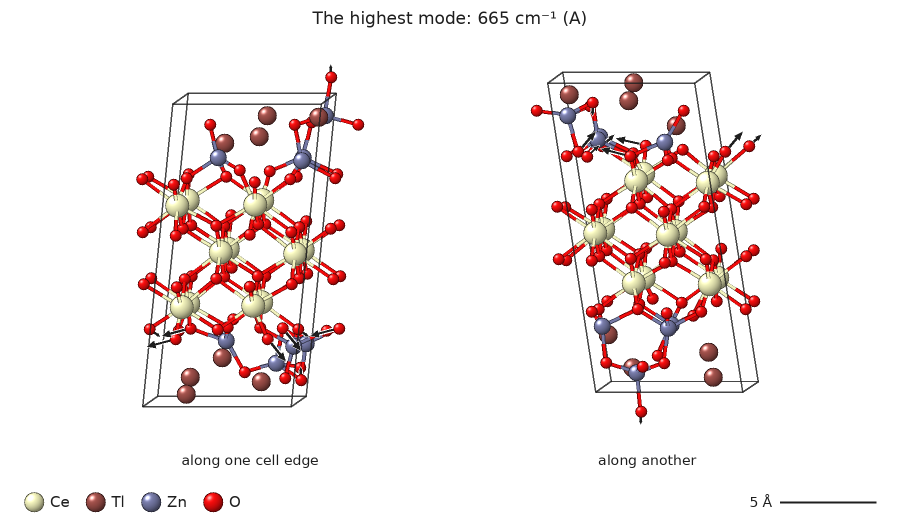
The highest mode of polymorph S1 of Ce3Tl2Zn2O9, at 665 cm⁻¹ (A). Its kinetic energy and motion: O 97%; stretches Zn–O. The arrows give the atoms' displacements, much enlarged and seen along two edges of the cell. Those under 15% of the largest are left out.

### Convergence and error bars

To test the settings, a mode was frozen in, by 0.03 Å for the atom that moves most, in both senses. The table has its normal coordinate Q in Å √amu, and the returned forces projected on it, in eV/(Å √amu). The frequency is 521.47 times the root of (F₋ − F₊)/2Q.

| Mode | k-mesh | Cutoff (eV) | Q | F₊ | F₋ | cm⁻¹ |
| --- | --- | --- | --- | --- | --- | --- |
| 251 cm⁻¹ (A) | 4×4×2 | 500 | 0.36911 | -0.085995 | 0.085333 | 251.22 |
| 251 cm⁻¹ (A) | 6×6×3 | 500 | 0.36911 | -0.085998 | 0.085331 | 251.22 |
| 251 cm⁻¹ (A) | 4×4×2 | 650 | 0.36911 | -0.085822 | 0.085360 | 251.11 |
| 665 cm⁻¹ (A) | 4×4×2 | 500 | 0.19876 | -0.318381 | 0.328837 | 665.38 |
| 665 cm⁻¹ (A) | 6×6×3 | 500 | 0.19876 | -0.318382 | 0.328836 | 665.38 |
| 665 cm⁻¹ (A) | 4×4×2 | 650 | 0.19876 | -0.318083 | 0.328908 | 665.26 |

So the mode at 251 cm⁻¹ (A) moves by 0.00 for the finer mesh, 0.11 for the higher cutoff, 0.09 for freezing the mode in place of single atoms and 0.05 for the noise in the force constants, which add in quadrature to ±0.2 cm⁻¹.

So the mode at 665 cm⁻¹ (A) moves by 0.00 for the finer mesh, 0.12 for the higher cutoff, 0.42 for freezing the mode in place of single atoms and 0.03 for the noise in the force constants, which add in quadrature to ±0.5 cm⁻¹.

The error bars are numerical, and rounded up. They leave out the functional's own error, which is usually the larger, and all effects of temperature.

### Against the learned potential

The search for structures calculated the same modes in its learned interatomic potential, which is neither PET-MAD nor PET-OMat, and returned the frequencies in the last column.

| Place | DFT (cm⁻¹) | Potential (cm⁻¹) |
| --- | --- | --- |
| 1 | 26 | 26 |
| 2 | 30 | 29 |
| 3 | 32 | 32 |
| 4 | 35 | 35 |
| 5 | 36 | 37 |
| 6 | 38 | 40 |
| 7 | 41 | 42 |
| 8 | 42 | 43 |
| 9 | 45 | 45 |
| 10 | 45 | 46 |
| 11 | 49 | 50 |
| 12 | 51 | 52 |
| 13 | 53 | 54 |
| 14 | 56 | 56 |
| 15 | 58 | 59 |
| 16 | 60 | 60 |
| 17 | 61 | 62 |
| 18 | 63 | 63 |
| 19 | 67 | 67 |
| 20 | 67 | 69 |
| 21 | 71 | 73 |
| 22 | 73 | 74 |
| 23 | 75 | 76 |
| 24 | 77 | 78 |
| 25 | 78 | 79 |
| 26 | 80 | 81 |
| 27 | 84 | 85 |
| 28 | 85 | 87 |
| 29 | 88 | 92 |
| 30 | 92 | 94 |
| 31 | 94 | 96 |
| 32 | 98 | 100 |
| 33 | 100 | 103 |
| 34 | 100 | 104 |
| 35 | 101 | 104 |
| 36 | 103 | 105 |
| 37 | 103 | 106 |
| 38 | 104 | 106 |
| 39 | 107 | 110 |
| 40 | 108 | 110 |
| 41 | 109 | 111 |
| 42 | 109 | 113 |
| 43 | 111 | 114 |
| 44 | 112 | 115 |
| 45 | 117 | 121 |
| 46 | 117 | 122 |
| 47 | 121 | 125 |
| 48 | 122 | 126 |
| 49 | 123 | 127 |
| 50 | 125 | 128 |
| 51 | 126 | 131 |
| 52 | 128 | 131 |
| 53 | 129 | 134 |
| 54 | 131 | 136 |
| 55 | 132 | 137 |
| 56 | 134 | 138 |
| 57 | 135 | 141 |
| 58 | 139 | 144 |
| 59 | 142 | 147 |
| 60 | 143 | 148 |
| 61 | 149 | 152 |
| 62 | 151 | 156 |
| 63 | 157 | 162 |
| 64 | 161 | 162 |
| 65 | 161 | 165 |
| 66 | 166 | 167 |
| 67 | 168 | 172 |
| 68 | 170 | 175 |
| 69 | 172 | 178 |
| 70 | 180 | 184 |
| 71 | 180 | 186 |
| 72 | 184 | 188 |
| 73 | 186 | 191 |
| 74 | 189 | 195 |
| 75 | 191 | 198 |
| 76 | 193 | 201 |
| 77 | 196 | 203 |
| 78 | 197 | 207 |
| 79 | 200 | 207 |
| 80 | 201 | 211 |
| 81 | 205 | 214 |
| 82 | 209 | 217 |
| 83 | 212 | 220 |
| 84 | 213 | 223 |
| 85 | 218 | 226 |
| 86 | 222 | 232 |
| 87 | 223 | 232 |
| 88 | 224 | 236 |
| 89 | 226 | 237 |
| 90 | 228 | 240 |
| 91 | 232 | 243 |
| 92 | 234 | 244 |
| 93 | 236 | 247 |
| 94 | 239 | 250 |
| 95 | 240 | 252 |
| 96 | 241 | 253 |
| 97 | 242 | 255 |
| 98 | 246 | 259 |
| 99 | 251 | 262 |
| 100 | 252 | 264 |
| 101 | 254 | 267 |
| 102 | 257 | 269 |
| 103 | 260 | 270 |
| 104 | 261 | 272 |
| 105 | 265 | 275 |
| 106 | 268 | 281 |
| 107 | 269 | 282 |
| 108 | 271 | 284 |
| 109 | 277 | 286 |
| 110 | 279 | 290 |
| 111 | 281 | 293 |
| 112 | 288 | 298 |
| 113 | 289 | 301 |
| 114 | 293 | 307 |
| 115 | 297 | 310 |
| 116 | 302 | 316 |
| 117 | 307 | 320 |
| 118 | 310 | 324 |
| 119 | 316 | 330 |
| 120 | 329 | 343 |
| 121 | 330 | 347 |
| 122 | 334 | 350 |
| 123 | 337 | 353 |
| 124 | 338 | 355 |
| 125 | 342 | 359 |
| 126 | 345 | 363 |
| 127 | 347 | 364 |
| 128 | 348 | 366 |
| 129 | 349 | 367 |
| 130 | 352 | 370 |
| 131 | 353 | 371 |
| 132 | 358 | 375 |
| 133 | 359 | 376 |
| 134 | 365 | 379 |
| 135 | 366 | 382 |
| 136 | 369 | 388 |
| 137 | 372 | 389 |
| 138 | 372 | 391 |
| 139 | 374 | 393 |
| 140 | 385 | 404 |
| 141 | 386 | 405 |
| 142 | 392 | 409 |
| 143 | 396 | 411 |
| 144 | 404 | 419 |
| 145 | 404 | 421 |
| 146 | 408 | 425 |
| 147 | 410 | 430 |
| 148 | 418 | 435 |
| 149 | 423 | 439 |
| 150 | 426 | 446 |
| 151 | 427 | 447 |
| 152 | 431 | 449 |
| 153 | 432 | 452 |
| 154 | 435 | 454 |
| 155 | 438 | 457 |
| 156 | 441 | 461 |
| 157 | 442 | 463 |
| 158 | 445 | 464 |
| 159 | 446 | 467 |
| 160 | 447 | 468 |
| 161 | 451 | 472 |
| 162 | 459 | 475 |
| 163 | 460 | 478 |
| 164 | 472 | 482 |
| 165 | 477 | 484 |
| 166 | 480 | 492 |
| 167 | 486 | 500 |
| 168 | 499 | 518 |
| 169 | 505 | 523 |
| 170 | 511 | 526 |
| 171 | 517 | 529 |
| 172 | 523 | 530 |
| 173 | 526 | 540 |
| 174 | 529 | 550 |
| 175 | 530 | 553 |
| 176 | 534 | 558 |
| 177 | 541 | 561 |
| 178 | 545 | 567 |
| 179 | 556 | 571 |
| 180 | 564 | 592 |
| 181 | 569 | 597 |
| 182 | 571 | 599 |
| 183 | 583 | 606 |
| 184 | 595 | 610 |
| 185 | 610 | 628 |
| 186 | 613 | 632 |
| 187 | 634 | 656 |
| 188 | 644 | 667 |
| 189 | 665 | 688 |

Paired in order of frequency, the learned potential's 189 optical modes differ from DFT's by 13 cm⁻¹ in root mean square, and by 28 at most. Above 100 cm⁻¹ the potential is 4.1% higher at the median. Its lowest is 26 cm⁻¹ and its highest 688. Each method is on its own relaxed cell.

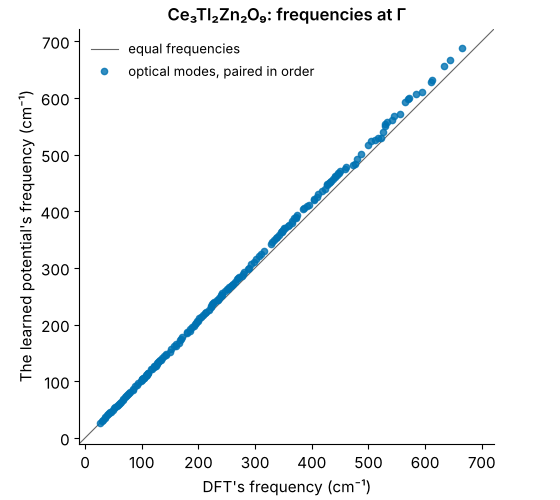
The optical frequencies at Γ of polymorph S1 of Ce3Tl2Zn2O9, in the learned potential against DFT, paired in order of frequency and not by symmetry. An imaginary frequency is drawn as negative.

```
Our DFT code, r²SCAN+rVV10, a relaxation of the cell and the atoms: 64 atoms (P1 at rest), 4×4×2 k-points, 500 eV, 79 s on one NVIDIA GB200 GPU
Our DFT code, r²SCAN+rVV10, the forces and stress at rest: 64 atoms (P1 at rest), 4×4×2 k-points, 500 eV, 13 s on one NVIDIA GB200 GPU
Our DFT code, r²SCAN+rVV10, the forces of a displaced cell: 64 atoms (P1 at rest), 4×4×2 k-points, 500 eV, 12 s (median of 384 runs) on one NVIDIA GB200 GPU
Our DFT code, r²SCAN+rVV10, the forces of a frozen mode: 64 atoms (P1 at rest), 4×4×2 k-points, 500 eV, 12 s (median of 4 runs) on one NVIDIA GB200 GPU
Our DFT code, r²SCAN+rVV10, the forces of a frozen mode: 64 atoms (P1 at rest), 6×6×3 k-points, 500 eV, 26 s (median of 4 runs) on one NVIDIA GB200 GPU
Our DFT code, r²SCAN+rVV10, the forces of a frozen mode: 64 atoms (P1 at rest), 4×4×2 k-points, 650 eV, 16 s (median of 4 runs) on one NVIDIA GB200 GPU
```

### Limits

Only Γ was calculated, so these modes say nothing of distortions that enlarge the cell. They are harmonic, at 0 K.
